# Simulated properties of ZnSb12O19, polymorph S1 (part 1 of 3)

The nominal charges in ZnSb12O19 are Zn +2, Sb +3 and O -2. A structure search gave the polymorphs and their orderings their names. “The learned potential” is the interatomic potential of that search. PET-MAD and PET-OMat are open learned potentials, and are named wherever they're used. Our DFT code, like VASP, is a plane-wave DFT code. These logs supplement a report on the compound, whose other calculations supply the inputs that aren't derived here.

S1, an ordered state, as relaxed in r²SCAN+rVV10 with no U, in fractional coordinates:
P1; a 9.617, b 9.903, c 12.556, α 68.5, β 75.4, γ 84.9
Zn 0.182 0.169 0.586
Zn 0.303 0.489 0.817
Sb 0.992 0.968 0.463
Sb 0.610 0.940 0.137
Sb 0.047 0.565 0.562
Sb 0.914 0.349 0.424
Sb 0.326 0.137 0.831
Sb 0.818 0.699 0.343
Sb 0.820 0.179 0.719
Sb 0.188 0.778 0.219
Sb 0.516 0.295 0.570
Sb 0.396 0.667 0.511
Sb 0.672 0.570 0.683
Sb 0.349 0.396 0.258
Sb 0.975 0.959 0.970
Sb 0.618 0.919 0.610
Sb 0.069 0.566 0.049
Sb 0.928 0.340 0.927
Sb 0.391 0.062 0.386
Sb 0.167 0.147 0.170
Sb 0.831 0.811 0.815
Sb 0.800 0.174 0.222
Sb 0.194 0.820 0.723
Sb 0.572 0.358 0.968
Sb 0.422 0.704 0.966
Sb 0.658 0.589 0.157
O 0.744 0.297 0.562
O 0.994 0.246 0.587
O 0.291 0.226 0.671
O 0.246 0.976 0.569
O 0.776 0.962 0.473
O 0.746 0.993 0.214
O 0.028 0.770 0.458
O 0.986 0.766 0.208
O 0.551 0.740 0.593
O 0.673 0.742 0.229
O 0.794 0.507 0.329
O 0.985 0.528 0.433
O 0.249 0.546 0.494
O 0.264 0.648 0.671
O 0.524 0.212 0.741
O 0.299 0.239 0.420
O 0.970 0.006 0.801
O 0.501 0.491 0.581
O 0.506 0.478 0.290
O 0.984 0.222 0.092
O 0.993 0.518 0.930
O 0.233 0.015 0.332
O 0.212 0.984 0.114
O 0.762 0.962 0.996
O 0.767 0.999 0.700
O 0.996 0.760 0.969
O 0.006 0.786 0.702
O 0.524 0.746 0.084
O 0.719 0.750 0.712
O 0.752 0.459 0.853
O 0.742 0.293 0.058
O 0.260 0.581 0.940
O 0.239 0.716 0.079
O 0.456 0.231 0.225
O 0.247 0.292 0.886
O 0.986 0.054 0.290
O 0.502 0.506 0.047
O 0.504 0.511 0.816
Zn has 4 O at 1.89–2.04 Å; Sb has 3 or 4 O at 1.92–2.31 Å (uncounted ones from 2.36).
By those neighbours, no two Zn share an anion; the Sb polyhedra share corners and edges with one another and form a three-dimensional network. All the bonds between cations and anions together form a three-dimensional network.

A calculation below may use another cell or other axes, or relax the structure again.

## Charges and bonding of ZnSb12O19 in polymorph S1

Values are for ordering S1 (P1) alone. It stands for 100% of this polymorph's weight at 300 K, which includes any orderings that have no DFT of their own.

Bader's analysis divides space at the surfaces across which the electron density has no gradient, so that each nucleus has a basin. The basins were found in the density of all electrons, rebuilt from the projector-augmented waves, with the weights of Yu and Trinkle in critic2. The smooth valence density was then added up in them, since a grid can't resolve the cusps at the nuclei.

The cell has 64 atoms, and these vectors in Å, which fix the axes x, y and z and all fractional coordinates: a₁ = (9.6168, -0.0086, -0.0007); a₂ = (0.8829, 9.8636, -0.0002); a₃ = (3.1631, 4.3279, 11.3537). The density is that of r²SCAN+rVV10 in VASP at 600 eV, on a 2×2×2 mesh of k-points, and is tabulated on a grid of 162×180×216 points.

```
       N       E                     dE             d eps       ncg     rms          rms(c)
DAV:   1    -0.933968587489E+03   -0.93397E+03   -0.14110E+01 10776   0.328E+01    0.401E+00
DAV:   2    -0.933905087332E+03    0.63500E-01   -0.19926E+00 10856   0.207E+01    0.175E+00
DAV:   3    -0.933937630545E+03   -0.32543E-01   -0.65426E-01 11648   0.712E+00    0.116E+00
DAV:   4    -0.933949394741E+03   -0.11764E-01   -0.13814E-01 11536   0.352E+00    0.114E+00
DAV:   5    -0.933954708652E+03   -0.53139E-02   -0.33324E-02 11648   0.119E+00    0.867E-01
DAV:   6    -0.933952659875E+03    0.20488E-02   -0.28810E-02 11648   0.223E+00    0.284E-01
DAV:   7    -0.933953264377E+03   -0.60450E-03   -0.84225E-03 11640   0.868E-01    0.161E-01
DAV:   8    -0.933953334585E+03   -0.70208E-04   -0.19027E-03 10720   0.338E-01    0.128E-01
DAV:   9    -0.933953274401E+03    0.60184E-04   -0.72066E-04  8136   0.252E-01    0.695E-02
DAV:  10    -0.933953200633E+03    0.73769E-04   -0.38583E-04  6608   0.188E-01    0.241E-02
DAV:  11    -0.933953165012E+03    0.35620E-04   -0.20733E-04  6784   0.141E-01    0.230E-02
DAV:  12    -0.933953164318E+03    0.69439E-06   -0.45327E-05  4848   0.904E-02
   1 F= -.93395316E+03 E0= -.93395316E+03  d E =-.865662E-22
```

This is critic2's table, with the atoms in order of atomic number. Volumes are in bohr³, each of 0.14818 Å³. The last column has the valence electrons in each basin, and the columns cp, ncp and mult, which label the sites, aren't used. Nor are Pop and Lap, the sums of the whole density and its Laplacian, which the cusps spoil.

```
* Integrated atomic properties
# Integrable properties 1 to 4
# Id   cp   ncp   Name  Z   mult     Volume            Pop             Lap          electrons
  1    1    1      O    8   --   9.13347934E+01  9.27049161E+00  1.33551067E+00  7.29304871E+00
  2    2    2      O    8   --   9.44213614E+01  9.31186590E+00 -1.56103592E-01  7.28795574E+00
  3    3    3      O    8   --   1.06753404E+02  9.30138470E+00 -5.45797115E-02  7.28358070E+00
  4    4    4      O    8   --   9.56183643E+01  9.31485171E+00  1.44211976E+00  7.30234343E+00
  5    5    5      O    8   --   1.06166507E+02  9.27518668E+00  5.32659492E-01  7.27358097E+00
  6    6    6      O    8   --   1.01873619E+02  9.33873508E+00 -1.38171091E+00  7.28744178E+00
  7    7    7      O    8   --   9.87074160E+01  9.27468119E+00  1.43509044E+00  7.28943401E+00
  8    8    8      O    8   --   9.72340142E+01  9.26096667E+00 -1.09119866E+00  7.25626404E+00
  9    9    9      O    8   --   9.53954028E+01  9.34352559E+00  6.30346948E-01  7.31530096E+00
  10   10   10     O    8   --   9.18622181E+01  9.29164844E+00  6.54816172E-01  7.29757391E+00
  11   11   11     O    8   --   1.03348397E+02  9.28400935E+00 -3.87488212E+00  7.29024843E+00
  12   12   12     O    8   --   9.38927481E+01  9.28524983E+00 -1.03533517E-01  7.29938488E+00
  13   13   13     O    8   --   1.10952899E+02  9.27826060E+00  6.53847510E-02  7.26636378E+00
  14   14   14     O    8   --   9.25837147E+01  9.27801209E+00  3.49217439E-01  7.28034343E+00
  15   15   15     O    8   --   1.07411695E+02  9.31667566E+00  1.39026728E+00  7.26894534E+00
  16   16   16     O    8   --   9.59868794E+01  9.28937835E+00  3.81293031E-01  7.29385946E+00
  17   17   17     O    8   --   9.18455080E+01  9.40402370E+00  1.23696938E+00  7.29308029E+00
  18   18   18     O    8   --   9.62266212E+01  9.27173926E+00 -1.17780225E+00  7.27766822E+00
  19   19   19     O    8   --   1.11675045E+02  9.26334912E+00 -8.10323618E-02  7.24778843E+00
  20   20   20     O    8   --   9.08070449E+01  9.29855800E+00  1.06217484E-01  7.30324384E+00
  21   21   21     O    8   --   1.03268342E+02  9.31435698E+00 -1.86301511E+00  7.28354625E+00
  22   22   22     O    8   --   9.92651533E+01  9.28807322E+00 -1.73026035E-01  7.29611294E+00
  23   23   23     O    8   --   1.08984667E+02  9.26664497E+00  5.12043269E-01  7.27151740E+00
  24   24   24     O    8   --   1.06905164E+02  9.26033074E+00 -1.41791045E+00  7.26926245E+00
  25   25   25     O    8   --   9.55549595E+01  9.30599303E+00 -1.90718511E+00  7.29200015E+00
  26   26   26     O    8   --   9.08676686E+01  9.27303758E+00  1.66070842E+00  7.28802680E+00
  27   27   27     O    8   --   9.48069805E+01  9.24520466E+00 -7.79866767E-01  7.24872600E+00
  28   28   28     O    8   --   1.05152480E+02  9.33505004E+00 -1.77415137E-01  7.30212508E+00
  29   29   29     O    8   --   8.88368218E+01  9.30390831E+00  9.50456395E-01  7.31190472E+00
  30   30   30     O    8   --   9.76838287E+01  9.29077892E+00  3.25330778E-02  7.29150066E+00
  31   31   31     O    8   --   9.18746853E+01  9.30146583E+00 -2.04840456E-01  7.30659468E+00
  32   32   32     O    8   --   9.04687919E+01  9.28373135E+00  1.17250127E-01  7.28117002E+00
  33   33   33     O    8   --   9.26562881E+01  9.31004668E+00  1.65866715E-01  7.29588055E+00
  34   34   34     O    8   --   1.00166470E+02  9.28046053E+00  5.95674015E-02  7.28586848E+00
  35   35   35     O    8   --   1.11722974E+02  9.25108164E+00 -4.36182213E-02  7.25464140E+00
  36   36   36     O    8   --   8.64873841E+01  9.26507248E+00 -3.97947981E-01  7.28110078E+00
  37   37   37     O    8   --   8.96016739E+01  9.30892529E+00  9.60136594E-02  7.29051336E+00
  38   38   38     O    8   --   8.69484361E+01  9.28769082E+00  1.16970853E+00  7.27310403E+00
  39   39   39     Zn   30  --   7.27491544E+01  2.74460795E+01  3.35755509E-02  1.06743996E+01
  40   40   40     Zn   30  --   7.38732139E+01  2.83975317E+01 -1.79424280E+00  1.06718335E+01
  41   41   41     Sb   51  --   1.23546165E+02  4.78918778E+01 -1.06717518E+00  1.30333950E+01
  42   42   42     Sb   51  --   1.56393425E+02  4.75977197E+01 -1.27698603E+00  1.30662080E+01
  43   43   43     Sb   51  --   1.47272416E+02  4.74406174E+01  5.19484202E-01  1.30973060E+01
  44   44   44     Sb   51  --   1.46694401E+02  4.76788969E+01 -2.86372135E-01  1.30934072E+01
  45   45   45     Sb   51  --   1.67173653E+02  4.76713389E+01  6.92660269E-01  1.31693347E+01
  46   46   46     Sb   51  --   1.31278327E+02  4.74403146E+01  4.03000153E+00  1.30359521E+01
  47   47   47     Sb   51  --   1.36706847E+02  4.77176358E+01  2.36844627E+00  1.30596834E+01
  48   48   48     Sb   51  --   1.43588463E+02  4.74362840E+01  6.28233201E-01  1.30590990E+01
  49   49   49     Sb   51  --   1.40030014E+02  4.76849256E+01 -3.71441826E-02  1.30508076E+01
  50   50   50     Sb   51  --   1.44672049E+02  4.77507918E+01 -3.72623983E-02  1.30413361E+01
  51   51   51     Sb   51  --   1.26402416E+02  4.75055963E+01 -1.13207987E+00  1.30545795E+01
  52   52   52     Sb   51  --   1.43903666E+02  4.74536000E+01  1.01887799E-01  1.31225120E+01
  53   53   53     Sb   51  --   1.37200071E+02  4.76073848E+01 -5.64792255E-01  1.31021255E+01
  54   54   54     Sb   51  --   1.45372058E+02  4.76941464E+01 -1.13612319E+00  1.31137150E+01
  55   55   55     Sb   51  --   1.44136368E+02  4.76762878E+01  2.02283948E-01  1.30787264E+01
  56   56   56     Sb   51  --   1.41050739E+02  4.74436008E+01  8.35111200E-01  1.30767228E+01
  57   57   57     Sb   51  --   1.42114009E+02  4.75060577E+01 -3.20589273E-01  1.31199991E+01
  58   58   58     Sb   51  --   1.42340654E+02  4.78494743E+01  9.63878325E-01  1.30627769E+01
  59   59   59     Sb   51  --   1.28674589E+02  4.81702087E+01  2.02334558E-03  1.30229486E+01
  60   60   60     Sb   51  --   1.47528596E+02  4.77958346E+01  1.64364559E+00  1.30582291E+01
  61   61   61     Sb   51  --   1.36847487E+02  4.74173491E+01 -3.43157927E-01  1.31009187E+01
  62   62   62     Sb   51  --   1.48515227E+02  4.75343559E+01 -2.36081113E+00  1.30649868E+01
  63   63   63     Sb   51  --   1.48070762E+02  4.73943583E+01 -2.82748475E-01  1.30733656E+01
  64   64   64     Sb   51  --   1.37013031E+02  4.75494398E+01 -8.20118453E-01  1.30645870E+01
------------------------------------------------------------------------------------------------
  Sum                            7.26849822E+03  1.55187615E+03 -2.05755413E-11  6.12000001E+02
```

critic2 took 23.4 s, reading the grids included, with 16 threads (AMD EPYC).

The basins hold 612.000 of the cell's 612 valence electrons, and fill 1077.08 of its 1077.08 Å³. An atom's charge is the valence count that the calculation gives it, less the electrons N in its basin. Its radius is that of a sphere of the basin's volume.

| Site | Atoms | Fractional position | Valence | N | Charge (e) | Volume (Å³) | Radius (Å) |
| --- | --- | --- | --- | --- | --- | --- | --- |
| Zn1 | 1 | 0.182 0.169 0.586 | 12 | 10.674 | +1.326 | 10.78 | 1.37 |
| Zn2 | 1 | 0.303 0.489 0.817 | 12 | 10.672 | +1.328 | 10.95 | 1.38 |
| Sb1 | 1 | 0.992 0.968 0.463 | 15 | 13.033 | +1.967 | 18.31 | 1.63 |
| Sb2 | 1 | 0.610 0.940 0.137 | 15 | 13.066 | +1.934 | 23.18 | 1.77 |
| Sb3 | 1 | 0.047 0.565 0.562 | 15 | 13.097 | +1.903 | 21.82 | 1.73 |
| Sb4 | 1 | 0.914 0.349 0.424 | 15 | 13.093 | +1.907 | 21.74 | 1.73 |
| Sb5 | 1 | 0.326 0.137 0.831 | 15 | 13.169 | +1.831 | 24.77 | 1.81 |
| Sb6 | 1 | 0.818 0.699 0.343 | 15 | 13.036 | +1.964 | 19.45 | 1.67 |
| Sb7 | 1 | 0.820 0.179 0.719 | 15 | 13.060 | +1.940 | 20.26 | 1.69 |
| Sb8 | 1 | 0.188 0.778 0.219 | 15 | 13.059 | +1.941 | 21.28 | 1.72 |
| Sb9 | 1 | 0.516 0.295 0.570 | 15 | 13.051 | +1.949 | 20.75 | 1.70 |
| Sb10 | 1 | 0.396 0.667 0.510 | 15 | 13.041 | +1.959 | 21.44 | 1.72 |
| Sb11 | 1 | 0.672 0.570 0.683 | 15 | 13.055 | +1.945 | 18.73 | 1.65 |
| Sb12 | 1 | 0.349 0.397 0.258 | 15 | 13.123 | +1.877 | 21.32 | 1.72 |
| Sb13 | 1 | 0.975 0.959 0.970 | 15 | 13.102 | +1.898 | 20.33 | 1.69 |
| Sb14 | 1 | 0.618 0.919 0.610 | 15 | 13.114 | +1.886 | 21.54 | 1.73 |
| Sb15 | 1 | 0.069 0.566 0.049 | 15 | 13.079 | +1.921 | 21.36 | 1.72 |
| Sb16 | 1 | 0.928 0.340 0.927 | 15 | 13.077 | +1.923 | 20.90 | 1.71 |
| Sb17 | 1 | 0.391 0.062 0.386 | 15 | 13.120 | +1.880 | 21.06 | 1.71 |
| Sb18 | 1 | 0.167 0.147 0.170 | 15 | 13.063 | +1.937 | 21.09 | 1.71 |
| Sb19 | 1 | 0.831 0.811 0.815 | 15 | 13.023 | +1.977 | 19.07 | 1.66 |
| Sb20 | 1 | 0.800 0.174 0.222 | 15 | 13.058 | +1.942 | 21.86 | 1.73 |
| Sb21 | 1 | 0.194 0.820 0.723 | 15 | 13.101 | +1.899 | 20.28 | 1.69 |
| Sb22 | 1 | 0.572 0.358 0.968 | 15 | 13.065 | +1.935 | 22.01 | 1.74 |
| Sb23 | 1 | 0.422 0.704 0.966 | 15 | 13.073 | +1.927 | 21.94 | 1.74 |
| Sb24 | 1 | 0.658 0.589 0.157 | 15 | 13.065 | +1.935 | 20.30 | 1.69 |
| O1 | 1 | 0.744 0.297 0.562 | 6 | 7.293 | -1.293 | 13.53 | 1.48 |
| O2 | 1 | 0.994 0.246 0.587 | 6 | 7.288 | -1.288 | 13.99 | 1.49 |
| O3 | 1 | 0.291 0.226 0.671 | 6 | 7.284 | -1.284 | 15.82 | 1.56 |
| O4 | 1 | 0.246 0.976 0.569 | 6 | 7.302 | -1.302 | 14.17 | 1.50 |
| O5 | 1 | 0.776 0.962 0.473 | 6 | 7.274 | -1.274 | 15.73 | 1.55 |
| O6 | 1 | 0.746 0.993 0.214 | 6 | 7.287 | -1.287 | 15.10 | 1.53 |
| O7 | 1 | 0.028 0.770 0.458 | 6 | 7.289 | -1.289 | 14.63 | 1.52 |
| O8 | 1 | 0.986 0.766 0.208 | 6 | 7.256 | -1.256 | 14.41 | 1.51 |
| O9 | 1 | 0.551 0.740 0.593 | 6 | 7.315 | -1.315 | 14.14 | 1.50 |
| O10 | 1 | 0.673 0.742 0.229 | 6 | 7.298 | -1.298 | 13.61 | 1.48 |
| O11 | 1 | 0.794 0.507 0.329 | 6 | 7.290 | -1.290 | 15.31 | 1.54 |
| O12 | 1 | 0.985 0.528 0.433 | 6 | 7.299 | -1.299 | 13.91 | 1.49 |
| O13 | 1 | 0.249 0.546 0.494 | 6 | 7.266 | -1.266 | 16.44 | 1.58 |
| O14 | 1 | 0.264 0.648 0.671 | 6 | 7.280 | -1.280 | 13.72 | 1.49 |
| O15 | 1 | 0.524 0.212 0.741 | 6 | 7.269 | -1.269 | 15.92 | 1.56 |
| O16 | 1 | 0.299 0.239 0.420 | 6 | 7.294 | -1.294 | 14.22 | 1.50 |
| O17 | 1 | 0.970 0.006 0.801 | 6 | 7.293 | -1.293 | 13.61 | 1.48 |
| O18 | 1 | 0.501 0.491 0.581 | 6 | 7.278 | -1.278 | 14.26 | 1.50 |
| O19 | 1 | 0.506 0.478 0.290 | 6 | 7.248 | -1.248 | 16.55 | 1.58 |
| O20 | 1 | 0.984 0.222 0.092 | 6 | 7.303 | -1.303 | 13.46 | 1.48 |
| O21 | 1 | 0.993 0.518 0.930 | 6 | 7.284 | -1.284 | 15.30 | 1.54 |
| O22 | 1 | 0.233 0.015 0.332 | 6 | 7.296 | -1.296 | 14.71 | 1.52 |
| O23 | 1 | 0.212 0.984 0.114 | 6 | 7.271 | -1.271 | 16.15 | 1.57 |
| O24 | 1 | 0.762 0.962 0.996 | 6 | 7.269 | -1.269 | 15.84 | 1.56 |
| O25 | 1 | 0.767 0.999 0.700 | 6 | 7.292 | -1.292 | 14.16 | 1.50 |
| O26 | 1 | 0.996 0.760 0.969 | 6 | 7.288 | -1.288 | 13.47 | 1.48 |
| O27 | 1 | 0.006 0.786 0.702 | 6 | 7.249 | -1.249 | 14.05 | 1.50 |
| O28 | 1 | 0.524 0.746 0.084 | 6 | 7.302 | -1.302 | 15.58 | 1.55 |
| O29 | 1 | 0.719 0.750 0.712 | 6 | 7.312 | -1.312 | 13.16 | 1.46 |
| O30 | 1 | 0.752 0.459 0.853 | 6 | 7.292 | -1.292 | 14.48 | 1.51 |
| O31 | 1 | 0.742 0.293 0.058 | 6 | 7.307 | -1.307 | 13.61 | 1.48 |
| O32 | 1 | 0.260 0.581 0.940 | 6 | 7.281 | -1.281 | 13.41 | 1.47 |
| O33 | 1 | 0.239 0.716 0.079 | 6 | 7.296 | -1.296 | 13.73 | 1.49 |
| O34 | 1 | 0.456 0.231 0.225 | 6 | 7.286 | -1.286 | 14.84 | 1.52 |
| O35 | 1 | 0.247 0.292 0.886 | 6 | 7.255 | -1.255 | 16.56 | 1.58 |
| O36 | 1 | 0.986 0.054 0.290 | 6 | 7.281 | -1.281 | 12.82 | 1.45 |
| O37 | 1 | 0.502 0.506 0.047 | 6 | 7.290 | -1.290 | 13.28 | 1.47 |
| O38 | 1 | 0.504 0.511 0.816 | 6 | 7.273 | -1.273 | 12.88 | 1.45 |

For an error bar the charges were found again in r²SCAN with lighter settings: 500 eV, a 1×1×1 mesh, a grid of 144×144×180 points and no rVV10.

```
* Integrated atomic properties
# Integrable properties 1 to 4
# Id   cp   ncp   Name  Z   mult     Volume            Pop             Lap          electrons
  1    1    1      O    8   --   9.17193649E+01  9.38163259E+00  2.72922429E+00  7.29532314E+00
  2    2    2      O    8   --   9.45147848E+01  9.27138306E+00  6.04720219E-01  7.28829080E+00
  3    3    3      O    8   --   1.06857172E+02  9.27360569E+00  1.40092695E-01  7.28248722E+00
  4    4    4      O    8   --   9.53090944E+01  9.25750467E+00  6.11353264E-01  7.30208097E+00
  5    5    5      O    8   --   1.06499280E+02  9.25554883E+00  1.31574680E+00  7.27739485E+00
  6    6    6      O    8   --   1.01673362E+02  9.26058384E+00 -1.05299678E+01  7.28902675E+00
  7    7    7      O    8   --   9.82948022E+01  9.29260659E+00  1.88956988E-01  7.29161952E+00
  8    8    8      O    8   --   9.75275907E+01  9.24867006E+00 -2.50995800E+00  7.26017985E+00
  9    9    9      O    8   --   9.56013645E+01  9.28962188E+00  6.33622539E+00  7.32031513E+00
  10   10   10     O    8   --   9.16731629E+01  9.37102015E+00  8.60421480E-01  7.29591489E+00
  11   11   11     O    8   --   1.03236395E+02  9.28022107E+00 -1.65746035E+00  7.29002389E+00
  12   12   12     O    8   --   9.38121631E+01  9.42563078E+00  9.25251575E-01  7.30468229E+00
  13   13   13     O    8   --   1.11313763E+02  9.25871040E+00 -3.06678840E+00  7.26982689E+00
  14   14   14     O    8   --   9.25588230E+01  9.29083245E+00  5.98664222E+00  7.28147551E+00
  15   15   15     O    8   --   1.08215553E+02  9.23163902E+00  1.93484351E+00  7.27178097E+00
  16   16   16     O    8   --   9.58433434E+01  9.29683701E+00  6.69708386E-01  7.29470326E+00
  17   17   17     O    8   --   9.18389225E+01  9.30007913E+00 -2.10820885E+00  7.29389873E+00
  18   18   18     O    8   --   9.59964832E+01  9.26011109E+00 -5.88818976E-01  7.28047853E+00
  19   19   19     O    8   --   1.11739905E+02  9.30526466E+00  3.29611400E-01  7.24917919E+00
  20   20   20     O    8   --   9.10390160E+01  9.28685183E+00  1.75718068E-01  7.30691207E+00
  21   21   21     O    8   --   1.03276266E+02  9.28017963E+00 -2.23085844E+00  7.29081191E+00
  22   22   22     O    8   --   9.95993361E+01  9.28064348E+00  8.11751032E-01  7.30211158E+00
  23   23   23     O    8   --   1.08573924E+02  9.23201887E+00 -1.26429231E-01  7.26780804E+00
  24   24   24     O    8   --   1.07010629E+02  9.25764038E+00 -1.94749568E-01  7.27133510E+00
  25   25   25     O    8   --   9.52411282E+01  9.29633550E+00  5.28486899E-01  7.29163186E+00
  26   26   26     O    8   --   9.07229395E+01  9.24876840E+00 -1.23806302E+00  7.29387902E+00
  27   27   27     O    8   --   9.50600327E+01  9.25003381E+00 -4.72688966E-01  7.25222448E+00
  28   28   28     O    8   --   1.05612513E+02  9.27582270E+00  1.87686946E-01  7.30643108E+00
  29   29   29     O    8   --   8.86855481E+01  9.31348710E+00  6.47221548E+00  7.31123258E+00
  30   30   30     O    8   --   9.78242147E+01  9.28354235E+00  5.87108157E-01  7.29321762E+00
  31   31   31     O    8   --   9.19171265E+01  9.29143376E+00  1.09160968E+00  7.30894040E+00
  32   32   32     O    8   --   9.07182597E+01  9.25094979E+00  2.73335734E-01  7.28464303E+00
  33   33   33     O    8   --   9.27685938E+01  9.28486355E+00 -1.29803432E+00  7.30034156E+00
  34   34   34     O    8   --   1.00207322E+02  9.25159130E+00  8.82220530E-01  7.28560651E+00
  35   35   35     O    8   --   1.11747041E+02  9.23473844E+00  2.66666310E-01  7.25711602E+00
  36   36   36     O    8   --   8.66865335E+01  9.34375690E+00 -3.65689629E-01  7.28366845E+00
  37   37   37     O    8   --   8.92218690E+01  9.27330257E+00  9.66837265E-01  7.28784917E+00
  38   38   38     O    8   --   8.71638459E+01  9.24432671E+00  4.17705854E-01  7.27546791E+00
  39   39   39     Zn   30  --   7.30957467E+01  2.73990608E+01  4.95510231E-01  1.06771350E+01
  40   40   40     Zn   30  --   7.36818231E+01  2.74735682E+01 -1.40807244E+00  1.06696393E+01
  41   41   41     Sb   51  --   1.23360141E+02  4.72586319E+01 -2.98258361E-01  1.30282066E+01
  42   42   42     Sb   51  --   1.56756353E+02  4.74125142E+01 -1.21550617E+00  1.30664604E+01
  43   43   43     Sb   51  --   1.47413933E+02  4.73615859E+01  9.95716156E-03  1.30933479E+01
  44   44   44     Sb   51  --   1.46322720E+02  4.72605154E+01 -1.39005222E+00  1.30894332E+01
  45   45   45     Sb   51  --   1.66509600E+02  4.76381375E+01 -3.10355856E+00  1.31654979E+01
  46   46   46     Sb   51  --   1.31216098E+02  4.72732807E+01  1.70613099E+00  1.30337300E+01
  47   47   47     Sb   51  --   1.36424180E+02  4.74937613E+01 -5.86388886E-01  1.30570794E+01
  48   48   48     Sb   51  --   1.43441030E+02  4.78150830E+01  6.94795884E+00  1.30536763E+01
  49   49   49     Sb   51  --   1.39720873E+02  4.70831238E+01  1.28547142E+00  1.30425267E+01
  50   50   50     Sb   51  --   1.44298039E+02  7.96060643E+01 -3.74296368E+00  1.30358839E+01
  51   51   51     Sb   51  --   1.26453764E+02  5.00065745E+01 -8.76699536E+00  1.30530692E+01
  52   52   52     Sb   51  --   1.44030332E+02  4.75236864E+01  4.30042370E-01  1.31214389E+01
  53   53   53     Sb   51  --   1.36966214E+02  4.73636562E+01  5.08108759E+00  1.30941011E+01
  54   54   54     Sb   51  --   1.45664540E+02  4.81530047E+01 -3.09068622E+00  1.31158847E+01
  55   55   55     Sb   51  --   1.44000155E+02  4.75890212E+01 -1.80211749E+00  1.30738437E+01
  56   56   56     Sb   51  --   1.40971638E+02  4.78018822E+01  1.54245395E+00  1.30762305E+01
  57   57   57     Sb   51  --   1.42211536E+02  4.74455343E+01 -2.25762618E+00  1.31193646E+01
  58   58   58     Sb   51  --   1.42134555E+02  4.77766508E+01  3.67573489E-01  1.30563689E+01
  59   59   59     Sb   51  --   1.28783550E+02  4.72469847E+01 -6.95126592E-01  1.30215774E+01
  60   60   60     Sb   51  --   1.47377685E+02  5.25013661E+01  9.70966074E+00  1.30554919E+01
  61   61   61     Sb   51  --   1.36868103E+02  6.52008547E+01 -3.91418031E+00  1.30973570E+01
  62   62   62     Sb   51  --   1.48271737E+02  4.70799355E+01 -1.94792046E+00  1.30596870E+01
  63   63   63     Sb   51  --   1.47923490E+02  4.75312442E+01  6.49486127E-01  1.30683815E+01
  64   64   64     Sb   51  --   1.37298915E+02  4.81053350E+01 -2.91230464E+00  1.30646796E+01
------------------------------------------------------------------------------------------------
  Sum                            7.26849822E+03  1.60513285E+03  2.56270560E-11  6.12000004E+02
```

critic2 took 15.7 s, reading the grids included, with 16 threads (AMD EPYC).

Then they were found with those settings in the hybrid HSE06.

```
       N       E                     dE             d eps       ncg     rms          rms(c)
DAV:   1    -0.468713764800E+03   -0.46871E+03   -0.13161E+01  1328   0.343E+01    0.127E+00
DAV:   2    -0.468918057377E+03   -0.20429E+00   -0.15223E+00  1392   0.858E+00    0.152E+00
DAV:   3    -0.468923360478E+03   -0.53031E-02   -0.10987E-01  1280   0.271E+00    0.129E+00
DAV:   4    -0.468923419814E+03   -0.59336E-04   -0.30013E-02  1056   0.144E+00    0.958E-01
DAV:   5    -0.468923229272E+03    0.19054E-03   -0.41031E-03   560   0.642E-01    0.727E-01
DAV:   6    -0.468923142194E+03    0.87078E-04   -0.29329E-03   528   0.608E-01    0.541E-01
DAV:   7    -0.468923145232E+03   -0.30378E-05   -0.21639E-03   496   0.620E-01    0.410E-01
DAV:   8    -0.468923249535E+03   -0.10430E-03   -0.20122E-03   496   0.628E-01    0.302E-01
DAV:   9    -0.468923406892E+03   -0.15736E-03   -0.19614E-03   448   0.618E-01    0.228E-01
DAV:  10    -0.468923586304E+03   -0.17941E-03   -0.17946E-03   448   0.607E-01    0.165E-01
DAV:  11    -0.468923767248E+03   -0.18094E-03   -0.16731E-03   448   0.583E-01    0.125E-01
DAV:  12    -0.468923939418E+03   -0.17217E-03   -0.15087E-03   448   0.552E-01    0.890E-02
DAV:  13    -0.468924096989E+03   -0.15757E-03   -0.13635E-03   448   0.532E-01    0.680E-02
DAV:  14    -0.468924237078E+03   -0.14009E-03   -0.12117E-03   448   0.496E-01
   1 F= -.46892424E+03 E0= -.46892424E+03  d E =-.273662E-12
```

```
* Integrated atomic properties
# Integrable properties 1 to 4
# Id   cp   ncp   Name  Z   mult     Volume            Pop             Lap          electrons
  1    1    1      O    8   --   9.21505786E+01  9.39931966E+00  2.75553210E+00  7.31262685E+00
  2    2    2      O    8   --   9.50914868E+01  9.28864719E+00  6.15226094E-01  7.30510412E+00
  3    3    3      O    8   --   1.07573489E+02  9.29134046E+00  1.54515416E-01  7.29997994E+00
  4    4    4      O    8   --   9.59060545E+01  9.27618662E+00  5.68128220E-01  7.32030382E+00
  5    5    5      O    8   --   1.06968356E+02  9.27179299E+00  1.20407079E+00  7.29323701E+00
  6    6    6      O    8   --   1.02119063E+02  9.27665588E+00 -1.04938567E+01  7.30461993E+00
  7    7    7      O    8   --   9.88291305E+01  9.31017953E+00  4.63517187E-01  7.30872619E+00
  8    8    8      O    8   --   9.80222119E+01  9.26558557E+00 -2.54478523E+00  7.27668509E+00
  9    9    9      O    8   --   9.60431150E+01  9.30837935E+00  6.32325257E+00  7.33849118E+00
  10   10   10     O    8   --   9.20562288E+01  9.38548255E+00  8.25326629E-01  7.31014912E+00
  11   11   11     O    8   --   1.03728473E+02  9.29812747E+00 -1.74330995E+00  7.30746951E+00
  12   12   12     O    8   --   9.42353130E+01  9.44213159E+00  7.94836807E-01  7.32085417E+00
  13   13   13     O    8   --   1.11943860E+02  9.27538379E+00 -2.73106063E+00  7.28608643E+00
  14   14   14     O    8   --   9.31399390E+01  9.30543671E+00  6.48151895E+00  7.29584075E+00
  15   15   15     O    8   --   1.08906257E+02  9.24839289E+00  1.71294257E+00  7.28819009E+00
  16   16   16     O    8   --   9.62946975E+01  9.30987830E+00  7.43065007E-01  7.30743557E+00
  17   17   17     O    8   --   9.25925042E+01  9.32444451E+00 -2.11359562E+00  7.31768377E+00
  18   18   18     O    8   --   9.65319098E+01  9.27489886E+00 -9.49808467E-01  7.29489677E+00
  19   19   19     O    8   --   1.12209516E+02  9.31941414E+00  2.06807117E-01  7.26316739E+00
  20   20   20     O    8   --   9.14615388E+01  9.30501268E+00  2.22391090E-01  7.32449381E+00
  21   21   21     O    8   --   1.03773372E+02  9.29506706E+00 -2.21684362E+00  7.30522319E+00
  22   22   22     O    8   --   1.00145170E+02  9.30110075E+00  8.26959856E-01  7.32202861E+00
  23   23   23     O    8   --   1.09063842E+02  9.24731532E+00 -2.16869847E-01  7.28283233E+00
  24   24   24     O    8   --   1.07647420E+02  9.27374569E+00 -2.29605010E-01  7.28712640E+00
  25   25   25     O    8   --   9.56296507E+01  9.31251434E+00  4.05122922E-01  7.30743077E+00
  26   26   26     O    8   --   9.11903287E+01  9.26651369E+00 -1.17561188E+00  7.31104287E+00
  27   27   27     O    8   --   9.55188112E+01  9.26641905E+00 -8.62217481E-01  7.26813436E+00
  28   28   28     O    8   --   1.06256641E+02  9.29702845E+00  3.88714136E-02  7.32709024E+00
  29   29   29     O    8   --   8.90319291E+01  9.32738182E+00  6.37951044E+00  7.32470990E+00
  30   30   30     O    8   --   9.83364624E+01  9.30384010E+00  3.37481373E-01  7.31290399E+00
  31   31   31     O    8   --   9.23571866E+01  9.30938229E+00  9.57318374E-01  7.32642258E+00
  32   32   32     O    8   --   9.12104005E+01  9.26867214E+00  1.84830047E-01  7.30181807E+00
  33   33   33     O    8   --   9.31311529E+01  9.30111594E+00 -1.36223335E+00  7.31617302E+00
  34   34   34     O    8   --   1.00725054E+02  9.27006864E+00  1.35062658E+00  7.30353184E+00
  35   35   35     O    8   --   1.12566783E+02  9.25376311E+00  2.42084267E-01  7.27574233E+00
  36   36   36     O    8   --   8.70196111E+01  9.35918696E+00 -3.15759918E-01  7.29866114E+00
  37   37   37     O    8   --   8.96989130E+01  9.29193104E+00  1.03790310E+00  7.30604071E+00
  38   38   38     O    8   --   8.75775505E+01  9.25896029E+00  2.92261335E-01  7.28955558E+00
  39   39   39     Zn   30  --   7.19133148E+01  2.73866459E+01  6.13484257E-01  1.06649333E+01
  40   40   40     Zn   30  --   7.24653430E+01  2.74596607E+01 -1.18426960E+00  1.06560324E+01
  41   41   41     Sb   51  --   1.22578054E+02  4.72290692E+01 -2.60415336E-01  1.29992115E+01
  42   42   42     Sb   51  --   1.55957463E+02  4.73875351E+01 -1.18227330E+00  1.30423832E+01
  43   43   43     Sb   51  --   1.46713610E+02  4.73346756E+01  9.01243267E-02  1.30672702E+01
  44   44   44     Sb   51  --   1.45692336E+02  4.72379332E+01 -1.38351912E+00  1.30674647E+01
  45   45   45     Sb   51  --   1.65570367E+02  4.76138514E+01 -3.12990120E+00  1.31420312E+01
  46   46   46     Sb   51  --   1.30413101E+02  4.72439414E+01  1.54931254E+00  1.30050314E+01
  47   47   47     Sb   51  --   1.35603356E+02  4.74670950E+01 -5.01323212E-01  1.30310027E+01
  48   48   48     Sb   51  --   1.42604204E+02  4.77864219E+01  6.60665777E+00  1.30256330E+01
  49   49   49     Sb   51  --   1.38982930E+02  4.70562287E+01  1.46830723E+00  1.30164372E+01
  50   50   50     Sb   51  --   1.43620644E+02  7.95818936E+01 -3.58142180E+00  1.30128170E+01
  51   51   51     Sb   51  --   1.25879723E+02  4.99819085E+01 -8.60854411E+00  1.30288323E+01
  52   52   52     Sb   51  --   1.43422291E+02  4.74993514E+01  4.49203216E-01  1.30977809E+01
  53   53   53     Sb   51  --   1.36083524E+02  4.73339328E+01  5.02480596E+00  1.30650900E+01
  54   54   54     Sb   51  --   1.45052639E+02  4.81294561E+01 -3.08182243E+00  1.30929533E+01
  55   55   55     Sb   51  --   1.43392804E+02  4.75655810E+01 -1.95852571E+00  1.30509819E+01
  56   56   56     Sb   51  --   1.40426771E+02  4.77787975E+01  1.60452534E+00  1.30536788E+01
  57   57   57     Sb   51  --   1.41634851E+02  4.74229863E+01 -2.26927595E+00  1.30975801E+01
  58   58   58     Sb   51  --   1.41382650E+02  4.77511673E+01  4.37430056E-01  1.30315881E+01
  59   59   59     Sb   51  --   1.27950102E+02  4.72159966E+01 -3.79263219E-01  1.29912458E+01
  60   60   60     Sb   51  --   1.46750365E+02  5.24763692E+01  9.20834413E+00  1.30311108E+01
  61   61   61     Sb   51  --   1.36165004E+02  6.51723406E+01 -3.78444611E+00  1.30694700E+01
  62   62   62     Sb   51  --   1.47652239E+02  4.70542013E+01 -1.88815385E+00  1.30347409E+01
  63   63   63     Sb   51  --   1.47291410E+02  4.75058346E+01  6.21619609E-01  1.30436244E+01
  64   64   64     Sb   51  --   1.36615124E+02  4.80786347E+01 -2.64920205E+00  1.30385692E+01
------------------------------------------------------------------------------------------------
  Sum                            7.26849822E+03  1.60513221E+03 -1.01905151E-11  6.12000004E+02
```

The error bar is the root of the sum of the squares of the two changes in each element's mean. It covers the settings and the choice between these two functionals, and not the choice of how to divide space.

| Element | First run (e) | Lighter settings (e) | HSE06 (e) | ± |
| --- | --- | --- | --- | --- |
| Zn | +1.327 | +1.327 | +1.340 | 0.013 |
| Sb | +1.924 | +1.927 | +1.953 | 0.026 |
| O | -1.285 | -1.287 | -1.304 | 0.017 |

Hirshfeld's rule divides space otherwise. It shares the density at each point among the atoms in proportion to their free, neutral densities, and usually gives smaller charges. Here it was applied to the smooth valence density of the first run.

```
* Integrated atomic properties
# Integrable properties 1 to 4
# Id   cp   ncp   Name  Z   mult     Volume            Pop             Lap          electrons
  1    1    1      O    8   --   5.59471539E+01  8.29917575E+00 -2.61668373E+00  6.31437541E+00
  2    2    2      O    8   --   5.67847387E+01  8.36812938E+00 -2.39569671E+00  6.33812984E+00
  3    3    3      O    8   --   6.24532731E+01  8.36626316E+00 -2.32584623E+00  6.34218917E+00
  4    4    4      O    8   --   5.73800358E+01  8.36678166E+00 -2.44243407E+00  6.34783948E+00
  5    5    5      O    8   --   6.44214577E+01  8.36273582E+00 -2.35839722E+00  6.35319492E+00
  6    6    6      O    8   --   6.13483016E+01  8.39950077E+00 -2.42427597E+00  6.34004077E+00
  7    7    7      O    8   --   5.91988939E+01  8.32718803E+00 -2.47191131E+00  6.33385121E+00
  8    8    8      O    8   --   6.02165805E+01  8.33862410E+00 -2.42048727E+00  6.32601416E+00
  9    9    9      O    8   --   5.78716993E+01  8.38000100E+00 -2.56596085E+00  6.34518908E+00
  10   10   10     O    8   --   5.53433686E+01  8.29108414E+00 -2.64973742E+00  6.28852270E+00
  11   11   11     O    8   --   6.29032869E+01  8.35960679E+00 -2.41655530E+00  6.35895686E+00
  12   12   12     O    8   --   5.66515372E+01  8.30642684E+00 -2.58580756E+00  6.31274646E+00
  13   13   13     O    8   --   6.80714307E+01  8.37617957E+00 -2.28329358E+00  6.35635650E+00
  14   14   14     O    8   --   5.61368886E+01  8.30988169E+00 -2.48816410E+00  6.30511706E+00
  15   15   15     O    8   --   6.50102560E+01  8.40404338E+00 -2.36793640E+00  6.34909494E+00
  16   16   16     O    8   --   5.77183032E+01  8.32408715E+00 -2.45095473E+00  6.32124655E+00
  17   17   17     O    8   --   5.68849373E+01  8.45725283E+00 -2.54531512E+00  6.34067174E+00
  18   18   18     O    8   --   5.76593618E+01  8.31182813E+00 -2.51428645E+00  6.30908654E+00
  19   19   19     O    8   --   6.83349430E+01  8.35714322E+00 -2.29048510E+00  6.33300926E+00
  20   20   20     O    8   --   5.58647114E+01  8.32645942E+00 -2.60855830E+00  6.32408646E+00
  21   21   21     O    8   --   6.21991567E+01  8.38325992E+00 -2.38051803E+00  6.34434950E+00
  22   22   22     O    8   --   5.98846209E+01  8.34762117E+00 -2.49494600E+00  6.34905426E+00
  23   23   23     O    8   --   6.58150227E+01  8.34235535E+00 -2.35527426E+00  6.33873158E+00
  24   24   24     O    8   --   6.39007358E+01  8.33625275E+00 -2.40249768E+00  6.33674098E+00
  25   25   25     O    8   --   5.70294821E+01  8.33696252E+00 -2.57050060E+00  6.31537018E+00
  26   26   26     O    8   --   5.60944006E+01  8.31723725E+00 -2.52713781E+00  6.32360879E+00
  27   27   27     O    8   --   5.98531612E+01  8.32499391E+00 -2.39894022E+00  6.32006777E+00
  28   28   28     O    8   --   6.23973991E+01  8.40270013E+00 -2.46204296E+00  6.36391787E+00
  29   29   29     O    8   --   5.42627980E+01  8.29985182E+00 -2.65798515E+00  6.29960239E+00
  30   30   30     O    8   --   5.97848782E+01  8.35022307E+00 -2.50708731E+00  6.34466713E+00
  31   31   31     O    8   --   5.62658237E+01  8.32464485E+00 -2.60844917E+00  6.32268599E+00
  32   32   32     O    8   --   5.56588463E+01  8.34660668E+00 -2.42088926E+00  6.33759197E+00
  33   33   33     O    8   --   5.66045252E+01  8.34477451E+00 -2.56107153E+00  6.32255303E+00
  34   34   34     O    8   --   6.27330058E+01  8.36807858E+00 -2.37016248E+00  6.36683645E+00
  35   35   35     O    8   --   6.57933397E+01  8.37522858E+00 -2.10385816E+00  6.37281241E+00
  36   36   36     O    8   --   5.42415018E+01  8.29099497E+00 -2.60080022E+00  6.29906272E+00
  37   37   37     O    8   --   5.44884139E+01  8.32726294E+00 -2.63936230E+00  6.30172133E+00
  38   38   38     O    8   --   5.43242630E+01  8.34339690E+00 -2.42660699E+00  6.32166238E+00
  39   39   39     Zn   30  --   1.20460651E+02  2.83896084E+01  2.07167137E+00  1.16215264E+01
  40   40   40     Zn   30  --   1.18899725E+02  2.93259259E+01  2.10025547E+00  1.16038108E+01
  41   41   41     Sb   51  --   1.81559885E+02  4.93450445E+01  3.96735214E+00  1.44977468E+01
  42   42   42     Sb   51  --   2.18743419E+02  4.89999133E+01  3.63310441E+00  1.44803032E+01
  43   43   43     Sb   51  --   2.05514354E+02  4.88227383E+01  3.56613200E+00  1.44914146E+01
  44   44   44     Sb   51  --   2.01872734E+02  4.91002788E+01  3.67061131E+00  1.45264864E+01
  45   45   45     Sb   51  --   2.31236431E+02  4.90359273E+01  3.33424679E+00  1.45464755E+01
  46   46   46     Sb   51  --   1.89748899E+02  4.88714066E+01  3.91261156E+00  1.44775847E+01
  47   47   47     Sb   51  --   1.94897005E+02  4.91593178E+01  3.86662101E+00  1.45120468E+01
  48   48   48     Sb   51  --   2.04428097E+02  4.88322459E+01  3.68069954E+00  1.44666932E+01
  49   49   49     Sb   51  --   1.98787703E+02  4.91116822E+01  3.83961188E+00  1.44884816E+01
  50   50   50     Sb   51  --   2.01869446E+02  4.91838799E+01  3.79028264E+00  1.44861315E+01
  51   51   51     Sb   51  --   1.79820422E+02  4.89536214E+01  3.90780010E+00  1.45137058E+01
  52   52   52     Sb   51  --   2.00300978E+02  4.88456586E+01  3.56453149E+00  1.45264133E+01
  53   53   53     Sb   51  --   1.92508641E+02  4.89803637E+01  3.53631321E+00  1.44867616E+01
  54   54   54     Sb   51  --   2.02214305E+02  4.91027710E+01  3.59925940E+00  1.45341899E+01
  55   55   55     Sb   51  --   1.98163672E+02  4.91073804E+01  3.73516403E+00  1.45218397E+01
  56   56   56     Sb   51  --   1.97640720E+02  4.88889363E+01  3.78903894E+00  1.45334722E+01
  57   57   57     Sb   51  --   1.96129231E+02  4.89274797E+01  3.60701911E+00  1.45528394E+01
  58   58   58     Sb   51  --   1.99978169E+02  4.92827241E+01  3.76807302E+00  1.45072993E+01
  59   59   59     Sb   51  --   1.85285871E+02  4.96153526E+01  3.97255462E+00  1.44785587E+01
  60   60   60     Sb   51  --   2.02966061E+02  4.92331769E+01  3.81704274E+00  1.45068840E+01
  61   61   61     Sb   51  --   1.89215924E+02  4.88080710E+01  3.65975257E+00  1.45034081E+01
  62   62   62     Sb   51  --   2.00425412E+02  4.89677031E+01  3.80649364E+00  1.45091224E+01
  63   63   63     Sb   51  --   2.02784826E+02  4.88200043E+01  3.72722471E+00  1.45097492E+01
  64   64   64     Sb   51  --   1.95513107E+02  4.89701036E+01  3.78744979E+00  1.44963003E+01
------------------------------------------------------------------------------------------------
  Sum                            7.26849822E+03  1.55187615E+03 -5.24288613E-10  6.12000001E+02
```

critic2 took 25.9 s, reading the grids included, with 16 threads (AMD EPYC).

| Element | Valence | Mean N | Hirshfeld charge (e) | Bader charge (e) |
| --- | --- | --- | --- | --- |
| Zn | 12 | 11.613 | +0.387 | +1.327 |
| Sb | 15 | 14.506 | +0.494 | +1.924 |
| O | 6 | 6.332 | -0.332 | -1.285 |

The nominal charges are oxidation states that were assumed with the composition, and not calculated, so they need not be this structure's. Against them the mean Bader charges are Zn +1.33 for +2 (66%), Sb +1.92 for +3 (64%) and O -1.29 for -2 (64%).

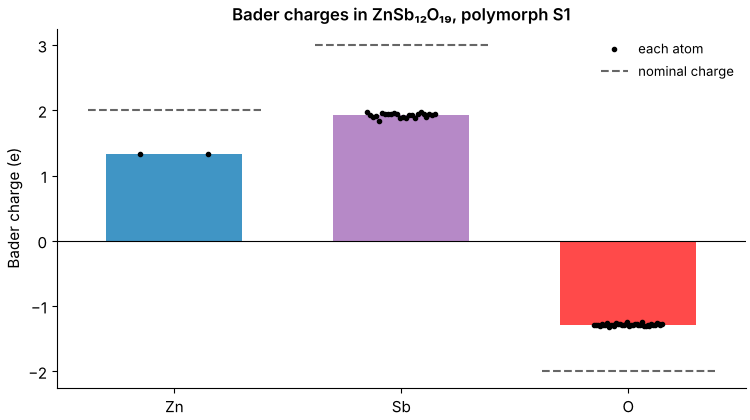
The Bader charge of each atom (dots) and each element's mean (bars), with the assumed nominal charges (dashed).

Neighbours are pairs with no third atom in the sphere that they span, and within 1.2 times either atom's nearest distance, with each distance scaled by the two covalent radii. A contact with under a fifth of the density of the densest one between the same elements is left out, as is one whose line dips twice. Along each pair's straight line the density of all electrons was interpolated, and its least value found. That lies close to the bond critical point of an unbent bond. It is low where closed shells touch, and higher where electrons are shared. Its place divides the distance into two radii.

| Pair | Distance (Å) | In the cell | Least density (e/Å³) | First radius (Å) | Second radius (Å) |
| --- | --- | --- | --- | --- | --- |
| Sb5–O35 | 1.919 | 1 | 0.963 | 0.98 | 0.94 |
| Sb14–O5 | 1.926 | 1 | 0.948 | 0.98 | 0.94 |
| Sb3–O13 | 1.938 | 1 | 0.922 | 0.99 | 0.95 |
| Sb16–O21 | 1.941 | 1 | 0.911 | 0.99 | 0.95 |
| Sb20–O6 | 1.948 | 1 | 0.889 | 1.01 | 0.94 |
| Sb2–O24 | 1.950 | 1 | 0.893 | 0.99 | 0.96 |
| Sb18–O23 | 1.954 | 1 | 0.885 | 1.00 | 0.96 |
| Sb11–O38 | 1.955 | 1 | 0.896 | 1.00 | 0.96 |
| Sb17–O22 | 1.959 | 1 | 0.887 | 1.00 | 0.96 |
| Sb21–O4 | 1.960 | 1 | 0.871 | 1.00 | 0.96 |
| Sb10–O18 | 1.962 | 1 | 0.863 | 1.02 | 0.94 |
| Sb12–O19 | 1.962 | 1 | 0.873 | 1.00 | 0.96 |
| Sb24–O19 | 1.962 | 1 | 0.875 | 1.00 | 0.96 |
| Sb13–O26 | 1.966 | 1 | 0.844 | 1.00 | 0.96 |
| Sb19–O27 | 1.968 | 1 | 0.864 | 1.00 | 0.96 |
| Sb21–O27 | 1.971 | 1 | 0.858 | 1.01 | 0.97 |
| Sb12–O34 | 1.973 | 1 | 0.870 | 1.01 | 0.97 |
| Sb1–O7 | 1.974 | 1 | 0.835 | 1.01 | 0.97 |
| Sb15–O32 | 1.975 | 1 | 0.861 | 1.01 | 0.97 |
| Sb15–O26 | 1.976 | 1 | 0.827 | 1.01 | 0.97 |
| Sb9–O18 | 1.978 | 1 | 0.829 | 1.01 | 0.97 |
| Sb5–O3 | 1.979 | 1 | 0.840 | 1.01 | 0.97 |
| Sb6–O8 | 1.982 | 1 | 0.832 | 1.03 | 0.95 |
| Sb8–O23 | 1.982 | 1 | 0.830 | 1.01 | 0.97 |
| Sb13–O24 | 1.989 | 1 | 0.801 | 1.01 | 0.97 |
| Sb3–O7 | 1.994 | 1 | 0.787 | 1.02 | 0.98 |
| Sb23–O33 | 1.994 | 1 | 0.807 | 1.02 | 0.98 |
| Sb8–O8 | 1.996 | 1 | 0.804 | 1.02 | 0.98 |
| Sb5–O15 | 1.998 | 1 | 0.817 | 1.02 | 0.98 |
| Sb8–O33 | 1.999 | 1 | 0.793 | 1.02 | 0.98 |
| Sb7–O25 | 2.000 | 1 | 0.806 | 1.02 | 0.98 |
| Sb4–O12 | 2.003 | 1 | 0.791 | 1.02 | 0.98 |
| Sb7–O2 | 2.003 | 1 | 0.799 | 1.02 | 0.98 |
| Sb4–O1 | 2.007 | 1 | 0.785 | 1.02 | 0.98 |
| Sb6–O11 | 2.007 | 1 | 0.803 | 1.02 | 0.98 |
| Sb2–O10 | 2.013 | 1 | 0.780 | 1.03 | 0.99 |
| Sb22–O30 | 2.013 | 1 | 0.795 | 1.03 | 0.99 |
| Sb2–O6 | 2.014 | 1 | 0.764 | 1.03 | 0.99 |
| Sb9–O15 | 2.016 | 1 | 0.792 | 1.03 | 0.99 |
| Sb13–O17 | 2.016 | 1 | 0.789 | 1.03 | 0.99 |
| Sb3–O12 | 2.018 | 1 | 0.754 | 1.03 | 0.99 |
| Sb15–O21 | 2.024 | 1 | 0.744 | 1.03 | 0.99 |
| Sb24–O28 | 2.027 | 1 | 0.766 | 1.03 | 0.99 |
| Sb17–O16 | 2.029 | 1 | 0.763 | 1.03 | 0.99 |
| Sb22–O37 | 2.029 | 1 | 0.745 | 1.03 | 0.99 |
| Sb18–O36 | 2.031 | 1 | 0.749 | 1.04 | 1.00 |
| Sb1–O36 | 2.032 | 1 | 0.740 | 1.04 | 1.00 |
| Sb12–O16 | 2.032 | 1 | 0.740 | 1.04 | 1.00 |
| Sb14–O29 | 2.033 | 1 | 0.749 | 1.04 | 1.00 |
| Sb20–O20 | 2.034 | 1 | 0.749 | 1.04 | 1.00 |
| Sb10–O13 | 2.035 | 1 | 0.737 | 1.04 | 1.00 |
| Sb23–O37 | 2.036 | 1 | 0.741 | 1.04 | 1.00 |
| Sb21–O14 | 2.038 | 1 | 0.732 | 1.04 | 1.00 |
| Sb10–O14 | 2.044 | 1 | 0.718 | 1.04 | 1.00 |
| Sb4–O11 | 2.046 | 1 | 0.726 | 1.04 | 1.00 |
| Sb14–O9 | 2.050 | 1 | 0.709 | 1.05 | 1.00 |
| Sb19–O25 | 2.051 | 1 | 0.721 | 1.05 | 1.00 |
| Sb1–O5 | 2.053 | 1 | 0.694 | 1.05 | 1.01 |
| Sb16–O31 | 2.055 | 1 | 0.718 | 1.05 | 1.01 |
| Sb24–O10 | 2.056 | 1 | 0.701 | 1.05 | 1.01 |
| Sb11–O29 | 2.058 | 1 | 0.693 | 1.05 | 1.01 |
| Sb17–O34 | 2.087 | 1 | 0.672 | 1.04 | 1.04 |
| Sb11–O9 | 2.096 | 1 | 0.656 | 1.05 | 1.05 |
| Sb23–O28 | 2.135 | 1 | 0.600 | 1.07 | 1.07 |
| Sb22–O31 | 2.137 | 1 | 0.587 | 1.07 | 1.07 |
| Sb19–O29 | 2.139 | 1 | 0.572 | 1.07 | 1.07 |
| Sb20–O31 | 2.146 | 1 | 0.573 | 1.07 | 1.07 |
| Sb16–O20 | 2.149 | 1 | 0.574 | 1.07 | 1.07 |
| Sb6–O10 | 2.150 | 1 | 0.563 | 1.07 | 1.07 |
| Sb9–O1 | 2.166 | 1 | 0.550 | 1.08 | 1.08 |
| Sb7–O1 | 2.171 | 1 | 0.552 | 1.06 | 1.11 |
| Sb22–O38 | 2.172 | 1 | 0.555 | 1.09 | 1.09 |
| Sb18–O20 | 2.173 | 1 | 0.546 | 1.09 | 1.09 |
| Sb16–O30 | 2.182 | 1 | 0.544 | 1.09 | 1.09 |
| Sb18–O22 | 2.189 | 1 | 0.530 | 1.09 | 1.09 |
| Sb23–O32 | 2.212 | 1 | 0.512 | 1.11 | 1.11 |
| Sb4–O2 | 2.229 | 1 | 0.493 | 1.11 | 1.11 |
| Sb20–O36 | 2.230 | 1 | 0.482 | 1.11 | 1.11 |
| Sb9–O3 | 2.243 | 1 | 0.486 | 1.14 | 1.10 |
| Sb7–O17 | 2.255 | 1 | 0.467 | 1.13 | 1.13 |
| Sb17–O4 | 2.263 | 1 | 0.442 | 1.15 | 1.11 |
| Sb10–O9 | 2.298 | 1 | 0.419 | 1.17 | 1.13 |
| Sb11–O30 | 2.307 | 1 | 0.417 | 1.18 | 1.13 |
| Sb14–O25 | 2.364 | 1 | 0.360 | 1.21 | 1.16 |
| Sb19–O17 | 2.366 | 1 | 0.380 | 1.18 | 1.18 |
| Sb6–O12 | 2.400 | 1 | 0.341 | 1.22 | 1.18 |
| Zn2–O35 | 1.891 | 1 | 0.715 | 0.93 | 0.96 |
| Zn1–O2 | 1.900 | 1 | 0.700 | 0.93 | 0.97 |
| Zn1–O3 | 1.917 | 1 | 0.667 | 0.94 | 0.98 |
| Zn2–O38 | 1.960 | 1 | 0.600 | 0.96 | 1.00 |
| Zn1–O16 | 1.990 | 1 | 0.553 | 0.98 | 1.01 |
| Zn2–O32 | 2.005 | 1 | 0.543 | 0.98 | 1.02 |
| Zn1–O4 | 2.022 | 1 | 0.529 | 0.99 | 1.03 |
| Zn2–O14 | 2.036 | 1 | 0.507 | 1.00 | 1.04 |

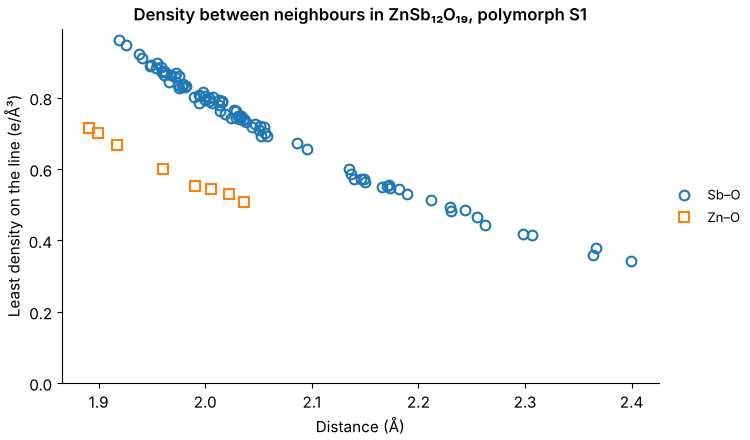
The least electron density on the straight line between each pair of neighbours, against their distance.

This is the density in e/Å³ along the densest contact of each pair of elements, against the share of the way from the first atom to the second.

| Share | Sb–O, 1.92 Å | Zn–O, 1.89 Å |
| --- | --- | --- |
| 0.15 | 39.5 | 46.5 |
| 0.20 | 25.9 | 23.1 |
| 0.25 | 14.6 | 9.97 |
| 0.30 | 7 | 4.3 |
| 0.35 | 3.31 | 2 |
| 0.40 | 1.75 | 1.1 |
| 0.45 | 1.14 | 0.775 |
| 0.50 | 0.967 | 0.719 |
| 0.55 | 1.01 | 0.828 |
| 0.60 | 1.25 | 1.1 |
| 0.65 | 1.67 | 1.56 |
| 0.70 | 2.33 | 2.29 |
| 0.75 | 3.32 | 3.38 |
| 0.80 | 4.66 | 4.84 |
| 0.85 | 6.36 | 6.69 |

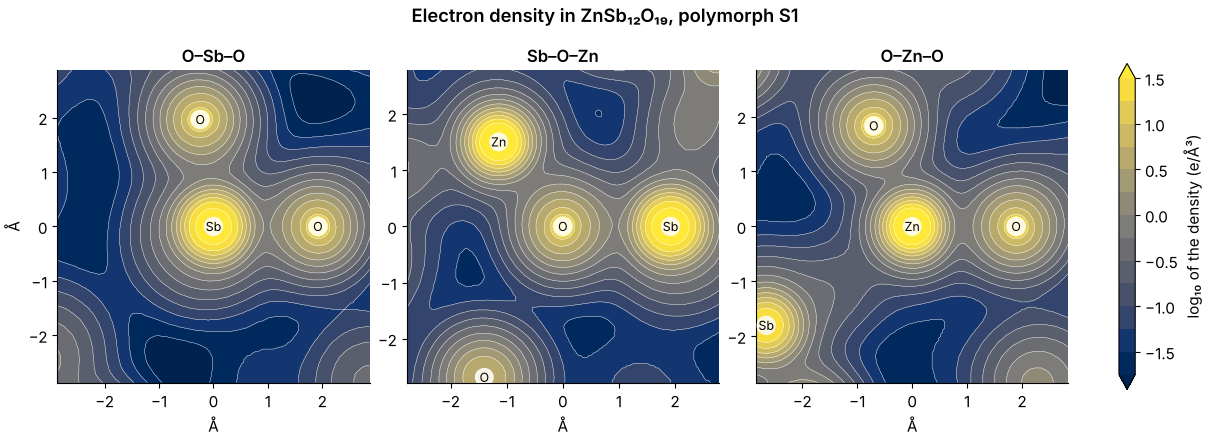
The density of all electrons in planes through O–Sb–O, Sb–O–Zn and O–Zn–O, with contours a quarter of a decade apart. Atoms within 0.35 Å of a plane are labelled.

The electron localisation function, ELF, is near 1 where electrons pair, 0.5 in a uniform gas, and near 0 between closed shells. It was found from the smooth valence orbitals on a grid of 60×60×80 points, so it is only qualitative near a nucleus, and means nothing inside the cores. These are its values along the same lines.

| Share | Sb–O | Zn–O |
| --- | --- | --- |
| 0.25 | 0.04 | 0.03 |
| 0.30 | 0.10 | 0.07 |
| 0.35 | 0.19 | 0.13 |
| 0.40 | 0.28 | 0.17 |
| 0.45 | 0.34 | 0.20 |
| 0.50 | 0.40 | 0.27 |
| 0.55 | 0.52 | 0.45 |
| 0.60 | 0.67 | 0.69 |
| 0.65 | 0.77 | 0.82 |
| 0.70 | 0.80 | 0.83 |
| 0.75 | 0.77 | 0.81 |

| Pair | Mean ELF where the density is least |
| --- | --- |
| Sb–O | 0.35 |
| Zn–O | 0.20 |

Its maxima above 0.6 that lie over 0.45 Å from every nucleus mark bonding pairs, lone pairs, or the closed outer shell of an anion or a cation. One this close to a heavy atom can lie inside its core. In a void with almost no density the function is unreliable. Those over 0.5 Å beyond the nearest atom's covalent radius aren't listed. This is the highest beside each site.

| Nearest site | ELF | Fractional position | Distance (Å) | Next nearest | Its distance (Å) |
| --- | --- | --- | --- | --- | --- |
| Sb22 | 0.92 | 0.517 0.217 0.975 | 1.51 | O38 | 2.88 |
| Sb20 | 0.92 | 0.717 0.233 0.312 | 1.50 | O5 | 2.82 |
| Sb16 | 0.90 | 0.000 0.283 0.838 | 1.44 | O35 | 2.62 |
| Sb23 | 0.90 | 0.467 0.833 0.862 | 1.45 | O28 | 2.77 |
| Sb4 | 0.90 | 0.017 0.300 0.338 | 1.46 | O36 | 2.77 |
| Sb2 | 0.90 | 0.467 0.000 0.150 | 1.45 | O23 | 2.63 |
| Sb15 | 0.89 | 0.033 0.450 0.162 | 1.45 | O20 | 2.83 |
| Sb10 | 0.89 | 0.433 0.767 0.388 | 1.47 | O13 | 2.66 |
| Sb18 | 0.89 | 0.233 0.283 0.125 | 1.40 | O34 | 2.67 |
| Sb14 | 0.89 | 0.483 0.983 0.662 | 1.50 | O9 | 2.83 |
| Sb17 | 0.89 | 0.517 0.983 0.412 | 1.43 | O9 | 2.70 |
| Sb9 | 0.89 | 0.550 0.233 0.475 | 1.49 | O1 | 2.60 |
| Sb5 | 0.89 | 0.283 0.983 0.888 | 1.47 | O23 | 2.75 |
| Sb12 | 0.89 | 0.217 0.467 0.238 | 1.43 | O33 | 2.53 |
| Sb3 | 0.88 | 0.000 0.517 0.688 | 1.43 | O30 | 2.69 |
| O19 | 0.88 | 0.533 0.433 0.325 | 0.59 | Sb24 | 2.22 |
| Sb24 | 0.88 | 0.783 0.550 0.088 | 1.42 | O21 | 2.53 |
| O14 | 0.88 | 0.200 0.633 0.675 | 0.63 | Sb21 | 2.13 |
| O27 | 0.88 | 0.000 0.733 0.688 | 0.62 | Sb19 | 2.27 |
| O24 | 0.88 | 0.750 0.967 0.950 | 0.60 | Sb13 | 2.23 |
| O15 | 0.88 | 0.567 0.167 0.750 | 0.58 | Sb5 | 2.28 |
| O23 | 0.88 | 0.183 0.000 0.075 | 0.58 | Sb18 | 2.17 |
| O21 | 0.88 | 0.967 0.567 0.900 | 0.58 | Sb16 | 2.19 |
| O35 | 0.88 | 0.217 0.267 0.938 | 0.60 | Sb5 | 2.20 |
| Sb8 | 0.88 | 0.300 0.733 0.288 | 1.49 | O13 | 2.53 |
| O5 | 0.88 | 0.767 0.933 0.438 | 0.64 | Sb14 | 2.24 |
| O34 | 0.88 | 0.483 0.233 0.175 | 0.61 | Sb12 | 2.36 |
| O12 | 0.88 | 0.033 0.550 0.388 | 0.61 | Sb4 | 2.22 |
| O6 | 0.88 | 0.733 0.950 0.262 | 0.60 | Sb20 | 2.20 |
| O13 | 0.88 | 0.267 0.533 0.450 | 0.59 | Sb3 | 2.29 |
| Sb7 | 0.88 | 0.750 0.200 0.825 | 1.41 | O24 | 2.56 |
| O37 | 0.87 | 0.550 0.517 0.062 | 0.58 | Sb24 | 2.09 |
| O8 | 0.87 | 0.967 0.817 0.175 | 0.57 | Sb6 | 2.20 |
| O3 | 0.87 | 0.267 0.283 0.675 | 0.61 | Sb5 | 2.15 |
| O22 | 0.87 | 0.233 0.950 0.338 | 0.62 | Sb17 | 2.27 |
| O10 | 0.87 | 0.633 0.717 0.275 | 0.59 | Sb6 | 2.12 |
| Sb21 | 0.87 | 0.250 0.867 0.800 | 1.44 | O4 | 2.71 |
| O11 | 0.87 | 0.733 0.483 0.350 | 0.61 | Sb4 | 2.27 |
| O33 | 0.87 | 0.200 0.750 0.050 | 0.58 | Sb8 | 2.21 |
| O18 | 0.87 | 0.550 0.500 0.600 | 0.61 | Sb11 | 2.05 |
| O26 | 0.87 | 0.983 0.767 0.925 | 0.58 | Sb13 | 2.17 |
| O36 | 0.87 | 0.983 0.000 0.275 | 0.63 | Sb18 | 2.21 |
| O17 | 0.87 | 0.033 0.000 0.775 | 0.63 | Sb13 | 2.26 |
| O7 | 0.87 | 0.067 0.783 0.412 | 0.58 | Sb1 | 2.15 |
| O38 | 0.87 | 0.500 0.567 0.825 | 0.60 | Sb11 | 2.10 |
| O30 | 0.87 | 0.750 0.517 0.862 | 0.62 | Sb22 | 2.23 |
| O28 | 0.87 | 0.483 0.750 0.125 | 0.58 | Sb24 | 2.22 |
| O4 | 0.87 | 0.200 0.967 0.550 | 0.58 | Sb21 | 2.12 |
| O1 | 0.87 | 0.733 0.350 0.575 | 0.60 | Sb9 | 2.23 |
| O25 | 0.87 | 0.817 0.000 0.662 | 0.58 | Sb7 | 2.14 |
| O16 | 0.87 | 0.333 0.250 0.450 | 0.60 | Zn1 | 1.90 |
| O2 | 0.87 | 0.017 0.300 0.588 | 0.59 | Zn1 | 1.97 |
| Sb19 | 0.87 | 0.750 0.717 0.925 | 1.43 | O28 | 2.63 |
| O29 | 0.87 | 0.667 0.733 0.750 | 0.59 | Sb11 | 2.07 |
| O31 | 0.86 | 0.733 0.350 0.062 | 0.58 | Sb22 | 2.15 |
| O9 | 0.86 | 0.500 0.733 0.638 | 0.63 | Sb14 | 2.13 |
| O32 | 0.86 | 0.283 0.517 0.962 | 0.64 | Zn2 | 1.90 |
| O20 | 0.86 | 0.983 0.167 0.088 | 0.57 | Sb20 | 2.12 |
| Sb11 | 0.86 | 0.767 0.517 0.600 | 1.43 | O1 | 2.43 |
| Sb6 | 0.85 | 0.733 0.750 0.425 | 1.36 | O9 | 2.36 |
| Sb1 | 0.83 | 0.000 0.050 0.525 | 1.34 | O2 | 2.33 |
| Sb13 | 0.81 | 0.050 0.067 0.975 | 1.36 | O20 | 2.43 |

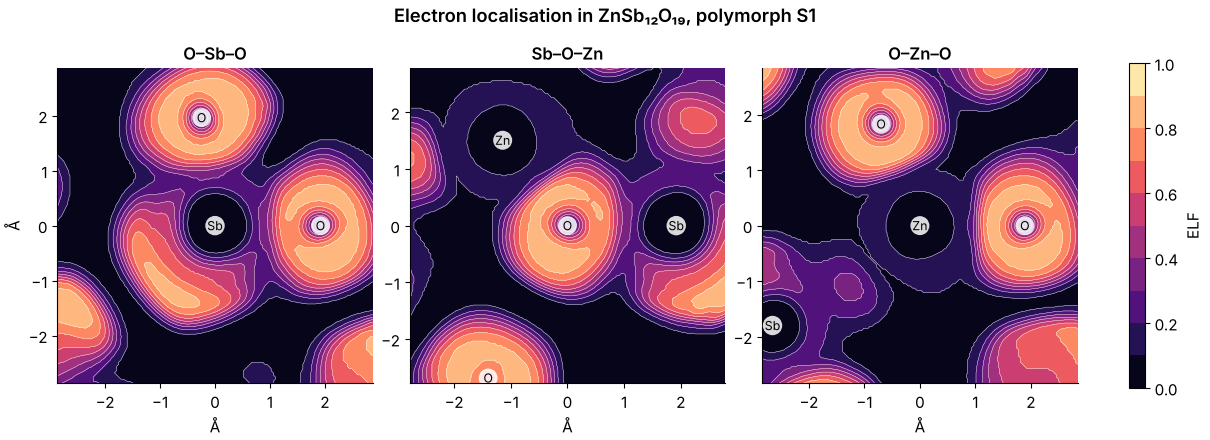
The electron localisation function of the valence electrons in planes through O–Sb–O, Sb–O–Zn and O–Zn–O. Atoms within 0.35 Å of a plane are labelled, and values inside their cores mean nothing. Any specks or ragged edges where the density is low are numerical noise.

VASP averages an electron's electrostatic energy in the smooth density over a small sphere round each nucleus. Between atoms of one element, a lower energy tends to bind the core electrons more tightly. It isn't a core level, which also feels exchange and correlation, and the true shape of the atom's own shells inside its sphere. So calculated core levels can split by more or less. These are VASP's values in eV, with the atoms in order of atomic number.

```
 average (electrostatic) potential at core
       1-120.1987       2-119.9198       3-119.7952       4-119.9194       5-119.6292
       6-119.8359       7-119.9513       8-120.0037       9-119.7191      10-120.6830
      11-119.5543      12-120.3162      13-119.5838      14-120.5099      15-119.7312
      16-120.1381      17-119.8911      18-120.2687      19-119.9494      20-119.9352
      21-119.6952      22-119.7137      23-119.9952      24-120.1555      25-120.2161
      26-120.0996      27-120.0849      28-119.6109      29-120.4493      30-119.6551
      31-120.0051      32-119.7809      33-120.1733      34-119.4969      35-119.3821
      36-120.2504      37-120.5005      38-119.9018      39 -68.4453      40 -68.4462
      41 -88.2566      42 -88.6646      43 -88.4750      44 -88.5081      45 -88.2085
      46 -88.3955      47 -88.4343      48 -88.4685      49 -88.4109      50 -88.5445
      51 -88.4002      52 -88.4282      53 -88.5736      54 -88.4859      55 -88.3604
      56 -88.2820      57 -88.3885      58 -88.4395      59 -88.4846      60 -88.3873
      61 -88.5559      62 -88.4352      63 -88.6020      64 -88.4580
```

| Site | Energy at the core (eV) | Below the element's mean (eV) | Madelung potential of the Bader charges (V) | Of the nominal charges (V) |
| --- | --- | --- | --- | --- |
| Zn1 | -68.445 | 0.00 | -17.22 | -26.18 |
| Zn2 | -68.446 | 0.00 | -19.09 | -29.61 |
| Sb1 | -88.257 | -0.19 | -21.63 | -33.43 |
| Sb2 | -88.665 | +0.22 | -19.58 | -30.38 |
| Sb3 | -88.475 | +0.03 | -20.63 | -32.56 |
| Sb4 | -88.508 | +0.06 | -18.79 | -29.40 |
| Sb5 | -88.209 | -0.24 | -17.14 | -27.61 |
| Sb6 | -88.395 | -0.05 | -22.24 | -34.47 |
| Sb7 | -88.434 | -0.01 | -19.60 | -30.39 |
| Sb8 | -88.469 | +0.02 | -20.83 | -32.44 |
| Sb9 | -88.411 | -0.03 | -20.52 | -31.81 |
| Sb10 | -88.544 | +0.10 | -21.30 | -33.04 |
| Sb11 | -88.400 | -0.04 | -21.18 | -32.79 |
| Sb12 | -88.428 | -0.02 | -18.58 | -29.29 |
| Sb13 | -88.574 | +0.13 | -19.42 | -30.49 |
| Sb14 | -88.486 | +0.04 | -18.55 | -29.00 |
| Sb15 | -88.360 | -0.08 | -19.81 | -30.90 |
| Sb16 | -88.282 | -0.16 | -19.74 | -30.67 |
| Sb17 | -88.388 | -0.06 | -17.50 | -27.36 |
| Sb18 | -88.439 | 0.00 | -19.06 | -29.52 |
| Sb19 | -88.485 | +0.04 | -21.86 | -33.64 |
| Sb20 | -88.387 | -0.06 | -19.98 | -30.83 |
| Sb21 | -88.556 | +0.11 | -19.61 | -30.89 |
| Sb22 | -88.435 | -0.01 | -19.87 | -30.79 |
| Sb23 | -88.602 | +0.16 | -19.33 | -29.88 |
| Sb24 | -88.458 | +0.01 | -20.91 | -32.52 |
| O1 | -120.199 | +0.23 | +13.75 | +21.23 |
| O2 | -119.920 | -0.05 | +14.10 | +21.81 |
| O3 | -119.795 | -0.17 | +14.02 | +21.98 |
| O4 | -119.919 | -0.05 | +14.99 | +23.34 |
| O5 | -119.629 | -0.34 | +12.93 | +20.27 |
| O6 | -119.836 | -0.13 | +12.37 | +19.15 |
| O7 | -119.951 | -0.01 | +11.60 | +17.71 |
| O8 | -120.004 | +0.04 | +10.85 | +16.93 |
| O9 | -119.719 | -0.25 | +13.45 | +20.67 |
| O10 | -120.683 | +0.72 | +12.50 | +19.04 |
| O11 | -119.554 | -0.41 | +12.77 | +19.64 |
| O12 | -120.316 | +0.35 | +13.21 | +20.39 |
| O13 | -119.584 | -0.38 | +11.18 | +17.37 |
| O14 | -120.510 | +0.54 | +12.14 | +18.61 |
| O15 | -119.731 | -0.23 | +13.41 | +21.26 |
| O16 | -120.138 | +0.17 | +14.61 | +22.99 |
| O17 | -119.891 | -0.07 | +13.54 | +20.94 |
| O18 | -120.269 | +0.30 | +11.43 | +17.42 |
| O19 | -119.949 | -0.02 | +11.97 | +19.13 |
| O20 | -119.935 | -0.03 | +13.98 | +21.58 |
| O21 | -119.695 | -0.27 | +12.05 | +18.66 |
| O22 | -119.714 | -0.25 | +14.22 | +22.16 |
| O23 | -119.995 | +0.03 | +13.67 | +21.43 |
| O24 | -120.156 | +0.19 | +13.53 | +21.27 |
| O25 | -120.216 | +0.25 | +13.26 | +20.45 |
| O26 | -120.100 | +0.13 | +12.85 | +19.98 |
| O27 | -120.085 | +0.12 | +10.99 | +17.25 |
| O28 | -119.611 | -0.35 | +13.26 | +20.47 |
| O29 | -120.449 | +0.48 | +12.91 | +19.76 |
| O30 | -119.655 | -0.31 | +13.17 | +20.36 |
| O31 | -120.005 | +0.04 | +13.84 | +21.41 |
| O32 | -119.781 | -0.18 | +13.11 | +20.33 |
| O33 | -120.173 | +0.21 | +13.93 | +21.63 |
| O34 | -119.497 | -0.47 | +14.61 | +23.23 |
| O35 | -119.382 | -0.58 | +13.16 | +20.93 |
| O36 | -120.250 | +0.28 | +12.62 | +19.43 |
| O37 | -120.501 | +0.53 | +13.41 | +20.95 |
| O38 | -119.902 | -0.06 | +12.19 | +18.81 |

The Madelung potentials are Ewald sums over point charges at the other nuclei. A higher one binds electrons more tightly, but it leaves out the atom's own charge and the shapes of its neighbours, so it need not follow small shifts. Their energy, E = ½ Σ qV, is -12.54 eV per atom with the Bader charges and -30.34 with the nominal ones.

## Elastic constants of ZnSb12O19, polymorph S1

The elastic tensor says how hard the crystal is to deform in each way, and so whether it is mechanically stable, how stiff a polycrystal or a film of it would be, and how fast sound travels in it. It is found here by straining the cell a little, relaxing the atoms and reading the stress.

### The set-up

The calculations are in VASP, with the projector augmented-wave method, plane waves up to 600 eV and r²SCAN+rVV10. The cell has 64 atoms, and its k-mesh is 2×2×2, centred on Γ. There is no spin polarisation or spin–orbit coupling. Every distorted cell keeps that mesh and the same Fourier grids, of which the finer is 200×200×256, so that the errors of the grids cancel between cells. VASP calculates one fixed geometry at a time, which is called a point, and a quasi-Newton optimiser outside it moves the atoms between points, with a first guess at the curvatures that it corrects as it goes. The first point of a run starts from rough orbitals in PBE.

These settings move the minimum a little, so the cell was relaxed again, from where an earlier relaxation had ended, and then the atoms alone. The points' volumes were 1077.08, 1057.42, 1077.47, 1076.82, 1076.82, 1076.82, 1076.82, 1076.82, 1076.82, 1076.82, 1076.82, 1076.82, 1076.82, 1076.82, 1076.82 and 1076.82 Å³. The second is a deliberate change, which tests the stress against the energy. A soft crystal's stress depends strongly on where its atoms sit, so the limit on forces is 3 meV/Å, or 6 after eight points. A relaxation that never meets its limits ends by calculating its best geometry again. VASP's input for the last of these points was:

```
ENCUT = 600
PREC = Normal
LASPH = True
GGA_COMPAT = False
LMAXMIX = 6
LREAL = False
ISIF = 2
ALGO = Normal
EDIFF = 3.2e-06
NELM = 100
NELMIN = 14
NBANDS = 364
ISMEAR = 0
SIGMA = 0.03
NGXF = 200
NGYF = 200
NGZF = 256
NGX = 60
NGY = 64
NGZ = 80
AMIX = 0.4
AMIX_MAG = 0.6
BMIX_MAG = 0.3
AMIN = 0.1
METAGGA = R2SCAN
LUSE_VDW = True
IVDW_NL = 2
BPARAM = 11.95
CPARAM = 0.0093
```

The run was last resumed at point 11, which starts the electrons afresh. There they settled in these cycles, whose columns are the step, the energy in eV, its change, the change of the band energy, the number of evaluations, and the residuals of the orbitals and of the density:

```
DAV:   1    -0.933918027743E+03   -0.93392E+03   -0.13739E+01 10816   0.322E+01    0.400E+00
DAV:   2    -0.933908051112E+03    0.99766E-02   -0.20132E+00 11280   0.190E+01    0.186E+00
DAV:   3    -0.933937651572E+03   -0.29600E-01   -0.55611E-01 11376   0.817E+00    0.115E+00
DAV:   4    -0.933951619725E+03   -0.13968E-01   -0.14400E-01 11648   0.362E+00    0.111E+00
DAV:   5    -0.933955153621E+03   -0.35339E-02   -0.31855E-02 11648   0.128E+00    0.656E-01
DAV:   6    -0.933954894613E+03    0.25901E-03   -0.14556E-02 11648   0.135E+00    0.984E-02
DAV:   7    -0.933955297437E+03   -0.40282E-03   -0.49399E-03 11648   0.664E-01    0.758E-02
DAV:   8    -0.933955365339E+03   -0.67902E-04   -0.17249E-03 11648   0.314E-01    0.343E-02
DAV:   9    -0.933955382452E+03   -0.17113E-04   -0.61277E-04 11528   0.196E-01    0.180E-02
DAV:  10    -0.933955388913E+03   -0.64614E-05   -0.22506E-04  9432   0.133E-01    0.971E-03
DAV:  11    -0.933955383461E+03    0.54525E-05   -0.96026E-05  6560   0.728E-02    0.630E-03
DAV:  12    -0.933955389061E+03   -0.55998E-05   -0.46144E-05  6424   0.494E-02    0.330E-03
DAV:  13    -0.933955389040E+03    0.20736E-07   -0.18651E-05  5656   0.406E-02    0.105E-03
DAV:  14    -0.933955388657E+03    0.38289E-06   -0.81820E-06  5104   0.261E-02
```

For each point the next listing has VASP's last cycle, its energy in eV and its stress, and then the largest force. The stress is in kbar, in the order xx, yy, zz, xy, yz, zx, and is positive in compression. Below, stresses are multiplied by −0.1, to be in GPa and positive in tension, and are put in the order xx, yy, zz, yz, xz, xy.

```
point 1
DAV:  13    -0.933953760597E+03    0.80219E-06   -0.16671E-05  5584   0.371E-02
   1 F= -.93395376E+03 E0= -.93395376E+03  d E =-.156818E-16
  in kB      -1.93147    -1.89014    -2.04859    -0.01112    -0.04191    -0.11069
  largest force 44.2 meV/Å
point 2
DAV:  15    -0.933923204107E+03   -0.24442E-05   -0.77231E-06  4984   0.359E-02
   1 F= -.93392320E+03 E0= -.93392320E+03  d E =-.100423E-23
  in kB       3.14281     2.93604     2.72079    -0.10189    -0.10667    -0.11520
  largest force 37.8 meV/Å
point 3
DAV:  13    -0.933952898933E+03   -0.19612E-05   -0.26855E-05  6776   0.501E-02
   1 F= -.93395290E+03 E0= -.93395290E+03  d E =-.233442E-14
  in kB      -2.52088    -2.78195    -2.65752     0.00775    -0.03759    -0.03601
  largest force 40.7 meV/Å
point 4
DAV:  13    -0.933955374494E+03   -0.86067E-06   -0.44648E-06  4568   0.352E-02
   1 F= -.93395537E+03 E0= -.93395537E+03  d E =-.273175E-31
  in kB      -2.28155    -2.22534    -2.22152     0.00584     0.01042     0.02244
  largest force 9.5 meV/Å
point 5
DAV:   5    -0.933955377521E+03   -0.24108E-06   -0.13802E-06  3968   0.148E-02
   1 F= -.93395538E+03 E0= -.93395538E+03  d E =-.961057E-29
  in kB      -2.24709    -2.19318    -2.19040     0.00408     0.01034     0.01830
  largest force 9.5 meV/Å
point 6
DAV:  11    -0.933954861883E+03   -0.12779E-05   -0.13943E-05  5696   0.353E-02
   1 F= -.93395486E+03 E0= -.93395486E+03  d E =-.168885E-25
  in kB      -2.25653    -2.27357    -2.16459     0.04322     0.08935    -0.12181
  largest force 20.2 meV/Å
point 7
DAV:   9    -0.933955409909E+03   -0.29394E-05   -0.25658E-05  7104   0.732E-02
   1 F= -.93395541E+03 E0= -.93395541E+03  d E =-.610933E-23
  in kB      -2.24600    -2.31015    -2.25522     0.01789     0.00552    -0.02107
  largest force 8.2 meV/Å
point 8
DAV:   9    -0.933955050966E+03    0.19281E-06   -0.55406E-06  4680   0.493E-02
   1 F= -.93395505E+03 E0= -.93395505E+03  d E =-.419912E-22
  in kB      -2.18174    -2.30286    -2.18329     0.05387     0.03800    -0.08547
  largest force 19.8 meV/Å
point 9
DAV:  14    -0.933955387338E+03   -0.93685E-07   -0.12273E-06  3584   0.132E-02
   1 F= -.93395539E+03 E0= -.93395539E+03  d E =-.742707E-24
  in kB      -2.20623    -2.23286    -2.16464     0.02577     0.03294    -0.04170
  largest force 15.2 meV/Å
point 10
DAV:  14    -0.933955387609E+03   -0.83222E-07   -0.81100E-07  3536   0.123E-02
   1 F= -.93395539E+03 E0= -.93395539E+03  d E =-.629204E-23
  in kB      -2.25126    -2.21445    -2.14525     0.03652     0.01508     0.00087
  largest force 7.8 meV/Å
point 11
DAV:  14    -0.933955388657E+03    0.38289E-06   -0.81820E-06  5104   0.261E-02
   1 F= -.93395539E+03 E0= -.93395539E+03  d E =-.200343E-12
  in kB      -2.28159    -2.24890    -2.17508     0.03408     0.01296     0.00123
  largest force 5.0 meV/Å
point 12
DAV:  14    -0.933955237564E+03   -0.14419E-06   -0.13948E-06  4160   0.197E-02
   1 F= -.93395524E+03 E0= -.93395524E+03  d E =-.816443E-17
  in kB      -2.23488    -2.28474    -2.25208    -0.00879    -0.05525     0.05431
  largest force 12.6 meV/Å
point 13
DAV:  14    -0.933955471671E+03   -0.13929E-06   -0.13136E-06  3848   0.156E-02
   1 F= -.93395547E+03 E0= -.93395547E+03  d E =-.254629E-11
  in kB      -2.29737    -2.25936    -2.18184     0.01257     0.00168     0.01258
  largest force 7.8 meV/Å
point 14
DAV:  14    -0.933955401630E+03   -0.14692E-06   -0.13707E-06  3752   0.202E-02
   1 F= -.93395540E+03 E0= -.93395540E+03  d E =-.230064E-29
  in kB      -2.20039    -2.15260    -2.11541    -0.00924    -0.03047    -0.00042
  largest force 8.9 meV/Å
point 15
DAV:  14    -0.933955460702E+03   -0.10092E-06   -0.10062E-06  3584   0.153E-02
   1 F= -.93395546E+03 E0= -.93395546E+03  d E =-.208588E-25
  in kB      -2.21761    -2.17980    -2.12367    -0.00175    -0.02229     0.05351
  largest force 5.9 meV/Å
point 16
DAV:  14    -0.933955461507E+03   -0.33091E-07   -0.28162E-07  3392   0.724E-03
   1 F= -.93395546E+03 E0= -.93395546E+03  d E =-.499881E-24
  in kB      -2.20034    -2.16222    -2.10580    -0.00067    -0.02252     0.05408
  largest force 5.2 meV/Å
```

The last point's cell, and its atoms' positions in Å and forces in eV/Å, follow. The atoms are in the order 38 O, 2 Zn and 24 Sb.

```
  volume of cell :     1076.82
      direct lattice vectors                 reciprocal lattice vectors
     9.616447100 -0.000181300  0.000050600     0.103988469 -0.009214870 -0.025423766
     0.873792200  9.865981700 -0.001944000     0.000002114  0.101350583 -0.038660333
     3.158264100  4.328991800 11.348906800    -0.000000463  0.000017402  0.088107705

 POSITION                                       TOTAL-FORCE (eV/Angst)
 -----------------------------------------------------------------------------------
      9.18004      5.34608      6.36099        -0.001325      0.000767      0.002322
     11.62930      4.96251      6.65719        -0.001305     -0.000000     -0.000622
      5.10615      5.14793      7.62259        -0.001651      0.000459     -0.000990
      5.02844     12.09087      6.46179        -0.000346      0.001495      0.000112
      9.79402     11.53764      5.36500         0.000479      0.000360     -0.000121
      8.71776     10.72234      2.41538        -0.000070      0.000732      0.000261
      2.38625      9.58557      5.20730        -0.000413      0.000238     -0.000186
     10.81331      8.45569      2.36099        -0.000558     -0.001058      0.000088
      7.81061      9.86237      6.73295        -0.000299      0.001116     -0.000531
      7.85661      8.30178      2.58602        -0.000711      0.001214      0.001251
      9.12339      6.42642      3.73208        -0.001356      0.000946      0.000521
     11.29901      7.08761      4.91836        -0.000538     -0.001109     -0.001088
      4.42741      7.52502      5.60210         0.000005      0.000141     -0.000853
      5.21969      9.29697      7.60942        -0.000055      0.000277     -0.000476
      7.56209      5.29323      8.39909        -0.001354     -0.001387      0.001075
      4.41991      4.17419      4.77580        -0.002121      0.000203     -0.002028
     11.85737      3.52324      9.08626         0.000321     -0.000042      0.000390
      7.07990      7.35284      6.58630        -0.000739     -0.000360      0.002272
      6.19565      5.97657      3.29439        -0.001737      0.000061      0.000193
      9.94601      2.58556      1.04150         0.000702     -0.000440     -0.000412
     12.94995      9.14170     10.54763         0.000036      0.000710      0.000185
      3.30319      1.59205      3.76527         0.000412     -0.000022     -0.000239
      3.26013     10.20654      1.28654        -0.000141     -0.001294      0.000038
     11.30837     13.81226     11.28988         0.000165     -0.000432      0.000317
     10.45537     12.88585      7.94255         0.000549      0.000449     -0.000563
     13.30090     11.70035     11.00443         0.000718     -0.000318     -0.000398
      2.95783     10.79592      7.95996        -0.000143      0.000576     -0.000661
      5.95840      7.71773      0.94591         0.000473     -0.000282     -0.000331
      9.82013     10.48110      8.07389        -0.000248      0.001012      0.000774
     10.31984      8.22342      9.68331         0.000907     -0.000049     -0.000776
      7.57707      3.15892      0.66672         0.000803      0.000143     -0.001067
      5.97821      9.80368     10.66998         0.000867     -0.000835     -0.000299
      3.17242      7.40816      0.89686         0.000396     -0.000750     -0.000167
      5.29660      3.26436      2.55628         0.002230     -0.001622      0.000915
      5.45039      6.70968     10.06873         0.000387      0.000795      0.000056
     10.44189      1.77837      3.29033         0.000098      0.000420     -0.000367
      5.40722      5.19243      0.53298         0.000601     -0.000489     -0.000895
      7.87122      8.57140      9.26119         0.000217     -0.000132     -0.000438
      3.75262      4.19853      6.65075        -0.000075      0.000353     -0.000592
      5.92112      8.36122      9.27632         0.000467      0.000477     -0.000167
     11.84425     11.55260      5.24893        -0.000577      0.000731     -0.000084
      7.11509      9.85933      1.54993        -0.000925      0.001450     -0.000535
      2.72124      8.01045      6.38284         0.000084     -0.000023     -0.000545
     10.44153      5.28032      4.79940         0.000287     -0.001114     -0.000513
      5.88493      4.95241      9.43157         0.004452     -0.002393      0.001229
      9.56073      8.37916      3.89376        -0.000780      0.001059      0.000986
     10.30244      4.87315      8.15615         0.001366      0.000949     -0.000099
      3.17991      8.62807      2.48139        -0.002061     -0.000379      0.000157
      7.01488      5.37982      6.46101         0.000434     -0.000680      0.000241
      6.00966      8.79310      5.79165         0.000166     -0.000404     -0.000626
      9.11279      8.57561      7.75196         0.001014     -0.000434      0.000368
      4.51144      5.03399      2.93793         0.000606      0.000288     -0.000402
     13.27239     13.66647     11.00426         0.001057     -0.001321      0.002452
      8.67960     11.71136      6.92569         0.000122     -0.000246      0.000458
      1.31157      5.79702      0.55515        -0.000786      0.000498      0.000185
     12.14323      7.37547     10.52312        -0.000737      0.000156      0.000077
      5.03155      2.28081      4.37694        -0.000198     -0.000184     -0.000621
      2.27250      2.18476      1.92347        -0.000038      0.000495     -0.000557
     11.27294     11.52760      9.24228         0.000787     -0.000813     -0.000229
      8.54873      2.66858      2.51790        -0.000416      0.000024      0.000721
      4.86819     11.21437      8.20694        -0.000227     -0.000148      0.000671
      8.87299      7.72372     10.99297        -0.000422     -0.000355     -0.000171
      7.72515     11.12824     10.95731         0.000851     -0.000184     -0.000324
      7.33594      6.48474      1.78138         0.000291      0.000703      0.000662
 -----------------------------------------------------------------------------------
    total drift:                               -0.003065     -0.009182     -0.010256
```

This is the unstrained structure of polymorph S1. Reduced by its symmetry, with the conventional cell in Å and degrees and one atom of each site, it is:

```
P1; a 9.616, b 9.905, c 12.550, α 68.6, β 75.4, γ 84.9
Zn 0.182 0.168 0.586
Zn 0.303 0.489 0.817
Sb 0.992 0.968 0.463
Sb 0.610 0.939 0.137
Sb 0.047 0.565 0.563
Sb 0.915 0.350 0.423
Sb 0.327 0.137 0.831
Sb 0.818 0.699 0.343
Sb 0.819 0.179 0.719
Sb 0.188 0.779 0.219
Sb 0.516 0.295 0.569
Sb 0.397 0.667 0.510
Sb 0.672 0.569 0.683
Sb 0.348 0.397 0.259
Sb 0.974 0.960 0.970
Sb 0.619 0.919 0.610
Sb 0.069 0.566 0.049
Sb 0.927 0.341 0.927
Sb 0.391 0.062 0.386
Sb 0.167 0.147 0.170
Sb 0.831 0.811 0.815
Sb 0.800 0.173 0.222
Sb 0.194 0.819 0.723
Sb 0.572 0.358 0.969
Sb 0.422 0.704 0.966
Sb 0.658 0.588 0.157
O 0.744 0.296 0.561
O 0.994 0.246 0.587
O 0.290 0.227 0.672
O 0.247 0.976 0.570
O 0.776 0.962 0.473
O 0.746 0.993 0.213
O 0.027 0.770 0.459
O 0.987 0.766 0.208
O 0.550 0.739 0.593
O 0.675 0.741 0.228
O 0.795 0.507 0.329
O 0.985 0.528 0.433
O 0.249 0.546 0.494
O 0.264 0.648 0.671
O 0.524 0.212 0.740
O 0.300 0.238 0.421
O 0.970 0.006 0.801
O 0.501 0.491 0.580
O 0.505 0.478 0.290
O 0.984 0.222 0.092
O 0.994 0.519 0.929
O 0.233 0.016 0.332
O 0.212 0.985 0.114
O 0.762 0.963 0.995
O 0.767 0.999 0.700
O 0.996 0.760 0.970
O 0.006 0.786 0.702
O 0.524 0.746 0.083
O 0.719 0.750 0.712
O 0.751 0.459 0.853
O 0.742 0.294 0.059
O 0.260 0.581 0.940
O 0.239 0.716 0.079
O 0.456 0.232 0.225
O 0.249 0.291 0.887
O 0.986 0.053 0.290
O 0.501 0.506 0.047
O 0.504 0.511 0.816
Zn has 4 O at 1.89–2.04 Å; Sb has 3 or 4 O at 1.92–2.30 Å.
```

Tensors and directions refer to the frame that has x along a and y in the plane of a and b. In it the conventional cell's vectors, in Å, are:

```
a = 9.6164 -0.0002 0.0001
b = 0.8738 9.8660 -0.0019
c = 3.1583 4.3290 11.3489
```

### The strained cells

Hooke's law in Voigt's notation is σ = C ε, where the indices 1 to 6 stand for xx, yy, zz, yz, xz and xy, and a shear is the engineering strain, twice the tensor's entry. The symmetry of this cell leaves 21 independent constants. Each strain gives six stresses, and 6 strains fix them all. Each is taken with both signs, and half the difference of the two stresses is used, which cancels the stress at rest and the term of second order. In each run the first point has the atoms carried along by the strain, and the later ones relax them at a fixed cell. The last geometry is calculated again, from its own orbitals, since the stress settles later than the energy. The forces' change between such repeats is their noise, and can take them a little over the limit.

Strain 1 is ε₁ = 1%.

```
point 1
DAV:  16    -0.933877716561E+03   -0.28411E-06   -0.39602E-06  4352   0.336E-02
   1 F= -.93387772E+03 E0= -.93387772E+03  d E =-.203790E-16
  in kB     -24.74207    -7.40835   -10.46802    -0.72085    -0.48150     0.33360
  largest force 341.3 meV/Å
point 2
DAV:  15    -0.933928335006E+03   -0.85669E-06   -0.72285E-06  5056   0.356E-02
   1 F= -.93392834E+03 E0= -.93392834E+03  d E =-.707995E-22
  in kB      -8.66598    -3.80186    -3.51807    -0.47262    -0.58138    -0.00977
  largest force 25.7 meV/Å
point 3
DAV:  14    -0.933928566903E+03    0.20511E-05   -0.33292E-06  4392   0.295E-02
   1 F= -.93392857E+03 E0= -.93392857E+03  d E =-.139054E-11
  in kB      -8.73386    -3.40995    -2.99845    -0.24844    -0.25773    -0.10800
  largest force 27.5 meV/Å
point 4
DAV:  11    -0.933929765459E+03    0.15958E-05   -0.63619E-06  4880   0.356E-02
   1 F= -.93392977E+03 E0= -.93392977E+03  d E =-.661902E-27
  in kB      -9.47063    -3.49573    -3.40935    -0.29019    -0.26421    -0.17823
  largest force 16.3 meV/Å
point 5
DAV:  14    -0.933929132643E+03    0.19484E-05   -0.21469E-06  4184   0.250E-02
   1 F= -.93392913E+03 E0= -.93392913E+03  d E =-.577989E-21
  in kB      -9.85723    -3.74111    -3.72865    -0.42239    -0.51897    -0.07709
  largest force 26.6 meV/Å
point 6
DAV:  14    -0.933929981374E+03    0.11978E-06   -0.17807E-06  4112   0.273E-02
   1 F= -.93392998E+03 E0= -.93392998E+03  d E =-.475258E-21
  in kB      -9.43800    -3.62404    -3.49382    -0.33647    -0.35398    -0.10832
  largest force 6.9 meV/Å
point 7
DAV:  14    -0.933929988152E+03   -0.17518E-06   -0.12761E-06  3728   0.155E-02
   1 F= -.93392999E+03 E0= -.93392999E+03  d E =-.526581E-19
  in kB      -9.29048    -3.57776    -3.39051    -0.36096    -0.41001    -0.10509
  largest force 6.9 meV/Å
point 8
DAV:  14    -0.933930039974E+03   -0.16339E-06   -0.14299E-06  3584   0.195E-02
   1 F= -.93393004E+03 E0= -.93393004E+03  d E =-.149891E-17
  in kB      -9.32951    -3.56718    -3.37779    -0.34047    -0.38507    -0.11435
  largest force 8.4 meV/Å
point 9
DAV:  14    -0.933929979368E+03    0.27018E-05   -0.91252E-06  5088   0.310E-02
   1 F= -.93392998E+03 E0= -.93392998E+03  d E =-.141715E-13
  in kB      -9.41911    -3.61663    -3.48568    -0.33511    -0.35659    -0.10735
  largest force 5.9 meV/Å
point 10
DAV:  14    -0.933929940736E+03   -0.15141E-06   -0.15619E-06  4160   0.180E-02
   1 F= -.93392994E+03 E0= -.93392994E+03  d E =-.252112E-20
  in kB      -9.38308    -3.62178    -3.47263    -0.35270    -0.39349    -0.13520
  largest force 7.6 meV/Å
point 11
DAV:  14    -0.933930039257E+03   -0.15124E-06   -0.17635E-06  3776   0.179E-02
   1 F= -.93393004E+03 E0= -.93393004E+03  d E =-.503116E-32
  in kB      -9.44261    -3.62478    -3.45644    -0.32896    -0.37083    -0.12801
  largest force 10.9 meV/Å
point 12
DAV:  14    -0.933929970866E+03   -0.12989E-06   -0.12533E-06  3656   0.140E-02
   1 F= -.93392997E+03 E0= -.93392997E+03  d E =-.188371E-24
  in kB      -9.28413    -3.59177    -3.39569    -0.35013    -0.40579    -0.11647
  largest force 5.8 meV/Å
point 13
DAV:  14    -0.933930008292E+03   -0.12512E-06   -0.10777E-06  3608   0.128E-02
   1 F= -.93393001E+03 E0= -.93393001E+03  d E =-.344687E-21
  in kB      -9.29808    -3.55099    -3.37377    -0.33844    -0.39377    -0.10900
  largest force 8.0 meV/Å
point 14
DAV:  14    -0.933930026647E+03   -0.13561E-06   -0.13231E-06  3584   0.179E-02
   1 F= -.93393003E+03 E0= -.93393003E+03  d E =-.428192E-22
  in kB      -9.36552    -3.59306    -3.42095    -0.34871    -0.37585    -0.13790
  largest force 9.9 meV/Å
point 15
DAV:  14    -0.933929993974E+03   -0.14286E-06   -0.12220E-06  3584   0.161E-02
   1 F= -.93392999E+03 E0= -.93392999E+03  d E =-.254082E-20
  in kB      -9.35667    -3.59194    -3.41308    -0.32736    -0.40851    -0.11804
  largest force 7.0 meV/Å
point 16
DAV:  14    -0.933930026714E+03   -0.18270E-06   -0.15615E-06  3560   0.190E-02
   1 F= -.93393003E+03 E0= -.93393003E+03  d E =-.685861E-19
  in kB      -9.35912    -3.56461    -3.39667    -0.34023    -0.37553    -0.13070
  largest force 7.3 meV/Å
point 17
DAV:  14    -0.933930009475E+03   -0.96363E-07   -0.11288E-06  3584   0.128E-02
   1 F= -.93393001E+03 E0= -.93393001E+03  d E =-.292588E-17
  in kB      -9.33861    -3.56994    -3.40274    -0.36118    -0.41512    -0.11908
  largest force 3.6 meV/Å
point 18
DAV:  14    -0.933930010495E+03    0.23760E-06   -0.64946E-06  4848   0.279E-02
   1 F= -.93393001E+03 E0= -.93393001E+03  d E =-.203718E-15
  in kB      -9.36523    -3.59580    -3.42798    -0.35921    -0.41738    -0.11791
  largest force 4.4 meV/Å
point 19
DAV:  14    -0.933930012066E+03   -0.56389E-07   -0.55622E-07  4160   0.111E-02
   1 F= -.93393001E+03 E0= -.93393001E+03  d E =-.423780E-20
  in kB      -9.34413    -3.57437    -3.40655    -0.36108    -0.41606    -0.11909
  largest force 3.7 meV/Å
```

The last point's cell, positions and forces are:

```
  volume of cell :     1087.58
      direct lattice vectors                 reciprocal lattice vectors
     9.712611600 -0.000181300  0.000050600     0.102958880 -0.009214870 -0.025423766
     0.882530100  9.865981700 -0.001944000     0.000002093  0.101350583 -0.038660333
     3.189846700  4.328991800 11.348906800    -0.000000459  0.000017402  0.088107705

 POSITION                                       TOTAL-FORCE (eV/Angst)
 -----------------------------------------------------------------------------------
      9.28533      5.34704      6.37125         0.000934      0.000118      0.000960
     11.74924      4.96330      6.66643         0.000685     -0.000100     -0.000245
      5.18405      5.12195      7.60688        -0.000784      0.000996     -0.000724
      5.05586     12.09954      6.45470         0.001236      0.000929     -0.000032
      9.89870     11.53104      5.36211        -0.000618     -0.001910      0.000280
      8.82260     10.71698      2.41805        -0.000033      0.000274      0.000103
      2.40157      9.59260      5.19571         0.000047     -0.000441     -0.000531
     10.91832      8.44783      2.35166        -0.000016      0.000098      0.000161
      7.91064      9.85203      6.73151        -0.001492      0.000716      0.001351
      7.93696      8.29430      2.58330        -0.000567     -0.000631     -0.000564
      9.23040      6.42108      3.73666         0.000144     -0.000768      0.000396
     11.41454      7.08981      4.92122         0.000020      0.000106     -0.000499
      4.45941      7.54683      5.60588        -0.000586     -0.000109     -0.000393
      5.29660      9.30914      7.61505        -0.000203     -0.000480      0.000300
      7.63592      5.27683      8.40580         0.000195      0.000349      0.000256
      4.47359      4.18667      4.78059        -0.001884     -0.000265     -0.000859
     11.96896      3.51550      9.08705         0.000375     -0.000588      0.000365
      7.12859      7.33871      6.60587         0.000752      0.000158     -0.001334
      6.25520      5.97840      3.28843        -0.000679     -0.000480      0.000509
     10.03018      2.58830      1.04193        -0.000271     -0.000263      0.000056
     13.06607      9.14744     10.55947         0.001611     -0.000220     -0.000652
      3.30743      1.61941      3.76399         0.000007      0.000184     -0.000231
      3.27028     10.21279      1.29098        -0.001349      0.000074      0.000373
     11.43791     13.79980     11.29811        -0.000025     -0.001006     -0.000090
     10.57845     12.87522      7.93732         0.000455     -0.000159     -0.001023
     13.44345     11.69701     11.00146        -0.000549     -0.000566     -0.000084
      2.99647     10.78519      7.95414        -0.000191      0.000273     -0.001113
      6.01047      7.71884      0.93670        -0.000329     -0.000135      0.000446
      9.93315     10.47032      8.06921        -0.000576      0.000267      0.000639
     10.41879      8.23211      9.69546         0.000735     -0.000885     -0.000904
      7.65112      3.15998      0.67726         0.000133      0.000842     -0.000540
      6.03083      9.80654     10.66124         0.000303     -0.000922      0.000335
      3.20816      7.41157      0.89514         0.000425     -0.000728      0.000051
      5.32222      3.26799      2.55440         0.000334     -0.000300      0.000123
      5.51203      6.71207     10.04860         0.001190      0.000355      0.000622
     10.53915      1.78653      3.28999        -0.000794      0.000980      0.000223
      5.45044      5.19361      0.53615         0.000756      0.000196     -0.001005
      7.96292      8.57314      9.27101        -0.000958     -0.001519     -0.000509
      3.78802      4.21919      6.64795         0.000068     -0.000199      0.000216
      6.01045      8.36240      9.27170        -0.000365     -0.000176     -0.000255
     11.95012     11.55858      5.24851         0.000110     -0.000035      0.001424
      7.21659      9.86734      1.55503        -0.001164      0.002085     -0.000743
      2.74352      8.02441      6.37484         0.000770     -0.000472      0.001021
     10.54775      5.28514      4.80807        -0.000439     -0.002087      0.000292
      5.94752      4.95046      9.42718        -0.001285     -0.002949      0.000659
      9.65762      8.37251      3.88109        -0.001111      0.002833     -0.000229
     10.41533      4.86291      8.15806         0.000117      0.001421      0.001512
      3.18923      8.63015      2.47982        -0.000496      0.000445      0.002269
      7.10317      5.36441      6.46816        -0.000285     -0.000145     -0.000313
      6.06739      8.77953      5.80079        -0.000757      0.001303      0.000517
      9.20468      8.56980      7.75944         0.000207      0.000188     -0.002357
      4.56102      5.04608      2.94238        -0.000176     -0.000049     -0.002160
     13.40191     13.66105     11.00253         0.002669      0.002110     -0.001453
      8.78401     11.69589      6.92411        -0.000916      0.002054     -0.000872
      1.32912      5.79273      0.54687         0.000246     -0.000554      0.000307
     12.24883      7.38604     10.53112         0.001428     -0.001506     -0.001568
      5.04788      2.28261      4.37391         0.000641     -0.000775      0.001205
      2.27349      2.19229      1.92312         0.001902      0.000167      0.000632
     11.40037     11.51664      9.23284         0.000213      0.000478      0.000832
      8.64142      2.66689      2.52375        -0.000082      0.000569      0.000272
      4.90603     11.22274      8.20081        -0.000892     -0.000018      0.001701
      8.97139      7.72537     11.00151         0.000777     -0.000420      0.000098
      7.79355     11.12891     10.95993        -0.000882      0.000547      0.000914
      7.38298      6.48773      1.76473         0.001271      0.000744     -0.000137
 -----------------------------------------------------------------------------------
    total drift:                                0.000684     -0.002997     -0.016552
```

Strain 1 reversed is ε₁ = −1%.

```
point 1
DAV:  14    -0.933875663788E+03   -0.11819E-05   -0.19241E-05  5480   0.328E-02
   1 F= -.93387566E+03 E0= -.93387566E+03  d E =-.314256E-30
  in kB      21.95042     3.31836     6.76661     0.79663     0.46789    -0.23838
  largest force 379.2 meV/Å
point 2
DAV:  14    -0.933924051980E+03   -0.12757E-05   -0.27567E-05  6480   0.442E-02
   1 F= -.93392405E+03 E0= -.93392405E+03  d E =-.376657E-14
  in kB       4.39634    -1.17009    -0.90448     0.58636     0.86864    -0.23216
  largest force 48.5 meV/Å
point 3
DAV:  15    -0.933921180196E+03   -0.14393E-05   -0.83302E-06  5136   0.330E-02
   1 F= -.93392118E+03 E0= -.93392118E+03  d E =-.329894E-21
  in kB       3.81091    -1.04438    -1.66915     0.40378     0.17776     0.32271
  largest force 68.8 meV/Å
point 4
DAV:  14    -0.933929417460E+03    0.38036E-06   -0.14330E-05  5608   0.366E-02
   1 F= -.93392942E+03 E0= -.93392942E+03  d E =-.108693E-20
  in kB       5.13887    -0.73138    -0.76518     0.49084     0.56065     0.13244
  largest force 15.9 meV/Å
point 5
DAV:  14    -0.933929744570E+03   -0.14069E-06   -0.14546E-06  3992   0.208E-02
   1 F= -.93392974E+03 E0= -.93392974E+03  d E =-.573886E-16
  in kB       5.38914    -0.63118    -0.63053     0.45084     0.50484     0.11177
  largest force 12.8 meV/Å
point 6
DAV:  14    -0.933929853022E+03   -0.16663E-06   -0.16286E-06  4016   0.230E-02
   1 F= -.93392985E+03 E0= -.93392985E+03  d E =-.882853E-12
  in kB       5.57457    -0.64942    -0.53063     0.37707     0.37887     0.17832
  largest force 17.9 meV/Å
point 7
DAV:  14    -0.933930076382E+03   -0.11320E-06   -0.10432E-06  3776   0.134E-02
   1 F= -.93393008E+03 E0= -.93393008E+03  d E =-.113810E-30
  in kB       5.44315    -0.71617    -0.60051     0.36833     0.40456     0.13532
  largest force 8.2 meV/Å
point 8
DAV:  14    -0.933930064422E+03   -0.15306E-06   -0.12477E-06  3704   0.151E-02
   1 F= -.93393006E+03 E0= -.93393006E+03  d E =-.301329E-29
  in kB       5.35657    -0.76562    -0.70508     0.41857     0.41898     0.15046
  largest force 8.0 meV/Å
point 9
DAV:  15    -0.933930067196E+03   -0.24926E-06   -0.30143E-06  4456   0.230E-02
   1 F= -.93393007E+03 E0= -.93393007E+03  d E =-.220515E-25
  in kB       5.32560    -0.80343    -0.74096     0.42109     0.41553     0.15284
  largest force 6.6 meV/Å
point 10
DAV:  14    -0.933930029273E+03   -0.20184E-06   -0.15580E-06  4160   0.160E-02
   1 F= -.93393003E+03 E0= -.93393003E+03  d E =-.377325E-15
  in kB       5.40617    -0.79035    -0.72900     0.36843     0.39288     0.14595
  largest force 7.2 meV/Å
point 11
DAV:  14    -0.933930115419E+03   -0.21588E-06   -0.13460E-06  3776   0.179E-02
   1 F= -.93393012E+03 E0= -.93393012E+03  d E =-.144816E-27
  in kB       5.38580    -0.76900    -0.71527     0.40311     0.39202     0.15619
  largest force 8.3 meV/Å
point 12
DAV:  14    -0.933930086571E+03   -0.99346E-07   -0.10278E-06  3584   0.149E-02
   1 F= -.93393009E+03 E0= -.93393009E+03  d E =-.165171E-22
  in kB       5.43686    -0.73216    -0.66040     0.40774     0.42801     0.13592
  largest force 6.6 meV/Å
point 13
DAV:  14    -0.933930082030E+03   -0.11997E-06   -0.11554E-06  3584   0.140E-02
   1 F= -.93393008E+03 E0= -.93393008E+03  d E =-.275274E-16
  in kB       5.46500    -0.72004    -0.64671     0.38963     0.38496     0.14985
  largest force 8.0 meV/Å
point 14
DAV:  14    -0.933930101491E+03   -0.12049E-06   -0.11890E-06  3608   0.123E-02
   1 F= -.93393010E+03 E0= -.93393010E+03  d E =-.972062E-13
  in kB       5.40151    -0.73396    -0.66262     0.41070     0.41140     0.15298
  largest force 4.7 meV/Å
point 15
DAV:  14    -0.933930102572E+03   -0.40047E-07   -0.36283E-07  3392   0.834E-03
   1 F= -.93393010E+03 E0= -.93393010E+03  d E =-.973642E-11
  in kB       5.41142    -0.72444    -0.65299     0.40933     0.41265     0.15329
  largest force 3.2 meV/Å
```

The last point's cell, positions and forces are:

```
  volume of cell :     1066.05
      direct lattice vectors                 reciprocal lattice vectors
     9.520282600 -0.000181300  0.000050600     0.105038858 -0.009214870 -0.025423767
     0.865054300  9.865981700 -0.001944000     0.000002136  0.101350583 -0.038660333
     3.126681500  4.328991800 11.348906800    -0.000000468  0.000017402  0.088107705

 POSITION                                       TOTAL-FORCE (eV/Angst)
 -----------------------------------------------------------------------------------
      9.07385      5.34360      6.35030        -0.000553      0.000275     -0.001305
     11.50801      4.96148      6.64784         0.001048      0.000611     -0.000500
      5.02890      5.16971      7.64020         0.001373     -0.002271      0.000750
      4.99729     12.08378      6.46834        -0.000327     -0.000772     -0.000611
      9.69111     11.54805      5.36873         0.000160     -0.001531     -0.000149
      8.61217     10.72988      2.41918        -0.001281     -0.000730     -0.000259
      2.36972      9.57818      5.21962         0.002221      0.000472     -0.000426
     10.70788      8.46257      2.37002         0.000272      0.001290     -0.000036
      7.71459      9.87171      6.73148        -0.000955     -0.000031      0.001104
      7.77606      8.31113      2.58993        -0.001158      0.001045      0.000462
      9.01461      6.43268      3.72907        -0.000161      0.001964      0.000877
     11.18352      7.08450      4.91497        -0.000236      0.001940      0.000664
      4.39601      7.50334      5.59651        -0.000536     -0.001157      0.001574
      5.14373      9.28683      7.59933        -0.000058     -0.001026      0.000256
      7.48988      5.30857      8.39049         0.001017      0.000902      0.000187
      4.36004      4.16240      4.77010         0.001747     -0.000609      0.000305
     11.74548      3.52864      9.08686         0.000510      0.000128     -0.000826
      7.02839      7.36658      6.57000         0.000544     -0.000584     -0.000114
      6.12896      5.98049      3.30159         0.002539     -0.000909      0.001708
      9.86171      2.58026      1.04055        -0.001433     -0.001019     -0.000705
     12.83089      9.13364     10.53586         0.000607     -0.000073      0.000137
      3.30082      1.56359      3.76499        -0.000814      0.000616     -0.001009
      3.25010     10.19866      1.28204        -0.000407     -0.000018     -0.000311
     11.18280     13.82880     11.28386         0.000931     -0.000862     -0.000074
     10.33230     12.89660      7.94919         0.000903     -0.000203     -0.000821
     13.15717     11.70133     11.00852        -0.000078     -0.000353     -0.000033
      2.91937     10.80615      7.96675         0.000599     -0.000746      0.000430
      5.90669      7.71712      0.95324        -0.000155     -0.000091      0.000674
      9.70823     10.49174      8.07951        -0.000016      0.000011     -0.000341
     10.22065      8.21342      9.67205        -0.001175      0.000928      0.000064
      7.50201      3.15481      0.65679        -0.000738     -0.000557     -0.000701
      5.92434      9.80111     10.67462         0.000172     -0.000401      0.001255
      3.13711      7.40372      0.89773        -0.000585      0.000085      0.000234
      5.27316      3.26313      2.56010        -0.001078      0.000584     -0.000356
      5.39283      6.70883     10.08529         0.000276     -0.000798      0.000339
     10.34562      1.77011      3.29092        -0.000547      0.000492     -0.000516
      5.36231      5.19067      0.52976         0.000132      0.000810      0.000937
      7.78110      8.57041      9.25015        -0.000632      0.001091      0.000248
      3.71592      4.17962      6.65523         0.000162     -0.000508     -0.000345
      5.83407      8.36142      9.27557        -0.000034     -0.000722     -0.000300
     11.73930     11.54678      5.24959        -0.001519     -0.000237     -0.000405
      7.01604      9.85408      1.54594        -0.000088      0.000071     -0.000970
      2.69980      7.99559      6.39040        -0.000080      0.000767     -0.000437
     10.33471      5.27472      4.79082         0.000047     -0.000214     -0.000209
      5.82663      4.95452      9.43725        -0.000338     -0.000024      0.000249
      9.46475      8.38660      3.90737         0.001235      0.000159     -0.000933
     10.18770      4.88393      8.15394        -0.000365     -0.000594      0.000200
      3.17038      8.62383      2.48217        -0.001102     -0.001336      0.000518
      6.92427      5.39597      6.45312        -0.000913     -0.001117     -0.000011
      5.95262      8.80546      5.77924        -0.000029      0.000097      0.000134
      9.02400      8.58190      7.74451         0.000068      0.000253      0.000675
      4.45846      5.02212      2.93227         0.001153      0.001416      0.000598
     13.14579     13.66950     11.00678        -0.000430      0.000053      0.000155
      8.57644     11.72651      6.92844         0.000359      0.001117     -0.000374
      1.29381      5.79728      0.56108         0.000789      0.001879     -0.001196
     12.03546      7.36207     10.51540        -0.000593      0.000277     -0.000309
      5.01422      2.28157      4.38110        -0.000334     -0.000019     -0.000008
      2.27201      2.17563      1.92368         0.000292      0.000526      0.001120
     11.14748     11.53983      9.25355        -0.000405      0.000164     -0.000056
      8.45735      2.67206      2.51238        -0.000638     -0.000596     -0.000144
      4.83040     11.20632      8.21189         0.000306      0.000383     -0.000693
      8.77281      7.72236     10.98427         0.001200     -0.000769     -0.000321
      7.65815     11.12813     10.95413         0.000303      0.000207      0.000170
      7.28762      6.48324      1.80235        -0.001172      0.000265     -0.000217
 -----------------------------------------------------------------------------------
    total drift:                                0.002286     -0.009507     -0.006222
```

Strain 2 is ε₂ = 1%.

```
point 1
DAV:  13    -0.933874548780E+03    0.27245E-05   -0.14516E-05  5352   0.326E-02
   1 F= -.93387455E+03 E0= -.93387455E+03  d E =-.219309E-32
  in kB      -7.37723   -25.53161    -8.43824    -0.04347     0.33047    -1.34056
  largest force 388.4 meV/Å
point 2
DAV:  13    -0.933932375137E+03   -0.20951E-05   -0.28578E-05  7024   0.516E-02
   1 F= -.93393238E+03 E0= -.93393238E+03  d E =-.192463E-21
  in kB      -3.68569    -7.99477    -2.93762    -0.00340     0.44906    -0.24658
  largest force 19.3 meV/Å
point 3
DAV:  12    -0.933932693325E+03    0.95977E-06   -0.61861E-06  4856   0.380E-02
   1 F= -.93393269E+03 E0= -.93393269E+03  d E =-.797334E-15
  in kB      -3.54982    -7.71802    -2.80154     0.13964     0.68438    -0.17894
  largest force 19.7 meV/Å
point 4
DAV:  11    -0.933933124373E+03   -0.99769E-06   -0.12443E-05  5520   0.405E-02
   1 F= -.93393312E+03 E0= -.93393312E+03  d E =-.109213E-10
  in kB      -3.50587    -8.09660    -2.86958     0.04127     0.56921    -0.24169
  largest force 11.4 meV/Å
point 5
DAV:  14    -0.933933118615E+03   -0.15699E-06   -0.13768E-06  3776   0.188E-02
   1 F= -.93393312E+03 E0= -.93393312E+03  d E =-.236644E-27
  in kB      -3.60434    -8.33045    -3.03418     0.10340     0.62611    -0.24347
  largest force 7.5 meV/Å
point 6
DAV:  14    -0.933933191055E+03   -0.14565E-06   -0.12362E-06  3656   0.171E-02
   1 F= -.93393319E+03 E0= -.93393319E+03  d E =-.115404E-23
  in kB      -3.59654    -8.35164    -3.02674     0.08633     0.63619    -0.22368
  largest force 4.6 meV/Å
point 7
DAV:  14    -0.933933192327E+03   -0.12638E-06   -0.12630E-06  3584   0.158E-02
   1 F= -.93393319E+03 E0= -.93393319E+03  d E =-.254321E-21
  in kB      -3.54878    -8.24882    -2.99483     0.08023     0.61071    -0.21453
  largest force 7.9 meV/Å
point 8
DAV:  14    -0.933933184946E+03   -0.21981E-06   -0.16625E-06  3584   0.211E-02
   1 F= -.93393318E+03 E0= -.93393318E+03  d E =-.227549E-22
  in kB      -3.55489    -8.30614    -3.02537     0.08437     0.61300    -0.23251
  largest force 9.9 meV/Å
point 9
DAV:  14    -0.933933163285E+03   -0.13919E-06   -0.12027E-06  3680   0.164E-02
   1 F= -.93393316E+03 E0= -.93393316E+03  d E =-.252809E-20
  in kB      -3.61987    -8.35805    -3.03673     0.09415     0.65838    -0.21407
  largest force 6.3 meV/Å
point 10
DAV:  14    -0.933933190736E+03   -0.97614E-06   -0.17382E-05  5432   0.341E-02
   1 F= -.93393319E+03 E0= -.93393319E+03  d E =-.463966E-16
  in kB      -3.60099    -8.35358    -3.02890     0.08729     0.63438    -0.22439
  largest force 4.6 meV/Å
point 11
DAV:  14    -0.933933193094E+03   -0.93409E-07   -0.74734E-07  4160   0.131E-02
   1 F= -.93393319E+03 E0= -.93393319E+03  d E =-.609233E-24
  in kB      -3.60932    -8.36376    -3.03837     0.08707     0.63579    -0.22296
  largest force 2.7 meV/Å
```

The last point's cell, positions and forces are:

```
  volume of cell :     1087.58
      direct lattice vectors                 reciprocal lattice vectors
     9.616447100 -0.000183100  0.000050600     0.103988469 -0.009123634 -0.025423766
     0.873792200  9.964641500 -0.001944000     0.000002114  0.100347112 -0.038660333
     3.158264100  4.372281700 11.348906800    -0.000000463  0.000017230  0.088107705

 POSITION                                       TOTAL-FORCE (eV/Angst)
 -----------------------------------------------------------------------------------
      9.18619      5.41251      6.36804        -0.000585     -0.000152     -0.000487
     11.62872      4.99130      6.65982         0.000416      0.000470     -0.000224
      5.10318      5.21173      7.60709        -0.000233      0.000327      0.000250
      5.02892     12.22444      6.46437         0.000083     -0.000215     -0.000081
      9.78880     11.64011      5.36227         0.000071     -0.001564     -0.000078
      8.71294     10.82433      2.40504         0.000556     -0.000467      0.000092
      2.37622      9.68020      5.20511         0.000077     -0.000143     -0.000617
     10.81072      8.52775      2.36733         0.000320     -0.001167      0.000179
      7.81126      9.96622      6.73522        -0.000632      0.000642      0.001413
      7.85436      8.37837      2.59690        -0.000517     -0.000365      0.000035
      9.12524      6.49775      3.74653         0.000361      0.000150     -0.000949
     11.30360      7.15915      4.93488        -0.000200      0.000528     -0.000390
      4.43327      7.63206      5.60129        -0.000179     -0.000471     -0.000915
      5.22139      9.41116      7.60526        -0.000234     -0.000871     -0.000048
      7.55950      5.37237      8.39183         0.000074      0.000379      0.000457
      4.41693      4.20603      4.76939         0.000504      0.000378     -0.000505
     11.85404      3.53679      9.09110         0.000256     -0.000653      0.000409
      7.08119      7.44478      6.58717        -0.000632     -0.000775      0.000334
      6.19559      6.01922      3.29369         0.000568     -0.001430      0.001347
      9.94251      2.58405      1.03388         0.000016      0.001538     -0.000506
     12.95389      9.22162     10.55947        -0.000931      0.000577      0.000107
      3.30775      1.60718      3.76352        -0.000502     -0.000196     -0.000693
      3.25170     10.29191      1.29500         0.000178      0.000689     -0.000094
     11.31138     13.91918     11.29999         0.000495     -0.001719     -0.000518
     10.45006     13.01701      7.93567         0.000614     -0.000180     -0.000297
     13.29834     11.80098     11.00595         0.000508     -0.000300     -0.001353
      2.95787     10.91307      7.95993        -0.000305      0.000002      0.000146
      5.95227      7.77459      0.95647        -0.000348     -0.000281     -0.000236
      9.81913     10.59868      8.07353        -0.000601     -0.000126      0.000899
     10.31981      8.31340      9.67898        -0.000216      0.000100      0.000253
      7.57909      3.19046      0.65990        -0.000306     -0.000940     -0.000710
      5.97871      9.90445     10.67793        -0.000708     -0.001493      0.000242
      3.17060      7.47832      0.90023        -0.000468      0.000287     -0.001644
      5.29868      3.29579      2.55305         0.000203      0.000548      0.000170
      5.44237      6.80409     10.03872         0.000111     -0.000550     -0.000683
     10.43989      1.78517      3.28835         0.000007      0.000284      0.000971
      5.41202      5.24404      0.53465        -0.000060     -0.000522     -0.000019
      7.87258      8.67514      9.26099        -0.000099      0.000022      0.000263
      3.75776      4.23563      6.64782         0.000074     -0.000070      0.000493
      5.92151      8.46880      9.27570        -0.000312     -0.000515     -0.000046
     11.83588     11.65131      5.24721         0.000226     -0.000542      0.000133
      7.12052      9.93881      1.55682        -0.000848      0.000673      0.000046
      2.72764      8.10943      6.38333        -0.000538      0.001091      0.001634
     10.45018      5.34734      4.80798         0.000633      0.000183     -0.001680
      5.87918      5.04037      9.42002        -0.001340     -0.000755      0.001026
      9.56370      8.44724      3.90481        -0.000216      0.000931     -0.000295
     10.29907      4.90656      8.15496        -0.000101      0.001139      0.000508
      3.17851      8.70457      2.47953         0.000915     -0.000017     -0.000828
      7.01713      5.46964      6.45404        -0.001451     -0.001833     -0.000966
      6.02039      8.89522      5.79346        -0.000271      0.001139     -0.001460
      9.12329      8.68521      7.75902         0.001601     -0.000396     -0.000386
      4.51677      5.06761      2.92874        -0.001189      0.000321     -0.000222
     13.27396     13.76938     11.00955         0.000816      0.000699     -0.000078
      8.67206     11.81892      6.92092        -0.000800      0.002125      0.000622
      1.30685      5.85108      0.55670        -0.000833      0.001349      0.000974
     12.14959      7.45304     10.51994        -0.000016      0.001754      0.001098
      5.02957      2.31226      4.37511         0.001559     -0.001746      0.001300
      2.27253      2.17693      1.92244         0.001312      0.002092      0.000033
     11.27263     11.65985      9.23582         0.000868      0.000739      0.002152
      8.54425      2.67392      2.50740        -0.000203      0.001657      0.001768
      4.86927     11.33091      8.20181         0.000734      0.000221      0.000910
      8.87365      7.81767     10.99054        -0.000449     -0.002075      0.000865
      7.72625     11.23067     10.96675         0.000835     -0.001125     -0.002233
      7.33663      6.55489      1.78999         0.001330      0.000622     -0.001887
 -----------------------------------------------------------------------------------
    total drift:                                0.002136      0.011055     -0.000708
```

Strain 2 reversed is ε₂ = −1%.

```
point 1
DAV:  14    -0.933872109232E+03    0.10719E-05   -0.11551E-05  5360   0.334E-02
   1 F= -.93387211E+03 E0= -.93387211E+03  d E =-.661928E-22
  in kB       3.22667    23.06926     4.50483     0.07534    -0.33617     1.57000
  largest force 429.6 meV/Å
point 2
DAV:  13    -0.933930224223E+03   -0.50590E-06   -0.18863E-05  5928   0.417E-02
   1 F= -.93393022E+03 E0= -.93393022E+03  d E =-.672330E-28
  in kB      -0.79198     5.20289    -1.27568     0.04312    -0.36811     0.42975
  largest force 40.7 meV/Å
point 3
DAV:  14    -0.933924621300E+03   -0.19881E-05   -0.21417E-05  5840   0.419E-02
   1 F= -.93392462E+03 E0= -.93392462E+03  d E =-.720742E-22
  in kB      -0.80396     3.52702    -1.13373    -0.13020    -1.08060    -0.07363
  largest force 83.4 meV/Å
point 4
DAV:  14    -0.933932511888E+03   -0.13313E-05   -0.12745E-05  5704   0.323E-02
   1 F= -.93393251E+03 E0= -.93393251E+03  d E =-.125706E-17
  in kB      -0.65854     4.74773    -0.95087    -0.11051    -0.88991     0.28141
  largest force 17.6 meV/Å
point 5
DAV:  14    -0.933932684058E+03    0.75126E-06   -0.16715E-06  4160   0.231E-02
   1 F= -.93393268E+03 E0= -.93393268E+03  d E =-.490316E-14
  in kB      -0.75133     4.73542    -1.08641    -0.10553    -0.66583     0.32182
  largest force 12.5 meV/Å
point 6
DAV:  14    -0.933932853087E+03   -0.15560E-06   -0.14214E-06  4016   0.189E-02
   1 F= -.93393285E+03 E0= -.93393285E+03  d E =-.137203E-11
  in kB      -0.76528     4.76179    -1.06380    -0.06919    -0.64179     0.26646
  largest force 11.0 meV/Å
point 7
DAV:  14    -0.933932961074E+03   -0.11672E-06   -0.12381E-06  3848   0.157E-02
   1 F= -.93393296E+03 E0= -.93393296E+03  d E =-.510807E-31
  in kB      -0.72607     4.76163    -1.02439    -0.09745    -0.77484     0.30585
  largest force 8.8 meV/Å
point 8
DAV:  14    -0.933932966040E+03   -0.17209E-06   -0.19541E-06  3752   0.189E-02
   1 F= -.93393297E+03 E0= -.93393297E+03  d E =-.169501E-29
  in kB      -0.76266     4.75135    -1.01085    -0.08343    -0.66702     0.28853
  largest force 11.4 meV/Å
point 9
DAV:  14    -0.933932964633E+03   -0.12478E-06   -0.11216E-06  3608   0.174E-02
   1 F= -.93393296E+03 E0= -.93393296E+03  d E =-.477086E-28
  in kB      -0.70425     4.72137    -1.04700    -0.09464    -0.75946     0.28617
  largest force 9.5 meV/Å
point 10
DAV:  14    -0.933932960265E+03   -0.24654E-05   -0.18914E-05  5352   0.354E-02
   1 F= -.93393296E+03 E0= -.93393296E+03  d E =-.309679E-16
  in kB      -0.75163     4.73629    -1.04865    -0.09344    -0.77831     0.30321
  largest force 4.9 meV/Å
point 11
DAV:  14    -0.933932905861E+03   -0.75583E-07   -0.11815E-06  4160   0.158E-02
   1 F= -.93393291E+03 E0= -.93393291E+03  d E =-.667020E-17
  in kB      -0.79502     4.73771    -1.02571    -0.08598    -0.64584     0.25191
  largest force 8.0 meV/Å
point 12
DAV:  14    -0.933933004752E+03   -0.20667E-06   -0.19925E-06  3872   0.226E-02
   1 F= -.93393300E+03 E0= -.93393300E+03  d E =-.766753E-27
  in kB      -0.74653     4.73225    -1.07133    -0.10561    -0.72964     0.25443
  largest force 10.7 meV/Å
point 13
DAV:  14    -0.933932906032E+03   -0.12483E-06   -0.12196E-06  3656   0.151E-02
   1 F= -.93393291E+03 E0= -.93393291E+03  d E =-.410031E-21
  in kB      -0.81071     4.75926    -1.03103    -0.05539    -0.69116     0.23299
  largest force 7.3 meV/Å
point 14
DAV:  14    -0.933932956724E+03   -0.18031E-06   -0.13404E-06  3752   0.141E-02
   1 F= -.93393296E+03 E0= -.93393296E+03  d E =-.566722E-20
  in kB      -0.77991     4.73715    -1.03355    -0.07057    -0.66746     0.26988
  largest force 7.3 meV/Å
point 15
DAV:  14    -0.933932988575E+03   -0.20546E-06   -0.15018E-06  3632   0.194E-02
   1 F= -.93393299E+03 E0= -.93393299E+03  d E =-.136148E-16
  in kB      -0.73042     4.76985    -1.00825    -0.08353    -0.71187     0.27594
  largest force 6.2 meV/Å
point 16
DAV:  14    -0.933932979213E+03   -0.84750E-07   -0.10063E-06  3584   0.162E-02
   1 F= -.93393298E+03 E0= -.93393298E+03  d E =-.498845E-14
  in kB      -0.74197     4.76893    -1.02643    -0.06715    -0.71189     0.27051
  largest force 6.6 meV/Å
point 17
DAV:  14    -0.933932980729E+03   -0.13321E-06   -0.11374E-06  3608   0.165E-02
   1 F= -.93393298E+03 E0= -.93393298E+03  d E =-.602207E-12
  in kB      -0.74674     4.74587    -1.00916    -0.08012    -0.71171     0.28026
  largest force 7.2 meV/Å
point 18
DAV:  14    -0.933932974127E+03   -0.12085E-06   -0.12179E-06  3608   0.140E-02
   1 F= -.93393297E+03 E0= -.93393297E+03  d E =-.226694E-32
  in kB      -0.77569     4.75797    -1.03433    -0.08742    -0.68205     0.22863
  largest force 4.8 meV/Å
point 19
DAV:  14    -0.933932975064E+03   -0.32654E-07   -0.32015E-07  3248   0.898E-03
   1 F= -.93393298E+03 E0= -.93393298E+03  d E =-.856965E-30
  in kB      -0.75920     4.77309    -1.01777    -0.08799    -0.68296     0.22912
  largest force 4.5 meV/Å
```

The last point's cell, positions and forces are:

```
  volume of cell :     1066.05
      direct lattice vectors                 reciprocal lattice vectors
     9.616447100 -0.000179500  0.000050600     0.103988469 -0.009307949 -0.025423766
     0.873792200  9.767321900 -0.001944000     0.000002114  0.102374326 -0.038660333
     3.158264100  4.285701900 11.348906800    -0.000000463  0.000017578  0.088107705

 POSITION                                       TOTAL-FORCE (eV/Angst)
 -----------------------------------------------------------------------------------
      9.17324      5.28120      6.35845        -0.000402     -0.000582     -0.001546
     11.62786      4.93319      6.65584         0.000614     -0.000514      0.000351
      5.11126      5.08415      7.63899         0.000088     -0.000004      0.000976
      5.02622     11.96319      6.45963        -0.000913      0.000255      0.000419
      9.80001     11.43868      5.36710        -0.000468      0.000086      0.000109
      8.71910     10.62065      2.42723         0.000245     -0.000677     -0.000021
      2.39447      9.48910      5.20898         0.000055      0.000573     -0.000057
     10.81339      8.38085      2.35556         0.001374     -0.000165     -0.000260
      7.81157      9.75932      6.72488         0.000354     -0.000939      0.002885
      7.85669      8.22611      2.57862         0.001935     -0.000885     -0.001766
      9.11591      6.35617      3.72303         0.000841      0.000710     -0.000603
     11.29481      7.01361      4.90072        -0.000775      0.001350      0.001743
      4.42109      7.41779      5.60713         0.000283      0.000207     -0.001626
      5.21916      9.18947      7.61229        -0.000291     -0.000623     -0.000520
      7.56573      5.21801      8.40763         0.000350     -0.000191     -0.000660
      4.41626      4.14296      4.77736         0.003674      0.000427      0.001711
     11.86184      3.50677      9.08422        -0.000405      0.000276     -0.000503
      7.07741      7.26479      6.58842         0.000161     -0.000376     -0.000446
      6.18956      5.93706      3.29492         0.002129     -0.000042     -0.000601
      9.95068      2.57843      1.04564        -0.000831      0.000175      0.000355
     12.95017      9.05839     10.53522         0.000404     -0.001668     -0.000673
      3.30188      1.57379      3.76548        -0.000695      0.001428      0.000324
      3.27020     10.11521      1.28041         0.000453      0.000457      0.000487
     11.30662     13.70320     11.28169         0.000914      0.001486      0.000240
     10.46054     12.75398      7.95145        -0.000406     -0.000165      0.000583
     13.30123     11.59518     11.00639        -0.001162     -0.000666      0.001354
      2.95674     10.67919      7.95913        -0.001059     -0.000210      0.000720
      5.96691      7.66127      0.93560         0.000446     -0.000473      0.000076
      9.82087     10.36283      8.07205         0.000435      0.000132      0.000540
     10.32282      8.13343      9.68371        -0.000959      0.000410      0.001301
      7.57799      3.12706      0.66997        -0.000544     -0.001040      0.000377
      5.97985      9.70421     10.66309         0.000352      0.001236     -0.002927
      3.17535      7.33473      0.89755        -0.000279      0.000785     -0.001665
      5.29987      3.23195      2.55969        -0.000862      0.000213     -0.000378
      5.45780      6.62196     10.09454         0.002483     -0.000424      0.001039
     10.44529      1.76834      3.29139        -0.000052      0.000511     -0.000110
      5.40543      5.14090      0.52914        -0.001671     -0.000531      0.000989
      7.87150      8.47031      9.25894        -0.000389     -0.000583     -0.000514
      3.74875      4.17011      6.64998         0.000386     -0.000058     -0.000264
      5.92115      8.26083      9.27407        -0.000807     -0.000632     -0.000498
     11.85302     11.45236      5.25002        -0.000084      0.001485      0.000848
      7.10721      9.77846      1.54220         0.001352      0.000373      0.000855
      2.71220      7.90978      6.38253        -0.000441      0.000685      0.001268
     10.42857      5.21284      4.79308         0.004090      0.000994     -0.001687
      5.89295      4.86981      9.44513        -0.000097     -0.000638     -0.002841
      9.55544      8.31243      3.88419        -0.000200      0.000500     -0.000165
     10.30688      4.83771      8.16112         0.000922      0.000583     -0.000374
      3.17889      8.54771      2.48780        -0.000583     -0.000745     -0.000162
      7.01296      5.29379      6.46929        -0.000025     -0.001654      0.000923
      5.99711      8.69320      5.78940        -0.001315     -0.001007      0.000926
      9.10163      8.46582      7.74063        -0.000907      0.000628     -0.000217
      4.50459      4.99760      2.94082        -0.002237      0.000686      0.003409
     13.27206     13.55867     11.00262        -0.000296      0.000366     -0.001551
      8.68718     11.60387      6.92978         0.000605     -0.000829     -0.001613
      1.31764      5.73952      0.55482        -0.000161      0.001068     -0.000548
     12.13993      7.29543     10.52325        -0.001584     -0.000815      0.000511
      5.03395      2.25113      4.37965        -0.000370     -0.000843     -0.000588
      2.27413      2.18724      1.92408        -0.001641      0.000798      0.000102
     11.27173     11.39202      9.24915         0.000442      0.000867     -0.000660
      8.55425      2.66171      2.52450        -0.001090     -0.000164      0.000127
      4.86478     11.10403      8.21177        -0.001086     -0.000930     -0.001196
      8.87512      7.63088     10.99070         0.000021      0.000235      0.000847
      7.72458     11.02694     10.94907         0.001119     -0.000944      0.000662
      7.33548      6.41455      1.77720        -0.001439      0.000033      0.000178
 -----------------------------------------------------------------------------------
    total drift:                               -0.009105      0.008608     -0.017648
```

Strain 3 is ε₃ = 1%.

```
point 1
DAV:  14    -0.933887757726E+03   -0.30589E-05   -0.66192E-06  4840   0.336E-02
   1 F= -.93388776E+03 E0= -.93388776E+03  d E =-.270912E-14
  in kB     -10.52675    -8.50702   -22.02897     0.57385     0.94992     0.73343
  largest force 382.9 meV/Å
point 2
DAV:  14    -0.933940156674E+03   -0.43974E-06   -0.10639E-05  5320   0.393E-02
   1 F= -.93394016E+03 E0= -.93394016E+03  d E =-.399480E-23
  in kB      -3.58220    -3.20903    -5.66833     0.22496     0.27721    -0.20127
  largest force 23.0 meV/Å
point 3
DAV:  12    -0.933940336741E+03    0.15389E-05   -0.30768E-05  6928   0.503E-02
   1 F= -.93394034E+03 E0= -.93394034E+03  d E =-.355122E-16
  in kB      -3.13512    -2.80127    -5.49886     0.27569     0.47389    -0.28424
  largest force 24.0 meV/Å
point 4
DAV:  12    -0.933941520967E+03    0.16514E-05   -0.63389E-06  4872   0.358E-02
   1 F= -.93394152E+03 E0= -.93394152E+03  d E =-.222201E-13
  in kB      -3.42448    -3.08096    -6.04955     0.25347     0.33204    -0.31427
  largest force 15.5 meV/Å
point 5
DAV:  14    -0.933941475278E+03    0.22436E-06   -0.12801E-06  3992   0.219E-02
   1 F= -.93394148E+03 E0= -.93394148E+03  d E =-.310315E-32
  in kB      -3.59447    -3.15121    -6.31020     0.31687     0.42329    -0.25043
  largest force 10.1 meV/Å
point 6
DAV:  14    -0.933941621339E+03   -0.12424E-06   -0.12158E-06  3824   0.159E-02
   1 F= -.93394162E+03 E0= -.93394162E+03  d E =-.720368E-29
  in kB      -3.50820    -3.11899    -6.22744     0.29466     0.39526    -0.27198
  largest force 7.1 meV/Å
point 7
DAV:  14    -0.933941632307E+03   -0.17582E-06   -0.13716E-06  3656   0.186E-02
   1 F= -.93394163E+03 E0= -.93394163E+03  d E =-.333410E-26
  in kB      -3.51760    -3.11540    -6.19320     0.28343     0.38378    -0.27401
  largest force 9.7 meV/Å
point 8
DAV:  14    -0.933941650033E+03   -0.14862E-06   -0.15360E-06  3560   0.175E-02
   1 F= -.93394165E+03 E0= -.93394165E+03  d E =-.165642E-24
  in kB      -3.51952    -3.13685    -6.23178     0.28418     0.41043    -0.26302
  largest force 9.5 meV/Å
point 9
DAV:  14    -0.933941613371E+03   -0.12190E-06   -0.11444E-06  3584   0.152E-02
   1 F= -.93394161E+03 E0= -.93394161E+03  d E =-.481633E-23
  in kB      -3.54437    -3.14426    -6.26668     0.28052     0.37720    -0.26438
  largest force 4.4 meV/Å
point 10
DAV:  14    -0.933941642219E+03   -0.14418E-06   -0.13240E-06  3584   0.160E-02
   1 F= -.93394164E+03 E0= -.93394164E+03  d E =-.102138E-21
  in kB      -3.53803    -3.13820    -6.22427     0.27989     0.38503    -0.28893
  largest force 5.4 meV/Å
point 11
DAV:  14    -0.933941643490E+03   -0.38417E-07   -0.35592E-07  3200   0.891E-03
   1 F= -.93394164E+03 E0= -.93394164E+03  d E =-.884601E-21
  in kB      -3.52876    -3.12820    -6.21527     0.27950     0.38506    -0.28855
  largest force 3.6 meV/Å
```

The last point's cell, positions and forces are:

```
  volume of cell :     1087.58
      direct lattice vectors                 reciprocal lattice vectors
     9.616447100 -0.000181300  0.000051100     0.103988469 -0.009214870 -0.025172046
     0.873792200  9.865981700 -0.001963400     0.000002114  0.101350583 -0.038277558
     3.158264100  4.328991800 11.462395900    -0.000000463  0.000017401  0.087235351

 POSITION                                       TOTAL-FORCE (eV/Angst)
 -----------------------------------------------------------------------------------
      9.18229      5.35253      6.43351        -0.001478     -0.000951     -0.002146
     11.63228      4.95560      6.72774        -0.000622     -0.000382     -0.001048
      5.10856      5.13993      7.68466        -0.001195      0.000628      0.000908
      5.02880     12.09416      6.51668        -0.000776      0.000147      0.000465
      9.79266     11.53502      5.42915        -0.000369     -0.000300     -0.000731
      8.71502     10.72051      2.42978         0.000703     -0.000672     -0.001617
      2.38442      9.58959      5.25294        -0.000883     -0.000868      0.000064
     10.81336      8.42722      2.39573         0.000526      0.000101     -0.000744
      7.82247      9.85787      6.81226         0.000708     -0.001090      0.000386
      7.86494      8.29210      2.60247         0.001158     -0.000522      0.000016
      9.11895      6.42023      3.79077        -0.000255      0.000341     -0.000627
     11.29631      7.08775      4.98220         0.000700     -0.001430     -0.001899
      4.42886      7.53868      5.67529         0.001214      0.000590     -0.000678
      5.23001      9.31390      7.68817         0.000705     -0.000222      0.000499
      7.55994      5.29310      8.47178         0.000036     -0.000415     -0.000445
      4.41657      4.17249      4.81279        -0.000500      0.000032      0.002048
     11.84818      3.52523      9.18989        -0.001002      0.001282     -0.001039
      7.07759      7.35568      6.67079         0.000229      0.000340      0.000936
      6.18664      5.97506      3.31356         0.000349      0.000202      0.000644
      9.94414      2.57701      1.05884         0.000015      0.001512      0.000958
     12.94993      9.13460     10.65753         0.000479      0.000756      0.000211
      3.29959      1.59083      3.80424        -0.000114      0.000106      0.000735
      3.24693     10.19432      1.32505        -0.000477      0.001415     -0.001012
     11.30779     13.80908     11.41077        -0.000684      0.000769     -0.000539
     10.46338     12.88793      8.01411        -0.000297     -0.000571     -0.001349
     13.30377     11.70035     11.10905        -0.001164      0.001052      0.000011
      2.96516     10.80772      8.03802        -0.000443     -0.000355      0.000500
      5.96882      7.71070      0.95962         0.000982     -0.000185      0.000898
      9.82883     10.48149      8.15309         0.001627     -0.000128     -0.001857
     10.32480      8.21927      9.79014         0.000225      0.000523      0.000759
      7.57266      3.15747      0.66832         0.000303      0.000563      0.000993
      5.97749      9.81819     10.76764        -0.000022      0.001479     -0.001026
      3.17959      7.39870      0.91614         0.000249      0.001193     -0.000856
      5.30323      3.25365      2.59627        -0.000278      0.000291      0.000602
      5.43564      6.72554     10.12505         0.000686      0.000254      0.000685
     10.43230      1.78542      3.32961         0.000258     -0.001317     -0.000162
      5.40441      5.18765      0.53473        -0.000900     -0.000237      0.001097
      7.87601      8.58328      9.35905         0.000606      0.001017      0.001126
      3.75999      4.20424      6.69170        -0.000820      0.000100      0.000450
      5.92198      8.38690      9.36442         0.000702      0.000040      0.000169
     11.83733     11.55568      5.28909         0.000086      0.001322      0.000258
      7.11844      9.84825      1.56182        -0.000699      0.001444      0.001328
      2.71525      8.02344      6.43924        -0.000796     -0.001771     -0.002497
     10.43686      5.28307      4.86544        -0.000022     -0.000290     -0.000552
      5.87765      4.96699      9.50141        -0.001419     -0.000344     -0.000160
      9.55555      8.37304      3.92413         0.001625     -0.000648     -0.000427
     10.30712      4.87681      8.22580        -0.001001     -0.000378     -0.000556
      3.17689      8.60830      2.50835        -0.000389      0.000809     -0.000857
      7.01680      5.38398      6.53352        -0.002532     -0.001222     -0.001189
      6.01608      8.79980      5.87193         0.000901      0.000908     -0.000559
      9.11484      8.57627      7.84582         0.001525     -0.001747      0.000274
      4.50902      5.01973      2.96720        -0.001180      0.000144     -0.000349
     13.26736     13.66549     11.10598         0.001413     -0.002000      0.002174
      8.69042     11.70867      6.99857         0.000626     -0.000814      0.000092
      1.31171      5.79614      0.54475         0.000692     -0.000213      0.000417
     12.14386      7.36907     10.64213        -0.000039     -0.001721      0.000999
      5.02900      2.27611      4.41798        -0.001206      0.000724      0.001113
      2.26568      2.17173      1.96399        -0.000709      0.000426     -0.000256
     11.28030     11.53626      9.32186         0.000134      0.000042     -0.000723
      8.53653      2.67075      2.52164        -0.000203     -0.000856      0.001145
      4.87429     11.23338      8.27014         0.003259      0.000057      0.001405
      8.87214      7.72879     11.09140         0.000197      0.000331      0.001109
      7.72898     11.13081     11.08108         0.000762      0.000349     -0.000398
      7.33310      6.47567      1.80293        -0.001210      0.000360      0.000826
 -----------------------------------------------------------------------------------
    total drift:                               -0.009452      0.016044     -0.008570
```

Strain 3 reversed is ε₃ = −1%.

```
point 1
DAV:  13    -0.933884978222E+03   -0.80676E-07   -0.14948E-05  5528   0.360E-02
   1 F= -.93388498E+03 E0= -.93388498E+03  d E =-.448919E-11
  in kB       6.62818     4.48420    19.20710    -0.64077    -1.13025    -0.69419
  largest force 417.9 meV/Å
point 2
DAV:  13    -0.933936326527E+03    0.21435E-06   -0.29515E-05  6064   0.526E-02
   1 F= -.93393633E+03 E0= -.93393633E+03  d E =-.679546E-30
  in kB      -0.95225    -1.64899     2.03605    -0.23287    -0.32914     0.33366
  largest force 55.4 meV/Å
point 3
DAV:  15    -0.933928749064E+03   -0.16006E-05   -0.12568E-05  5392   0.376E-02
   1 F= -.93392875E+03 E0= -.93392875E+03  d E =-.242746E-20
  in kB      -1.61559    -2.00465     0.48086    -0.46017    -0.54563     0.23406
  largest force 97.9 meV/Å
point 4
DAV:  14    -0.933940659246E+03    0.22943E-06   -0.26388E-05  6664   0.401E-02
   1 F= -.93394066E+03 E0= -.93394066E+03  d E =-.379832E-15
  in kB      -0.76371    -1.12473     2.15772    -0.29612    -0.38697     0.42365
  largest force 16.6 meV/Å
point 5
DAV:  14    -0.933940315213E+03    0.18255E-06   -0.13907E-06  4040   0.205E-02
   1 F= -.93394032E+03 E0= -.93394032E+03  d E =-.115121E-11
  in kB      -0.76370    -1.09057     2.32948    -0.35877    -0.56740     0.54600
  largest force 25.5 meV/Å
point 6
DAV:  14    -0.933940788284E+03   -0.12122E-06   -0.15730E-06  3992   0.196E-02
   1 F= -.93394079E+03 E0= -.93394079E+03  d E =-.384709E-31
  in kB      -0.80178    -1.18608     2.25548    -0.33223    -0.42402     0.42982
  largest force 10.9 meV/Å
point 7
DAV:  14    -0.933940888032E+03   -0.15176E-06   -0.11458E-06  3560   0.155E-02
   1 F= -.93394089E+03 E0= -.93394089E+03  d E =-.771871E-29
  in kB      -0.76616    -1.15786     2.41743    -0.36399    -0.48648     0.43825
  largest force 14.1 meV/Å
point 8
DAV:  14    -0.933940893212E+03   -0.11617E-06   -0.11499E-06  3560   0.149E-02
   1 F= -.93394089E+03 E0= -.93394089E+03  d E =-.498246E-27
  in kB      -0.79042    -1.18138     2.29750    -0.34949    -0.43763     0.41335
  largest force 8.8 meV/Å
point 9
DAV:  14    -0.933940895785E+03   -0.19165E-05   -0.11568E-05  5352   0.420E-02
   1 F= -.93394090E+03 E0= -.93394090E+03  d E =-.187179E-16
  in kB      -0.85349    -1.25078     2.22666    -0.34579    -0.43991     0.41404
  largest force 5.3 meV/Å
point 10
DAV:  14    -0.933940835572E+03    0.30253E-07   -0.13786E-06  4160   0.208E-02
   1 F= -.93394084E+03 E0= -.93394084E+03  d E =-.335701E-24
  in kB      -0.84377    -1.18434     2.36708    -0.32660    -0.54384     0.40635
  largest force 10.0 meV/Å
point 11
DAV:  14    -0.933941012931E+03   -0.16343E-06   -0.15101E-06  3848   0.165E-02
   1 F= -.93394101E+03 E0= -.93394101E+03  d E =-.863640E-18
  in kB      -0.81098    -1.16484     2.31002    -0.35056    -0.47646     0.37323
  largest force 6.0 meV/Å
point 12
DAV:  14    -0.933940995994E+03   -0.87050E-07   -0.92382E-07  3632   0.147E-02
   1 F= -.93394100E+03 E0= -.93394100E+03  d E =-.288189E-12
  in kB      -0.81739    -1.19677     2.33135    -0.34247    -0.47160     0.38212
  largest force 7.5 meV/Å
point 13
DAV:  14    -0.933940987063E+03   -0.95170E-07   -0.10049E-06  3584   0.141E-02
   1 F= -.93394099E+03 E0= -.93394099E+03  d E =-.245553E-29
  in kB      -0.80963    -1.16079     2.36658    -0.35233    -0.50100     0.36805
  largest force 9.4 meV/Å
point 14
DAV:  14    -0.933940895778E+03   -0.19398E-05   -0.11557E-05  5352   0.419E-02
   1 F= -.93394090E+03 E0= -.93394090E+03  d E =-.182684E-16
  in kB      -0.85313    -1.25032     2.22696    -0.34586    -0.43989     0.41401
  largest force 5.3 meV/Å
point 15
DAV:  14    -0.933940845647E+03   -0.74506E-08   -0.14073E-06  4160   0.204E-02
   1 F= -.93394085E+03 E0= -.93394085E+03  d E =-.332591E-24
  in kB      -0.85126    -1.18544     2.35536    -0.32454    -0.54044     0.40395
  largest force 10.2 meV/Å
point 16
DAV:  14    -0.933941012917E+03   -0.17702E-06   -0.16439E-06  3824   0.170E-02
   1 F= -.93394101E+03 E0= -.93394101E+03  d E =-.888883E-18
  in kB      -0.80988    -1.16651     2.30927    -0.35125    -0.47763     0.37455
  largest force 5.9 meV/Å
point 17
DAV:  14    -0.933941013716E+03   -0.43321E-07   -0.42406E-07  3584   0.104E-02
   1 F= -.93394101E+03 E0= -.93394101E+03  d E =-.364973E-12
  in kB      -0.80048    -1.15811     2.31784    -0.35101    -0.47778     0.37513
  largest force 4.8 meV/Å
```

The last point's cell, positions and forces are:

```
  volume of cell :     1066.05
      direct lattice vectors                 reciprocal lattice vectors
     9.616447100 -0.000181300  0.000050100     0.103988469 -0.009214870 -0.025680572
     0.873792200  9.865981700 -0.001924600     0.000002114  0.101350583 -0.039050842
     3.158264100  4.328991800 11.235417700    -0.000000463  0.000017402  0.088997682

 POSITION                                       TOTAL-FORCE (eV/Angst)
 -----------------------------------------------------------------------------------
      9.17828      5.34156      6.28959        -0.000243     -0.000356     -0.000002
     11.62610      4.97162      6.58598        -0.001036      0.000479      0.000501
      5.10697      5.15308      7.56236         0.000004      0.000600     -0.000236
      5.02613     12.08856      6.40839         0.000155     -0.000123      0.000212
      9.79624     11.53891      5.30157        -0.000199     -0.000070     -0.000046
      8.71864     10.72411      2.40078         0.000413      0.000003     -0.000644
      2.39014      9.58190      5.16021        -0.000117     -0.000075     -0.000370
     10.81206      8.48250      2.32630         0.001145      0.000367      0.000548
      7.79716      9.86775      6.65230        -0.000108      0.000161      0.000123
      7.84635      8.31237      2.57046         0.001319     -0.000545     -0.001427
      9.12468      6.43458      3.67620        -0.000539     -0.000714      0.000465
     11.30123      7.08835      4.85309         0.000045      0.000278      0.000207
      4.42496      7.50849      5.52961        -0.000416      0.000275      0.000410
      5.20701      9.27954      7.52949         0.000138      0.000674     -0.000664
      7.56808      5.29391      8.32577        -0.001116     -0.000101      0.000297
      4.42067      4.17585      4.74045        -0.000515     -0.000027     -0.000840
     11.86951      3.52105      8.98053         0.000181      0.001152      0.000394
      7.08114      7.34986      6.50263        -0.000151      0.000307      0.000117
      6.20225      5.98020      3.27624        -0.001161      0.002208     -0.000461
      9.94809      2.59068      1.02185         0.000552      0.000760      0.000751
     12.95132      9.14876     10.43772        -0.000056      0.000218     -0.000296
      3.30705      1.59329      3.72637         0.000437     -0.000535     -0.000243
      3.27352     10.21677      1.25016        -0.000322      0.000346      0.000340
     11.31166     13.81282     11.16830        -0.001123      0.002267     -0.000353
     10.44718     12.88502      7.87165         0.000430     -0.000837      0.000038
     13.30074     11.69999     10.89831        -0.003465      0.000429      0.003241
      2.94779     10.78383      7.88016        -0.000798     -0.000225      0.000282
      5.94942      7.72489      0.93124         0.000919      0.000075      0.000001
      9.80811     10.48219      7.99643         0.000386      0.000557      0.000430
     10.31563      8.22703      9.57442        -0.000218      0.000016     -0.000314
      7.58218      3.15874      0.66241         0.000716      0.000311      0.000465
      5.98074      9.78664     10.57766         0.000122      0.002162     -0.001498
      3.16605      7.41486      0.88167         0.000078      0.000837     -0.001964
      5.29326      3.27537      2.51924         0.000816     -0.000156      0.000376
      5.47001      6.69562     10.01044        -0.000360     -0.000144      0.001027
     10.45133      1.77076      3.25006         0.000149     -0.000134      0.000085
      5.41376      5.19756      0.52919        -0.001090     -0.000312      0.000285
      7.86623      8.56014      9.16218         0.000942     -0.000372      0.000186
      3.74374      4.19387      6.61443         0.000278     -0.000343      0.001209
      5.91923      8.34079      9.18863         0.000253      0.000068     -0.000924
     11.85225     11.55011      5.20736        -0.000658     -0.000759     -0.000422
      7.11136      9.86988      1.53492         0.001195     -0.001844     -0.000903
      2.72631      7.99744      6.32557        -0.000060      0.000858     -0.000007
     10.44523      5.27881      4.73337        -0.000377      0.000509      0.002634
      5.89810      4.93863      9.36327         0.001958     -0.002035     -0.001262
      9.56395      8.38719      3.86280         0.001641     -0.001854      0.000511
     10.29767      4.87079      8.08625         0.000729     -0.001664      0.000622
      3.18174      8.64677      2.45734         0.000836     -0.001697     -0.002398
      7.01352      5.37545      6.38862        -0.000386     -0.000394      0.001046
      6.00138      8.78455      5.71057        -0.001037     -0.000957      0.000559
      9.10942      8.57628      7.65640        -0.000185     -0.000725      0.000729
      4.51320      5.04710      2.91055        -0.001340     -0.000919     -0.002037
     13.27984     13.66706     10.90083        -0.000401     -0.000145     -0.001569
      8.66757     11.71462      6.85163        -0.001184     -0.000888      0.000997
      1.31095      5.79819      0.56717         0.002127     -0.000393      0.000435
     12.14272      7.38233     10.40128        -0.000564      0.000594      0.001062
      5.03331      2.28551      4.33798         0.000301      0.001526      0.000275
      2.27847      2.19728      1.88104        -0.000095      0.000041      0.001546
     11.26429     11.51915      9.16221        -0.001531     -0.000441     -0.001710
      8.56078      2.66565      2.51168         0.000169      0.000844     -0.000957
      4.85920     11.19464      8.14347        -0.001250      0.001607      0.000299
      8.87398      7.71901     10.89257         0.000845      0.000374     -0.000294
      7.72096     11.12546     10.83503         0.002395      0.000449     -0.001157
      7.33864      6.49352      1.76177         0.000427     -0.001565      0.000292
 -----------------------------------------------------------------------------------
    total drift:                                0.001781     -0.004863      0.003962
```

Strain 4 is ε₄ = 1.5%.

```
point 1
DAV:  13    -0.933909888875E+03   -0.78410E-06   -0.15787E-05  5504   0.334E-02
   1 F= -.93390989E+03 E0= -.93390989E+03  d E =-.351362E-17
  in kB      -2.85082    -1.48454    -0.40420    -1.64985    -9.04403     0.64470
  largest force 309.8 meV/Å
point 2
DAV:  14    -0.933931574492E+03   -0.22282E-05   -0.31969E-05  6192   0.474E-02
   1 F= -.93393157E+03 E0= -.93393157E+03  d E =-.103030E-22
  in kB      -3.58562    -1.89932    -1.85304    -0.25127    -2.02438     0.19635
  largest force 78.1 meV/Å
point 3
DAV:  14    -0.933936273033E+03   -0.17198E-05   -0.21780E-05  6440   0.446E-02
   1 F= -.93393627E+03 E0= -.93393627E+03  d E =-.149045E-19
  in kB      -2.51818    -0.74244    -1.38397     0.01856    -2.28327     0.27439
  largest force 68.0 meV/Å
point 4
DAV:  12    -0.933939155656E+03    0.29908E-05   -0.16131E-05  5880   0.449E-02
   1 F= -.93393916E+03 E0= -.93393916E+03  d E =-.140233E-17
  in kB      -2.50607    -0.91628    -1.25659    -0.32987    -3.43682     0.37611
  largest force 20.0 meV/Å
point 5
DAV:  14    -0.933939031294E+03    0.10867E-05   -0.24916E-06  4352   0.258E-02
   1 F= -.93393903E+03 E0= -.93393903E+03  d E =-.163248E-15
  in kB      -2.85262    -1.27668    -1.50797    -0.42104    -3.30487     0.23804
  largest force 28.3 meV/Å
point 6
DAV:  14    -0.933939725886E+03   -0.17110E-06   -0.13830E-06  3968   0.190E-02
   1 F= -.93393973E+03 E0= -.93393973E+03  d E =-.108311E-14
  in kB      -2.80091    -1.11356    -1.46910    -0.21119    -2.90181     0.30781
  largest force 9.6 meV/Å
point 7
DAV:  14    -0.933939781377E+03   -0.57917E-08   -0.12617E-06  4088   0.202E-02
   1 F= -.93393978E+03 E0= -.93393978E+03  d E =-.282540E-13
  in kB      -2.76683    -0.97617    -1.43538    -0.21989    -2.88024     0.30531
  largest force 20.1 meV/Å
point 8
DAV:  14    -0.933939981135E+03   -0.12353E-06   -0.11516E-06  3704   0.135E-02
   1 F= -.93393998E+03 E0= -.93393998E+03  d E =-.994942E-13
  in kB      -2.78356    -1.06825    -1.41387    -0.31179    -3.10049     0.29246
  largest force 8.2 meV/Å
point 9
DAV:  14    -0.933939912320E+03   -0.14424E-06   -0.12208E-06  3776   0.150E-02
   1 F= -.93393991E+03 E0= -.93393991E+03  d E =-.289101E-12
  in kB      -2.83415    -1.22483    -1.47391    -0.36791    -3.19588     0.26674
  largest force 15.9 meV/Å
point 10
DAV:  14    -0.933940008865E+03   -0.13727E-06   -0.11336E-06  3608   0.122E-02
   1 F= -.93394001E+03 E0= -.93394001E+03  d E =-.124892E-11
  in kB      -2.77509    -1.13329    -1.43877    -0.31574    -3.10830     0.30523
  largest force 6.5 meV/Å
point 11
DAV:  14    -0.933939988724E+03   -0.12801E-06   -0.11523E-06  3608   0.160E-02
   1 F= -.93393999E+03 E0= -.93393999E+03  d E =-.329331E-11
  in kB      -2.75594    -1.07165    -1.43585    -0.28846    -3.04915     0.30537
  largest force 10.2 meV/Å
point 12
DAV:  14    -0.933940012076E+03   -0.14622E-06   -0.12642E-06  3416   0.167E-02
   1 F= -.93394001E+03 E0= -.93394001E+03  d E =-.734157E-11
  in kB      -2.79915    -1.14239    -1.44039    -0.31647    -3.09787     0.29576
  largest force 10.2 meV/Å
point 13
DAV:  14    -0.933939989177E+03   -0.13424E-06   -0.12413E-06  3488   0.144E-02
   1 F= -.93393999E+03 E0= -.93393999E+03  d E =-.262576E-32
  in kB      -2.76071    -1.15453    -1.43805    -0.33589    -3.14851     0.29144
  largest force 10.2 meV/Å
point 14
DAV:  14    -0.933939993069E+03   -0.13386E-06   -0.13540E-06  3560   0.184E-02
   1 F= -.93393999E+03 E0= -.93393999E+03  d E =-.148946E-31
  in kB      -2.75725    -1.11210    -1.45139    -0.29957    -3.09372     0.32610
  largest force 9.2 meV/Å
point 15
DAV:  14    -0.933939989566E+03   -0.16017E-06   -0.13730E-06  3608   0.189E-02
   1 F= -.93393999E+03 E0= -.93393999E+03  d E =-.202977E-31
  in kB      -2.78805    -1.12972    -1.40319    -0.30304    -3.07012     0.27637
  largest force 9.5 meV/Å
point 16
DAV:  14    -0.933939974251E+03   -0.13539E-06   -0.15538E-06  3656   0.127E-02
   1 F= -.93393997E+03 E0= -.93393997E+03  d E =-.153583E-30
  in kB      -2.76042    -1.14339    -1.44740    -0.33730    -3.13967     0.31541
  largest force 4.1 meV/Å
point 17
DAV:  14    -0.933939974960E+03    0.22976E-06   -0.77068E-06  4976   0.268E-02
   1 F= -.93393997E+03 E0= -.93393997E+03  d E =-.712417E-17
  in kB      -2.77393    -1.16188    -1.46533    -0.33531    -3.14321     0.31522
  largest force 5.2 meV/Å
point 18
DAV:  14    -0.933939977399E+03   -0.51354E-07   -0.59071E-07  4160   0.136E-02
   1 F= -.93393998E+03 E0= -.93393998E+03  d E =-.168081E-27
  in kB      -2.76662    -1.15126    -1.45563    -0.33567    -3.14126     0.31448
  largest force 5.0 meV/Å
```

The last point's cell, positions and forces are:

```
  volume of cell :     1076.76
      direct lattice vectors                 reciprocal lattice vectors
     9.616447100 -0.000180900  0.000049200     0.103988469 -0.009024699 -0.025356081
     0.873792200  9.865967100  0.072050900     0.000002114  0.101646253 -0.039422680
     3.158264100  4.414108600 11.381374200    -0.000000463 -0.000643443  0.088112531

 POSITION                                       TOTAL-FORCE (eV/Angst)
 -----------------------------------------------------------------------------------
      9.18454      5.40714      6.39752        -0.000354     -0.000190      0.000125
     11.63545      5.01140      6.68799         0.000310     -0.000987     -0.000921
      5.10892      5.19465      7.66722        -0.000861     -0.000331     -0.000185
      5.02571     12.13904      6.56198        -0.000533      0.000346     -0.000319
      9.79988     11.59514      5.44469        -0.000457     -0.000573     -0.000323
      8.70910     10.74349      2.52588        -0.000805     -0.000738     -0.000589
      2.37915      9.61752      5.28696        -0.000084      0.000310      0.000294
     10.79780      8.49006      2.40611         0.000051      0.000068     -0.000471
      7.80466      9.93167      6.80351        -0.000666     -0.000238      0.000302
      7.83461      8.32941      2.64914         0.000471     -0.000012     -0.001306
      9.12406      6.45867      3.76967         0.000172     -0.000092      0.000011
     11.30680      7.12188      4.95153         0.000498     -0.000842     -0.000954
      4.43331      7.57005      5.67194         0.000018     -0.000466     -0.000622
      5.21223      9.34762      7.69310        -0.000559      0.000334      0.000131
      7.56736      5.35928      8.44003        -0.000693     -0.000642      0.000934
      4.41402      4.20834      4.80120         0.001615      0.000748      0.000702
     11.85229      3.57819      9.11034        -0.000358     -0.000205      0.000156
      7.08848      7.41922      6.63681        -0.000093      0.000530      0.001049
      6.19532      5.99434      3.33033        -0.000996      0.000223      0.000215
      9.94965      2.57081      1.05290         0.000100     -0.000627     -0.000316
     12.96306      9.21084     10.61194         0.000032      0.000819      0.000563
      3.31140      1.61711      3.78421         0.000202      0.000703      0.001375
      3.27855     10.21530      1.36773         0.000663      0.000968     -0.000052
     11.33321     13.91765     11.40260        -0.000732      0.000752     -0.000545
     10.45127     12.95344      8.03683        -0.000257      0.000283     -0.000262
     13.28303     11.76338     11.10604         0.001591      0.000658     -0.000762
      2.94295     10.85021      8.04735        -0.000343      0.000090     -0.000484
      5.94015      7.73512      0.99060        -0.000037      0.000751     -0.000028
      9.81042     10.55074      8.15244        -0.000751      0.000616     -0.000042
     10.31952      8.30365      9.74339         0.001317     -0.000360     -0.000179
      7.58360      3.15831      0.69078        -0.000044      0.000353     -0.000518
      5.98571      9.86949     10.76567        -0.000084     -0.000144     -0.000006
      3.15566      7.41871      0.94084         0.000438     -0.000590      0.000205
      5.30024      3.28885      2.58471         0.000366     -0.000838      0.000305
      5.45100      6.76261     10.12131        -0.001300      0.001272     -0.000913
     10.45226      1.79484      3.30235        -0.000526     -0.000870     -0.000041
      5.42269      5.20678      0.56354        -0.000187     -0.000118     -0.000393
      7.86876      8.64310      9.32728        -0.000913     -0.000317      0.000040
      3.76132      4.24840      6.68271         0.000025     -0.000782      0.000469
      5.92201      8.42925      9.36566         0.000969      0.001037     -0.000893
     11.85348     11.58366      5.33474         0.000602     -0.000832      0.000063
      7.12539      9.90051      1.61479        -0.000009      0.003410      0.001967
      2.71317      8.02755      6.43847        -0.001448     -0.001334      0.001126
     10.44332      5.31553      4.83572        -0.004102     -0.002759      0.000325
      5.89468      5.01006      9.47590        -0.001540      0.001102      0.001177
      9.54865      8.41172      3.94415        -0.000071      0.000536     -0.000091
     10.30778      4.93437      8.18873         0.000211      0.000535      0.000311
      3.16745      8.62366      2.53849         0.000652     -0.001008      0.001065
      7.01820      5.44677      6.50315        -0.000243      0.001183      0.000178
      5.99815      8.85783      5.86957         0.000477      0.000867     -0.000837
      9.11072      8.64504      7.81796         0.000632      0.000422     -0.001372
      4.51256      5.05750      2.96171         0.001989     -0.001886     -0.003628
     13.28900     13.72821     11.09575         0.001324     -0.002268      0.001176
      8.67558     11.77730      6.99759        -0.000816      0.000892     -0.000326
      1.30787      5.77306      0.60498        -0.000181      0.000187      0.000255
     12.14328      7.44864     10.57545         0.001120     -0.001456     -0.001015
      5.03286      2.31519      4.40740         0.001354     -0.002198     -0.000514
      2.28212      2.19136      1.93124         0.000489      0.000328     -0.000048
     11.26136     11.58844      9.32831         0.000247      0.000453      0.001855
      8.56329      2.68385      2.53965         0.000759      0.002376      0.001804
      4.85424     11.25867      8.30177         0.000249      0.000449      0.000598
      8.87461      7.81832     11.06185         0.000822     -0.000088      0.000760
      7.71932     11.22784     11.03860        -0.000195     -0.000207     -0.000006
      7.33226      6.51659      1.82120         0.000474      0.000395     -0.000571
 -----------------------------------------------------------------------------------
    total drift:                               -0.001583     -0.000315      0.007450
```

Strain 4 reversed is ε₄ = −1.5%.

```
point 1
DAV:  13    -0.933911332852E+03    0.28740E-05   -0.22547E-05  5672   0.392E-02
   1 F= -.93391133E+03 E0= -.93391133E+03  d E =-.626230E-23
  in kB      -1.44703    -2.50964    -3.52799     1.59788     8.91145    -0.47598
  largest force 310.9 meV/Å
point 2
DAV:  14    -0.933933785298E+03   -0.53384E-06   -0.27601E-05  6232   0.441E-02
   1 F= -.93393379E+03 E0= -.93393379E+03  d E =-.298232E-15
  in kB      -1.60919    -3.12077    -2.66308     0.17165     2.14187    -0.13945
  largest force 48.2 meV/Å
point 3
DAV:  15    -0.933935331763E+03   -0.57525E-06   -0.69500E-06  5032   0.289E-02
   1 F= -.93393533E+03 E0= -.93393533E+03  d E =-.431288E-30
  in kB      -1.65737    -3.07797    -2.55257     0.04688     2.16947    -0.04192
  largest force 61.9 meV/Å
point 4
DAV:  14    -0.933939981641E+03    0.20645E-06   -0.29812E-06  4376   0.270E-02
   1 F= -.93393998E+03 E0= -.93393998E+03  d E =-.192371E-25
  in kB      -1.59115    -3.01303    -2.63921     0.30930     3.30973    -0.28355
  largest force 16.6 meV/Å
point 5
DAV:  14    -0.933939693869E+03    0.45478E-06   -0.22795E-06  4352   0.257E-02
   1 F= -.93393969E+03 E0= -.93393969E+03  d E =-.355136E-23
  in kB      -1.61932    -3.18534    -2.77918     0.38571     3.24992    -0.20958
  largest force 19.2 meV/Å
point 6
DAV:  14    -0.933940528542E+03    0.59429E-06   -0.16182E-06  4160   0.254E-02
   1 F= -.93394053E+03 E0= -.93394053E+03  d E =-.287541E-23
  in kB      -1.65324    -3.11471    -2.74637     0.34606     3.17392    -0.22773
  largest force 5.6 meV/Å
point 7
DAV:  14    -0.933940347741E+03   -0.20227E-07   -0.14679E-06  3992   0.220E-02
   1 F= -.93394035E+03 E0= -.93394035E+03  d E =-.147260E-20
  in kB      -1.64919    -3.15633    -2.77719     0.31338     3.07877    -0.19145
  largest force 9.0 meV/Å
point 8
DAV:  14    -0.933940587148E+03   -0.21796E-06   -0.15192E-06  3776   0.168E-02
   1 F= -.93394059E+03 E0= -.93394059E+03  d E =-.169472E-17
  in kB      -1.62389    -3.12240    -2.73969     0.30275     3.09623    -0.19198
  largest force 5.1 meV/Å
point 9
DAV:  14    -0.933940589016E+03   -0.27064E-05   -0.61193E-06  4848   0.335E-02
   1 F= -.93394059E+03 E0= -.93394059E+03  d E =-.134702E-18
  in kB      -1.65394    -3.15538    -2.77625     0.30493     3.09583    -0.19251
  largest force 5.3 meV/Å
point 10
DAV:  14    -0.933940558734E+03   -0.15550E-06   -0.15034E-06  4160   0.208E-02
   1 F= -.93394056E+03 E0= -.93394056E+03  d E =-.583693E-11
  in kB      -1.73346    -3.22909    -2.80184     0.32862     3.11647    -0.21182
  largest force 9.4 meV/Å
point 11
DAV:  14    -0.933940597562E+03   -0.13775E-06   -0.15164E-06  3776   0.202E-02
   1 F= -.93394060E+03 E0= -.93394060E+03  d E =-.157378E-27
  in kB      -1.69199    -3.20680    -2.80076     0.30594     3.09441    -0.21308
  largest force 8.1 meV/Å
point 12
DAV:  14    -0.933940546953E+03   -0.14805E-06   -0.13709E-06  3776   0.132E-02
   1 F= -.93394055E+03 E0= -.93394055E+03  d E =-.211531E-23
  in kB      -1.58657    -3.08146    -2.70483     0.33392     3.08795    -0.21481
  largest force 5.4 meV/Å
point 13
DAV:  14    -0.933940560249E+03   -0.22692E-06   -0.16033E-06  3656   0.141E-02
   1 F= -.93394056E+03 E0= -.93394056E+03  d E =-.303746E-23
  in kB      -1.61363    -3.09411    -2.69661     0.30874     3.11821    -0.24138
  largest force 12.2 meV/Å
point 14
DAV:  14    -0.933940579966E+03   -0.13514E-06   -0.13400E-06  3608   0.178E-02
   1 F= -.93394058E+03 E0= -.93394058E+03  d E =-.101827E-19
  in kB      -1.65847    -3.13613    -2.75842     0.33115     3.12604    -0.20977
  largest force 8.9 meV/Å
point 15
DAV:  14    -0.933940484966E+03   -0.15330E-06   -0.12182E-06  3800   0.166E-02
   1 F= -.93394048E+03 E0= -.93394048E+03  d E =-.150040E-16
  in kB      -1.65016    -3.11427    -2.74452     0.32759     3.08458    -0.22052
  largest force 6.9 meV/Å
point 16
DAV:  14    -0.933940568256E+03   -0.12125E-06   -0.12373E-06  3584   0.156E-02
   1 F= -.93394057E+03 E0= -.93394057E+03  d E =-.122153E-13
  in kB      -1.61614    -3.11342    -2.70283     0.31823     3.11091    -0.19448
  largest force 6.7 meV/Å
point 17
DAV:  14    -0.933940557632E+03   -0.12838E-06   -0.12636E-06  3584   0.177E-02
   1 F= -.93394056E+03 E0= -.93394056E+03  d E =-.194167E-11
  in kB      -1.61781    -3.12422    -2.71631     0.31718     3.09531    -0.22758
  largest force 7.4 meV/Å
point 18
DAV:  14    -0.933940523277E+03   -0.12628E-06   -0.13832E-06  3584   0.133E-02
   1 F= -.93394052E+03 E0= -.93394052E+03  d E =-.276443E-30
  in kB      -1.66863    -3.09730    -2.72679     0.34574     3.09305    -0.24608
  largest force 5.9 meV/Å
point 19
DAV:  14    -0.933940525515E+03    0.10029E-05   -0.12930E-05  5584   0.332E-02
   1 F= -.93394053E+03 E0= -.93394053E+03  d E =-.598652E-14
  in kB      -1.73941    -3.17227    -2.80307     0.34664     3.08967    -0.24527
  largest force 3.7 meV/Å
point 20
DAV:  14    -0.933940525974E+03   -0.18405E-06   -0.13304E-06  4160   0.165E-02
   1 F= -.93394053E+03 E0= -.93394053E+03  d E =-.102028E-19
  in kB      -1.63937    -3.18585    -2.79373     0.30273     3.11615    -0.20022
  largest force 7.2 meV/Å
point 21
DAV:  14    -0.933940523796E+03   -0.10867E-06   -0.13656E-06  3896   0.189E-02
   1 F= -.93394052E+03 E0= -.93394052E+03  d E =-.463363E-15
  in kB      -1.66990    -3.09929    -2.73074     0.34646     3.09293    -0.24568
  largest force 6.1 meV/Å
point 22
DAV:  14    -0.933940524363E+03   -0.39872E-07   -0.39003E-07  3608   0.936E-03
   1 F= -.93394052E+03 E0= -.93394052E+03  d E =-.800133E-13
  in kB      -1.65333    -3.08238    -2.71294     0.34623     3.09267    -0.24633
  largest force 4.5 meV/Å
```

The last point's cell, positions and forces are:

```
  volume of cell :     1076.76
      direct lattice vectors                 reciprocal lattice vectors
     9.616447100 -0.000181700  0.000052000     0.103988470 -0.009406077 -0.025494312
     0.873792200  9.865996300 -0.075938900     0.000002115  0.101066315 -0.037902336
     3.158264100  4.243875000 11.316439400    -0.000000464  0.000678248  0.088112791

 POSITION                                       TOTAL-FORCE (eV/Angst)
 -----------------------------------------------------------------------------------
      9.17704      5.28755      6.32581         0.000275     -0.000774     -0.000710
     11.62431      4.91608      6.62859        -0.000091     -0.001106     -0.001001
      5.10778      5.09967      7.58119         0.000640     -0.003191      0.000369
      5.03117     12.04530      6.36383        -0.001090     -0.001529     -0.000540
      9.78896     11.48027      5.28310        -0.001239      0.001415      0.000767
      8.72510     10.70069      2.30413        -0.000577      0.001117      0.002138
      2.39503      9.55534      5.12638        -0.001758     -0.000451      0.000831
     10.82905      8.42004      2.31748        -0.000118      0.001481     -0.000666
      7.81519      9.79435      6.65971         0.001214     -0.001556     -0.000565
      7.87860      8.27435      2.52368         0.000062      0.000331     -0.000631
      9.12124      6.39472      3.69682         0.000678      0.000228     -0.001435
     11.29017      7.05567      4.88662         0.000806     -0.001515     -0.001654
      4.41973      7.47907      5.53489         0.000266      0.000317     -0.000654
      5.22657      9.24659      7.52638         0.000829     -0.001058     -0.000197
      7.56220      5.22676      8.35718         0.000252      0.001590      0.000146
      4.42086      4.14096      4.75002        -0.000235     -0.000491      0.001645
     11.86232      3.46447      9.06369        -0.000512     -0.000530     -0.000470
      7.07008      7.28696      6.53748        -0.000089     -0.001448     -0.000756
      6.19115      5.96288      3.26030         0.001635     -0.000384      0.000291
      9.94146      2.59523      1.02648        -0.000115      0.000804      0.000973
     12.93913      9.07037     10.48206        -0.000071     -0.000056      0.000348
      3.29437      1.56857      3.74505         0.000003     -0.000819      0.000733
      3.24090     10.19458      1.20557         0.000690      0.001499      0.000113
     11.28511     13.70781     11.17714         0.000379      0.001037      0.000680
     10.45989     12.81884      7.84664        -0.000999      0.000253      0.001281
     13.31409     11.63497     10.90948         0.002482      0.001479     -0.002497
      2.97107     10.74117      7.87010         0.000867     -0.000750      0.000689
      5.97961      7.69883      0.89952        -0.000764      0.001007      0.000842
      9.82751     10.41272      7.99363         0.001699     -0.001703     -0.000976
     10.32023      8.14349      9.62090        -0.000316      0.000344      0.001633
      7.57031      3.15628      0.63884         0.000197      0.000348      0.000732
      5.97033      9.73916     10.57429         0.000087     -0.001140      0.001600
      3.19010      7.39524      0.85450        -0.000638      0.002160     -0.001230
      5.29557      3.24133      2.52938        -0.001252      0.001140     -0.000360
      5.45923      6.65545     10.01954        -0.003716      0.000596     -0.002367
     10.43141      1.76334      3.27630        -0.000040     -0.000675      0.000666
      5.39167      5.17722      0.50092         0.000434      0.001204      0.000188
      7.87303      8.50166      9.19376        -0.000107     -0.000310      0.000672
      3.74530      4.15165      6.62126        -0.000175     -0.000402      0.000253
      5.91846      8.29453      9.19012         0.000134      0.000296      0.000428
     11.83584     11.52345      5.16063         0.001937      0.000926     -0.002041
      7.10463      9.81671      1.48392         0.000780      0.000920      0.000237
      2.72851      7.99650      6.32800        -0.000789     -0.000574     -0.000721
     10.44094      5.24678      4.76476        -0.000084     -0.000393     -0.000957
      5.88349      4.89366      9.38970        -0.001394      0.000450     -0.000277
      9.57238      8.34729      3.84482         0.000327      0.000322     -0.000172
     10.29730      4.81210      8.12494        -0.000055     -0.000282      0.000095
      3.19188      8.63087      2.42523         0.000948      0.000835      0.000307
      7.01319      5.31329      6.41907         0.000258      0.001119      0.000869
      6.01923      8.72727      5.71419         0.000244     -0.000904      0.000806
      9.11288      8.50749      7.68337        -0.000306      0.000594      0.000088
      4.50820      5.01036      2.91365        -0.000091     -0.000333      0.000137
     13.25622     13.60173     10.91444        -0.000262      0.001887     -0.000851
      8.68318     11.64631      6.85059        -0.000054     -0.001605      0.001880
      1.31514      5.81853      0.50631        -0.000510     -0.000371     -0.000383
     12.14208      7.30148     10.46700        -0.000207      0.000066     -0.001485
      5.02878      2.24801      4.34685         0.000218      0.000289      0.000363
      2.26151      2.17647      1.91151         0.000257     -0.000874      0.000906
     11.28333     11.46652      9.15446        -0.000699      0.000544      0.000023
      8.53353      2.65223      2.49261         0.000033     -0.000693     -0.000804
      4.87996     11.17037      8.11270        -0.000492     -0.000880     -0.000248
      8.87047      7.62954     10.92092         0.000803     -0.000047     -0.000516
      7.73145     11.02792     10.87565         0.000034      0.000011      0.001230
      7.34002      6.45213      1.74582        -0.000625      0.000235      0.000209
 -----------------------------------------------------------------------------------
    total drift:                               -0.005858     -0.006414     -0.010232
```

Strain 5 is ε₅ = 1.5%.

```
point 1
DAV:  13    -0.933898585835E+03   -0.25611E-05   -0.14153E-05  5376   0.372E-02
   1 F= -.93389859E+03 E0= -.93389859E+03  d E =-.359945E-23
  in kB      -1.42863    -4.24547    -0.70110    -0.43942     0.54687   -11.43109
  largest force 350.3 meV/Å
point 2
DAV:  14    -0.933936463850E+03   -0.21314E-05   -0.19701E-05  6144   0.377E-02
   1 F= -.93393646E+03 E0= -.93393646E+03  d E =-.245916E-31
  in kB      -1.96870    -2.89945    -2.25929     0.00308     0.23997    -2.92497
  largest force 36.0 meV/Å
point 3
DAV:  14    -0.933935809148E+03   -0.12219E-06   -0.14489E-05  5840   0.384E-02
   1 F= -.93393581E+03 E0= -.93393581E+03  d E =-.437284E-20
  in kB      -2.23350    -2.09610    -2.54268    -0.16088     0.07978    -2.40095
  largest force 49.0 meV/Å
point 4
DAV:  13    -0.933939538187E+03    0.31963E-05   -0.12356E-05  5776   0.452E-02
   1 F= -.93393954E+03 E0= -.93393954E+03  d E =-.451970E-12
  in kB      -2.27995    -2.56009    -2.52983    -0.03409     0.22200    -2.94063
  largest force 8.4 meV/Å
point 5
DAV:  14    -0.933939793161E+03   -0.14222E-06   -0.15102E-06  3944   0.214E-02
   1 F= -.93393979E+03 E0= -.93393979E+03  d E =-.980231E-26
  in kB      -2.40558    -2.52063    -2.59860    -0.06781     0.25815    -3.20074
  largest force 6.2 meV/Å
point 6
DAV:  14    -0.933939823657E+03   -0.22203E-06   -0.15465E-06  3632   0.189E-02
   1 F= -.93393982E+03 E0= -.93393982E+03  d E =-.794734E-22
  in kB      -2.36821    -2.53899    -2.63367    -0.07292     0.25573    -3.22220
  largest force 8.3 meV/Å
point 7
DAV:  14    -0.933939821931E+03   -0.12468E-06   -0.10709E-06  3584   0.159E-02
   1 F= -.93393982E+03 E0= -.93393982E+03  d E =-.134005E-22
  in kB      -2.38126    -2.53557    -2.57236    -0.05743     0.25758    -3.15002
  largest force 6.8 meV/Å
point 8
DAV:  14    -0.933939821661E+03   -0.17365E-06   -0.14477E-06  3632   0.205E-02
   1 F= -.93393982E+03 E0= -.93393982E+03  d E =-.148997E-20
  in kB      -2.33583    -2.54636    -2.56613    -0.06251     0.23474    -3.16780
  largest force 6.9 meV/Å
point 9
DAV:  14    -0.933939793136E+03    0.96724E-06   -0.12510E-05  5424   0.375E-02
   1 F= -.93393979E+03 E0= -.93393979E+03  d E =-.719565E-13
  in kB      -2.45442    -2.56949    -2.65094    -0.06727     0.25524    -3.20159
  largest force 5.7 meV/Å
point 10
DAV:  14    -0.933939778707E+03   -0.19760E-06   -0.13448E-06  4160   0.159E-02
   1 F= -.93393978E+03 E0= -.93393978E+03  d E =-.878686E-18
  in kB      -2.37227    -2.55939    -2.65739    -0.07480     0.24641    -3.16261
  largest force 7.3 meV/Å
point 11
DAV:  14    -0.933939841243E+03   -0.19147E-06   -0.18676E-06  3776   0.185E-02
   1 F= -.93393984E+03 E0= -.93393984E+03  d E =-.151527E-32
  in kB      -2.38827    -2.58764    -2.60419    -0.06699     0.23535    -3.14873
  largest force 10.6 meV/Å
point 12
DAV:  14    -0.933939796519E+03   -0.11770E-06   -0.12365E-06  3656   0.155E-02
   1 F= -.93393980E+03 E0= -.93393980E+03  d E =-.109665E-25
  in kB      -2.32201    -2.54104    -2.54871    -0.06233     0.24246    -3.14353
  largest force 4.9 meV/Å
point 13
DAV:  14    -0.933939792351E+03   -0.14916E-06   -0.14179E-06  3656   0.154E-02
   1 F= -.93393979E+03 E0= -.93393979E+03  d E =-.662439E-21
  in kB      -2.32506    -2.53595    -2.60036    -0.05290     0.24711    -3.17250
  largest force 8.0 meV/Å
point 14
DAV:  14    -0.933939849052E+03   -0.12074E-06   -0.11562E-06  3560   0.177E-02
   1 F= -.93393985E+03 E0= -.93393985E+03  d E =-.421466E-20
  in kB      -2.32258    -2.52566    -2.58662    -0.07441     0.25497    -3.18444
  largest force 5.8 meV/Å
point 15
DAV:  14    -0.933939824251E+03   -0.10643E-06   -0.10902E-06  3536   0.155E-02
   1 F= -.93393982E+03 E0= -.93393982E+03  d E =-.620064E-17
  in kB      -2.30901    -2.52556    -2.55759    -0.06355     0.24161    -3.13264
  largest force 5.5 meV/Å
point 16
DAV:  14    -0.933939808843E+03   -0.10163E-06   -0.11927E-06  3584   0.168E-02
   1 F= -.93393981E+03 E0= -.93393981E+03  d E =-.566548E-16
  in kB      -2.36066    -2.51253    -2.58685    -0.07043     0.24988    -3.18096
  largest force 7.7 meV/Å
point 17
DAV:  14    -0.933939826715E+03   -0.16199E-06   -0.15173E-06  3632   0.215E-02
   1 F= -.93393983E+03 E0= -.93393983E+03  d E =-.171694E-15
  in kB      -2.32512    -2.53909    -2.59403    -0.06616     0.23697    -3.17369
  largest force 9.9 meV/Å
point 18
DAV:  14    -0.933939798657E+03   -0.14192E-05   -0.58294E-06  4784   0.326E-02
   1 F= -.93393980E+03 E0= -.93393980E+03  d E =-.313989E-18
  in kB      -2.34359    -2.56563    -2.57503    -0.06160     0.24057    -3.14416
  largest force 6.5 meV/Å
point 19
DAV:  14    -0.933939818989E+03   -0.15838E-06   -0.13758E-06  4160   0.199E-02
   1 F= -.93393982E+03 E0= -.93393982E+03  d E =-.938368E-25
  in kB      -2.47643    -2.60185    -2.67209    -0.05267     0.24929    -3.19086
  largest force 7.6 meV/Å
point 20
DAV:  14    -0.933939845497E+03   -0.12426E-06   -0.10666E-06  3776   0.164E-02
   1 F= -.93393985E+03 E0= -.93393985E+03  d E =-.459249E-19
  in kB      -2.39509    -2.56866    -2.63483    -0.07205     0.25115    -3.17767
  largest force 8.7 meV/Å
point 21
DAV:  14    -0.933939796728E+03   -0.10541E-06   -0.13778E-06  3608   0.132E-02
   1 F= -.93393980E+03 E0= -.93393980E+03  d E =-.216299E-13
  in kB      -2.31851    -2.53817    -2.54750    -0.06299     0.24302    -3.14397
  largest force 6.0 meV/Å
point 22
DAV:  14    -0.933939797608E+03   -0.35856E-07   -0.35345E-07  3584   0.893E-03
   1 F= -.93393980E+03 E0= -.93393980E+03  d E =-.195229E-30
  in kB      -2.31705    -2.53708    -2.54502    -0.06255     0.24316    -3.14452
  largest force 5.4 meV/Å
```

The last point's cell, positions and forces are:

```
  volume of cell :     1076.76
      direct lattice vectors                 reciprocal lattice vectors
     9.616447500 -0.000181300  0.072174000     0.104185008 -0.009214870 -0.026205154
     0.873777600  9.865981700  0.004609400     0.000292083  0.101350583 -0.038662524
     3.243380900  4.328991800 11.372593800    -0.000661309  0.000017402  0.088112664

 POSITION                                       TOTAL-FORCE (eV/Angst)
 -----------------------------------------------------------------------------------
      9.24001      5.34649      6.43380        -0.001557     -0.000993     -0.001829
     11.68637      4.96801      6.74099        -0.000636      0.000600      0.000608
      5.16433      5.13826      7.66561        -0.001912      0.000281     -0.000067
      5.07682     12.08119      6.49527        -0.000388     -0.000462      0.000159
      9.82178     11.54843      5.44367         0.000722     -0.000011      0.000261
      8.73260     10.72125      2.48346         0.001894      0.001792      0.000668
      2.40918      9.59258      5.21442         0.000639     -0.000065      0.000046
     10.82586      8.46652      2.44036         0.001873      0.000166      0.000622
      7.87052      9.85545      6.81970         0.000756     -0.001385     -0.000780
      7.87756      8.28801      2.64317         0.000215      0.001817      0.002873
      9.16943      6.41036      3.80649         0.001119      0.000849     -0.001184
     11.34970      7.09192      4.99048        -0.001403     -0.000191      0.001203
      4.47924      7.54446      5.61935        -0.000124     -0.000021     -0.002135
      5.28118      9.28345      7.66215        -0.000367     -0.001348     -0.000563
      7.61914      5.27920      8.44903        -0.001060     -0.002159      0.000255
      4.46271      4.17182      4.81666        -0.003351     -0.001003      0.000940
     11.91943      3.51652      9.16741        -0.001574      0.000942     -0.000738
      7.13303      7.34143      6.64106        -0.000718     -0.001187      0.002929
      6.21756      5.97080      3.33326         0.002229     -0.000944      0.000478
      9.95618      2.58220      1.10852         0.001336      0.000955     -0.000064
     13.05547      9.14094     10.64088        -0.000334      0.001781      0.000994
      3.31047      1.61021      3.78377         0.001966     -0.002078     -0.000378
      3.27589     10.21259      1.29757         0.000057      0.000948     -0.001307
     11.38403     13.82537     11.38097        -0.000127      0.000111      0.000387
     10.51238     12.88764      8.02605        -0.000638     -0.000639      0.000232
     13.37457     11.70409     11.10953         0.001283      0.001624     -0.000976
      3.01528     10.78636      7.98118        -0.001117      0.000389     -0.000077
      5.96075      7.71995      0.99493        -0.000167      0.001120      0.000587
      9.88220     10.48309      8.15457        -0.000428     -0.000590      0.000284
     10.40931      8.22559      9.76048        -0.000004     -0.000158      0.000432
      7.58902      3.16813      0.72798         0.000744      0.000374     -0.000042
      6.07038      9.81280     10.71747        -0.000648      0.000440     -0.001221
      3.17571      7.40900      0.92211        -0.000255      0.001186     -0.002127
      5.30095      3.27095      2.58008         0.000100      0.001308      0.000201
      5.52011      6.70466     10.11498         0.002310      0.000718      0.000296
     10.45745      1.78987      3.36321         0.001843      0.000131     -0.000215
      5.41453      5.19672      0.57309        -0.000150      0.000100      0.000446
      7.95081      8.54987      9.33831        -0.000001     -0.000703      0.000593
      3.80506      4.19114      6.69681        -0.001571     -0.000823      0.000734
      5.99775      8.36209      9.33345         0.000249     -0.000241      0.000182
     11.87673     11.56044      5.32484         0.002891     -0.000394     -0.000277
      7.12469      9.85882      1.63177         0.000861     -0.002056     -0.004910
      2.76269      8.01842      6.38605         0.000661      0.000495      0.002802
     10.50167      5.28227      4.87168         0.000695      0.000361      0.001157
      5.94154      4.94363      9.47807         0.000718      0.002378     -0.000813
      9.57119      8.36583      3.96530         0.000633     -0.001692     -0.001378
     10.34946      4.87865      8.22869         0.001482      0.000047     -0.000285
      3.19002      8.63781      2.49929         0.001270     -0.000757      0.001677
      7.07420      5.36997      6.51028         0.001729      0.003259     -0.000040
      6.07461      8.78824      5.84657        -0.002387     -0.000333      0.001933
      9.18694      8.57588      7.82909        -0.003060      0.000913      0.000377
      4.52664      5.04036      2.98546        -0.000772      0.000122     -0.000401
     13.34505     13.66931     11.08686        -0.001339     -0.000591      0.000663
      8.72435     11.70794      7.01525        -0.000973     -0.001170     -0.000712
      1.30840      5.80637      0.56734        -0.000980     -0.000616      0.001814
     12.23841      7.37929     10.60987         0.000227     -0.000911     -0.000483
      5.04955      2.27505      4.39673         0.002499      0.000985      0.001602
      2.28098      2.19339      1.91834        -0.000591     -0.000592     -0.000189
     11.33202     11.53433      9.32445        -0.000850      0.000620     -0.000015
      8.56063      2.66898      2.58419        -0.001233     -0.000991     -0.001002
      4.92276     11.20391      8.24155        -0.002523     -0.000281     -0.000511
      8.96824      7.71956     11.07360         0.000500     -0.000603     -0.000771
      7.81421     11.12589     11.01374         0.000880      0.000454     -0.000761
      7.33789      6.48550      1.81006        -0.001145     -0.001276     -0.002186
 -----------------------------------------------------------------------------------
    total drift:                               -0.007204     -0.007172      0.015828
```

Strain 5 reversed is ε₅ = −1.5%.

```
point 1
DAV:  13    -0.933897084522E+03    0.15824E-05   -0.25597E-05  5832   0.430E-02
   1 F= -.93389708E+03 E0= -.93389708E+03  d E =-.152635E-19
  in kB      -2.41696    -0.01162    -2.98012     0.44382    -0.57396    11.39754
  largest force 334.0 meV/Å
point 2
DAV:  14    -0.933934931696E+03   -0.15974E-06   -0.15471E-05  5504   0.361E-02
   1 F= -.93393493E+03 E0= -.93393493E+03  d E =-.302975E-32
  in kB      -2.20447    -1.73974    -1.70254     0.06069    -0.17581     2.95092
  largest force 37.5 meV/Å
point 3
DAV:  15    -0.933936335334E+03    0.69170E-06   -0.44656E-06  4472   0.304E-02
   1 F= -.93393634E+03 E0= -.93393634E+03  d E =-.847354E-22
  in kB      -1.71800    -1.92306    -1.27314     0.10419    -0.29575     2.77657
  largest force 40.0 meV/Å
point 4
DAV:  11    -0.933936704065E+03   -0.20665E-05   -0.21570E-05  6208   0.480E-02
   1 F= -.93393670E+03 E0= -.93393670E+03  d E =-.659348E-20
  in kB      -1.62627    -1.77966    -1.47562     0.03559    -0.40946     3.37029
  largest force 26.1 meV/Å
point 5
DAV:  14    -0.933937341133E+03    0.12108E-05   -0.18663E-06  4256   0.259E-02
   1 F= -.93393734E+03 E0= -.93393734E+03  d E =-.490728E-17
  in kB      -2.02125    -1.63341    -1.77299     0.06548    -0.28331     3.85225
  largest force 33.9 meV/Å
point 6
DAV:  14    -0.933938038998E+03   -0.35070E-07   -0.14457E-06  3968   0.234E-02
   1 F= -.93393804E+03 E0= -.93393804E+03  d E =-.726392E-15
  in kB      -1.90143    -1.81271    -1.56540     0.06363    -0.31627     3.34012
  largest force 7.0 meV/Å
point 7
DAV:  14    -0.933937972317E+03   -0.12327E-06   -0.14253E-06  3800   0.185E-02
   1 F= -.93393797E+03 E0= -.93393797E+03  d E =-.175083E-13
  in kB      -1.86868    -1.84112    -1.60726     0.08955    -0.25448     3.22697
  largest force 11.5 meV/Å
point 8
DAV:  14    -0.933938103964E+03   -0.16925E-06   -0.14561E-06  3632   0.176E-02
   1 F= -.93393810E+03 E0= -.93393810E+03  d E =-.187023E-12
  in kB      -1.86283    -1.80752    -1.59099     0.06799    -0.31412     3.33496
  largest force 5.8 meV/Å
point 9
DAV:  14    -0.933938104347E+03   -0.46779E-06   -0.46898E-06  4568   0.317E-02
   1 F= -.93393810E+03 E0= -.93393810E+03  d E =-.563798E-21
  in kB      -1.86941    -1.81158    -1.59625     0.07030    -0.31624     3.33363
  largest force 4.7 meV/Å
point 10
DAV:  14    -0.933938073651E+03   -0.16385E-06   -0.16153E-06  4160   0.191E-02
   1 F= -.93393807E+03 E0= -.93393807E+03  d E =-.223448E-22
  in kB      -2.04380    -1.92337    -1.70662     0.09493    -0.25954     3.35692
  largest force 11.2 meV/Å
point 11
DAV:  14    -0.933938096970E+03   -0.12471E-06   -0.12340E-06  3776   0.166E-02
   1 F= -.93393810E+03 E0= -.93393810E+03  d E =-.307022E-16
  in kB      -1.96889    -1.92175    -1.69217     0.05477    -0.31014     3.35677
  largest force 10.7 meV/Å
point 12
DAV:  14    -0.933938021302E+03   -0.11899E-06   -0.10101E-06  3752   0.134E-02
   1 F= -.93393802E+03 E0= -.93393802E+03  d E =-.176317E-12
  in kB      -1.84650    -1.71002    -1.52456     0.08499    -0.29177     3.32349
  largest force 7.5 meV/Å
point 13
DAV:  14    -0.933938094136E+03   -0.83179E-07   -0.16812E-06  3608   0.171E-02
   1 F= -.93393809E+03 E0= -.93393809E+03  d E =-.103546E-10
  in kB      -1.86962    -1.73887    -1.57279     0.11814    -0.27372     3.35055
  largest force 8.7 meV/Å
point 14
DAV:  14    -0.933938055439E+03   -0.86395E-07   -0.10559E-06  3704   0.149E-02
   1 F= -.93393806E+03 E0= -.93393806E+03  d E =-.259817E-30
  in kB      -1.92737    -1.79053    -1.59446     0.06195    -0.31856     3.34725
  largest force 7.9 meV/Å
point 15
DAV:  14    -0.933938036606E+03   -0.13410E-06   -0.14939E-06  3728   0.132E-02
   1 F= -.93393804E+03 E0= -.93393804E+03  d E =-.127850E-28
  in kB      -1.90541    -1.78597    -1.57122     0.08041    -0.28428     3.33954
  largest force 10.2 meV/Å
point 16
DAV:  14    -0.933938088177E+03   -0.13516E-06   -0.14099E-06  3608   0.186E-02
   1 F= -.93393809E+03 E0= -.93393809E+03  d E =-.188342E-27
  in kB      -1.92219    -1.77576    -1.61719     0.08867    -0.27142     3.33563
  largest force 7.5 meV/Å
point 17
DAV:  14    -0.933937995919E+03   -0.12838E-06   -0.14374E-06  3752   0.141E-02
   1 F= -.93393800E+03 E0= -.93393800E+03  d E =-.124611E-26
  in kB      -1.86373    -1.79352    -1.56779     0.07176    -0.35366     3.35784
  largest force 8.0 meV/Å
point 18
DAV:  14    -0.933938039706E+03   -0.17180E-06   -0.17270E-06  3632   0.178E-02
   1 F= -.93393804E+03 E0= -.93393804E+03  d E =-.760155E-26
  in kB      -1.92788    -1.83013    -1.62387     0.06328    -0.30938     3.33375
  largest force 10.1 meV/Å
point 19
DAV:  14    -0.933938047850E+03   -0.20413E-06   -0.13426E-06  3632   0.166E-02
   1 F= -.93393805E+03 E0= -.93393805E+03  d E =-.222737E-25
  in kB      -1.90986    -1.80368    -1.58957     0.07733    -0.32320     3.31954
  largest force 11.9 meV/Å
point 20
DAV:  14    -0.933938103612E+03   -0.15667E-06   -0.13436E-06  3584   0.165E-02
   1 F= -.93393810E+03 E0= -.93393810E+03  d E =-.935243E-25
  in kB      -1.86387    -1.80232    -1.59013     0.07064    -0.31483     3.33395
  largest force 7.1 meV/Å
point 21
DAV:  14    -0.933938104872E+03   -0.40032E-07   -0.33949E-07  3224   0.865E-03
   1 F= -.93393810E+03 E0= -.93393810E+03  d E =-.237843E-24
  in kB      -1.86088    -1.80072    -1.58708     0.06922    -0.31519     3.33340
  largest force 3.6 meV/Å
```

The last point's cell, positions and forces are:

```
  volume of cell :     1076.76
      direct lattice vectors                 reciprocal lattice vectors
     9.616446700 -0.000181300 -0.072072800     0.103803630 -0.009214870 -0.024645239
     0.873806800  9.865981700 -0.008497400    -0.000287855  0.101350583 -0.038662492
     3.073147300  4.328991800 11.325219800     0.000660382  0.000017401  0.088112658

 POSITION                                       TOTAL-FORCE (eV/Angst)
 -----------------------------------------------------------------------------------
      9.12233      5.34735      6.28789         0.001529      0.000071      0.002202
     11.57397      4.95740      6.57262         0.000461     -0.001197     -0.001578
      5.05471      5.14944      7.58259        -0.000887      0.002212      0.000306
      4.97976     12.10036      6.42805         0.000182      0.000676      0.000538
      9.76235     11.52877      5.28694         0.000067      0.000487     -0.000443
      8.70081     10.72287      2.34707        -0.000740      0.000805      0.000073
      2.36014      9.58017      5.19903        -0.000657      0.000273      0.000815
     10.79789      8.44472      2.28075         0.000599      0.000543     -0.000106
      7.75115      9.86870      6.64694        -0.000778      0.000668      0.000018
      7.83550      8.31596      2.52725        -0.000093      0.000112     -0.000353
      9.07535      6.44407      3.66052         0.000266     -0.000337     -0.000498
     11.24994      7.08400      4.84379        -0.000469     -0.000479     -0.000069
      4.37602      7.50751      5.58370         0.000198     -0.000290     -0.000578
      5.15883      9.30980      7.55594        -0.000331      0.000146     -0.000078
      7.51140      5.30997      8.34866         0.000420      0.000490      0.000511
      4.37527      4.17668      4.73529         0.000779     -0.000410      0.000118
     11.79862      3.52818      9.00468         0.000673      0.000364      0.001334
      7.02609      7.36248      6.53054         0.000549      0.000760     -0.000920
      6.17068      5.98574      3.25629        -0.000397     -0.000657     -0.000058
      9.93334      2.58817      0.97452         0.000299     -0.000657     -0.001239
     12.84429      9.14148     10.45443         0.000930     -0.000810     -0.001076
      3.29428      1.57505      3.74567        -0.000189      0.000483      0.000345
      3.24145     10.20062      1.27621         0.001219     -0.000296      0.000085
     11.23427     13.79989     11.19750        -0.000414     -0.000339     -0.001036
     10.40025     12.88460      7.85803         0.000277      0.000648      0.000787
     13.22803     11.69569     10.89993        -0.001879     -0.000346      0.001369
      2.90147     10.80417      7.93840         0.000922      0.000258     -0.000053
      5.95813      7.71610      0.89499        -0.000580     -0.000195     -0.000225
      9.75899     10.47914      7.99370         0.000374     -0.000335     -0.000752
     10.22946      8.22021      9.60559         0.000062      0.000774     -0.001122
      7.56345      3.14832      0.60422        -0.000365      0.000754     -0.000386
      5.88568      9.79376     10.62337         0.000549      0.000555     -0.000802
      3.17006      7.40576      0.87456        -0.000400     -0.000091     -0.000784
      5.29302      3.25922      2.53333         0.000380     -0.001118     -0.000030
      5.38233      6.71326     10.02091         0.000999     -0.000515      0.001594
     10.42359      1.76858      3.21789        -0.000286     -0.000247      0.000045
      5.39994      5.18821      0.49237        -0.000317      0.000139     -0.000454
      7.79146      8.59258      9.18368        -0.000349      0.000498      0.000039
      3.70124      4.20587      6.60824         0.001912      0.000011      0.000077
      5.84405      8.36093      9.22022        -0.000768      0.000420      0.000041
     11.80748     11.54654      5.17376         0.001583     -0.000177      0.001030
      7.10454      9.85871      1.46531        -0.001532     -0.001899     -0.000842
      2.68007      8.00394      6.37747        -0.002362      0.001234      0.000975
     10.38272      5.27974      4.72637        -0.000423     -0.000543      0.002600
      5.83825      4.96014      9.38826        -0.001342     -0.001902     -0.000426
      9.54736      8.39493      3.82120        -0.000502     -0.001880      0.000043
     10.25640      4.86852      8.08236         0.000972      0.000882      0.001392
      3.16682      8.61889      2.46480         0.000312     -0.001284      0.000470
      6.95805      5.38801      6.41174         0.000696      0.000477      0.000201
      5.94607      8.79740      5.73600         0.000576      0.000915      0.000810
      9.04021      8.57515      7.67569         0.000274      0.000273     -0.001195
      4.49510      5.02792      2.89129        -0.001577     -0.002425     -0.002128
     13.20129     13.66252     10.92186        -0.000366      0.000270     -0.000302
      8.63374     11.71425      6.83915        -0.000916      0.001796      0.000891
      1.31408      5.78624      0.54312        -0.000337      0.000125      0.000276
     12.04680      7.37091     10.43578        -0.000075      0.000005     -0.000327
      5.01121      2.28701      4.35674         0.000692     -0.000762      0.000482
      2.26098      2.17681      1.92808        -0.000370      0.000352     -0.000001
     11.21632     11.52184      9.15971        -0.000314     -0.002329     -0.000348
      8.53352      2.66803      2.45129         0.000483      0.000431     -0.000409
      4.81491     11.22385      8.17165        -0.000682      0.000975      0.001319
      8.77601      7.72792     10.91212        -0.000221      0.001520     -0.000335
      7.63597     11.13087     10.90172         0.001435      0.000105      0.000423
      7.33391      6.48332      1.75479         0.000250      0.000012     -0.002255
 -----------------------------------------------------------------------------------
    total drift:                                0.000600     -0.003771     -0.001953
```

Strain 6 is ε₆ = 1.5%.

```
point 1
DAV:  14    -0.933917197792E+03   -0.19270E-05   -0.18100E-05  5448   0.330E-02
   1 F= -.93391720E+03 E0= -.93391720E+03  d E =-.497108E-12
  in kB      -3.19887    -2.06776    -1.13066    -7.56667    -1.64863    -0.35263
  largest force 295.2 meV/Å
point 2
DAV:  14    -0.933939382743E+03    0.44973E-06   -0.15144E-05  5704   0.378E-02
   1 F= -.93393938E+03 E0= -.93393938E+03  d E =-.425105E-22
  in kB      -2.98972    -2.25191    -1.84843    -2.61477    -0.13614     0.04417
  largest force 35.5 meV/Å
point 3
DAV:  14    -0.933938370961E+03   -0.75696E-06   -0.68341E-06  4904   0.330E-02
   1 F= -.93393837E+03 E0= -.93393837E+03  d E =-.195444E-16
  in kB      -2.53926    -1.81933    -1.72776    -2.10952    -0.08668    -0.10739
  largest force 45.5 meV/Å
point 4
DAV:  12    -0.933941013446E+03    0.11931E-05   -0.25680E-05  6832   0.407E-02
   1 F= -.93394101E+03 E0= -.93394101E+03  d E =-.112810E-13
  in kB      -2.75426    -1.98883    -1.73459    -2.50368    -0.22947    -0.01695
  largest force 13.1 meV/Å
point 5
DAV:  14    -0.933940867272E+03    0.55606E-06   -0.17403E-06  4232   0.239E-02
   1 F= -.93394087E+03 E0= -.93394087E+03  d E =-.115180E-11
  in kB      -2.54486    -1.87993    -1.65624    -2.66461    -0.32147    -0.05797
  largest force 17.2 meV/Å
point 6
DAV:  14    -0.933941335505E+03   -0.64974E-07   -0.11668E-06  3776   0.140E-02
   1 F= -.93394134E+03 E0= -.93394134E+03  d E =-.223050E-31
  in kB      -2.63008    -1.95181    -1.66158    -2.70215    -0.31554    -0.02552
  largest force 8.4 meV/Å
point 7
DAV:  14    -0.933941291919E+03   -0.87559E-07   -0.12003E-06  3776   0.146E-02
   1 F= -.93394129E+03 E0= -.93394129E+03  d E =-.694273E-29
  in kB      -2.76359    -2.02741    -1.73467    -2.75321    -0.28574    -0.02319
  largest force 6.7 meV/Å
point 8
DAV:  14    -0.933941374518E+03   -0.16474E-06   -0.13325E-06  3584   0.186E-02
   1 F= -.93394137E+03 E0= -.93394137E+03  d E =-.109837E-26
  in kB      -2.67305    -2.01333    -1.68027    -2.76849    -0.34444    -0.03339
  largest force 10.1 meV/Å
point 9
DAV:  14    -0.933941345630E+03   -0.16039E-06   -0.15744E-06  3560   0.191E-02
   1 F= -.93394135E+03 E0= -.93394135E+03  d E =-.835881E-25
  in kB      -2.74772    -2.00694    -1.66742    -2.73474    -0.26894    -0.04753
  largest force 9.7 meV/Å
point 10
DAV:  14    -0.933941352083E+03   -0.10747E-06   -0.11009E-06  3656   0.153E-02
   1 F= -.93394135E+03 E0= -.93394135E+03  d E =-.294267E-23
  in kB      -2.73028    -2.05575    -1.74254    -2.76305    -0.31183    -0.01698
  largest force 4.8 meV/Å
point 11
DAV:  14    -0.933941352868E+03   -0.32102E-07   -0.35336E-07  3272   0.844E-03
   1 F= -.93394135E+03 E0= -.93394135E+03  d E =-.685263E-22
  in kB      -2.71544    -2.04162    -1.72566    -2.76229    -0.31169    -0.01618
  largest force 3.7 meV/Å
```

The last point's cell, positions and forces are:

```
  volume of cell :     1076.76
      direct lattice vectors                 reciprocal lattice vectors
     9.616445700  0.071942100  0.000050600     0.104063435 -0.009995346 -0.025423766
     0.947787100  9.872535100 -0.001944000    -0.000758058  0.101356269 -0.038660334
     3.190731500  4.352678800 11.348906800    -0.000000594  0.000017406  0.088107705

 POSITION                                       TOTAL-FORCE (eV/Angst)
 -----------------------------------------------------------------------------------
      9.22054      5.41249      6.35075         0.001215      0.001826      0.002130
     11.66374      5.04554      6.66651         0.001019      0.000380      0.000152
      5.14358      5.20557      7.62330         0.000830     -0.002786     -0.001151
      5.11440     12.13575      6.47089        -0.000090      0.000112     -0.000667
      9.86710     11.61887      5.36428         0.000512     -0.001163      0.000446
      8.78976     10.79770      2.42393         0.001857      0.000132     -0.001378
      2.45292      9.60040      5.20813         0.000383     -0.000435     -0.000278
     10.86668      8.54496      2.35962        -0.000262     -0.001034      0.000273
      7.88542      9.93560      6.72988        -0.001228      0.001491      0.000206
      7.90118      8.37132      2.58572        -0.000009      0.000000      0.000233
      9.18805      6.50260      3.72999        -0.000569     -0.000859      0.000656
     11.36544      7.16755      4.92008         0.000389     -0.000422      0.000020
      4.50494      7.56456      5.59448        -0.000718     -0.000995      0.000823
      5.29541      9.34123      7.60874        -0.000501     -0.000032      0.000034
      7.60454      5.34839      8.38935         0.000204      0.001437      0.000546
      4.45419      4.21291      4.77839        -0.000225     -0.000221     -0.001398
     11.87282      3.59699      9.09238         0.001177     -0.000505      0.000834
      7.15162      7.41585      6.57998         0.000571     -0.000534      0.000135
      6.25022      6.01093      3.28795        -0.001287     -0.000190     -0.000262
      9.96713      2.64218      1.04431         0.001360      0.002603      0.000709
     13.01639      9.22747     10.55732        -0.000034      0.000645     -0.000418
      3.32331      1.61963      3.77544         0.000437     -0.000846     -0.000197
      3.34506     10.21855      1.29712        -0.001120     -0.000629      0.000404
     11.40398     13.91275     11.29680         0.000913     -0.000641     -0.000268
     10.54415     12.96890      7.94016        -0.000216      0.001478     -0.000116
     13.35968     11.78303     11.02074         0.000545      0.000156     -0.000162
      3.03681     10.81447      7.96368        -0.000381      0.001131     -0.000298
      5.98426      7.76005      0.94307        -0.000977     -0.000244     -0.000034
      9.89797     10.55808      8.07262        -0.001474      0.001133      0.001137
     10.39118      8.29876      9.67365         0.000628     -0.000820     -0.000760
      7.60770      3.21251      0.65696         0.000428      0.000797      0.000222
      6.04891      9.84143     10.66214        -0.000435     -0.000625     -0.000029
      3.20651      7.42695      0.88832        -0.000513     -0.000818      0.000026
      5.33343      3.29146      2.56371         0.000984     -0.001274     -0.000059
      5.51313      6.75644     10.06998        -0.002862      0.000307     -0.001840
     10.45523      1.85283      3.29637        -0.000077      0.000448      0.000149
      5.44733      5.22510      0.52882         0.000105     -0.000683     -0.000526
      7.94344      8.63034      9.24885        -0.000439     -0.000718      0.000247
      3.79967      4.23924      6.65956         0.000079     -0.000299      0.000662
      5.99593      8.39979      9.26875         0.000295     -0.000077     -0.000326
     11.91492     11.63925      5.25760         0.000569     -0.000343     -0.000108
      7.18758      9.94781      1.55841         0.001955      0.001847      0.001830
      2.79254      8.02538      6.37869         0.000382     -0.000179     -0.000732
     10.50269      5.35912      4.80219        -0.000065     -0.000292      0.001524
      5.93298      4.99829      9.42535         0.000643     -0.000434      0.000750
      9.61554      8.45445      3.89155        -0.000095     -0.001120     -0.000272
     10.32493      4.94721      8.15713        -0.000134      0.000753     -0.000007
      3.23620      8.63407      2.48042         0.000279     -0.000119     -0.001902
      7.06330      5.44476      6.45053        -0.001158      0.000671     -0.000799
      6.07303      8.84915      5.78873        -0.000966     -0.003551     -0.000465
      9.19244      8.65058      7.74603         0.000400      0.000066      0.000086
      4.56267      5.06886      2.93658         0.000624      0.000554     -0.000383
     13.36632     13.74707     11.00921        -0.002138      0.000449      0.002401
      8.75021     11.78180      6.92532         0.000312     -0.000341     -0.001199
      1.35574      5.78558      0.55640        -0.000891      0.000487     -0.000638
     12.21897      7.45735     10.52106         0.000703      0.001946      0.001477
      5.04951      2.31352      4.38696         0.000510     -0.000074      0.000708
      2.29143      2.19012      1.93470         0.000376     -0.000303      0.000459
     11.34725     11.61173      9.24342         0.000212      0.000366      0.000488
      8.56174      2.73699      2.51424         0.000271      0.000689      0.000133
      4.94217     11.25626      8.21416        -0.000189     -0.000120     -0.002445
      8.94373      7.78745     10.97924        -0.000390      0.000251      0.000544
      7.79797     11.18267     10.95408        -0.000791      0.000751     -0.001174
      7.37691      6.55299      1.77417        -0.000932      0.000820     -0.000150
 -----------------------------------------------------------------------------------
    total drift:                               -0.010147     -0.003244     -0.000327
```

Strain 6 reversed is ε₆ = −1.5%.

```
point 1
DAV:  17    -0.933917032512E+03   -0.62451E-06   -0.77319E-06  4984   0.407E-02
   1 F= -.93391703E+03 E0= -.93391703E+03  d E =-.968672E-11
  in kB      -0.90338    -1.87401    -2.93285     7.59734     1.59480     0.54256
  largest force 294.7 meV/Å
point 2
DAV:  13    -0.933938913145E+03    0.18462E-05   -0.25329E-05  6520   0.546E-02
   1 F= -.93393891E+03 E0= -.93393891E+03  d E =-.448253E-24
  in kB      -1.44635    -2.09626    -2.57983     2.81535     0.35604    -0.00302
  largest force 30.7 meV/Å
point 3
DAV:  14    -0.933938509235E+03    0.96501E-06   -0.36677E-06  4424   0.296E-02
   1 F= -.93393851E+03 E0= -.93393851E+03  d E =-.559122E-21
  in kB      -1.51454    -2.31195    -2.57892     2.39478     0.10496     0.35034
  largest force 37.5 meV/Å
point 4
DAV:  12    -0.933940439465E+03    0.26905E-05   -0.17516E-05  6224   0.420E-02
   1 F= -.93394044E+03 E0= -.93394044E+03  d E =-.475594E-19
  in kB      -1.54658    -2.27670    -2.54416     2.72925     0.34996     0.07631
  largest force 9.3 meV/Å
point 5
DAV:  14    -0.933940472329E+03    0.86131E-06   -0.18207E-06  4184   0.260E-02
   1 F= -.93394047E+03 E0= -.93394047E+03  d E =-.165119E-15
  in kB      -1.61642    -2.37363    -2.63365     2.83987     0.31440     0.16816
  largest force 13.6 meV/Å
point 6
DAV:  14    -0.933940749822E+03   -0.11615E-06   -0.13208E-06  3776   0.157E-02
   1 F= -.93394075E+03 E0= -.93394075E+03  d E =-.198213E-13
  in kB      -1.56606    -2.29603    -2.62572     2.86649     0.33809     0.12233
  largest force 4.2 meV/Å
point 7
DAV:  14    -0.933940725992E+03   -0.15617E-06   -0.14944E-06  3680   0.173E-02
   1 F= -.93394073E+03 E0= -.93394073E+03  d E =-.167788E-11
  in kB      -1.54771    -2.26062    -2.62561     2.85320     0.31883     0.12650
  largest force 12.3 meV/Å
point 8
DAV:  14    -0.933940765881E+03   -0.14834E-06   -0.11893E-06  3584   0.181E-02
   1 F= -.93394077E+03 E0= -.93394077E+03  d E =-.220115E-31
  in kB      -1.61230    -2.29557    -2.64506     2.85579     0.35049     0.13962
  largest force 7.8 meV/Å
point 9
DAV:  14    -0.933940749974E+03   -0.11099E-05   -0.65956E-06  4776   0.340E-02
   1 F= -.93394075E+03 E0= -.93394075E+03  d E =-.142463E-12
  in kB      -1.57912    -2.31365    -2.63810     2.86473     0.33566     0.12271
  largest force 6.1 meV/Å
point 10
DAV:  14    -0.933940697846E+03   -0.11982E-06   -0.21075E-06  4160   0.188E-02
   1 F= -.93394070E+03 E0= -.93394070E+03  d E =-.460438E-22
  in kB      -1.66591    -2.36179    -2.70523     2.83632     0.33144     0.09950
  largest force 12.5 meV/Å
point 11
DAV:  14    -0.933940766007E+03   -0.17646E-06   -0.12024E-06  3776   0.155E-02
   1 F= -.93394077E+03 E0= -.93394077E+03  d E =-.894054E-21
  in kB      -1.68432    -2.36106    -2.68922     2.85654     0.34988     0.11105
  largest force 7.1 meV/Å
point 12
DAV:  14    -0.933940727215E+03   -0.10585E-06   -0.10414E-06  3632   0.164E-02
   1 F= -.93394073E+03 E0= -.93394073E+03  d E =-.328642E-17
  in kB      -1.53228    -2.26720    -2.62657     2.86309     0.34509     0.13615
  largest force 7.0 meV/Å
point 13
DAV:  14    -0.933940783328E+03   -0.11147E-06   -0.10575E-06  3584   0.156E-02
   1 F= -.93394078E+03 E0= -.93394078E+03  d E =-.135523E-14
  in kB      -1.53846    -2.24363    -2.55966     2.85468     0.34114     0.12606
  largest force 6.0 meV/Å
point 14
DAV:  14    -0.933940783951E+03   -0.33891E-07   -0.33785E-07  3392   0.905E-03
   1 F= -.93394078E+03 E0= -.93394078E+03  d E =-.656981E-12
  in kB      -1.53171    -2.23399    -2.55121     2.85458     0.34142     0.12515
  largest force 4.0 meV/Å
```

The last point's cell, positions and forces are:

```
  volume of cell :     1076.76
      direct lattice vectors                 reciprocal lattice vectors
     9.616448500 -0.072304700  0.000050600     0.103925203 -0.008435430 -0.025423767
     0.799797300  9.859428300 -0.001944000     0.000762287  0.101356300 -0.038660333
     3.125796700  4.305304800 11.348906800    -0.000000333  0.000017399  0.088107705

 POSITION                                       TOTAL-FORCE (eV/Angst)
 -----------------------------------------------------------------------------------
      9.13753      5.27647      6.36947        -0.000916      0.000631     -0.000478
     11.59197      4.87905      6.64710         0.000406      0.000660     -0.000552
      5.06798      5.08856      7.62495        -0.001273      0.002385      0.000556
      4.93994     12.04726      6.45470         0.000989      0.000846      0.001181
      9.72094     11.45966      5.36485         0.000369     -0.001465     -0.000456
      8.64581     10.64890      2.41233        -0.002197     -0.000678      0.000464
      2.31792      9.57125      5.20541         0.000371     -0.000294      0.000009
     10.75973      8.36695      2.36225        -0.000337      0.001278     -0.000911
      7.73852      9.78673      6.73352         0.000345      0.000632      0.001125
      7.81319      8.23479      2.58470        -0.001859     -0.000580      0.000993
      9.05645      6.35235      3.73515         0.000340      0.000898     -0.000500
     11.23216      7.00765      4.91579        -0.000300     -0.000087     -0.001972
      4.34985      7.48670      5.60837         0.001495      0.000744     -0.001642
      5.14600      9.25333      7.60962        -0.000011     -0.000898      0.000283
      7.52081      5.23857      8.40658        -0.000239     -0.001796      0.000713
      4.37995      4.13734      4.77523         0.000696      0.000304      0.001502
     11.84171      3.44676      9.07895        -0.000195      0.000849     -0.000226
      7.00695      7.28877      6.59150         0.001079     -0.000115      0.000696
      6.13773      5.94800      3.30409         0.001977     -0.001367     -0.000592
      9.92553      2.52571      1.03676        -0.001272     -0.001676     -0.000172
     12.88101      9.05548     10.53933        -0.000547     -0.000756     -0.000320
      3.28400      1.56564      3.75437        -0.001056      0.000810      0.000558
      3.17629     10.19369      1.27625         0.000720      0.000231      0.000326
     11.21670     13.71849     11.28276        -0.000164     -0.001681      0.000181
     10.36567     12.80123      7.94520         0.001486      0.000113     -0.002018
     13.23838     11.61638     10.99162         0.002731      0.000574     -0.002831
      2.87889     10.77465      7.95722         0.000927      0.000323     -0.000319
      5.93311      7.67190      0.94773        -0.000886     -0.000693      0.000544
      9.74360     10.40232      8.07349         0.000599      0.000636     -0.000345
     10.24880      8.14702      9.69258         0.000106      0.000063      0.000002
      7.54646      3.10112      0.67506        -0.000327     -0.000478      0.000243
      5.90611      9.76573     10.67595         0.000315     -0.001680      0.000886
      3.13849      7.38970      0.90402        -0.000855     -0.000992     -0.000015
      5.26401      3.24102      2.55317        -0.001941     -0.000053     -0.000371
      5.39266      6.66246     10.06878         0.001936      0.000369      0.001400
     10.42950      1.70588      3.28369        -0.000275     -0.000645     -0.000453
      5.36534      5.15734      0.53686        -0.000284      0.000616      0.000348
      7.80052      8.51169      9.27228        -0.000415      0.000530      0.000393
      3.70214      4.15821      6.64714         0.000192     -0.000338     -0.000465
      5.84873      8.32217      9.28299         0.000114      0.000400     -0.000213
     11.77355     11.46676      5.23939         0.000762      0.001146      0.000179
      7.04564      9.77514      1.54096        -0.003037     -0.000655     -0.001241
      2.65016      7.99602      6.38554         0.000110     -0.001012      0.000708
     10.37921      5.20175      4.79539         0.000134     -0.000545     -0.001621
      5.84112      4.90591      9.43926         0.002946     -0.001533      0.000482
      9.50608      8.30620      3.89599         0.000420      0.000250      0.000557
     10.27698      4.79809      8.15384        -0.001029      0.001455     -0.000428
      3.12352      8.62133      2.48179         0.001239      0.000546      0.000401
      6.96466      5.31429      6.47012        -0.000990     -0.000767     -0.000875
      5.94686      8.73730      5.79345         0.001128      0.000487     -0.000650
      9.03494      8.49878      7.75714         0.001244     -0.000543     -0.000400
      4.45919      5.00088      2.94134        -0.001402      0.001736      0.001691
     13.18127     13.58404     10.99737         0.000764      0.000143      0.001768
      8.60876     11.63932      6.92573        -0.001165      0.000466     -0.000197
      1.26746      5.80684      0.55331        -0.000814      0.000192      0.001216
     12.06693      7.29239     10.52364         0.000234     -0.000906     -0.000352
      5.01244      2.25120      4.36975         0.001046     -0.000121      0.000758
      2.25391      2.17921      1.91025        -0.000068      0.001058     -0.000631
     11.19853     11.44175      9.24106        -0.000109      0.000597      0.000826
      8.53717      2.60171      2.52044        -0.000757      0.000489      0.001463
      4.79362     11.17220      8.20099         0.000826     -0.000421      0.001111
      8.80166      7.65914     11.00594        -0.000653     -0.000931      0.000264
      7.65396     11.07285     10.96083        -0.000353     -0.000252     -0.001689
      7.29571      6.41681      1.79362        -0.002320      0.001501     -0.000889
 -----------------------------------------------------------------------------------
    total drift:                                0.005559     -0.004722     -0.002269
```

### From the stresses to their changes

With a finite basis, VASP's normal stresses carry an offset, which its energies don't, and which falls as one over the volume. It can be read from any strain that changes the volume, provided that both its cells settled and stayed in the same state. Between the two signs, Simpson's rule gives the work per volume as (σ₊ + 4σ₀ + σ₋)·ε/3, and the excess of that over the rise in energy per volume, divided by the change in relative volume, is the offset.

| strain | work (MPa) | rise in energy (MPa) | change in relative volume | offset (GPa) |
| --- | --- | --- | --- | --- |
| 1 | 4.24 | 0.01 | 0.020 | 0.212 |
| 2 | 4.08 | -0.03 | 0.020 | 0.206 |
| 3 | 4.11 | -0.09 | 0.020 | 0.210 |

Their median, 0.210 GPa, times the unstrained volume over the cell's own, is taken off every normal stress from here on. The values span 0.006 GPa. That leaves the unstrained cell with a stress of 0.010 0.006 0.001 0.002 -0.005 0.000 GPa.

Strain 1. Less the offset, the relaxed stress is 0.726 0.149 0.133 0.042 0.012 0.036 GPa, and the opposite strain's -0.753 -0.140 -0.147 -0.041 -0.015 -0.041. Half their difference is 0.740 0.145 0.140 0.041 0.014 0.039 GPa. From the first points, with the atoms clamped, it is 2.337 0.538 0.864 0.047 -0.029 0.076 GPa. The atoms relaxed away from where the strain put them. Taking half the difference between the two signs, the root mean square and the largest shift of each element are, in mÅ: O 19.4 and 40.8; Zn 25.0 and 29.0; Sb 18.9 and 33.7.

Strain 2. Less the offset, the relaxed stress is 0.153 0.628 0.096 -0.064 0.022 -0.009 GPa, and the opposite strain's -0.136 -0.689 -0.110 0.068 -0.023 0.009. Half their difference is 0.145 0.659 0.103 -0.066 0.023 -0.009 GPa. From the first points, with the atoms clamped, it is 0.532 2.432 0.649 -0.033 0.146 0.006 GPa. The atoms relaxed away from where the strain put them. Taking half the difference between the two signs, the root mean square and the largest shift of each element are, in mÅ: O 17.1 and 37.6; Zn 16.2 and 20.4; Sb 20.3 and 38.5.

Strain 3. Less the offset, the relaxed stress is 0.145 0.105 0.414 -0.039 0.029 -0.028 GPa, and the opposite strain's -0.132 -0.096 -0.444 0.048 -0.038 0.035. Half their difference is 0.139 0.101 0.429 -0.043 0.033 -0.032 GPa. From the first points, with the atoms clamped, it is 0.860 0.652 2.064 -0.104 -0.071 -0.061 GPa. The atoms relaxed away from where the strain put them. Taking half the difference between the two signs, the root mean square and the largest shift of each element are, in mÅ: O 17.0 and 49.0; Zn 26.7 and 29.5; Sb 17.5 and 30.7.

Strain 4. Less the offset, the relaxed stress is 0.067 -0.095 -0.064 0.314 -0.031 0.034 GPa, and the opposite strain's -0.045 0.098 0.061 -0.309 0.025 -0.035. Half their difference is 0.056 -0.097 -0.063 0.312 -0.028 0.034 GPa. From the first points, with the atoms clamped, it is 0.070 -0.051 -0.156 0.898 -0.056 0.162 GPa. The atoms relaxed away from where the strain put them. Taking half the difference between the two signs, the root mean square and the largest shift of each element are, in mÅ: O 18.1 and 32.7; Zn 18.7 and 25.2; Sb 20.0 and 33.6.

Strain 5. Less the offset, the relaxed stress is 0.022 0.044 0.044 -0.024 0.314 0.006 GPa, and the opposite strain's -0.024 -0.030 -0.051 0.032 -0.333 -0.007. Half their difference is 0.023 0.037 0.048 -0.028 0.324 0.007 GPa. From the first points, with the atoms clamped, it is -0.049 0.212 -0.114 -0.056 1.141 0.044 GPa. The atoms relaxed away from where the strain put them. Taking half the difference between the two signs, the root mean square and the largest shift of each element are, in mÅ: O 16.4 and 30.0; Zn 16.1 and 17.9; Sb 19.4 and 29.9.

Strain 6. Less the offset, the relaxed stress is 0.062 -0.006 -0.037 0.031 0.002 0.276 GPa, and the opposite strain's -0.057 0.013 0.045 -0.034 -0.013 -0.285. Half their difference is 0.059 -0.010 -0.041 0.033 0.007 0.281 GPa. From the first points, with the atoms clamped, it is 0.115 0.010 -0.090 0.162 0.045 0.758 GPa. The atoms relaxed away from where the strain put them. Taking half the difference between the two signs, the root mean square and the largest shift of each element are, in mÅ: O 16.2 and 34.9; Zn 18.6 and 22.1; Sb 17.4 and 34.2.

### Checks

The energies give a second estimate of each strain's stiffness, ε·Cε/|ε|², which owes nothing to the stresses. It can be much noisier, since the number of plane waves changes in steps with the cell, and so is only a check against gross errors. The sag is the work done on a cell, by the trapezoid rule, less its rise in energy, as a mean over the two signs. It is near zero if the response is linear, and large if the atoms or electrons fell into another state.

| strain | stiffness from the stresses (GPa) | from the energies (GPa) | mean sag (meV/atom) | largest shift of an atom (mÅ) | largest stress that the fit misses (GPa) |
| --- | --- | --- | --- | --- | --- |
| 1 | 74.0 | 75.6 | -0.008 | 41.8 | 0.003 |
| 2 | 65.9 | 66.6 | -0.004 | 41.4 | 0.002 |
| 3 | 42.9 | 42.1 | 0.004 | 49.4 | 0.003 |
| 4 | 20.8 | 20.1 | 0.008 | 35.1 | 0.002 |
| 5 | 21.6 | 21.8 | -0.003 | 31.3 | 0.001 |
| 6 | 18.7 | 19.0 | -0.004 | 37.4 | 0.002 |

To test the k-mesh, strain 1's relaxed cells were calculated again on a 3×3×2 mesh, without relaxing further. Less the offset, the stress came out, in GPa, as:

```
strain 1          0.7279 0.1538 0.1334 0.0416 0.0122 0.0355
strain 1 reversed -0.7486 -0.1329 -0.1435 -0.0409 -0.0155 -0.0415
```

Divided by the strain's smallest component, 1%, the change in half their difference moves a constant by at most 0.16 GPa.

To test the strain's size, strain 6 was repeated at half of it.

For ε₆ = 0.75%, the points were:

```
point 1
DAV:  13    -0.933945916074E+03    0.14615E-05   -0.15937E-05  5448   0.406E-02
   1 F= -.93394592E+03 E0= -.93394592E+03  d E =-.516209E-22
  in kB      -2.72425    -2.15547    -1.62814    -3.78643    -0.83524    -0.15775
  largest force 148.5 meV/Å
point 2
DAV:  12    -0.933951501190E+03    0.12651E-05   -0.14758E-05  5960   0.466E-02
   1 F= -.93395150E+03 E0= -.93395150E+03  d E =-.209425E-13
  in kB      -2.75588    -2.36235    -2.08649    -1.33851    -0.06469     0.02037
  largest force 22.8 meV/Å
point 3
DAV:  12    -0.933950431374E+03    0.11958E-05   -0.18583E-05  6048   0.440E-02
   1 F= -.93395043E+03 E0= -.93395043E+03  d E =-.192264E-26
  in kB      -2.28817    -2.22566    -1.97727    -1.23250    -0.33211    -0.01415
  largest force 34.5 meV/Å
point 4
DAV:  12    -0.933951891019E+03    0.92963E-06   -0.75038E-06  5120   0.389E-02
   1 F= -.93395189E+03 E0= -.93395189E+03  d E =-.669420E-22
  in kB      -2.54111    -2.20085    -1.94377    -1.49356    -0.19311    -0.00545
  largest force 9.0 meV/Å
point 5
DAV:  14    -0.933951421650E+03    0.27906E-06   -0.14882E-06  4136   0.233E-02
   1 F= -.93395142E+03 E0= -.93395142E+03  d E =-.414651E-14
  in kB      -2.25745    -2.07222    -1.83150    -1.47612    -0.29977     0.01035
  largest force 16.3 meV/Å
point 6
DAV:  14    -0.933951920124E+03    0.18990E-07   -0.16603E-06  3920   0.257E-02
   1 F= -.93395192E+03 E0= -.93395192E+03  d E =-.707994E-31
  in kB      -2.43166    -2.14515    -1.89657    -1.45282    -0.22334     0.01580
  largest force 7.6 meV/Å
point 7
DAV:  14    -0.933951921031E+03   -0.18936E-05   -0.78021E-06  4960   0.287E-02
   1 F= -.93395192E+03 E0= -.93395192E+03  d E =-.620781E-19
  in kB      -2.44638    -2.16206    -1.91483    -1.45051    -0.22369     0.01620
  largest force 4.8 meV/Å
point 8
DAV:  14    -0.933951942205E+03   -0.12791E-06   -0.11515E-06  4160   0.140E-02
   1 F= -.93395194E+03 E0= -.93395194E+03  d E =-.227945E-12
  in kB      -2.56773    -2.17794    -1.97879    -1.38203    -0.13093    -0.00355
  largest force 4.5 meV/Å
point 9
DAV:  14    -0.933951950975E+03   -0.97541E-07   -0.10398E-06  3776   0.123E-02
   1 F= -.93395195E+03 E0= -.93395195E+03  d E =-.864526E-29
  in kB      -2.50886    -2.15798    -1.94387    -1.41314    -0.19300    -0.01020
  largest force 5.9 meV/Å
point 10
DAV:  14    -0.933951956538E+03   -0.75728E-07   -0.95472E-07  3632   0.130E-02
   1 F= -.93395196E+03 E0= -.93395196E+03  d E =-.523676E-22
  in kB      -2.49997    -2.10711    -1.93050    -1.38796    -0.15983    -0.00297
  largest force 6.3 meV/Å
point 11
DAV:  14    -0.933951942040E+03   -0.12817E-06   -0.10903E-06  3560   0.135E-02
   1 F= -.93395194E+03 E0= -.93395194E+03  d E =-.660924E-19
  in kB      -2.48968    -2.12723    -1.92147    -1.37723    -0.15857    -0.00905
  largest force 6.0 meV/Å
point 12
DAV:  14    -0.933951952703E+03   -0.11646E-06   -0.11864E-06  3440   0.173E-02
   1 F= -.93395195E+03 E0= -.93395195E+03  d E =-.225282E-13
  in kB      -2.50351    -2.13321    -1.92274    -1.41760    -0.16639    -0.01173
  largest force 12.0 meV/Å
point 13
DAV:  14    -0.933951932976E+03   -0.11301E-06   -0.10848E-06  3512   0.166E-02
   1 F= -.93395193E+03 E0= -.93395193E+03  d E =-.108688E-30
  in kB      -2.46077    -2.11392    -1.91199    -1.39738    -0.19735     0.00806
  largest force 5.1 meV/Å
point 14
DAV:  14    -0.933951917632E+03   -0.13894E-06   -0.12952E-06  3584   0.177E-02
   1 F= -.93395192E+03 E0= -.93395192E+03  d E =-.468672E-26
  in kB      -2.51304    -2.11092    -1.92564    -1.36497    -0.15836    -0.00278
  largest force 7.8 meV/Å
point 15
DAV:  14    -0.933951943636E+03   -0.21116E-06   -0.14214E-06  3536   0.163E-02
   1 F= -.93395194E+03 E0= -.93395194E+03  d E =-.117412E-22
  in kB      -2.49579    -2.11954    -1.91928    -1.39187    -0.17217    -0.00847
  largest force 8.8 meV/Å
point 16
DAV:  14    -0.933951935777E+03   -0.13020E-06   -0.12246E-06  3560   0.179E-02
   1 F= -.93395194E+03 E0= -.93395194E+03  d E =-.913519E-21
  in kB      -2.47670    -2.09604    -1.90077    -1.40603    -0.17325    -0.00025
  largest force 9.4 meV/Å
point 17
DAV:  14    -0.933951905160E+03   -0.15576E-06   -0.14244E-06  3608   0.200E-02
   1 F= -.93395191E+03 E0= -.93395191E+03  d E =-.716344E-23
  in kB      -2.50592    -2.13822    -1.92542    -1.36951    -0.13872     0.01038
  largest force 7.5 meV/Å
point 18
DAV:  14    -0.933951943608E+03   -0.16062E-06   -0.88473E-06  5056   0.285E-02
   1 F= -.93395194E+03 E0= -.93395194E+03  d E =-.131276E-23
  in kB      -2.55460    -2.17092    -1.97522    -1.38093    -0.13371    -0.00241
  largest force 2.5 meV/Å
point 19
DAV:  14    -0.933951945769E+03   -0.66415E-07   -0.63374E-07  4160   0.119E-02
   1 F= -.93395195E+03 E0= -.93395195E+03  d E =-.299609E-24
  in kB      -2.57492    -2.18785    -1.99146    -1.38202    -0.13178    -0.00272
  largest force 2.7 meV/Å
```

For ε₆ = −0.75%, the points were:

```
point 1
DAV:  13    -0.933945741055E+03    0.13076E-05   -0.14699E-05  5496   0.344E-02
   1 F= -.93394574E+03 E0= -.93394574E+03  d E =-.130736E-18
  in kB      -1.65192    -2.12961    -2.60332     3.79441     0.78619     0.28280
  largest force 147.4 meV/Å
point 2
DAV:  12    -0.933951116162E+03    0.14060E-05   -0.13142E-05  5504   0.405E-02
   1 F= -.93395112E+03 E0= -.93395112E+03  d E =-.937610E-22
  in kB      -1.99418    -2.30438    -2.46356     1.39091     0.14759    -0.02833
  largest force 15.3 meV/Å
point 3
DAV:  12    -0.933950856545E+03    0.17038E-05   -0.81213E-06  5144   0.396E-02
   1 F= -.93395086E+03 E0= -.93395086E+03  d E =-.126382E-13
  in kB      -2.04033    -2.27774    -2.44920     1.28248     0.10585     0.18901
  largest force 22.6 meV/Å
point 4
DAV:  11    -0.933951569804E+03   -0.21844E-05   -0.31171E-05  6800   0.483E-02
   1 F= -.93395157E+03 E0= -.93395157E+03  d E =-.894590E-32
  in kB      -1.85914    -2.15389    -2.27253     1.46380     0.18826     0.04266
  largest force 13.0 meV/Å
point 5
DAV:  14    -0.933951455329E+03   -0.14377E-06   -0.14675E-06  3848   0.175E-02
   1 F= -.93395146E+03 E0= -.93395146E+03  d E =-.105986E-27
  in kB      -1.84147    -2.16311    -2.22725     1.46041     0.17547     0.13266
  largest force 13.0 meV/Å
point 6
DAV:  14    -0.933951598603E+03   -0.13225E-06   -0.11085E-06  3584   0.138E-02
   1 F= -.93395160E+03 E0= -.93395160E+03  d E =-.466584E-25
  in kB      -1.89710    -2.19424    -2.33338     1.48473     0.18915     0.08622
  largest force 7.6 meV/Å
point 7
DAV:  14    -0.933951517896E+03   -0.11048E-06   -0.12680E-06  3824   0.163E-02
   1 F= -.93395152E+03 E0= -.93395152E+03  d E =-.576572E-23
  in kB      -1.87715    -2.21245    -2.37720     1.49394     0.09179     0.06609
  largest force 9.8 meV/Å
point 8
DAV:  14    -0.933951625872E+03   -0.13802E-06   -0.12918E-06  3680   0.167E-02
   1 F= -.93395163E+03 E0= -.93395163E+03  d E =-.445621E-21
  in kB      -1.92377    -2.23621    -2.36822     1.45266     0.15960     0.08503
  largest force 6.1 meV/Å
point 9
DAV:  14    -0.933951606746E+03   -0.17643E-06   -0.17671E-06  3584   0.208E-02
   1 F= -.93395161E+03 E0= -.93395161E+03  d E =-.100073E-22
  in kB      -1.88554    -2.24195    -2.35344     1.41039     0.10915     0.06581
  largest force 10.0 meV/Å
point 10
DAV:  14    -0.933951607310E+03   -0.20265E-06   -0.17496E-06  3584   0.167E-02
   1 F= -.93395161E+03 E0= -.93395161E+03  d E =-.140677E-21
  in kB      -1.90154    -2.20546    -2.34460     1.42911     0.11803     0.06191
  largest force 9.4 meV/Å
point 11
DAV:  14    -0.933951618016E+03   -0.15448E-06   -0.16101E-06  3608   0.193E-02
   1 F= -.93395162E+03 E0= -.93395162E+03  d E =-.186942E-21
  in kB      -1.91180    -2.23383    -2.34371     1.45167     0.15906     0.07240
  largest force 8.0 meV/Å
point 12
DAV:  14    -0.933951603642E+03   -0.98778E-07   -0.97377E-07  3656   0.152E-02
   1 F= -.93395160E+03 E0= -.93395160E+03  d E =-.412657E-21
  in kB      -1.90595    -2.23260    -2.38075     1.43686     0.15586     0.08950
  largest force 6.4 meV/Å
point 13
DAV:  14    -0.933951639753E+03   -0.12823E-06   -0.11613E-06  3608   0.178E-02
   1 F= -.93395164E+03 E0= -.93395164E+03  d E =-.443352E-21
  in kB      -1.89694    -2.21759    -2.33708     1.42920     0.14337     0.06517
  largest force 6.0 meV/Å
point 14
DAV:  14    -0.933951637289E+03   -0.95315E-07   -0.10692E-06  3560   0.162E-02
   1 F= -.93395164E+03 E0= -.93395164E+03  d E =-.832663E-21
  in kB      -1.87893    -2.22424    -2.36305     1.43424     0.14977     0.08558
  largest force 5.0 meV/Å
point 15
DAV:  14    -0.933951622600E+03   -0.11550E-06   -0.11213E-06  3608   0.160E-02
   1 F= -.93395162E+03 E0= -.93395162E+03  d E =-.621503E-21
  in kB      -1.94172    -2.24691    -2.36651     1.45242     0.17304     0.06872
  largest force 7.7 meV/Å
point 16
DAV:  14    -0.933951639413E+03   -0.14190E-05   -0.65247E-06  4808   0.341E-02
   1 F= -.93395164E+03 E0= -.93395164E+03  d E =-.507106E-15
  in kB      -1.90596    -2.25467    -2.39262     1.43559     0.14767     0.08714
  largest force 5.6 meV/Å
point 17
DAV:  14    -0.933951640115E+03   -0.84023E-07   -0.68839E-07  4160   0.125E-02
   1 F= -.93395164E+03 E0= -.93395164E+03  d E =-.130513E-20
  in kB      -1.88802    -2.23466    -2.37447     1.43508     0.14902     0.08665
  largest force 4.0 meV/Å
```

Less the offset, the relaxed stress is 0.047 0.009 -0.011 0.013 0.000 0.138 GPa, and the opposite strain's -0.021 0.013 0.027 -0.015 -0.009 -0.144. Half their difference is 0.034 -0.002 -0.019 0.014 0.004 0.141 GPa. Doubled, that is 0.069 -0.005 -0.038 0.028 0.009 0.282 GPa, against the whole strain's 0.059 -0.010 -0.041 0.033 0.007 0.281. The difference has a part of 0.0058 GPa that is common to the three normal stresses, and at most 0.0046 GPa besides. The first is read as noise in the pressure, which any strain would have, and over a normal strain of 1% it is 0.58 GPa in a constant. The second holds noise as well as any curvature, and over the whole strain's smallest component, 1.5%, it is 0.31 GPa.

### The tensor

A least-squares fit of a tensor with the crystal's symmetry to all these stresses has 15 to spare. It leaves at most 0.30 GPa unexplained in a constant, and a standard deviation of 0.15 GPa. With the atoms relaxed it is, in GPa:

```
    74.0     14.5     13.9      3.8      1.5      3.9
    14.5     65.9     10.2     -6.5      2.4     -0.7
    13.9     10.2     42.9     -4.2      3.2     -2.9
     3.8     -6.5     -4.2     20.8     -1.9      2.2
     1.5      2.4      3.2     -1.9     21.6      0.5
     3.9     -0.7     -2.9      2.2      0.5     18.7
```

With the atoms clamped it is:

```
   233.7     53.5     86.2      4.7     -3.2      7.6
    53.5    243.2     65.0     -3.4     14.2      0.6
    86.2     65.0    206.4    -10.4     -7.5     -6.0
     4.7     -3.4    -10.4     59.9     -3.7     10.8
    -3.2     14.2     -7.5     -3.7     76.1      3.0
     7.6      0.6     -6.0     10.8      3.0     50.5
```

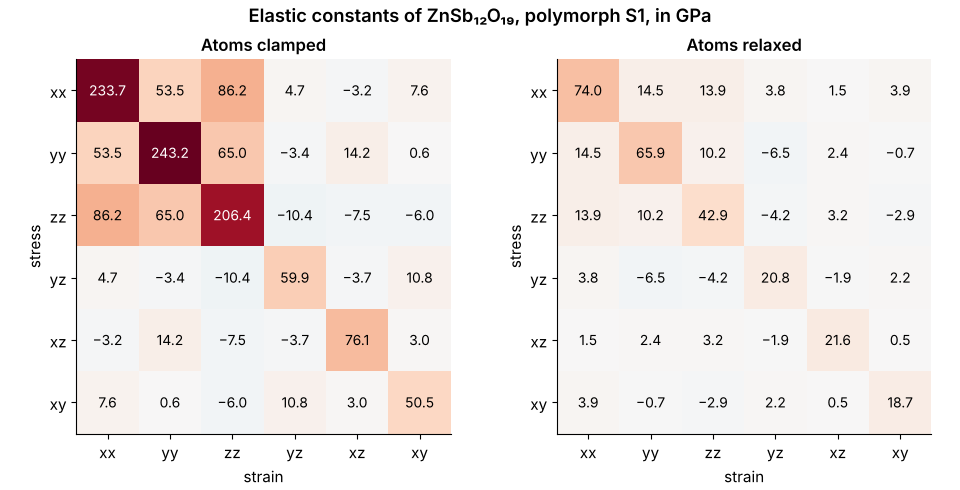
The elastic constants of polymorph S1 in GPa, with the atoms carried along by the strain (left) and after they relax (right). The atoms' own relaxation lowers the six diagonal constants by 63 to 79%.

The error bar of a constant is taken as the root of the summed squares of the fit's scatter, the change with the mesh and the change with the size of the strain, which is √(0.15² + 0.16² + 0.31²) = 0.38 GPa. A constant with an index of 1, 2 or 3 also has the noise in the pressure, which makes √(0.38² + 0.58²) = 0.69 GPa. It covers those alone, as far as the runs here test them. It leaves out the cutoff, the Fourier grids, the limit on forces, the stress left in the unstrained cell, the functional's error and the effect of temperature.

A crystal is mechanically stable if every strain costs energy, which needs all six eigenvalues to be positive in Kelvin's form, where each shear's row and column is multiplied by √2. They are 30.3, 33.1, 41.2, 45.3, 63.1 and 92.0 GPa. It is mechanically stable, since the tensor's least eigenvalue is 30.3 GPa, for a strain in the proportions ε₁ = −0.48, ε₂ = 0.07, ε₃ = 1, ε₄ = 0.69, ε₅ = −0.29, ε₆ = 0.96. This tests uniform strains only. The atoms relax within each strained cell's own size and symmetry, so an unstable vibration need not show.

### A polycrystal's moduli

The compliance is the tensor's inverse. In 1/TPa it is:

```
   15.48    -3.10    -4.95    -4.48    -0.28    -3.58
   -3.10    16.77    -2.38     5.21    -0.85     0.32
   -4.95    -2.38    26.50     4.81    -3.04     4.52
   -4.48     5.21     4.81    52.36     3.62    -4.44
   -0.28    -0.85    -3.04     3.62    47.24    -2.02
   -3.58     0.32     4.52    -4.44    -2.02    55.44
```

Voigt's bound gives every grain the same strain. With A = C₁₁ + C₂₂ + C₃₃ = 182.8, B = C₁₂ + C₁₃ + C₂₃ = 38.6 and D = C₄₄ + C₅₅ + C₆₆ = 61.1 GPa, the bulk modulus is (A + 2B)/9 = 28.9 GPa and the shear modulus (A − B + 3D)/15 = 21.8 GPa. Reuss's bound gives every grain the same stress. The same sums of the compliance are A′ = 58.75, B′ = -10.43 and D′ = 155.04 per TPa, so the bulk modulus is 1/(A′ + 2B′) = 26.4 GPa and the shear modulus 15/(4A′ − 4B′ + 3D′) = 20.2 GPa.

Hill's means of the two bounds are K = 27.6 GPa and G = 21.0 GPa. Young's modulus is then 9KG/(3K + G) = 50.3 GPa, and Poisson's ratio (3K − 2G)/(6K + 2G) = 0.197. The universal index of anisotropy comes from the ratios of the bounds, as 5 × 21.832/20.220 + 28.876/26.387 − 6 = 0.49, where an isotropic solid has 0.

Pugh's ratio K/G is 1.31. The larger it is, the more easily the crystal shears for its resistance to compression.

### How it depends on direction

Written with four indices, C_ijkl is the entry of Voigt's matrix, and S_ijkl is that of the compliance above, halved for each of its two pairs of indices that is a shear. Along a unit vector n, Young's modulus is 1/(S_ijkl n_i n_j n_k n_l), and the linear compressibility, by which a pressure shortens that direction, is S_ijkk n_i n_j. The shear modulus and Poisson's ratio also depend on a second direction at right angles, so the table has their ranges. The squares of the three sound speeds are the eigenvalues of C_ijkl n_j n_l over the density. The directions are those of the conventional cell.

| direction | Young's modulus (GPa) | linear compressibility (1/TPa) | shear modulus (GPa) | Poisson's ratio | sound speeds (km/s) |
| --- | --- | --- | --- | --- | --- |
| [1 0 0] | 64.6 | 7.43 | 17.9 to 21.4 | 0.10 to 0.42 | 1.81, 1.96, 3.63 |
| [0 1 0] | 59.0 | 11.37 | 16.8 to 21.3 | 0.10 to 0.23 | 1.73, 2.00, 3.43 |
| [0 0 1] | 36.7 | 18.38 | 20.4 to 21.2 | 0.10 to 0.23 | 1.87, 1.96, 2.82 |
| [1 1 0] | 53.8 | 9.87 | 18.0 to 27.1 | 0.08 to 0.39 | 1.80, 2.22, 3.41 |
| [1 −1 0] | 45.9 | 8.97 | 19.5 to 28.6 | 0.23 to 0.36 | 1.90, 2.27, 3.22 |
| [1 0 1] | 54.5 | 11.68 | 16.5 to 23.4 | 0.16 to 0.20 | 1.71, 2.05, 3.40 |
| [1 0 −1] | 40.1 | 18.68 | 17.2 to 18.4 | 0.08 to 0.17 | 1.75, 1.81, 2.88 |
| [0 1 1] | 38.9 | 16.27 | 19.6 to 22.3 | 0.11 to 0.26 | 1.84, 2.03, 2.94 |
| [0 1 −1] | 51.4 | 14.47 | 17.6 to 21.3 | 0.09 to 0.17 | 1.76, 1.99, 3.26 |
| [1 1 1] | 48.6 | 12.81 | 17.8 to 23.4 | 0.08 to 0.30 | 1.77, 2.05, 3.29 |
| [1 1 −1] | 39.9 | 15.32 | 19.2 to 28.1 | 0.09 to 0.30 | 1.89, 2.27, 2.90 |
| [1 −1 1] | 55.5 | 9.54 | 16.7 to 28.7 | 0.17 to 0.30 | 1.77, 2.29, 3.36 |
| [1 −1 −1] | 39.2 | 16.69 | 16.7 to 22.5 | 0.11 to 0.24 | 1.73, 2.03, 2.88 |

Over all directions, given as Cartesian unit vectors, Young's modulus runs from 34.3 GPa along (-0.01, 0.46, 0.89) to 68.5 GPa along (0.97, 0.21, 0.15), and the linear compressibility runs from 6.77 per TPa along (0.94, -0.26, 0.22) to 20.31 per TPa along (-0.14, 0.28, 0.95). The shear modulus runs from 15.8 to 31.2 GPa, and Poisson's ratio from 0.03 to 0.42.

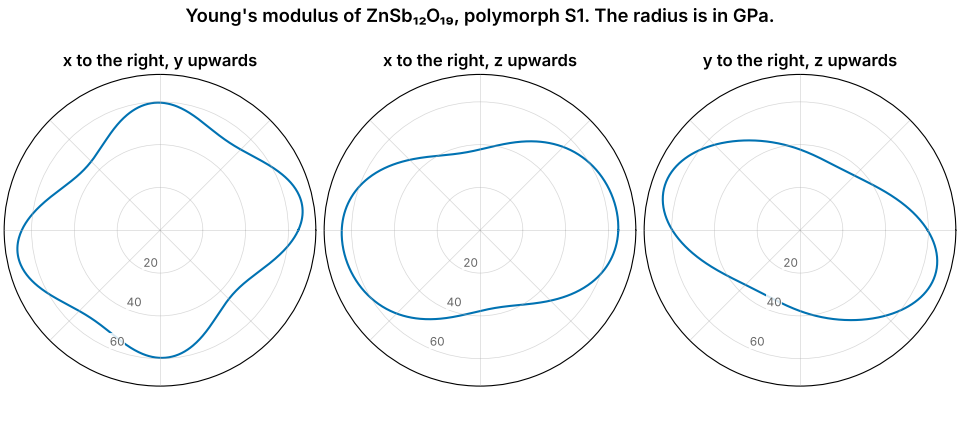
Young's modulus of polymorph S1 along each direction in the three Cartesian planes. An isotropic solid would give three equal circles. Over all directions, in these planes or not, it runs from 34.3 to 68.5 GPa.

### Sound and the Debye temperature

With the standard atomic masses, the cell's 3660.96 u in 1076.82 Å³ make a density ρ of 5.646 g/cm³. In a polycrystal the longitudinal speed is √((K + 4G/3)/ρ) = 3.140 km/s and the transverse √(G/ρ) = 1.930 km/s. With these as v_l and v_t, Debye's mean speed is v = [(2/v_t³ + 1/v_l³)/3]^(−1/3) = 2.130 km/s. Averaging the single crystal's own 1/v³ over directions gives 2.109 km/s instead. With 64 atoms in the cell, Debye's wave number is k_D = (6π² N/V)^(1/3) = 1.5211 per Å, and the Debye temperature is ħ k_D v/k_B = 247 K. It governs the lattice's heat capacity at low temperatures, and ignores the optical branches.

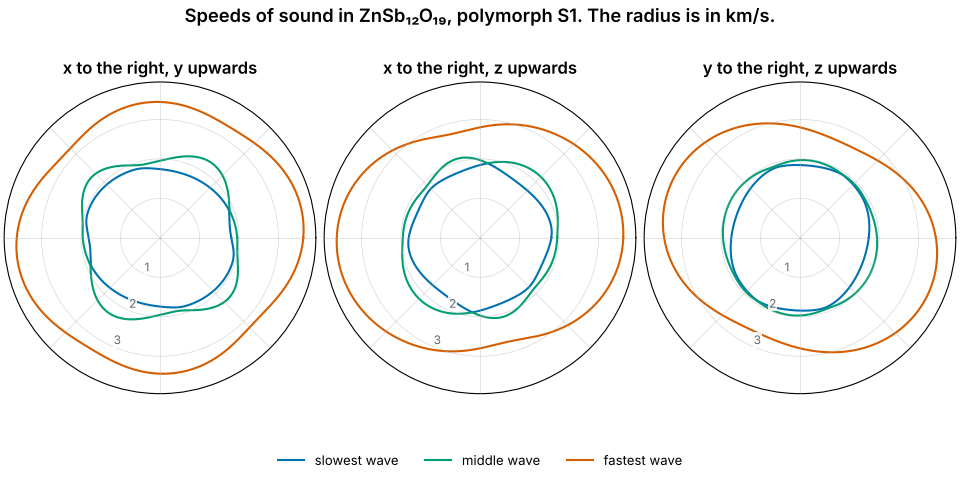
The phase speeds of the three sound waves of polymorph S1 along each direction in the three Cartesian planes. In these planes the slowest falls to 1.69 km/s, and the fastest reaches 3.65 km/s.

For error bars, the working above was repeated on 1,000 tensors. In each, every independent constant was shifted by a Gaussian draw with a standard deviation of 0.38 GPa. The noise in the pressure, 0.58 GPa, was drawn once for all the constants whose indices are both at most 3, and separately for each that has one such index. Half the range that holds the middle 68% of the results gives K = 27.6 ± 0.6 GPa, G = 21.0 ± 0.2 GPa, a Young's modulus of 50.3 ± 0.4 GPa, a Poisson's ratio of 0.197 ± 0.006, a longitudinal speed of 3.14 ± 0.02 km/s, a transverse speed of 1.93 ± 0.01 km/s and a Debye temperature of 247 ± 1 K. These leave out the uncertainty of Hill's mean itself, which the bounds put within ±1.2 GPa for K and ±0.8 GPa for G.

### Films

A film that is held to a substrate has an equal strain e in its plane and no stress on its faces. Its energy per volume is M e², where M is the plane's biaxial modulus, and its strain along the normal is proportional to e. The tensor gives these for the low-index planes:

| plane | biaxial modulus (GPa) | normal strain over e | energy at a misfit of 2% (meV/atom) |
| --- | --- | --- | --- |
| (1 0 0) | 60.6 | -0.37 | 2.5 |
| (0 1 0) | 69.6 | -0.31 | 2.9 |
| (0 0 1) | 77.5 | -0.55 | 3.3 |
| (1 1 0) | 55.3 | -0.62 | 2.3 |
| (1 0 1) | 54.8 | -0.46 | 2.3 |
| (1 0 −1) | 73.5 | -0.42 | 3.1 |
| (1 −1 0) | 48.6 | -0.65 | 2.0 |
| (0 1 1) | 66.3 | -0.57 | 2.8 |
| (0 1 −1) | 72.8 | -0.37 | 3.1 |
| (1 1 1) | 58.6 | -0.47 | 2.5 |
| (1 1 −1) | 61.3 | -0.63 | 2.6 |
| (1 −1 1) | 54.8 | -0.49 | 2.3 |
| (1 −1 −1) | 60.4 | -0.55 | 2.5 |

### How far to trust it

These are the constants of a perfect crystal at 0 K without vibrations. Warming usually softens a crystal, and pores soften a polycrystal much more. No error bar here covers the functional's own error. The cell has no centre of inversion, so a strain may polarise it. These constants are at zero electric field, and the sound speeds leave out the stiffening that such a polarisation would bring.

## Compression and biaxial strain of ZnSb12O19, polymorph S1

The elastic constants hold for small strains. These calculations go further, to see how the crystal stiffens under pressure, which of its bonds give way, and what it would cost to hold it to a substrate. They also follow its gap.

### The set-up

The settings and the unstrained structure are those of the elastic constants: VASP with plane waves up to 600 eV and r²SCAN+rVV10, in a cell of 64 atoms with a 2×2×2 k-mesh. There is no spin polarisation or spin–orbit coupling. Normal stresses first have the finite basis's offset taken off, which the strained cells put at 0.210 GPa, with tension positive, times the unstrained volume over the cell's own. The unstrained cell keeps a stress of 0.010 0.006 0.001 0.002 -0.005 0.000 GPa, with tension positive and in the order xx, yy, zz, yz, xz, xy. All pressures, stresses and energies here are counted from the unstrained cell's. A gap is the least over the k-mesh and the two k-points at which an earlier k-mesh had its band edges, so an edge that moved elsewhere, or to another k-point that was equivalent before the strain, would be missed. The k-points are in the calculated cell's reciprocal vectors. A relaxation starts from a guess in the open learned potential PET-OMat, as far as that stays near the start, and DFT takes it to forces under 10 meV/Å, or 20 after eight points. One that doesn't get there may end by repeating its best geometry. For each point the listings have VASP's last cycle, its energy in eV and its stress, and then the largest force. The stress is in kbar, in the order xx, yy, zz, xy, yz, zx, and is positive in compression, so a tenth of the mean of the first three is a pressure in GPa. The unstrained cell's last point was:

```
DAV:  14    -0.933955461507E+03   -0.33091E-07   -0.28162E-07  3392   0.724E-03
   1 F= -.93395546E+03 E0= -.93395546E+03  d E =-.499881E-24
  in kB      -2.20034    -2.16222    -2.10580    -0.00067    -0.02252     0.05408
```

The levels, in eV, are:

```
on the mesh  k = 0.0000 0.0000 0.0000  highest filled 3.2303  lowest empty 6.2357
on the mesh  k = 0.0000 0.5000 0.0000  highest filled 3.2177  lowest empty 6.1280
at an edge   k = 0.0000 0.0000 0.0000  highest filled 3.2303  lowest empty 6.2357
at an edge   k = 0.0000 0.3333 0.0000  highest filled 3.2208  lowest empty 6.1492
```

The gap is 6.1280 − 3.2303 = 2.8977 eV.

### Under pressure

At each pressure the cell and the atoms relax to the least enthalpy, E + PV. The cell keeps its atoms and whatever symmetry it has, so a transition that needs a larger or less symmetric one would not show. Space groups are those found within 0.01 Å.

At a target of 1.00 GPa the points were:

```
point 1
DAV:  13    -0.933828143592E+03    0.11667E-05   -0.14638E-05  5480   0.360E-02
   1 F= -.93382814E+03 E0= -.93382814E+03  d E =-.334547E-11
  in kB       6.52111     6.65625     7.04826    -0.07818    -0.04454     0.03234
  largest force 67.0 meV/Å
point 2
DAV:  15    -0.933835467514E+03   -0.13447E-05   -0.17543E-05  5544   0.417E-02
   1 F= -.93383547E+03 E0= -.93383547E+03  d E =-.350872E-18
  in kB       6.86171     6.67804     7.31726    -0.09780    -0.34414     0.18921
  largest force 113.9 meV/Å
point 3
DAV:  15    -0.933833023633E+03   -0.10222E-05   -0.15637E-05  5656   0.426E-02
   1 F= -.93383302E+03 E0= -.93383302E+03  d E =-.924854E-27
  in kB       7.75596     7.88869     8.20322    -0.02655    -0.01281     0.08864
  largest force 30.4 meV/Å
point 4
DAV:  13    -0.933844362076E+03   -0.29753E-05   -0.20308E-05  6320   0.543E-02
   1 F= -.93384436E+03 E0= -.93384436E+03  d E =-.320873E-23
  in kB       7.82786     7.80917     7.95994    -0.04934    -0.03444     0.03407
  largest force 25.4 meV/Å
point 5
DAV:  12    -0.933849559988E+03    0.14853E-06   -0.19985E-05  6096   0.629E-02
   1 F= -.93384956E+03 E0= -.93384956E+03  d E =-.733808E-23
  in kB       7.51083     7.54259     7.65040     0.02316    -0.08960     0.05440
  largest force 19.0 meV/Å
point 6
DAV:  12    -0.933845194990E+03   -0.21760E-05   -0.30682E-05  6080   0.533E-02
   1 F= -.93384519E+03 E0= -.93384519E+03  d E =-.399353E-19
  in kB       7.68674     7.68266     7.83406    -0.02299    -0.03776     0.03291
  largest force 4.9 meV/Å
```

The last point's cell, positions and forces are:

```
  volume of cell :     1039.88
      direct lattice vectors                 reciprocal lattice vectors
     9.555508666 -0.009723221  0.020773946     0.104699071 -0.009285596 -0.026146378
     0.858498098  9.762952432 -0.029483192     0.000189002  0.102293460 -0.039058186
     3.158405572  4.247296087 11.138959642    -0.000194761  0.000288073  0.089720372

 POSITION                                       TOTAL-FORCE (eV/Angst)
 -----------------------------------------------------------------------------------
      9.11187      5.22764      6.22765        -0.001764     -0.000667     -0.000173
     11.55599      4.92436      6.53041         0.000335      0.000867      0.000519
      5.07220      5.08089      7.53744        -0.001492      0.000322     -0.002250
      5.00892     11.91674      6.33784         0.000507      0.000504      0.000975
      9.73600     11.40984      5.24071        -0.000240     -0.001321      0.001264
      8.65947     10.59946      2.36568        -0.000977     -0.000392     -0.000755
      2.39537      9.46167      5.09945         0.000787      0.001261     -0.000880
     10.75199      8.40652      2.30401         0.000803     -0.000744      0.000126
      7.73846      9.72681      6.57783        -0.000187     -0.000392      0.001252
      7.80332      8.21967      2.53362        -0.000105     -0.000349      0.000041
      9.05588      6.34196      3.62504        -0.001636      0.000136     -0.000253
     11.22655      6.98962      4.78844        -0.001534      0.001208      0.001627
      4.39713      7.35177      5.45137        -0.001842     -0.000280      0.001067
      5.16138      9.11233      7.44765        -0.000752      0.000041      0.000559
      7.53713      5.18383      8.27074        -0.001167     -0.000678      0.001371
      4.39269      4.11982      4.72376        -0.001065     -0.000722     -0.002849
     11.84220      3.48492      8.89621         0.002245      0.003483      0.000262
      7.04955      7.22294      6.42539         0.001199     -0.002326      0.000303
      6.15892      5.93730      3.26956        -0.000507     -0.001764      0.000203
      9.89844      2.59554      1.02782         0.000149     -0.000162      0.000022
     12.88654      9.03287     10.33292         0.001600      0.000775      0.000494
      3.30020      1.55443      3.69511        -0.000326     -0.000768     -0.000463
      3.27416     10.12378      1.18219         0.000059      0.000775      0.001920
     11.22872     13.66139     11.02608         0.000237     -0.001670     -0.000699
     10.37908     12.71244      7.81504         0.000409     -0.001144      0.000775
     13.22708     11.56378     10.80313         0.002098      0.001056     -0.002610
      2.92964     10.63183      7.79011        -0.000745      0.000723     -0.000568
      5.92420      7.66097      0.90774         0.000072      0.000368      0.001042
      9.74579     10.32422      7.92077         0.000458     -0.000759      0.002678
     10.26557      8.09763      9.48952         0.000028     -0.000744     -0.000337
      7.53267      3.12130      0.67185        -0.000182      0.000555     -0.000110
      5.96033      9.64130     10.47402         0.001244     -0.000603      0.001293
      3.14429      7.33878      0.85756        -0.000180      0.000989     -0.001558
      5.26499      3.24842      2.49487        -0.000902     -0.000765      0.000068
      5.47374      6.56139      9.99834        -0.000034     -0.000643      0.000711
     10.40073      1.73450      3.23127        -0.001337      0.000817      0.000556
      5.37340      5.14278      0.52607         0.000007     -0.001086     -0.000572
      7.81954      8.40710      9.07658        -0.001296     -0.002415     -0.000290
      3.70889      4.11161      6.60075         0.000667      0.001743     -0.002373
      5.87733      8.18134      9.10210         0.000440      0.000714     -0.001164
     11.80213     11.41873      5.15742        -0.000636      0.002060      0.004374
      7.02842      9.75665      1.50141        -0.003089      0.000572     -0.000458
      2.71218      7.86722      6.26352         0.000214      0.001048      0.001032
     10.37861      5.17975      4.67409         0.001665      0.001043      0.002615
      5.88146      4.80877      9.32120         0.000334     -0.003075     -0.000211
      9.50262      8.29984      3.83383         0.000295      0.004405      0.001244
     10.23539      4.80367      8.04025         0.001533      0.000213      0.000515
      3.17956      8.58108      2.42676         0.000939      0.000747     -0.000748
      6.96079      5.25083      6.33427         0.000283      0.001632     -0.003238
      5.96070      8.64350      5.62286        -0.003054      0.000584     -0.000658
      9.04855      8.42347      7.56481        -0.003338      0.000783     -0.001566
      4.46637      5.01000      2.91001         0.003033     -0.001965     -0.002110
     13.20419     13.53065     10.79598         0.002110      0.000025      0.001521
      8.60811     11.57393      6.79037        -0.001454      0.000343      0.001367
      1.29944      5.76270      0.56356         0.001653     -0.003168     -0.002602
     12.08182      7.26616     10.30814         0.001651     -0.002611     -0.002350
      5.02740      2.24193      4.30541         0.000210      0.000108      0.001079
      2.27865      2.20749      1.83560         0.002860     -0.001157      0.000390
     11.18489     11.33517      9.09839        -0.000669     -0.000490      0.001764
      8.51385      2.63785      2.52666        -0.000381      0.004194      0.000191
      4.83927     11.02783      8.07456        -0.000606      0.000274     -0.000640
      8.82804      7.57505     10.81300        -0.000249     -0.000858     -0.002733
      7.69145     10.97049     10.70975         0.001844     -0.002481     -0.001078
      7.30402      6.39963      1.74713        -0.000220      0.001833      0.001077
 -----------------------------------------------------------------------------------
    total drift:                                0.005745     -0.003382      0.005440
```

The levels, in eV, are:

```
on the mesh  k = 0.0000 0.0000 0.0000  highest filled 3.6031  lowest empty 6.5327
on the mesh  k = 0.0000 0.5000 0.0000  highest filled 3.5836  lowest empty 6.4198
at an edge   k = 0.0000 0.0000 0.0000  highest filled 3.6031  lowest empty 6.5327
at an edge   k = 0.0000 0.3333 0.0000  highest filled 3.5877  lowest empty 6.4415
```

The gap is 6.4198 − 3.6031 = 2.8167 eV.

At a target of 3.00 GPa the points were:

```
point 1
DAV:  13    -0.932924895281E+03    0.24019E-05   -0.20205E-05  5528   0.403E-02
   1 F= -.93292490E+03 E0= -.93292490E+03  d E =-.552498E-14
  in kB      24.90549    26.01884    25.97336     0.16665     1.42922    -0.57317
  largest force 164.5 meV/Å
point 2
DAV:  16    -0.933072435182E+03   -0.10599E-05   -0.12888E-05  5384   0.368E-02
   1 F= -.93307244E+03 E0= -.93307244E+03  d E =-.172203E-18
  in kB      26.36610    26.26913    27.21710    -0.09244     1.46549     0.16071
  largest force 135.0 meV/Å
point 3
DAV:  15    -0.933116306302E+03   -0.19717E-05   -0.21403E-05  5680   0.391E-02
   1 F= -.93311631E+03 E0= -.93311631E+03  d E =-.241434E-13
  in kB      26.93028    27.20955    27.61540     0.05836     0.24257     0.36822
  largest force 105.5 meV/Å
point 4
DAV:  14    -0.933143270624E+03   -0.20579E-05   -0.13975E-05  5744   0.391E-02
   1 F= -.93314327E+03 E0= -.93314327E+03  d E =-.179289E-11
  in kB      27.74149    27.98682    27.60620     0.07610    -0.21532     0.04002
  largest force 99.5 meV/Å
point 5
DAV:  14    -0.933141019853E+03    0.31150E-06   -0.31645E-06  4424   0.305E-02
   1 F= -.93314102E+03 E0= -.93314102E+03  d E =-.274539E-31
  in kB      27.73159    27.63787    27.75644     0.02778    -0.05749     0.03587
  largest force 72.0 meV/Å
point 6
DAV:  11    -0.933137914047E+03    0.69573E-06   -0.24181E-05  5824   0.515E-02
   1 F= -.93313791E+03 E0= -.93313791E+03  d E =-.853401E-30
  in kB      27.44947    27.50142    27.71191    -0.06652     0.12366     0.08344
  largest force 53.5 meV/Å
point 7
DAV:  12    -0.933142222382E+03    0.15042E-05   -0.63950E-06  4760   0.392E-02
   1 F= -.93314222E+03 E0= -.93314222E+03  d E =-.256090E-28
  in kB      27.45885    27.55883    27.53411    -0.01288    -0.03083     0.03684
  largest force 32.1 meV/Å
point 8
DAV:  11    -0.933137741308E+03   -0.17177E-05   -0.22895E-05  6608   0.407E-02
   1 F= -.93313774E+03 E0= -.93313774E+03  d E =-.407745E-27
  in kB      27.67674    27.72441    27.74115    -0.00149    -0.06943     0.05085
  largest force 21.9 meV/Å
point 9
DAV:  12    -0.933140847728E+03   -0.92521E-06   -0.17255E-05  5480   0.309E-02
   1 F= -.93314085E+03 E0= -.93314085E+03  d E =-.261425E-25
  in kB      27.59784    27.63242    27.71755     0.00577    -0.02602     0.02924
  largest force 12.8 meV/Å
point 10
DAV:   8    -0.933140807113E+03   -0.21079E-05   -0.26434E-05  6728   0.399E-02
   1 F= -.93314081E+03 E0= -.93314081E+03  d E =-.269549E-24
  in kB      27.74718    27.75705    27.89130     0.01989    -0.02555     0.03005
  largest force 29.7 meV/Å
point 11
DAV:   8    -0.933141500310E+03   -0.61501E-06   -0.68401E-06  4576   0.359E-02
   1 F= -.93314150E+03 E0= -.93314150E+03  d E =-.243081E-23
  in kB      27.54057    27.58705    27.66594     0.00186    -0.01653     0.04970
  largest force 10.3 meV/Å
```

The last point's cell, positions and forces are:

```
  volume of cell :      978.35
      direct lattice vectors                 reciprocal lattice vectors
     9.471458726 -0.011866491  0.039961199     0.105683698 -0.009675822 -0.027366534
     0.848050882  9.589175037 -0.115396433     0.000296297  0.103783810 -0.039408561
     3.151772161  4.066746434 10.733614486    -0.000390274  0.001151796  0.092843468

 POSITION                                       TOTAL-FORCE (eV/Angst)
 -----------------------------------------------------------------------------------
      9.00223      4.92518      5.95855        -0.001496     -0.001721      0.000259
     11.43850      4.91055      6.24832        -0.000403     -0.003550     -0.002354
      5.05237      5.01229      7.31078         0.001456     -0.000076      0.001334
      4.99928     11.62173      6.07033        -0.000820     -0.000184     -0.000260
      9.68113     11.17851      4.94979        -0.001902      0.001936     -0.001887
      8.63834     10.37854      2.15012        -0.000808      0.001216     -0.001273
      2.44177      9.24412      4.85579        -0.002910     -0.000781     -0.000323
     10.68115      8.28574      2.13867         0.000603      0.001116     -0.000734
      7.63614      9.46764      6.24029         0.001091     -0.003242     -0.001337
      7.72882      8.08971      2.38259        -0.002176      0.003691      0.003906
      8.92244      6.21552      3.44675        -0.000308      0.001300      0.001401
     11.10232      6.84744      4.51264         0.001045     -0.000295      0.001249
      4.32021      7.02882      5.15004         0.001737     -0.001132     -0.003104
      5.06945      8.77532      7.09893         0.000429     -0.000779     -0.002307
      7.50368      4.94425      8.00413        -0.002190     -0.004244      0.001324
      4.31262      4.02105      4.63306         0.002116      0.004696      0.000650
      2.52412      3.61506      8.42629        -0.001258      0.000078     -0.000617
      6.99467      6.96826      6.10004        -0.001924      0.000028      0.002546
      6.08020      5.89703      3.21403        -0.001900     -0.001408      0.004076
      9.85044      2.71810      0.99713        -0.000639      0.002151      0.001586
     12.72582      8.86809      9.89012         0.001932     -0.000085     -0.000635
      3.30769      1.46824      3.57556        -0.002409      0.003581      0.002242
      3.31692      9.96748      0.98177         0.000035      0.000161      0.000354
     11.14175     13.30274     10.42842        -0.000508     -0.000650      0.000035
     10.35251     12.33666      7.60194        -0.000390     -0.001663     -0.000297
     13.13718     11.33445     10.26570        -0.001709     -0.001626     -0.000397
      2.92201     10.38173      7.45969         0.000464     -0.002066      0.000147
      5.86217      7.56039      0.79560        -0.001649      0.001070      0.001791
      9.69000      9.96384      7.52354         0.003424     -0.003355     -0.004174
     10.17839      7.86562      9.10188         0.001117      0.000086     -0.000204
      7.46638      3.05824      0.66871        -0.000587      0.003159      0.001138
      5.90473      9.29685     10.07097        -0.000010      0.001559     -0.002977
      3.09363      7.22941      0.72042        -0.000361      0.002402     -0.001645
      5.21580      3.23641      2.39611        -0.003092     -0.002586     -0.000548
      5.52090      6.28950      9.80087         0.000367     -0.000171      0.000080
     10.35994      1.65824      3.08756        -0.001222      0.001877      0.000423
      5.31234      5.05510      0.49419         0.002433      0.001611     -0.002122
      7.73301      8.09964      8.69302         0.002189      0.000760      0.000829
      3.60640      3.97564      6.55504        -0.000737     -0.000143     -0.000212
      5.80413      7.82935      8.71489         0.001868     -0.000395      0.000176
      2.31682     11.20966      4.88169        -0.000835      0.000792     -0.001489
      6.93486      9.58074      1.31413        -0.000349      0.002397     -0.000515
      2.68072      7.61534      6.01961         0.001158      0.001379     -0.000507
     10.28660      5.01591      4.42704        -0.000188      0.000475      0.001646
      5.86265      4.53854      9.05092        -0.001192      0.003253      0.002714
      9.43400      8.18149      3.66527         0.003232      0.000764      0.001048
     10.15331      4.63325      7.80928        -0.002554     -0.004090      0.003085
      3.19452      8.48117      2.29288        -0.000361      0.000355     -0.003771
      6.87320      4.99196      6.06499         0.000294     -0.001326      0.001820
      5.86352      8.34128      5.25923         0.005470     -0.005283      0.000467
      8.90860      8.09315      7.15007         0.002329     -0.002360      0.000818
      4.37211      4.97298      2.87152        -0.001824      0.007369      0.006978
     13.13901     13.30703     10.33569        -0.000684     -0.003022     -0.000702
      8.55286     11.29691      6.49735         0.001554     -0.002766     -0.000148
      1.27099      5.75408      0.53465         0.000437     -0.002891     -0.004109
     11.97725      7.07387      9.88337         0.000667     -0.000677      0.003174
      5.02025      2.18187      4.18709        -0.000822      0.002133     -0.004476
      2.29993      2.24855      1.65578        -0.000787      0.002405      0.000277
     11.03337     10.81804      8.82659        -0.000959     -0.006686     -0.001778
      8.48165      2.58060      2.52871         0.000050     -0.000172      0.000538
      4.83716     10.69499      7.78239         0.000366     -0.001008     -0.001826
      8.75657      7.28554     10.44339         0.000694      0.003603      0.002386
      7.63348     10.63636     10.20038         0.002373      0.002003     -0.001466
      7.24399      6.24952      1.67914         0.001030      0.001029     -0.002300
 -----------------------------------------------------------------------------------
    total drift:                               -0.003115     -0.003985      0.002504
```

The levels, in eV, are:

```
on the mesh  k = 0.0000 0.0000 0.0000  highest filled 4.3185  lowest empty 7.1109
on the mesh  k = 0.0000 0.5000 0.0000  highest filled 4.2861  lowest empty 6.9783
at an edge   k = 0.0000 0.0000 0.0000  highest filled 4.3184  lowest empty 7.1109
at an edge   k = 0.0000 0.3333 0.0000  highest filled 4.2947  lowest empty 7.0026
```

The gap is 6.9783 − 4.3185 = 2.6598 eV.

At a target of 5.00 GPa the points were:

```
point 1
DAV:  13    -0.931823572584E+03    0.10831E-05   -0.27206E-05  5664   0.452E-02
   1 F= -.93182357E+03 E0= -.93182357E+03  d E =-.199458E-11
  in kB      43.95426    45.04218    45.15840    -0.12744     1.62926    -0.63429
  largest force 225.3 meV/Å
point 2
DAV:  15    -0.931997873640E+03   -0.27815E-05   -0.25166E-05  5720   0.404E-02
   1 F= -.93199787E+03 E0= -.93199787E+03  d E =-.585453E-28
  in kB      46.85372    46.10554    47.57646    -0.49258     1.61942     0.36800
  largest force 144.0 meV/Å
point 3
DAV:  16    -0.932124332858E+03   -0.12462E-05   -0.21974E-05  5576   0.439E-02
   1 F= -.93212433E+03 E0= -.93212433E+03  d E =-.274845E-21
  in kB      46.18599    46.23614    46.59809    -0.17693     0.39602     0.26663
  largest force 181.4 meV/Å
point 4
DAV:  14    -0.932139521579E+03   -0.90289E-06   -0.16229E-05  5736   0.391E-02
   1 F= -.93213952E+03 E0= -.93213952E+03  d E =-.561114E-15
  in kB      48.21406    47.99612    47.97455     0.18608    -0.34938     0.25130
  largest force 171.5 meV/Å
point 5
DAV:  14    -0.932137247309E+03   -0.18048E-05   -0.19062E-05  5696   0.478E-02
   1 F= -.93213725E+03 E0= -.93213725E+03  d E =-.115383E-32
  in kB      47.87723    48.01510    47.91988    -0.05241     0.02207    -0.08157
  largest force 106.3 meV/Å
point 6
DAV:  14    -0.932154742435E+03    0.57707E-06   -0.92979E-06  5144   0.373E-02
   1 F= -.93215474E+03 E0= -.93215474E+03  d E =-.796374E-30
  in kB      47.04817    47.22808    47.22926    -0.01429     0.10861    -0.02644
  largest force 49.3 meV/Å
point 7
DAV:  13    -0.932165259233E+03   -0.82508E-06   -0.85457E-06  5120   0.443E-02
   1 F= -.93216526E+03 E0= -.93216526E+03  d E =-.144504E-30
  in kB      47.30106    47.44111    47.66409     0.03350    -0.03660     0.05911
  largest force 61.8 meV/Å
point 8
DAV:  11    -0.932166449877E+03    0.50043E-06   -0.26039E-05  6504   0.534E-02
   1 F= -.93216645E+03 E0= -.93216645E+03  d E =-.132851E-27
  in kB      47.65067    47.63967    47.65630     0.07614     0.00536     0.05607
  largest force 13.0 meV/Å
point 9
DAV:  11    -0.932167770157E+03   -0.13776E-05   -0.17883E-05  6024   0.395E-02
   1 F= -.93216777E+03 E0= -.93216777E+03  d E =-.566778E-27
  in kB      47.41330    47.48385    47.58752    -0.04810    -0.02806     0.02277
  largest force 21.4 meV/Å
point 10
DAV:   9    -0.932170682038E+03   -0.31693E-05   -0.24756E-05  6144   0.946E-02
   1 F= -.93217068E+03 E0= -.93217068E+03  d E =-.359191E-26
  in kB      47.18061    47.26633    47.28538    -0.00493    -0.04187     0.02107
  largest force 12.0 meV/Å
point 11
DAV:  14    -0.932170688246E+03    0.13497E-05   -0.10413E-05  5184   0.343E-02
   1 F= -.93217069E+03 E0= -.93217069E+03  d E =-.246330E-11
  in kB      47.38663    47.45204    47.48602     0.00637    -0.04206     0.03224
  largest force 5.5 meV/Å
```

The last point's cell, positions and forces are:

```
  volume of cell :      939.01
      direct lattice vectors                 reciprocal lattice vectors
     9.390656800 -0.019034800  0.050936000     0.106621255 -0.009877253 -0.028106269
     0.833300700  9.469721100 -0.166769300     0.000427258  0.104865063 -0.039582037
     3.134734900  3.951630100 10.502927900    -0.000510296  0.001712987  0.094719355

 POSITION                                       TOTAL-FORCE (eV/Angst)
 -----------------------------------------------------------------------------------
      8.91069      4.77424      5.81029        -0.001501     -0.000625      0.000991
     11.33631      4.88945      6.11643        -0.001221      0.001105      0.000306
      5.00031      4.97022      7.17171         0.001606     -0.000260      0.004046
      5.00519     11.44077      5.91835         0.000510      0.001222      0.000374
      9.60401     11.03080      4.77099         0.004830      0.000016     -0.000441
      8.58204     10.22321      2.05501        -0.000760      0.003459     -0.000687
      2.43483      9.09747      4.70592         0.000910     -0.000847     -0.000548
     10.59991      8.20641      2.04560        -0.000979      0.000109     -0.000848
      7.54706      9.29538      6.04674        -0.000396     -0.000127      0.000638
      7.64479      7.98628      2.33051         0.001264     -0.000025     -0.000626
      8.82601      6.11889      3.34873         0.000153      0.000225      0.000310
     11.01683      6.73906      4.34591        -0.000183      0.001426     -0.000236
      4.27029      6.83823      4.98119        -0.000161     -0.001639     -0.000668
      4.99679      8.58003      6.89238        -0.000281      0.000821     -0.002144
      7.43813      4.78896      7.85404         0.000740      0.000112     -0.001806
      4.24255      3.93254      4.53285        -0.001249      0.001398      0.001524
      2.50640      3.55311      8.24339        -0.000106      0.000018     -0.000901
      6.93719      6.81374      5.92326         0.000859      0.000264      0.000475
      6.03230      5.81387      3.16534         0.000022      0.001627      0.001405
      9.79012      2.76896      0.97458         0.001830     -0.001122      0.001365
     12.60842      8.73404      9.63208        -0.001157      0.000346     -0.000386
      3.31145      1.37638      3.51393        -0.004748      0.002106     -0.000182
      3.34476      9.83982      0.86876         0.001590     -0.001563     -0.000369
     11.01229     13.07604     10.14635        -0.000846      0.000007      0.000978
     10.24948     12.12109      7.42118        -0.000939     -0.000229     -0.000498
     13.00622     11.15335     10.02848        -0.001136     -0.001494     -0.000466
      2.90178     10.22696      7.24549         0.000758     -0.000170     -0.001598
      5.79053      7.48374      0.75296         0.001192      0.000683      0.001263
      9.62256      9.76431      7.29464         0.000455     -0.001782     -0.001302
     10.09692      7.71380      8.88071        -0.000808      0.001047     -0.000232
      7.40763      2.99465      0.65752        -0.000344     -0.000814      0.001967
      5.85881      9.06130      9.84947        -0.000695      0.000198     -0.000053
      3.04558      7.14310      0.64087        -0.000003     -0.001076     -0.001148
      5.18019      3.18967      2.31449         0.000739      0.002829      0.001171
      5.49978      6.12515      9.64910        -0.001996     -0.000126      0.000446
     10.30548      1.60543      2.99835        -0.001330      0.001088     -0.002381
      5.27077      4.98763      0.47435        -0.000842     -0.000186      0.000553
      7.66224      7.91495      8.47628        -0.000845     -0.000916     -0.000066
      3.55432      3.90239      6.44178        -0.000581     -0.000108      0.000082
      5.74491      7.61282      8.47000        -0.000022     -0.002338     -0.000211
      2.34708     11.06141      4.72915         0.002527      0.001928     -0.003111
      6.81533      9.45044      1.26026         0.000716      0.001098      0.000696
      2.65787      7.45525      5.88383         0.000072      0.004553      0.001049
     10.20364      4.90895      4.28948         0.000733      0.001311      0.001750
      5.79533      4.36340      8.88111        -0.005291      0.000106      0.001291
      9.36626      8.09968      3.57896         0.000234      0.000439     -0.000183
     10.03623      4.53935      7.67682         0.000860      0.002503      0.002658
      3.20035      8.39287      2.22341         0.002968     -0.000966     -0.000979
      6.79290      4.84626      5.90607        -0.001295     -0.004401      0.002669
      5.80515      8.16714      5.04986         0.000562      0.001207     -0.001068
      8.83002      7.91065      6.93097         0.001044     -0.002096      0.000085
      4.30880      4.92193      2.80184        -0.001299      0.001507      0.002425
     13.01083     13.12220     10.12445         0.001734      0.002141     -0.000497
      8.47935     11.12463      6.32601        -0.000136     -0.000029     -0.002483
      1.25989      5.70871      0.53382         0.000201      0.000151     -0.000804
     11.88548      6.92985      9.63294        -0.000903     -0.005196     -0.001735
      5.01531      2.11924      4.09653         0.000703      0.001143      0.001939
      2.30739      2.26038      1.53654         0.002953      0.002224      0.001221
     10.93987     10.59041      8.64942        -0.000494     -0.003661      0.000597
      8.43540      2.53650      2.53244         0.000516     -0.003590     -0.001103
      4.81230     10.49122      7.60922         0.000687      0.000799     -0.000271
      8.68654      7.08782     10.23024        -0.001087     -0.001195      0.001235
      7.56726     10.40894      9.90733        -0.000129     -0.001751     -0.004501
      7.20230      6.14189      1.63146        -0.000206     -0.002885     -0.000979
 -----------------------------------------------------------------------------------
    total drift:                                0.004110     -0.002855      0.005743
```

The levels, in eV, are:

```
on the mesh  k = 0.0000 0.0000 0.0000  highest filled 4.7994  lowest empty 7.5153
on the mesh  k = 0.0000 0.5000 0.0000  highest filled 4.7815  lowest empty 7.3909
at an edge   k = 0.0000 0.0000 0.0000  highest filled 4.7994  lowest empty 7.5153
at an edge   k = 0.0000 0.3333 0.0000  highest filled 4.7903  lowest empty 7.4147
```

The gap is 7.3909 − 4.7994 = 2.5915 eV.

Together, the points are:

| pressure (GPa) | volume (Å³/atom) | energy (meV/atom) | a, b, c (Å) | space group | gap (eV) | Sb–O (Å) | Zn–O (Å) |
| --- | --- | --- | --- | --- | --- | --- | --- |
| 0.000 | 16.825 | 0.00 | 9.6164, 9.9046, 12.5504 | P1 | 2.898 | 2.0491 | 1.9658 |
| 0.997 | 16.248 | 1.72 | 9.5555, 9.8007, 12.3325 | P1 | 2.817 | 2.0477 | 1.9647 |
| 2.997 | 15.287 | 12.72 | 9.4716, 9.6273, 11.9030 | P1 | 2.660 | 2.0487 | 1.9778 |
| 4.991 | 14.672 | 27.89 | 9.3908, 9.5078, 11.6513 | P1 | 2.591 | 2.0504 | 1.9771 |

By 4.99 GPa the crystal's lengths have changed by -4.46% on average, and its mean bond lengths by +0.06% for Sb–O and +0.58% for Zn–O. The columns of bonds follow the same pairs of atoms at every pressure, those that at rest are within 1.2 times an atom's nearest distance and under 1 Å longer than the sum of the covalent radii, or else under 1.1 times that sum, counting only a cation's distances to anions. No kind of bond shortens nearly as much as the cell, so the volume is lost largely by bending or from the spaces between the polyhedra.

The Birch–Murnaghan equation of third order is P = (3K/2)(x⁷ − x⁵)[1 + (3/4)(K′ − 4)(x² − 1)], with x = (V₀/V)^(1/3). With V₀ held at 16.825 Å³/atom, a fit to 4 points gives K = 23.5 ± 2.4 GPa and K′ = 6.40 ± 1.81, where the error bars are the standard errors of the fit. It returns the pressures 0.000 0.918 3.058 4.967 GPa, and misses none by more than 0.079. A single crystal under pressure has the same stress everywhere, so K should equal Reuss's bound from the elastic tensor, which is 26.4 GPa.

The parabola through the three points nearest to zero pressure gives the gap a slope of -82.2 ± 21.2 meV/GPa. Against the logarithm of the volume the slope, which is the gap's deformation potential, is +2.23 ± 0.58 eV. The error bar is the largest change as further points join the fit.

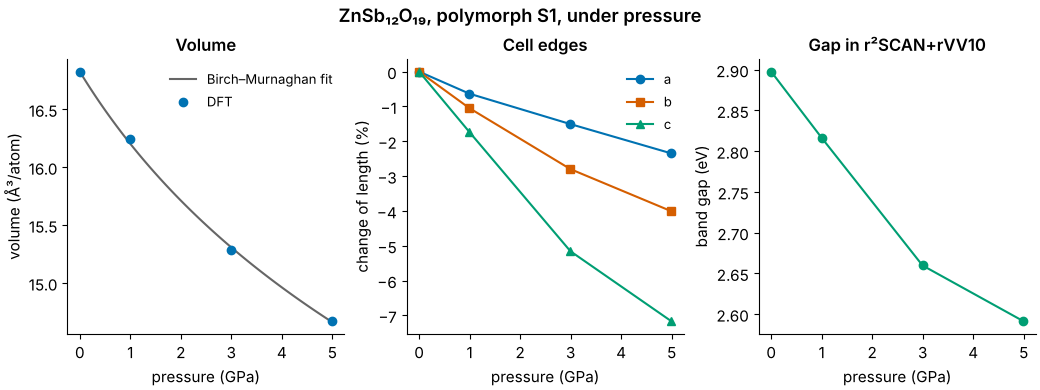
The volume of polymorph S1 against pressure (left), and the change in its cell's edges (middle) and its gap in DFT (right). That is the conventional P1 cell of these runs, whose a, b and c at rest are 9.62, 9.90 and 12.55 Å. At 4.99 GPa the volume is 12.8% smaller than at rest.

### As a strained film

The (0 0 1) planes are the lattice's most widely spaced, with the normal (0.00, 0.00, 1.00), and are the one orientation tried for a film. That plane is stretched or squeezed equally in all directions, as a substrate would hold it, with a positive misfit for a stretch, while the atoms, the thickness and the tilt of the cell's third axis relax. The cell is bulk crystal, with no surface or interface.

At a misfit of -2.0% the points were:

```
point 1
DAV:  14    -0.933127868684E+03    0.17998E-05   -0.66208E-06  4856   0.272E-02
   1 F= -.93312787E+03 E0= -.93312787E+03  d E =-.109088E-20
  in kB      61.20475    64.07190    31.07406     2.02419     0.46579     2.89378
  largest force 1181.5 meV/Å
point 2
DAV:  15    -0.933721453730E+03   -0.65657E-06   -0.17184E-05  5536   0.387E-02
   1 F= -.93372145E+03 E0= -.93372145E+03  d E =-.492435E-22
  in kB      18.45815    18.87415     0.72201     1.35933     0.20575     0.37008
  largest force 131.2 meV/Å
point 3
DAV:  15    -0.933716009935E+03   -0.12829E-05   -0.94529E-06  5336   0.307E-02
   1 F= -.93371601E+03 E0= -.93371601E+03  d E =-.411220E-12
  in kB      15.01619    14.59734    -3.25664     1.05580     0.05223     0.10947
  largest force 142.3 meV/Å
point 4
DAV:  15    -0.933736112240E+03   -0.98228E-06   -0.65388E-06  4920   0.310E-02
   1 F= -.93373611E+03 E0= -.93373611E+03  d E =-.510744E-31
  in kB      14.97716    14.26944    -2.41573     1.13431    -0.05364     0.13957
  largest force 34.3 meV/Å
point 5
DAV:  12    -0.933736729771E+03    0.16907E-05   -0.26945E-05  6632   0.494E-02
   1 F= -.93373673E+03 E0= -.93373673E+03  d E =-.208095E-26
  in kB      14.58926    14.32693    -2.35482     1.00728    -0.02625     0.09815
  largest force 24.9 meV/Å
point 6
DAV:  12    -0.933737486918E+03    0.25384E-05   -0.61896E-06  4744   0.374E-02
   1 F= -.93373749E+03 E0= -.93373749E+03  d E =-.354388E-22
  in kB      14.97758    14.68741    -1.98764     1.09082    -0.02140     0.03992
  largest force 15.3 meV/Å
point 7
DAV:  11    -0.933737441072E+03    0.22177E-07   -0.15488E-05  5680   0.472E-02
   1 F= -.93373744E+03 E0= -.93373744E+03  d E =-.435936E-23
  in kB      15.09832    14.56942    -2.15330     1.08423    -0.00588     0.09210
  largest force 18.0 meV/Å
point 8
DAV:  11    -0.933737779581E+03   -0.56787E-06   -0.18171E-05  5664   0.426E-02
   1 F= -.93373778E+03 E0= -.93373778E+03  d E =-.782430E-21
  in kB      14.96558    14.59972    -2.11952     1.06258    -0.03676     0.05529
  largest force 12.9 meV/Å
point 9
DAV:  13    -0.933737777260E+03    0.27625E-05   -0.12327E-05  5376   0.376E-02
   1 F= -.93373778E+03 E0= -.93373778E+03  d E =-.654766E-27
  in kB      14.94142    14.57455    -2.14909     1.06419    -0.03856     0.05440
  largest force 7.4 meV/Å
point 10
DAV:  12    -0.933737680124E+03   -0.72476E-06   -0.65758E-06  4656   0.335E-02
   1 F= -.93373768E+03 E0= -.93373768E+03  d E =-.149440E-12
  in kB      14.82248    14.39718    -2.18490     1.04659    -0.03521     0.05614
  largest force 15.2 meV/Å
```

The last point's cell, positions and forces are:

```
  volume of cell :     1046.75
      direct lattice vectors                 reciprocal lattice vectors
     9.424118747 -0.000175753  0.007807583     0.106131420 -0.009391459 -0.025200596
     0.856316744  9.668663376  0.003144864     0.000033612  0.103436374 -0.038242661
     3.104456052  4.247596241 11.491363062    -0.000072118 -0.000021927  0.087049466

 POSITION                                       TOTAL-FORCE (eV/Angst)
 -----------------------------------------------------------------------------------
      8.96601      5.21043      6.42675        -0.002020      0.001765     -0.002203
     11.40048      4.89303      6.73024         0.001719      0.006750      0.003911
      4.96406      5.06014      7.77311         0.001904     -0.006917      0.000393
      4.97854     11.81627      6.54392        -0.007126     -0.000417      0.000798
      9.60475     11.36075      5.46565        -0.000729     -0.006474     -0.000050
      8.51458     10.53535      2.47741        -0.000926      0.000111      0.003112
      2.37469      9.38965      5.29706         0.003244     -0.001018      0.001179
     10.60661      8.29314      2.42405         0.000369      0.000729     -0.000483
      7.64273      9.66943      6.82569        -0.001035      0.000932      0.003479
      7.70977      8.15908      2.60387        -0.001430     -0.000152      0.002790
      8.89766      6.29256      3.78349         0.001626     -0.000244      0.000529
     11.05556      6.94531      4.97470         0.003553     -0.000084     -0.002390
      4.35752      7.29078      5.69197         0.000455     -0.001653      0.003550
      5.08869      9.07378      7.70444        -0.001088      0.001614     -0.001192
      7.42388      5.17735      8.49433        -0.002640     -0.001719      0.000447
      4.30877      4.08580      4.82522        -0.005967      0.000297     -0.003157
     11.63678      3.50103      9.21861        -0.001028      0.002324      0.000793
      6.97764      7.20500      6.65711        -0.001221     -0.000062      0.003843
      6.04804      5.90721      3.34177        -0.000577     -0.002793      0.002748
      9.78184      2.55625      1.07795         0.001445     -0.003173     -0.000551
     12.72505      8.95211     10.64471        -0.004887      0.002757      0.005398
      3.29110      1.50754      3.81162         0.001238     -0.000758      0.001417
      3.24445     10.00034      1.31380         0.003453      0.001643      0.000548
     11.06469     13.63689     11.42413        -0.000920     -0.003153      0.002444
     10.23820     12.64611      8.07398         0.005490     -0.001295     -0.004865
     13.01375     11.49348     11.16686         0.003917      0.001083     -0.003736
      2.89899     10.59767      8.07394         0.002031     -0.003868      0.004205
      5.87557      7.59663      0.96434         0.000966     -0.000995      0.002655
      9.61923     10.26561      8.18805        -0.000620      0.003519      0.002984
     10.13541      8.02968      9.81273         0.001241     -0.000549      0.000107
      7.42010      3.09307      0.67134        -0.002326     -0.007865     -0.002566
      5.87833      9.62439     10.79032        -0.000693      0.001166     -0.000326
      3.11015      7.24814      0.92126         0.001407      0.002914     -0.002616
      5.25330      3.19775      2.61793         0.002094     -0.001392      0.003036
      5.33979      6.54327     10.24202        -0.006210      0.000050     -0.006494
     10.24804      1.75850      3.34907        -0.001837     -0.000220      0.001377
      5.30217      5.08510      0.53186        -0.000936     -0.003229      0.001556
      7.69925      8.38019      9.36854         0.001359      0.000206     -0.000403
      3.68967      4.09742      6.71542        -0.003610      0.000856     -0.001095
      5.75051      8.18279      9.39736        -0.000528      0.002530      0.001329
     11.65032     11.34970      5.31344        -0.006741     -0.003470     -0.004112
      6.91404      9.68164      1.55448         0.000520     -0.007008      0.005124
      2.65951      7.80398      6.47433         0.000713     -0.001613     -0.005493
     10.20863      5.14398      4.85585         0.003379      0.005283      0.008147
      5.77570      4.80490      9.55861        -0.003217      0.011699     -0.004165
      9.35442      8.25543      3.95025         0.007455     -0.002355     -0.005623
     10.09660      4.82811      8.25051        -0.007022      0.002376     -0.000208
      3.15879      8.44034      2.52833         0.000096     -0.002399     -0.007288
      6.83666      5.24328      6.55701         0.002292      0.005915      0.000777
      5.88460      8.62749      5.86958         0.000974     -0.002374      0.005398
      8.92075      8.36880      7.84681         0.000916      0.008420      0.002827
      4.38993      4.93413      2.98822         0.006835     -0.007241     -0.006527
     13.02283     13.45709     11.14200        -0.006145      0.002108      0.001887
      8.50966     11.52187      7.04095         0.004865      0.001106     -0.004815
      1.28612      5.67965      0.55761         0.006233      0.009101     -0.004742
     11.92269      7.18810     10.67012         0.003082      0.004545     -0.000227
      5.00479      2.21779      4.43451        -0.006984      0.002883      0.004925
      2.26697      2.16244      1.97024        -0.005325     -0.002837      0.006650
     11.03852     11.29320      9.38850        -0.001589      0.013329     -0.007223
      8.36603      2.66948      2.53791        -0.002538     -0.006605     -0.012680
      4.80613     10.99344      8.31138         0.000455      0.004879     -0.002287
      8.67891      7.54915     11.11315         0.003928     -0.004339     -0.006827
      7.60073     10.93657     11.09337         0.006000     -0.010439      0.005512
      7.23099      6.33527      1.84179         0.002659     -0.004178      0.008467
 -----------------------------------------------------------------------------------
    total drift:                                0.007475      0.004772     -0.013275
```

The levels, in eV, are:

```
on the mesh  k = 0.0000 0.0000 0.0000  highest filled 3.5355  lowest empty 6.4536
on the mesh  k = 0.0000 0.5000 0.0000  highest filled 3.5123  lowest empty 6.3620
at an edge   k = 0.0000 0.0000 0.0000  highest filled 3.5355  lowest empty 6.4536
at an edge   k = 0.0000 0.3333 0.0000  highest filled 3.5176  lowest empty 6.3777
```

The gap is 6.3620 − 3.5355 = 2.8265 eV.

At a misfit of +2.0% the points were:

```
point 1
DAV:  13    -0.933212163243E+03   -0.13670E-05   -0.20633E-05  5624   0.377E-02
   1 F= -.93321216E+03 E0= -.93321216E+03  d E =-.368690E-26
  in kB     -53.83890   -55.18117   -29.44932    -1.30679    -0.11656    -1.86521
  largest force 999.6 meV/Å
point 2
DAV:  15    -0.933750121939E+03   -0.28673E-05   -0.15564E-05  5544   0.393E-02
   1 F= -.93375012E+03 E0= -.93375012E+03  d E =-.645755E-12
  in kB     -17.62380   -15.25841    -2.52751    -0.80206     0.08036     0.26111
  largest force 71.6 meV/Å
point 3
DAV:  13    -0.933755675982E+03   -0.21545E-05   -0.13286E-05  5632   0.425E-02
   1 F= -.93375568E+03 E0= -.93375568E+03  d E =-.170345E-24
  in kB     -17.17583   -15.42356    -1.95369    -0.89552    -0.05635    -0.01090
  largest force 30.3 meV/Å
point 4
DAV:  12    -0.933756128217E+03   -0.10672E-05   -0.72468E-06  4976   0.410E-02
   1 F= -.93375613E+03 E0= -.93375613E+03  d E =-.205202E-20
  in kB     -17.09714   -15.14542    -2.05034    -0.78229    -0.05352     0.09101
  largest force 9.6 meV/Å
```

The last point's cell, positions and forces are:

```
  volume of cell :     1109.63
      direct lattice vectors                 reciprocal lattice vectors
     9.808776064 -0.000187285 -0.012024999     0.101918040 -0.009020205 -0.025536957
     0.891267977 10.063302181  0.002476081    -0.000046021  0.099384654 -0.039087519
     3.207457450  4.421771712 11.239102675     0.000109055 -0.000031546  0.088956363

 POSITION                                       TOTAL-FORCE (eV/Angst)
 -----------------------------------------------------------------------------------
      9.39412      5.47534      6.31744         0.001474     -0.000691     -0.002302
     11.86266      5.03400      6.60011         0.000088      0.001019     -0.000547
      5.24007      5.24188      7.49287         0.004174      0.002024      0.006972
      5.08212     12.37003      6.40313         0.002542      0.000364      0.000026
      9.99137     11.71868      5.29060        -0.001228      0.003553      0.000422
      8.92535     10.91914      2.37200        -0.003669      0.002210     -0.001403
      2.39849      9.78465      5.14155         0.001729     -0.000409      0.000632
     11.01767      8.60938      2.31362         0.000340      0.001331      0.000969
      7.98078     10.06757      6.66163        -0.000716     -0.000782     -0.004251
      8.00076      8.45486      2.57941        -0.001847     -0.001023      0.001716
      9.33767      6.57006      3.70363         0.001000      0.004285      0.001029
     11.52923      7.24056      4.88890        -0.000239     -0.001453      0.000054
      4.49078      7.76640      5.53747        -0.000604      0.000722      0.001096
      5.34934      9.52989      7.53694        -0.000797      0.000298      0.000583
      7.69213      5.43086      8.32391        -0.002085      0.000727     -0.002580
      4.51500      4.26105      4.73089         0.001754     -0.001247      0.002684
     12.07797      3.53932      8.98234         0.000231      0.002693      0.001751
      7.17414      7.51259      6.53148        -0.000424     -0.001008      0.000531
      6.32090      6.06966      3.26051         0.002535     -0.002757      0.000407
     10.11061      2.60634      1.00072        -0.003486      0.000391      0.000099
     13.17564      9.33340     10.48047         0.000741     -0.000568     -0.002340
      3.32667      1.67306      3.71756         0.001818     -0.001423     -0.000307
      3.27231     10.40247      1.28063         0.000875     -0.004098     -0.000112
     11.56328     14.00455     11.19915         0.002901      0.000892     -0.001379
     10.68003     13.13003      7.84140         0.000449      0.001061      0.000834
     13.57037     11.90328     10.88886         0.000507      0.000580     -0.000821
      3.01526     11.00305      7.87372         0.000924     -0.000344      0.001109
      6.03483      7.83869      0.93160         0.004868     -0.001958      0.001452
     10.01639     10.70393      7.99174        -0.000864      0.000675     -0.000723
     10.49702      8.43465      9.58910        -0.003838     -0.000444     -0.001783
      7.73484      3.23166      0.66427         0.001345     -0.002459      0.002610
      6.07228      9.99728     10.58125        -0.000811     -0.001337      0.000343
      3.23171      7.56617      0.88026        -0.001178      0.000159     -0.003467
      5.34901      3.34685      2.50447        -0.000075      0.000150      0.000328
      5.55250      6.89080      9.91216         0.001072      0.003025     -0.003371
     10.63998      1.80194      3.23771         0.000679      0.001977     -0.001065
      5.50684      5.30170      0.53580         0.000659      0.000465     -0.001276
      8.03470      8.77129      9.18042         0.001757     -0.000486      0.000531
      3.82010      4.30186      6.59638        -0.003604     -0.003871      0.000266
      6.08229      8.55770      9.18671         0.001761     -0.008845      0.001671
     12.03954     11.75691      5.20145        -0.004888     -0.006646      0.003909
      7.32872     10.04730      1.54834         0.001739      0.000799      0.001370
      2.77586      8.22164      6.31920         0.002749      0.000436     -0.001756
     10.66610      5.42498      4.76092         0.003521      0.005181     -0.004855
      5.98934      5.11677      9.32424        -0.003229      0.006685     -0.006096
      9.76335      8.51362      3.85268        -0.000234     -0.006004     -0.001171
     10.51609      4.91982      8.07866        -0.001767     -0.001898      0.002428
      3.19893      8.80280      2.45003        -0.004058      0.001436      0.001666
      7.18204      5.53169      6.38719        -0.004533      0.004856      0.001507
      6.12153      8.96804      5.73390         0.000958     -0.000283      0.000503
      9.29802      8.79229      7.68559        -0.000843      0.003327     -0.001831
      4.62260      5.13911      2.89576        -0.001707     -0.002084      0.001297
     13.52991     13.87069     10.90320        -0.003871      0.000665      0.001095
      8.85425     11.90632      6.83593         0.000706     -0.005585      0.003936
      1.33883      5.90101      0.55768         0.001097      0.001897     -0.001966
     12.35381      7.57178     10.40930         0.001096     -0.000587      0.001072
      5.06310      2.35203      4.32325         0.000169      0.001720     -0.000363
      2.28215      2.19633      1.88625         0.003362      0.000139      0.004082
     11.51121     11.76646      9.12811        -0.001445      0.002472     -0.000821
      8.73655      2.67739      2.49256        -0.000741     -0.001980     -0.000978
      4.92957     11.44312      8.12510        -0.001480     -0.000774      0.001912
      9.05811      7.91604     10.90410         0.000208      0.000509     -0.003555
      7.84440     11.33770     10.85999         0.003307     -0.001711     -0.000613
      7.43374      6.64159      1.74385        -0.000868      0.004034     -0.001158
 -----------------------------------------------------------------------------------
    total drift:                                0.001736     -0.018626      0.017101
```

The levels, in eV, are:

```
on the mesh  k = 0.0000 0.0000 0.0000  highest filled 2.9315  lowest empty 6.0022
on the mesh  k = 0.0000 0.5000 0.0000  highest filled 2.9212  lowest empty 5.8891
at an edge   k = 0.0000 0.0000 0.0000  highest filled 2.9315  lowest empty 6.0021
at an edge   k = 0.0000 0.3333 0.0000  highest filled 2.9238  lowest empty 5.9138
```

The gap is 5.8891 − 2.9315 = 2.9576 eV.

The stress that the unstrained cell keeps does work on any strain, which would favour one sign. So the strain energy is the energy less V₀ σ₀:ε, where ε is the whole strain of the relaxed cell. Together, the points are:

| misfit (%) | energy (meV/atom) | strain energy (meV/atom) | from the elastic tensor (meV/atom) | mean tension in the plane (GPa) | strain along the normal (%) | space group | gap (eV) |
| --- | --- | --- | --- | --- | --- | --- | --- |
| -2.0 | 3.40 | 3.44 | 3.26 | -1.685 | 1.22 | P1 | 2.826 |
| 0.0 | 0.00 | 0.00 | 0.00 | 0.000 | 0.00 | P1 | 2.898 |
| 2.0 | 3.11 | 3.08 | 3.26 | 1.400 | -0.95 | P1 | 2.958 |

The elastic tensor gives this plane a biaxial modulus M of 77.5 GPa, an energy of M e² per volume, and a strain along the normal of -0.55 e. The strain energies depart from that as the response stops being linear.

A strain can split a band edge or change which band it is, so the gap's slope is given for each side, from the unstrained point and the nearest other. For each 1% by which the misfit rises it is +36 meV when squeezed and +30 meV when stretched.

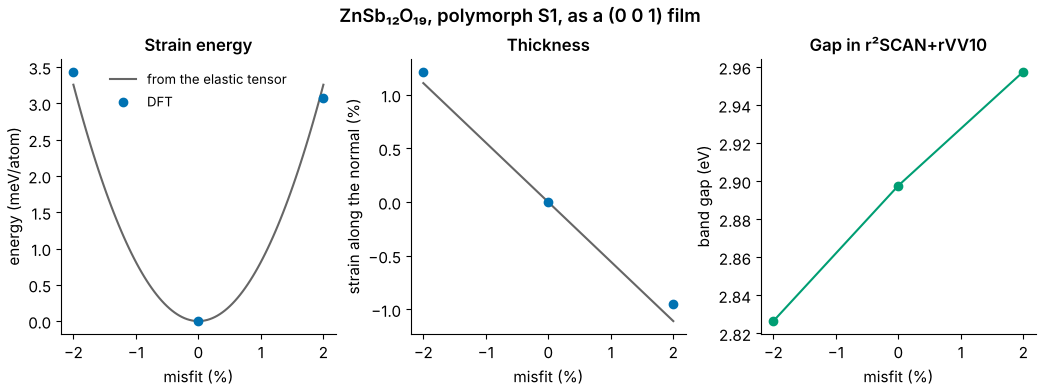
The strain energy of polymorph S1 when its (0 0 1) plane is stretched or squeezed equally in all directions (left), and its strain along the normal (middle) and its gap in DFT (right). The grey lines are what the elastic tensor predicts.

The fitted bulk modulus, 23.5 GPa, disagrees with the 26.4 GPa that the elastic tensor gives for a small pressure, so the fit describes the range rather than the crystal at rest.

### How far to trust it

The error bars are those of the fits, and leave out the functional's error and the effect of temperature. These runs follow this polymorph alone, in its own cell and symmetry, so they would miss most transitions. These gaps are those of r²SCAN+rVV10, which are usually too small, so their changes mean more than their sizes.

## Ideal strength of ZnSb12O19, polymorph S1

The ideal strength is the highest stress that a perfect crystal bears before it gives way. A real one fails at its flaws far sooner, but the ideal strength sets the limit, and shows which bonds go first and whether shear or tension is the easier way to fail.

The settings and the unstrained structure are those of the elastic constants: VASP with plane waves up to 600 eV and r²SCAN+rVV10, in a cell of 64 atoms with a 2×2×2 k-mesh. There is no spin polarisation or spin–orbit coupling. A load is applied in steps, each to the last one's relaxed cell. One strain is imposed, and the other five and the atoms relax until those stresses match the unstrained cell's, to forces under 10 meV/Å, or 20 after eight points. A relaxation starts from a guess in the open learned potential PET-OMat, where that stays near the start. That guess could break a bond too soon, so where the stress falls by over 3% straight after its highest, the step is done again without it. A load ends once its stress has fallen by about 2% from its highest, or after twelve steps, or at a step that doesn't settle. So only the first peak is found, which may be a slip or a change of structure rather than a fracture. The first pull is across the most widely spaced planes. The shear slides the most widely spaced planes along their shortest repeat, in one sense only. The cell keeps whatever symmetry the load leaves it, so a weaker way of failing that breaks that symmetry, or needs a larger cell, would be missed. The numbers of k-points and of points in the Fourier grids stay as they were, so along a stretch the k-mesh gets finer and the grids coarser.

For each point the listings have VASP's last cycle, its energy in eV and its stress, and then the largest force. The stress is in kbar, in the order xx, yy, zz, xy, yz, zx, and is positive in compression. In the tables it is multiplied by −0.1 and resolved on the load. It is the true stress, and the strain is the engineering one. Normal stresses first have the finite basis's offset taken off, which is 0.210 GPa, with tension positive, times the unstrained volume over the cell's own. The unstrained cell keeps a stress of 0.010 0.006 0.001 0.002 -0.005 0.000 GPa, with tension positive and in the order xx, yy, zz, yz, xz, xy. Indices are the conventional cell's, and Cartesian directions refer to the frame that has x along a and y in the plane of a and b. The unstrained cell's last point was:

```
DAV:  14    -0.933955461507E+03   -0.33091E-07   -0.28162E-07  3392   0.724E-03
   1 F= -.93395546E+03 E0= -.93395546E+03  d E =-.499881E-24
  in kB      -2.20034    -2.16222    -2.10580    -0.00067    -0.02252     0.05408
```

Gaps are followed on the k-mesh alone, whose points are in the calculated cell's reciprocal vectors, so the true one may be smaller.

The levels, in eV, are:

```
on the mesh  k = 0.0000 0.0000 0.0000  highest filled 3.2303  lowest empty 6.2357
on the mesh  k = 0.0000 0.5000 0.0000  highest filled 3.2177  lowest empty 6.1280
```

The gap is 6.1280 − 3.2303 = 2.8977 eV.

### The pull across (0 0 1)

In Cartesian axes the pull is along (0.00, 0.00, 1.00). Each step adds a strain of 4% to the last cell.

Step 1:

```
point 1
DAV:  15    -0.932944978378E+03   -0.16173E-06   -0.62084E-06  4744   0.269E-02
   1 F= -.93294498E+03 E0= -.93294498E+03  d E =-.732356E-25
  in kB     -32.28359   -25.35606   -73.70846     1.92795     3.16707     2.36426
  largest force 1387.8 meV/Å
point 2
DAV:  16    -0.933750644294E+03   -0.10107E-05   -0.15093E-05  5456   0.368E-02
   1 F= -.93375064E+03 E0= -.93375064E+03  d E =-.101726E-20
  in kB      -0.86695    -1.42245    -8.91618    -0.01462     0.03503    -0.05627
  largest force 265.2 meV/Å
point 3
DAV:  13    -0.933767587380E+03    0.22521E-06   -0.25756E-05  6672   0.432E-02
   1 F= -.93376759E+03 E0= -.93376759E+03  d E =-.605493E-11
  in kB      -1.92246    -1.88624   -16.53715     0.06255     0.00271    -0.14654
  largest force 120.7 meV/Å
point 4
DAV:  12    -0.933770282163E+03    0.24452E-05   -0.22556E-05  6504   0.572E-02
   1 F= -.93377028E+03 E0= -.93377028E+03  d E =-.594636E-32
  in kB      -2.29651    -2.30867   -16.00627    -0.04285    -0.02203     0.19871
  largest force 41.8 meV/Å
point 5
DAV:  12    -0.933770296792E+03    0.15760E-05   -0.93107E-06  5144   0.441E-02
   1 F= -.93377030E+03 E0= -.93377030E+03  d E =-.205245E-25
  in kB      -2.28629    -2.13201   -14.74647     0.01090    -0.09219     0.07048
  largest force 48.7 meV/Å
point 6
DAV:  10    -0.933771061634E+03    0.10666E-05   -0.19616E-05  6224   0.663E-02
   1 F= -.93377106E+03 E0= -.93377106E+03  d E =-.322032E-24
  in kB      -2.06836    -2.06971   -15.14727     0.00610    -0.05267     0.07448
  largest force 16.8 meV/Å
point 7
DAV:   9    -0.933771131942E+03   -0.16667E-05   -0.71154E-06  4848   0.529E-02
   1 F= -.93377113E+03 E0= -.93377113E+03  d E =-.670928E-23
  in kB      -2.20271    -2.17387   -15.34984    -0.00765    -0.00073     0.01612
  largest force 11.9 meV/Å
point 8
DAV:   8    -0.933771152312E+03   -0.22654E-05   -0.15630E-05  5672   0.647E-02
   1 F= -.93377115E+03 E0= -.93377115E+03  d E =-.745244E-22
  in kB      -2.18849    -2.13737   -15.23772     0.00178    -0.07450     0.06376
  largest force 8.7 meV/Å
```

The last point's cell, positions and forces are:

```
  volume of cell :     1108.15
      direct lattice vectors                 reciprocal lattice vectors
     9.550131982  0.026081543 -0.021462677     0.104682054 -0.009444433 -0.024176555
     0.894714396  9.833024655  0.032808600    -0.000362569  0.101856400 -0.037554001
     3.121901158  4.366115269 11.811920506     0.000191218 -0.000300076  0.084720618

 POSITION                                       TOTAL-FORCE (eV/Angst)
 -----------------------------------------------------------------------------------
      9.11443      5.40246      6.62846         0.000098     -0.000808      0.000394
     11.56000      4.97608      6.91770        -0.001437      0.000407     -0.000011
      5.05684      5.16244      7.88923         0.000388     -0.001248      0.002024
      5.03458     12.08593      6.72830        -0.000463     -0.000194     -0.000735
      9.74384     11.55253      5.64132        -0.001270     -0.000704     -0.000054
      8.65819     10.71585      2.51543         0.000586     -0.000198     -0.000583
      2.38437      9.57885      5.43244         0.000342     -0.000999      0.000176
     10.74820      8.37005      2.49594         0.001697     -0.000326     -0.000470
      7.80142      9.87970      7.06196        -0.001088     -0.000978     -0.000387
      7.82993      8.28192      2.65882         0.001598      0.001024      0.001189
      9.04063      6.42749      3.94961         0.000006     -0.000160      0.000087
     11.22694      7.10077      5.14737        -0.000265      0.001212      0.002560
      4.42862      7.55872      5.91483        -0.001861      0.000402      0.000382
      5.21899      9.35422      7.95398        -0.000017     -0.001507      0.000640
      7.50251      5.32752      8.68461        -0.000354      0.000186     -0.000595
      4.37398      4.17953      4.93135         0.000200      0.001366     -0.001805
     11.73666      3.59670      9.48663        -0.001855     -0.001076     -0.002954
      7.05336      7.40185      6.91889        -0.000642      0.000066      0.000369
      6.11798      5.98970      3.37406        -0.000570     -0.000566     -0.000237
      9.88308      2.57530      1.11160         0.000301      0.000392      0.000228
     12.85693      9.14725     10.99215         0.000452      0.000686     -0.000257
      3.29206      1.58352      3.93288         0.001543     -0.000735      0.000966
      3.23638     10.13851      1.47542        -0.000284     -0.001127      0.000409
     11.24664     13.86250     11.79570        -0.001048      0.000432      0.001362
      9.53131      3.08584      8.22135        -0.001319     -0.001400      0.000456
     13.19737     11.72706     11.44902         0.001169     -0.000778      0.000077
      2.97669     10.84643      8.32277        -0.000507     -0.000007      0.000421
      5.95917      7.70130      0.99864         0.000467     -0.000300      0.000288
      9.79367     10.50938      8.40672        -0.000182      0.001295     -0.000170
     10.26704      8.23683     10.12226        -0.000312     -0.000517      0.000240
      7.50884      3.15541      0.67377        -0.000497      0.001752     -0.003641
      5.93325      9.86389     11.09458         0.000551      0.001191     -0.000248
      3.17396      7.36192      0.97591         0.000330     -0.000182     -0.000349
      5.30555      3.23875      2.72759         0.001224      0.001014     -0.001962
      5.35885      6.76958     10.33317         0.000065      0.001061      0.000490
     10.34236      1.82750      3.43728         0.000619      0.000049      0.000508
      5.38026      5.18161      0.53881         0.000227      0.000766     -0.000305
      7.82822      8.65351      9.65755        -0.000629     -0.000204     -0.000661
      3.75978      4.22481      6.82766        -0.000010      0.000354     -0.000736
      5.87131      8.45692      9.66383        -0.000097     -0.000086     -0.001106
     11.77402     11.56730      5.43340        -0.001049      0.003395     -0.001165
      7.08934      9.83813      1.60067         0.001491     -0.003116     -0.004070
      2.68916      8.02171      6.62943         0.000245      0.007110      0.001609
     10.35037      5.30768      5.04505         0.000909      0.001727      0.001547
      5.81562      5.01658      9.71344         0.000813     -0.000618     -0.001417
      9.48061      8.37973      4.01424         0.000690     -0.000110      0.002658
     10.24493      4.94168      8.42125        -0.002892      0.000486     -0.003743
      3.17229      8.52144      2.60639         0.001929      0.002695      0.002691
      6.96058      5.43753      6.74603        -0.002566     -0.004152      0.001251
      5.99180      8.84898      6.13023        -0.001956     -0.006456      0.000869
      9.05972      8.60700      8.13366        -0.002330     -0.003089      0.002735
      4.46704      4.98688      3.06472         0.005030     -0.005105      0.004427
     13.18920     13.69010     11.43353        -0.002738      0.006258      0.000318
      8.67263     11.73408      7.23220        -0.003184     -0.003938     -0.004796
      1.31274      5.75765      0.54222         0.002512      0.008319     -0.000217
     12.05485      7.38228     11.00548         0.002190      0.003861     -0.002100
      5.01310      2.28107      4.55366         0.000453     -0.004546      0.006551
      2.24713      2.14235      2.09372        -0.001374      0.002266     -0.003489
     11.22637     11.58495      9.59019        -0.003061      0.002712     -0.003760
      8.44525      2.70576      2.53738         0.001340      0.001112     -0.003273
      4.88343     11.27773      8.50677        -0.003321     -0.001557      0.001054
      8.79191      7.78544     11.40040         0.004160     -0.002492     -0.002455
      7.68024     11.17555     11.46226         0.001528     -0.003411      0.004180
      7.28774      6.46356      1.87329         0.004019     -0.000908      0.004596
 -----------------------------------------------------------------------------------
    total drift:                               -0.005928      0.011618      0.000329
```

The levels, in eV, are:

```
on the mesh  k = 0.0000 0.0000 0.0000  highest filled 2.9529  lowest empty 6.0015
on the mesh  k = 0.0000 0.5000 0.0000  highest filled 2.9360  lowest empty 5.9034
```

The gap is 5.9034 − 2.9529 = 2.9505 eV.

Step 2:

```
point 1
DAV:  13    -0.932429594510E+03    0.11798E-05   -0.18962E-05  5544   0.362E-02
   1 F= -.93242959E+03 E0= -.93242959E+03  d E =-.160049E-24
  in kB     -30.93243   -23.86711   -82.41525     1.66192     2.52307     2.20239
  largest force 1419.6 meV/Å
point 2
DAV:  17    -0.933236719277E+03   -0.53318E-07   -0.96163E-06  5208   0.374E-02
   1 F= -.93323672E+03 E0= -.93323672E+03  d E =-.274513E-12
  in kB      -0.62762    -1.45092   -16.82950    -0.23304    -0.21419     0.51557
  largest force 274.3 meV/Å
point 3
DAV:  14    -0.933260030199E+03   -0.19009E-05   -0.16059E-05  5360   0.361E-02
   1 F= -.93326003E+03 E0= -.93326003E+03  d E =-.129658E-28
  in kB      -1.54228    -1.45722   -26.03233     0.10128     0.01280    -0.44568
  largest force 106.1 meV/Å
point 4
DAV:  12    -0.933264678759E+03    0.13469E-05   -0.19111E-05  5992   0.534E-02
   1 F= -.93326468E+03 E0= -.93326468E+03  d E =-.401890E-24
  in kB      -2.32413    -2.28557   -25.81260     0.00723    -0.06207     0.18553
  largest force 31.7 meV/Å
point 5
DAV:  12    -0.933264783333E+03   -0.11428E-05   -0.10499E-05  5184   0.380E-02
   1 F= -.93326478E+03 E0= -.93326478E+03  d E =-.361171E-21
  in kB      -2.14300    -2.03669   -24.71281    -0.00795    -0.06481     0.07622
  largest force 20.6 meV/Å
point 6
DAV:   9    -0.933265015151E+03    0.14361E-05   -0.31808E-05  7112   0.596E-02
   1 F= -.93326502E+03 E0= -.93326502E+03  d E =-.359567E-20
  in kB      -1.69816    -1.70315   -24.50697     0.00686    -0.10634     0.10379
  largest force 16.5 meV/Å
point 7
DAV:   9    -0.933264966392E+03   -0.14478E-05   -0.18434E-05  5992   0.516E-02
   1 F= -.93326497E+03 E0= -.93326497E+03  d E =-.125775E-21
  in kB      -2.48591    -2.40328   -25.38430     0.00988    -0.00191     0.00729
  largest force 7.3 meV/Å
point 8
DAV:   7    -0.933264999957E+03    0.28271E-05   -0.95953E-06  5216   0.432E-02
   1 F= -.93326500E+03 E0= -.93326500E+03  d E =-.580257E-21
  in kB      -1.70253    -1.65325   -24.84964     0.00957    -0.06392     0.06674
  largest force 9.1 meV/Å
point 9
DAV:   7    -0.933265012883E+03   -0.24059E-05   -0.14693E-05  5648   0.368E-02
   1 F= -.93326501E+03 E0= -.93326501E+03  d E =-.415513E-20
  in kB      -2.18646    -2.15684   -24.94340    -0.00023    -0.09297     0.10934
  largest force 8.2 meV/Å
```

The last point's cell, positions and forces are:

```
  volume of cell :     1141.14
      direct lattice vectors                 reciprocal lattice vectors
     9.490999558  0.043439868 -0.045044213     0.105297920 -0.009597151 -0.022963711
     0.907129140  9.799008328  0.064286320    -0.000641429  0.102349635 -0.036447389
     3.081211924  4.396312854 12.291268341     0.000389244 -0.000570484  0.081465042

 POSITION                                       TOTAL-FORCE (eV/Angst)
 -----------------------------------------------------------------------------------
      9.05987      5.46106      6.89726        -0.000551     -0.001314     -0.000880
     11.50104      4.98614      7.17433         0.002810      0.001997     -0.001154
      5.01786      5.16847      8.15512        -0.000931     -0.002084     -0.001699
      5.03391     12.06929      7.00881         0.000363     -0.002794     -0.003054
      9.69834     11.54038      5.92714         0.001147      0.001642     -0.000940
      8.59915     10.68964      2.61108        -0.000262      0.000456      0.000899
      2.38779      9.56691      5.64919         0.000053     -0.000168      0.000219
     10.68445      8.26629      2.62133        -0.000598      0.001263      0.000347
      7.77876      9.89389      7.40322        -0.001155     -0.000278     -0.000063
      7.79801      8.24403      2.72209         0.000594      0.001492     -0.000907
      8.95873      6.41862      4.16757        -0.000420     -0.000444     -0.000874
     11.16977      7.09892      5.35934        -0.000155      0.000051     -0.002110
      4.41751      7.57621      6.24449         0.000663     -0.001294     -0.001249
      5.20892      9.39369      8.31753        -0.001711     -0.001885      0.002567
      7.45543      5.34632      8.96819         0.002944     -0.002073      0.006991
      4.34504      4.18314      5.11432         0.000701     -0.002147      0.003772
     11.62888      3.65757      9.89690        -0.000593      0.001803     -0.003822
      7.01934      7.44209      7.26232         0.002036      0.000509     -0.001650
      6.02668      6.00904      3.44285        -0.002376      0.001496      0.001171
      9.81748      2.56167      1.19797         0.001650      0.002290      0.000329
     12.76189      9.13078     11.46168        -0.000123      0.000877     -0.001211
      3.27233      1.58385      4.11718         0.001319     -0.000604     -0.000715
      3.19857     10.07919      1.67154        -0.000210     -0.000581     -0.000346
     11.19272     13.89312     12.31439         0.000867      0.003376     -0.001875
      9.49403      3.14490      8.50249         0.000316     -0.000565      0.001009
     13.08245     11.73099     11.90863        -0.001584      0.000017      0.001635
      2.99004     10.89056      8.70229         0.000315      0.000097      0.000013
      5.95375      7.68663      1.03564        -0.000255      0.001458     -0.001555
      9.76092     10.53033      8.74747        -0.001075      0.000010      0.000740
     10.21144      8.22564     10.58722        -0.000979     -0.000645     -0.000297
      7.43219      3.13778      0.69213        -0.002152      0.000098     -0.003039
      5.88061      9.90239     11.54349        -0.000244      0.000679     -0.000018
      3.16824      7.31882      1.04650        -0.000626      0.000262     -0.001052
      5.29866      3.22021      2.91437         0.001872     -0.000439     -0.002566
      5.28788      6.80565     10.60251        -0.002715     -0.002521      0.001894
     10.24410      1.86382      3.59346        -0.001347      0.002325     -0.002156
      5.36443      5.18082      0.52398        -0.000788      0.001487      0.000733
      7.78010      8.73228     10.06804        -0.001640     -0.001942     -0.000640
      3.76100      4.24059      7.02685        -0.001436     -0.001660      0.002997
      5.81327      8.53297     10.07178        -0.000608     -0.000160      0.004689
     11.71113     11.56803      5.61737         0.000277      0.001086      0.003159
      7.06670      9.80435      1.64074        -0.001517      0.000940      0.000190
      2.64162      8.02755      6.87063         0.001042      0.000140      0.000173
     10.26339      5.32735      5.28623         0.000296     -0.000833     -0.000769
      5.75749      5.05754      9.99184         0.001253     -0.003814      0.005222
      9.39698      8.36550      4.11634        -0.000127     -0.000320      0.000357
     10.19253      5.00711      8.67737         0.000038      0.000754      0.002569
      3.15932      8.41657      2.72286        -0.000328      0.002724      0.000590
      6.90826      5.48692      7.03352        -0.000531     -0.001380     -0.008097
      5.95631      8.89182      6.48370         0.002923     -0.001321     -0.003851
      8.98717      8.63685      8.51988         0.000446     -0.001342      0.001782
      4.40798      4.94256      3.22757        -0.001640      0.002634     -0.006512
     13.11099     13.69231     11.87101         0.001943      0.002119      0.004262
      8.66735     11.74991      7.54105        -0.000767      0.000123      0.003339
      1.30912      5.71682      0.53365         0.000665      0.001547      0.001195
     11.94483      7.37608     11.50986         0.000447     -0.000097      0.000093
      4.99131      2.27370      4.74143         0.000047     -0.002298     -0.001010
      2.20301      2.11352      2.26567        -0.000636      0.000964     -0.001881
     11.17915     11.63854      9.94480        -0.001136     -0.000912      0.000598
      8.34120      2.72660      2.56944         0.000453      0.000865      0.003019
      4.89415     11.32640      8.81735         0.000872     -0.000908      0.000837
      8.69939      7.83742     11.82610         0.000329     -0.001434      0.000168
      7.61731     11.21580     11.97217         0.000885      0.000969      0.000130
      7.21950      6.42922      1.94368         0.001648     -0.000292     -0.001696
 -----------------------------------------------------------------------------------
    total drift:                               -0.009045     -0.000906     -0.006026
```

The levels, in eV, are:

```
on the mesh  k = 0.0000 0.0000 0.0000  highest filled 2.6985  lowest empty 5.7553
on the mesh  k = 0.0000 0.0000 0.5000  highest filled 2.6753  lowest empty 5.6526
```

The gap is 5.6526 − 2.6985 = 2.9541 eV.

Step 3:

```
point 1
DAV:  14    -0.931660524996E+03    0.10228E-05   -0.15489E-05  5400   0.290E-02
   1 F= -.93166052E+03 E0= -.93166052E+03  d E =-.982963E-14
  in kB     -29.47327   -22.48848   -88.20444     1.45057     2.01725     2.10360
  largest force 1426.8 meV/Å
point 2
DAV:  17    -0.932474417220E+03   -0.16508E-06   -0.12941E-05  5440   0.359E-02
   1 F= -.93247442E+03 E0= -.93247442E+03  d E =-.103103E-31
  in kB      -0.95154    -1.59871   -24.35166    -0.32892    -0.30416     0.64701
  largest force 300.9 meV/Å
point 3
DAV:  14    -0.932497244873E+03   -0.19766E-05   -0.25439E-05  6024   0.428E-02
   1 F= -.93249724E+03 E0= -.93249724E+03  d E =-.723323E-27
  in kB      -1.58190    -1.45537   -32.79191     0.13068     0.17819    -0.38511
  largest force 113.9 meV/Å
point 4
DAV:  13    -0.932503759457E+03    0.13166E-05   -0.20743E-05  6280   0.449E-02
   1 F= -.93250376E+03 E0= -.93250376E+03  d E =-.191067E-20
  in kB      -2.33712    -2.29842   -33.40738     0.00162    -0.09422     0.07798
  largest force 89.4 meV/Å
point 5
DAV:  11    -0.932505033513E+03    0.16053E-05   -0.22128E-05  6464   0.458E-02
   1 F= -.93250503E+03 E0= -.93250503E+03  d E =-.113431E-20
  in kB      -2.13804    -2.01359   -31.19228    -0.05141    -0.17360     0.29584
  largest force 45.7 meV/Å
point 6
DAV:  11    -0.932505691004E+03   -0.13808E-05   -0.29437E-05  6744   0.475E-02
   1 F= -.93250569E+03 E0= -.93250569E+03  d E =-.262765E-19
  in kB      -1.94616    -1.90522   -31.27964     0.00733    -0.04193     0.07185
  largest force 29.0 meV/Å
point 7
DAV:  14    -0.932505690624E+03    0.18083E-05   -0.11409E-05  5264   0.275E-02
   1 F= -.93250569E+03 E0= -.93250569E+03  d E =-.312945E-27
  in kB      -1.88865    -1.87942   -31.24299    -0.00437    -0.05716     0.05525
  largest force 30.2 meV/Å
point 8
DAV:   9    -0.932505809378E+03    0.31802E-05   -0.11100E-05  5368   0.505E-02
   1 F= -.93250581E+03 E0= -.93250581E+03  d E =-.248967E-17
  in kB      -2.02548    -2.00719   -31.70658    -0.00856    -0.01621     0.04318
  largest force 8.7 meV/Å
```

The last point's cell, positions and forces are:

```
  volume of cell :     1175.44
      direct lattice vectors                 reciprocal lattice vectors
     9.427396014  0.059693716 -0.060639048     0.105994705 -0.009749356 -0.021898625
     0.917982724  9.772850549  0.092348613    -0.000877785  0.102740575 -0.035328031
     3.049443877  4.424123618 12.790417041     0.000508856 -0.000788023  0.078334786

 POSITION                                       TOTAL-FORCE (eV/Angst)
 -----------------------------------------------------------------------------------
      9.01283      5.54200      7.15857         0.000678      0.001045      0.001961
      2.01581      4.94950      7.48343         0.001075     -0.000300     -0.000613
      4.99222      5.18162      8.43413         0.000439     -0.002168      0.000129
      5.03262     12.05470      7.32887        -0.000404      0.000345     -0.001078
      9.65919     11.51217      6.22796        -0.000478     -0.001015      0.000442
      8.52337     10.66596      2.72090         0.000770      0.000741     -0.000500
      2.40600      9.54787      5.85282        -0.001205      0.000891      0.001467
     10.60465      8.17820      2.73568         0.000448     -0.000434      0.001289
      7.73692      9.93446      7.77005        -0.000014     -0.000011      0.001987
      7.74678      8.20784      2.78951        -0.000073     -0.000675      0.001030
      8.87798      6.41684      4.38217         0.001292     -0.000264      0.000493
     11.14916      7.07736      5.53433        -0.002317      0.001821      0.001946
      4.40831      7.58926      6.60198        -0.000370      0.000764     -0.004924
      5.19562      9.42941      8.71578        -0.002768     -0.001300     -0.001831
      7.42997      5.37345      9.24247         0.000795      0.000090      0.003412
      4.33540      4.18851      5.33765         0.002658     -0.001114     -0.001809
     11.53580      3.70108     10.35201         0.000157      0.000012      0.001227
      6.98926      7.49946      7.60576        -0.002118     -0.002254      0.001304
      5.91565      6.04130      3.50652         0.005866     -0.006295     -0.001024
      9.74971      2.53218      1.30901         0.000863      0.000328     -0.000240
     12.69045      9.08685     11.96613        -0.001352     -0.000355     -0.000956
      3.25677      1.59454      4.32222        -0.000266     -0.000377      0.001250
      3.17174     10.02848      1.87091        -0.000928     -0.000750      0.001111
      8.10283      9.50604      0.07691         0.000337     -0.001025      0.000203
      9.47113      3.21471      8.79151        -0.000407      0.001974      0.000437
     12.93673     11.70863     12.42484         0.000451      0.001239     -0.001301
      3.00433     10.93610      9.11801         0.001724      0.002208      0.001133
      5.93308      7.68648      1.07159        -0.001620      0.000118      0.002187
      9.72012     10.57377      9.10143         0.000972     -0.000164      0.000607
     10.17056      8.19254     11.07913        -0.000635      0.000114      0.000989
      7.35580      3.11426      0.72291         0.000367      0.000358      0.000803
      5.83907      9.93380     12.02572        -0.000696     -0.000523      0.000113
      3.15262      7.27773      1.11883        -0.001339      0.000851     -0.001565
      5.28580      3.21680      3.12866        -0.005263      0.001141     -0.002089
      5.26023      6.83587     10.89041        -0.002683     -0.001579     -0.001017
     10.14652      1.88536      3.76817        -0.000317      0.000129      0.000158
      5.36905      5.20288      0.48614        -0.001158      0.000731      0.000713
      7.74614      8.82019     10.49905        -0.000543     -0.000058      0.000175
      3.76123      4.24377      7.26650         0.001150      0.000193     -0.001678
      5.76727      8.60589     10.51068         0.000187     -0.001727     -0.001866
     11.65443     11.56172      5.81177        -0.003009      0.001334     -0.000302
      7.03355      9.77743      1.68352         0.001141      0.000203     -0.000176
      2.58491      8.01847      7.09134         0.005224      0.002209     -0.000578
     10.17984      5.34756      5.51304        -0.000561      0.003351      0.001983
      5.72971      5.09404     10.27799         0.000471     -0.000129      0.001649
      9.30012      8.35531      4.20477         0.000195     -0.000583     -0.001369
     10.12561      5.09249      8.91259         0.001553     -0.000560     -0.000896
      3.13814      8.32048      2.83517        -0.000028     -0.000900     -0.007332
      6.84920      5.55599      7.31886         0.002814     -0.000927      0.003954
      5.90352      8.95084      6.86229         0.002468     -0.002887     -0.000784
      8.90849      8.69516      8.91056        -0.000392      0.002788      0.001863
      4.33569      4.90697      3.43548         0.005841      0.002579      0.002959
     13.04221     13.66779     12.34887        -0.003643      0.002278      0.003698
      8.66456     11.78356      7.85568         0.001684     -0.001520      0.001321
      1.30455      5.66174      0.53758        -0.001996      0.001327     -0.003048
     11.83863      7.35252     12.04365        -0.003076      0.003513      0.001942
      4.97478      2.26819      4.94779        -0.001132     -0.001399     -0.002837
      2.15237      2.08751      2.43989        -0.002724     -0.001694      0.001607
     11.12722     11.72251     10.32438         0.003469      0.002354     -0.000800
      8.23165      2.73867      2.61477        -0.000938     -0.000938     -0.001108
      4.90484     11.37261      9.16320         0.001504     -0.003100     -0.002905
      8.61520      7.89544     12.26924        -0.001361     -0.001140      0.001406
      7.54987     11.26896     12.49864        -0.001590     -0.001696      0.000767
      7.12909      6.39720      2.00410         0.000813      0.002832     -0.005088
 -----------------------------------------------------------------------------------
    total drift:                               -0.001257     -0.000907      0.011044
```

The levels, in eV, are:

```
on the mesh  k = 0.0000 0.0000 0.0000  highest filled 2.4597  lowest empty 5.4443
on the mesh  k = 0.0000 0.5000 0.5000  highest filled 2.4095  lowest empty 5.3663
```

The gap is 5.3663 − 2.4597 = 2.9066 eV.

Step 4:

```
point 1
DAV:  19    -0.930691657364E+03   -0.13840E-06   -0.23274E-06  4352   0.279E-02
   1 F= -.93069166E+03 E0= -.93069166E+03  d E =-.676215E-22
  in kB     -28.26440   -21.50988   -92.01237     1.24546     1.65811     1.98735
  largest force 1424.4 meV/Å
point 2
DAV:  17    -0.931523263322E+03   -0.49030E-06   -0.82462E-06  5272   0.264E-02
   1 F= -.93152326E+03 E0= -.93152326E+03  d E =-.533216E-21
  in kB      -1.71651    -1.83344   -31.60216    -0.14686    -0.21948     0.72124
  largest force 332.8 meV/Å
point 3
DAV:  15    -0.931553122220E+03   -0.65350E-06   -0.13290E-05  5480   0.314E-02
   1 F= -.93155312E+03 E0= -.93155312E+03  d E =-.143616E-16
  in kB      -2.13237    -2.09717   -37.52098    -0.02928     0.07131     0.05928
  largest force 197.8 meV/Å
point 4
DAV:  14    -0.931561573384E+03   -0.31810E-05   -0.27299E-05  5760   0.443E-02
   1 F= -.93156157E+03 E0= -.93156157E+03  d E =-.133563E-15
  in kB      -2.48861    -2.45191   -37.34023     0.19571    -0.02550     0.11526
  largest force 222.2 meV/Å
point 5
DAV:  12    -0.931567819538E+03    0.24328E-05   -0.15956E-05  5704   0.444E-02
   1 F= -.93156782E+03 E0= -.93156782E+03  d E =-.935878E-15
  in kB      -2.24165    -1.91792   -35.68933    -0.10910    -0.20241    -0.03445
  largest force 116.2 meV/Å
point 6
DAV:  13    -0.931567770421E+03    0.16770E-06   -0.14627E-05  5592   0.440E-02
   1 F= -.93156777E+03 E0= -.93156777E+03  d E =-.776839E-13
  in kB      -1.90598    -1.98197   -34.47394    -0.03037    -0.09626     0.42838
  largest force 94.1 meV/Å
point 7
DAV:  14    -0.931567787307E+03    0.14874E-05   -0.18548E-05  5624   0.687E-02
   1 F= -.93156779E+03 E0= -.93156779E+03  d E =-.611365E-18
  in kB      -2.07343    -2.13684   -34.63450    -0.03015    -0.10158     0.41184
  largest force 98.2 meV/Å
point 8
DAV:  13    -0.931569434360E+03    0.18030E-05   -0.15629E-05  5904   0.363E-02
   1 F= -.93156943E+03 E0= -.93156943E+03  d E =-.381869E-25
  in kB      -2.00732    -1.90933   -35.47599    -0.03789    -0.01837     0.07021
  largest force 21.8 meV/Å
point 9
DAV:  11    -0.931570505215E+03   -0.87253E-07   -0.24527E-05  6816   0.412E-02
   1 F= -.93157051E+03 E0= -.93157051E+03  d E =-.985648E-20
  in kB      -1.91476    -1.85859   -35.48019     0.01474    -0.00664    -0.04470
  largest force 16.0 meV/Å
point 10
DAV:  12    -0.931570825080E+03    0.43640E-06   -0.72448E-06  4792   0.383E-02
   1 F= -.93157083E+03 E0= -.93157083E+03  d E =-.722348E-13
  in kB      -1.98286    -1.95778   -35.30035     0.02881    -0.05837     0.04190
  largest force 17.6 meV/Å
```

The last point's cell, positions and forces are:

```
  volume of cell :     1207.46
      direct lattice vectors                 reciprocal lattice vectors
     9.324096388  0.079411944 -0.055034416     0.107209140 -0.009970856 -0.021140444
     0.928570823  9.762092403  0.104768847    -0.001077413  0.102904990 -0.034051756
     3.036751566  4.435543615 13.308204682     0.000451832 -0.000851353  0.075322264

 POSITION                                       TOTAL-FORCE (eV/Angst)
 -----------------------------------------------------------------------------------
      8.93408      5.64230      7.37845         0.001505     -0.003116      0.000433
      2.02975      5.00633      7.68532         0.000327     -0.004293     -0.001654
      4.95698      5.20390      8.73829        -0.001964      0.002062      0.003953
      5.01216     12.05119      7.70399         0.002071     -0.001990     -0.000459
      9.61960     11.42947      6.55747        -0.001769     -0.001795      0.002952
      8.37190     10.66714      2.85391         0.000206     -0.000959      0.002380
      2.48142      9.52598      6.03512         0.004535      0.001950     -0.002192
     10.47644      8.14208      2.83649        -0.003221      0.001391     -0.001182
      7.65525     10.01982      8.19287        -0.002905     -0.002034     -0.002248
      7.64482      8.18868      2.86602        -0.001604      0.002690     -0.001722
      8.77909      6.44058      4.57542         0.000017     -0.000497     -0.000297
      1.80735      6.97762      5.71609         0.000487      0.000318      0.002247
      4.41152      7.59606      6.96628         0.002803     -0.001361      0.002413
      5.15498      9.46359      9.13825         0.006133     -0.002641      0.004848
      7.41483      5.40119      9.48833         0.000273     -0.000663     -0.000388
      4.34894      4.18115      5.58172        -0.000853     -0.000355     -0.004141
     12.41899     13.46938     11.03143         0.000012     -0.003861      0.001131
      6.94816      7.58566      7.98102         0.000166     -0.001171     -0.002869
      5.78782      6.05924      3.55162         0.008469     -0.000056      0.004191
      9.64317      2.45857      1.44629        -0.001983     -0.000977      0.000011
     12.60179      8.99566     12.52215         0.003479     -0.000329     -0.001942
      3.26200      1.60070      4.53656         0.000224     -0.000361     -0.000199
      3.18359      9.98117      2.05030        -0.001804      0.002092     -0.003082
      8.06500      9.54458      0.16219        -0.001735      0.002835      0.003131
      9.47738      3.30936      9.09539        -0.003913      0.000189      0.002254
     12.69501     11.63820     13.07131        -0.001899     -0.001613      0.003093
      3.02890     10.98433      9.61255        -0.005206     -0.000273     -0.004520
      5.88039      7.69036      1.10282         0.002544      0.002332      0.004176
      9.65232     10.66183      9.49119        -0.003904     -0.002380      0.002256
     10.11282      8.11290     11.59555        -0.000784      0.001073      0.000140
      7.25001      3.08411      0.76663         0.000909      0.000336     -0.002294
      5.78456      9.96331     12.51099         0.003377      0.003839     -0.001476
      3.11390      7.23615      1.17729        -0.000647     -0.003902      0.003352
      5.26806      3.21501      3.34692        -0.001788     -0.000649      0.002563
      5.28613      6.85291     11.20996        -0.001701     -0.001387     -0.001723
     10.02575      1.87122      3.97022        -0.000464      0.001476      0.001110
      5.35167      5.23305      0.42925         0.002525     -0.001353     -0.001040
      7.70869      8.90455     10.95528        -0.001084     -0.004069      0.000223
      3.75348      4.22854      7.53179         0.001061     -0.001749     -0.008622
      5.71117      8.66745     10.95226        -0.006443     -0.001091      0.006564
      2.26318     11.47326      6.06419        -0.003175      0.000585     -0.000086
      6.94277      9.76520      1.73522         0.002619     -0.002071     -0.002724
      2.53873      7.99070      7.26771        -0.006213      0.003554      0.003682
     10.08210      5.38129      5.70306         0.000667     -0.001972     -0.000766
      5.73015      5.11876     10.57469        -0.002577      0.000785     -0.000463
      9.16467      8.37090      4.28679         0.001370     -0.000700      0.006298
     10.00275      5.22258      9.09655         0.001601      0.001429     -0.002400
      3.11495      8.23258      2.92594        -0.000610      0.000316      0.007779
      6.74314      5.66611      7.59724         0.003208     -0.000299     -0.003572
      5.83542      9.03572      7.26866        -0.000780     -0.000011     -0.001311
      8.82658      8.79694      9.32394         0.004593      0.001878     -0.000100
      4.25622      4.87134      3.66676        -0.007390     -0.001100     -0.001827
     12.96633     13.58421     12.94010         0.006405      0.003111     -0.016102
      8.65710     11.83803      8.17629         0.000449      0.000228     -0.001399
      1.29320      5.57468      0.55453        -0.001188     -0.001845      0.002388
     11.71372      7.28218     12.60758        -0.001970      0.000937     -0.000574
      4.97788      2.25958      5.14938        -0.000533      0.002231     -0.000212
      2.09761      2.04793      2.60769        -0.002931      0.002558     -0.001266
     11.04595     11.87872     10.75485         0.010412     -0.000900      0.003944
      8.07782      2.74809      2.66462         0.003010      0.004404      0.000227
      4.92284     11.42277      9.55866        -0.006999      0.011510      0.000576
      8.50858      7.93909     12.72343         0.000654     -0.001141     -0.000626
      7.47563     11.31240     13.03101         0.002223     -0.000581      0.002191
      7.02313      6.38019      2.05448         0.001701     -0.000568     -0.005027
 -----------------------------------------------------------------------------------
    total drift:                               -0.005753     -0.000588     -0.010385
```

The levels, in eV, are:

```
on the mesh  k = 0.0000 0.0000 0.0000  highest filled 2.2548  lowest empty 5.1122
on the mesh  k = 0.5000 0.5000 0.5000  highest filled 2.1879  lowest empty 5.0344
```

The gap is 5.0344 − 2.2548 = 2.7796 eV.

Step 5:

```
point 1
DAV:  14    -0.929630669648E+03    0.96639E-06   -0.17107E-05  5368   0.343E-02
   1 F= -.92963067E+03 E0= -.92963067E+03  d E =-.158245E-11
  in kB     -26.95616   -20.78188   -93.34640     1.00182     1.36011     1.82524
  largest force 1404.2 meV/Å
point 2
DAV:  17    -0.930465485597E+03   -0.29415E-05   -0.97874E-06  5256   0.305E-02
   1 F= -.93046549E+03 E0= -.93046549E+03  d E =-.191897E-22
  in kB      -2.43252    -2.02414   -34.35149    -0.17617    -0.30841     1.11506
  largest force 323.8 meV/Å
point 3
DAV:  15    -0.930495061206E+03    0.17716E-05   -0.18582E-05  5608   0.374E-02
   1 F= -.93049506E+03 E0= -.93049506E+03  d E =-.757650E-17
  in kB      -1.51559    -1.93738   -40.25036    -0.03286     0.19199    -0.15846
  largest force 175.8 meV/Å
point 4
DAV:  14    -0.930495071229E+03   -0.15158E-05   -0.14559E-05  5472   0.426E-02
   1 F= -.93049507E+03 E0= -.93049507E+03  d E =-.640713E-24
  in kB      -1.60171    -2.01491   -40.32048    -0.03050     0.18726    -0.16142
  largest force 175.8 meV/Å
point 5
DAV:  16    -0.930512137249E+03   -0.11144E-05   -0.61419E-06  4856   0.303E-02
   1 F= -.93051214E+03 E0= -.93051214E+03  d E =-.722059E-21
  in kB      -2.48864    -2.43713   -38.40183     0.10454    -0.05453     0.09993
  largest force 137.5 meV/Å
point 6
DAV:  14    -0.930514094968E+03    0.37861E-06   -0.28251E-05  6920   0.398E-02
   1 F= -.93051409E+03 E0= -.93051409E+03  d E =-.663618E-16
  in kB      -2.19524    -1.76159   -37.34207     0.03889    -0.15248     0.29130
  largest force 96.2 meV/Å
point 7
DAV:  13    -0.930518017708E+03    0.31985E-07   -0.11069E-05  5688   0.409E-02
   1 F= -.93051802E+03 E0= -.93051802E+03  d E =-.219653E-27
  in kB      -2.22088    -2.01524   -38.07704     0.02910    -0.08684     0.11111
  largest force 62.4 meV/Å
point 8
DAV:  13    -0.930519501991E+03   -0.19481E-05   -0.82447E-06  5216   0.312E-02
   1 F= -.93051950E+03 E0= -.93051950E+03  d E =-.314530E-22
  in kB      -1.73204    -1.73622   -37.89108    -0.04440     0.04727    -0.05534
  largest force 36.5 meV/Å
point 9
DAV:  12    -0.930520142018E+03    0.41001E-06   -0.53717E-06  4752   0.303E-02
   1 F= -.93052014E+03 E0= -.93052014E+03  d E =-.458547E-23
  in kB      -2.01149    -1.98757   -37.76203     0.01436     0.01048    -0.00166
  largest force 38.9 meV/Å
point 10
DAV:  11    -0.930519845008E+03    0.20867E-05   -0.30999E-05  6944   0.476E-02
   1 F= -.93051985E+03 E0= -.93051985E+03  d E =-.231116E-21
  in kB      -1.98436    -1.90215   -37.55681     0.02627    -0.05649     0.05327
  largest force 33.1 meV/Å
point 11
DAV:   9    -0.930520232233E+03    0.17426E-05   -0.14786E-05  5432   0.531E-02
   1 F= -.93052023E+03 E0= -.93052023E+03  d E =-.278348E-20
  in kB      -1.99544    -1.94797   -37.82625    -0.00963     0.00636    -0.02312
  largest force 15.5 meV/Å
```

The last point's cell, positions and forces are:

```
  volume of cell :     1235.34
      direct lattice vectors                 reciprocal lattice vectors
     9.189724653  0.085841175 -0.022875265     0.108859764 -0.010085551 -0.020742839
     0.922451041  9.744238893  0.103254159    -0.001044022  0.103069456 -0.032641184
     3.047768217  4.416285950 13.847605782     0.000187613 -0.000785194  0.072423772

 POSITION                                       TOTAL-FORCE (eV/Angst)
 -----------------------------------------------------------------------------------
      8.82297      5.69260      7.61132         0.001958      0.001310      0.001013
      2.04050      5.01290      7.86289         0.001273     -0.002897     -0.001790
      4.89978      5.18959      9.06852         0.000164      0.000177      0.000301
      4.93784     11.99680      8.17614         0.002329     -0.001367      0.001079
      9.62716     11.27037      6.92845         0.001274     -0.000400     -0.000769
      8.17772     10.69430      2.98956        -0.002785      0.000038      0.003569
      2.58786      9.46710      6.16944         0.000984      0.001624     -0.002735
     10.29330      8.10022      2.96582        -0.002087      0.003784     -0.001053
      7.57100     10.07569      8.60133         0.000375     -0.000529      0.002061
      7.49173      8.18922      3.00876        -0.001323      0.000198      0.000952
      8.64878      6.46298      4.79899        -0.000159     -0.000113     -0.000145
      1.89874      6.90619      5.84551         0.000841     -0.000377     -0.003808
      4.37969      7.59547      7.38896         0.010457     -0.004240      0.002307
      5.12113      9.47661      9.61863        -0.000267     -0.000178     -0.003613
      7.38005      5.41826      9.74335        -0.000284     -0.004881      0.001577
      4.37217      4.10157      5.84120         0.001001     -0.001018      0.001623
     12.32024     13.44886     11.65156        -0.001624      0.000145      0.000816
      6.89071      7.65591      8.34970        -0.002201     -0.001419      0.002146
      5.63442      6.07568      3.68964         0.001954     -0.004110      0.000401
      9.54428      2.34946      1.58071         0.002239     -0.004760     -0.001064
      3.35627      8.76583     13.06740        -0.000242     -0.000559     -0.000489
      3.33760      1.54063      4.70344         0.002684     -0.002216     -0.000758
      3.19077      9.89646      2.18458         0.004340      0.000513      0.000756
      7.97068      9.53403      0.28502        -0.001219      0.000487      0.001625
      9.47345      3.37107      9.45390         0.000479     -0.000996      0.000455
     12.46329     11.53092     13.70209        -0.001239     -0.001090     -0.000267
      3.02640     10.97022     10.19960         0.004317      0.003669      0.002006
      5.76127      7.68001      1.22522        -0.003585     -0.000308     -0.002232
      9.53952     10.72841      9.91476         0.002247     -0.002372      0.000279
     10.03622      8.01908     12.11556         0.000216     -0.002189     -0.000332
      7.15961      3.06422      0.79699         0.002592      0.002005      0.003953
      5.75452      9.95173     13.03440        -0.000686     -0.001996      0.001040
      3.03703      7.14521      1.26008        -0.001341     -0.001082     -0.000038
      5.26206      3.24088      3.54344        -0.002710      0.002864     -0.002868
      5.30333      6.82340     11.56280         0.000296      0.000321     -0.001021
      9.92566      1.81785      4.18007         0.000844     -0.001468      0.000754
      5.33017      5.26704      0.34676         0.001063      0.002061     -0.002638
      7.64724      8.93374     11.41363         0.001678     -0.001240      0.000101
      3.73769      4.15062      7.81645        -0.002043     -0.000055      0.002143
      5.61613      8.67817     11.43909         0.000147     -0.000348     -0.002006
      2.34433     11.40927      6.21367         0.001252      0.001571      0.002843
      6.80797      9.75896      1.82387        -0.007256      0.003600      0.000981
      2.47726      7.96308      7.42903        -0.010911      0.003143      0.010478
      9.94666      5.37982      5.92134        -0.002357      0.003445      0.003762
      5.72815      5.10328     10.88575        -0.001939     -0.002794      0.000632
      9.00565      8.37751      4.42192        -0.002226      0.001530      0.000653
      9.88603      5.30426      9.31640         0.003775     -0.004631      0.003898
      3.07119      8.13423      3.01954        -0.001754     -0.001639     -0.003334
      6.61252      5.76228      7.89183         0.002048     -0.001794      0.002571
      5.73576      9.11743      7.71253         0.004087     -0.003162     -0.001480
      8.72727      8.86186      9.74009         0.000871     -0.003961     -0.004153
      4.16458      4.83316      3.94650         0.000494      0.006584      0.001421
     12.84883     13.46286     13.56066        -0.000896      0.000734      0.000766
      8.64762     11.84943      8.48684         0.002282      0.000559      0.002504
      1.25540      5.49119      0.54493        -0.002166     -0.000483     -0.002827
     11.57535      7.18097     13.14732        -0.001004     -0.000249     -0.000626
      5.04040      2.21638      5.28534         0.004155     -0.000091      0.000576
      2.07217      1.98217      2.73524         0.001388     -0.001226      0.001763
     10.88374     11.99728     11.22611         0.003043     -0.002950     -0.000758
      7.93992      2.77166      2.68460        -0.003262      0.007742     -0.009873
      4.90731     11.44024     10.04309         0.003669     -0.001532      0.004349
      8.38012      7.97062     13.16720        -0.004258      0.006277     -0.005234
      7.40556     11.33086     13.62116        -0.006405      0.004369     -0.008634
      6.88910      6.38027      2.19798        -0.004585      0.007971     -0.003610
 -----------------------------------------------------------------------------------
    total drift:                               -0.002415     -0.005251     -0.004330
```

The levels, in eV, are:

```
on the mesh  k = 0.0000 0.0000 0.5000  highest filled 2.0839  lowest empty 4.7790
on the mesh  k = 0.5000 0.5000 0.5000  highest filled 2.0663  lowest empty 4.7091
```

The gap is 4.7091 − 2.0839 = 2.6252 eV.

Step 6:

```
point 1
DAV:  17    -0.928486078654E+03   -0.14197E-06   -0.23596E-06  4352   0.248E-02
   1 F= -.92848608E+03 E0= -.92848608E+03  d E =-.643389E-12
  in kB     -25.66497   -20.63009   -94.14936     0.68729     1.33381     1.77257
  largest force 1383.2 meV/Å
point 2
DAV:  17    -0.929321262675E+03   -0.81767E-07   -0.86268E-06  5224   0.259E-02
   1 F= -.92932126E+03 E0= -.92932126E+03  d E =-.298557E-13
  in kB      -2.41077    -2.10224   -38.26153    -0.12070    -0.44554     1.41418
  largest force 384.7 meV/Å
point 3
DAV:  17    -0.929363748315E+03   -0.51191E-06   -0.92119E-06  5256   0.273E-02
   1 F= -.92936375E+03 E0= -.92936375E+03  d E =-.396491E-25
  in kB      -2.17287    -2.40020   -42.09801    -0.28898     0.27693    -0.16904
  largest force 310.6 meV/Å
point 4
DAV:  15    -0.929380500922E+03    0.16963E-05   -0.31899E-05  5848   0.448E-02
   1 F= -.92938050E+03 E0= -.92938050E+03  d E =-.843882E-30
  in kB      -3.33338    -3.21020   -40.62568    -0.04923    -0.58770     0.83784
  largest force 485.7 meV/Å
point 5
DAV:  16    -0.929402883790E+03    0.40499E-06   -0.56339E-06  4832   0.288E-02
   1 F= -.92940288E+03 E0= -.92940288E+03  d E =-.143658E-11
  in kB      -2.66707    -2.10899   -40.39099     0.32443     0.02121     0.18929
  largest force 201.8 meV/Å
point 6
DAV:  14    -0.929423102075E+03    0.29927E-05   -0.27880E-05  6024   0.409E-02
   1 F= -.92942310E+03 E0= -.92942310E+03  d E =-.286254E-28
  in kB      -1.29554    -1.65293   -37.31238    -0.02921     0.03834     0.02328
  largest force 123.9 meV/Å
point 7
DAV:  16    -0.929424304642E+03   -0.13705E-05   -0.58089E-06  4904   0.251E-02
   1 F= -.92942430E+03 E0= -.92942430E+03  d E =-.154389E-24
  in kB      -1.45271    -2.02965   -35.93190    -0.08160     0.11882     0.11382
  largest force 170.6 meV/Å
point 8
DAV:  15    -0.929430198548E+03   -0.27155E-05   -0.13113E-05  5456   0.327E-02
   1 F= -.92943020E+03 E0= -.92943020E+03  d E =-.567637E-22
  in kB      -1.87063    -1.85083   -38.17096    -0.18532    -0.08611     0.01667
  largest force 71.8 meV/Å
point 9
DAV:  13    -0.929435148586E+03   -0.30406E-06   -0.93476E-06  5384   0.358E-02
   1 F= -.92943515E+03 E0= -.92943515E+03  d E =-.404678E-22
  in kB      -2.13796    -2.04857   -37.96955    -0.11942    -0.10203     0.02383
  largest force 38.3 meV/Å
point 10
DAV:  27    -0.929435844474E+03    0.20739E-05   -0.39122E-06  4168   0.254E-02
   1 F= -.92943584E+03 E0= -.92943584E+03  d E =-.150911E-15
  in kB      -3.41149    -3.36433   -39.24173    -0.11536    -0.10840     0.06389
  largest force 36.0 meV/Å
point 11
DAV:  21    -0.929428569204E+03    0.30637E-05   -0.16008E-05  5272   0.255E-02
   1 F= -.92942857E+03 E0= -.92942857E+03  d E =-.469342E-12
  in kB      -0.94485    -0.75150   -37.38986    -0.11102    -0.11310     0.15011
  largest force 41.5 meV/Å
point 12
DAV:  16    -0.929435618902E+03    0.65584E-06   -0.21986E-06  4352   0.256E-02
   1 F= -.92943562E+03 E0= -.92943562E+03  d E =-.476838E-28
  in kB      -1.26666    -1.15301   -37.54430    -0.07142    -0.03445     0.03828
  largest force 13.2 meV/Å
point 13
DAV:  12    -0.929436556012E+03    0.83068E-06   -0.31083E-05  6296   0.576E-02
   1 F= -.92943656E+03 E0= -.92943656E+03  d E =-.105283E-26
  in kB      -1.62319    -1.57770   -37.24901    -0.03786    -0.04001     0.11858
  largest force 14.9 meV/Å
```

The last point's cell, positions and forces are:

```
  volume of cell :     1259.05
      direct lattice vectors                 reciprocal lattice vectors
     9.039312796  0.010410754  0.089592483     0.110849833 -0.009230089 -0.021321215
     0.829002515  9.701585811  0.110138421     0.000191073  0.103414884 -0.031294941
     3.139792009  4.362551210 14.435325465    -0.000689445 -0.000731747  0.069645606

 POSITION                                       TOTAL-FORCE (eV/Angst)
 -----------------------------------------------------------------------------------
      8.72522      5.71043      7.98101         0.000776      0.002197     -0.000942
      2.06227      4.95839      8.08318         0.000876      0.002734      0.003331
      4.86178      5.08635      9.49808         0.000832     -0.000537      0.000470
      4.76997     11.87179      8.73130        -0.001919      0.000251      0.005670
      9.67019     10.98558      7.43280        -0.002260     -0.003564     -0.003852
      7.16451      0.96317      3.02001         0.000007     -0.000168     -0.001771
      2.75104      9.37471      6.42671        -0.000024      0.002134      0.003306
     10.02141      7.97475      3.22366         0.004429      0.000250      0.005890
      7.42428     10.07005      9.04535         0.004682     -0.002617      0.004641
      7.26183      8.14480      3.26392        -0.003172     -0.002082     -0.001648
      8.46139      6.43974      5.16026         0.000166      0.000477      0.001496
      1.95785      6.83053      6.04779        -0.003156      0.000040      0.002159
      4.29253      7.51328      7.89922        -0.005258      0.005619     -0.002512
      4.99825      9.40648     10.16286        -0.000534      0.001329      0.000832
      7.35743      5.35976     10.10821        -0.002373     -0.000856     -0.002356
      4.50040      3.96396      6.24225         0.000221      0.000597      0.000464
     12.09474     13.34308     12.31653         0.000182      0.000273     -0.002709
      6.77533      7.66059      8.85051         0.000649     -0.001953     -0.001153
      5.43067      6.07950      4.00711        -0.000897     -0.007026      0.004136
      0.56379      2.08013      1.70148        -0.001699     -0.000687      0.000461
      3.55058      8.59792     13.36503         0.006707     -0.003724     -0.006024
      4.39357     11.13930      5.10706        -0.000809      0.002816     -0.000429
      3.21907      9.67286      2.33384         0.000088     -0.005117     -0.003168
      7.75085      9.37573      0.46216         0.003003     -0.000698     -0.000980
      9.46830      3.34901      9.92338         0.002181      0.000106     -0.001363
     12.28956     11.32167     14.28859        -0.001313     -0.004479     -0.012125
     11.95866     10.90863     10.90985         0.003447      0.001218      0.004643
      5.50261      7.56963      1.49362        -0.002717     -0.002805      0.001198
      9.33326     10.71390     10.41475        -0.000303      0.003341     -0.006241
      9.89951      7.92859     12.67727         0.003765      0.001623     -0.006818
      7.24274      3.04285      0.85638         0.001548     -0.008814      0.005428
      5.78758      9.85355     13.64746        -0.002352     -0.000131      0.001644
      2.83994      6.92723      1.39652         0.000699      0.001865     -0.001170
      5.35590      3.27039      3.86963        -0.002526      0.003194      0.004677
      5.34847      6.66519     12.03138        -0.003112      0.000411     -0.002318
      9.95965      1.57662      4.48395         0.003234     -0.001630      0.000017
      5.26033      5.28549      0.19101        -0.006664      0.003278      0.002057
      7.47440      8.86172     11.85523         0.004754     -0.000894      0.014076
      3.72438      4.02631      8.18730         0.000452      0.003446      0.002018
      5.34738      8.56733     11.99744        -0.003267     -0.001172     -0.012669
      2.47039     11.30703      6.39477         0.009621      0.001759      0.000881
      6.62452      9.70842      2.00838         0.001103      0.004029     -0.000867
      2.40177      7.90590      7.66642         0.010574      0.000877      0.004604
      9.75385      5.31226      6.26160        -0.000728      0.000869     -0.003133
      5.74859      4.96955     11.29221         0.000692     -0.003541      0.002449
      8.77661      8.33169      4.67953         0.001960      0.003505      0.003372
      9.80615      5.28583      9.67079         0.001162      0.000087      0.005885
      2.95529      7.92135      3.15550        -0.003474      0.001756      0.001130
      6.49704      5.78336      8.30566        -0.005269     -0.001280     -0.001881
      5.57273      9.11266      8.22614        -0.002729     -0.000226     -0.003731
      8.55079      8.82979     10.16319        -0.003563     -0.002142      0.001002
      4.10378      4.70793      4.38824         0.003586      0.001491     -0.004452
     12.67700     13.25745     14.19812         0.001150      0.001921      0.002587
      8.61477     11.76747      8.84747         0.000134     -0.000266      0.008717
      1.11027      5.40407      0.44857        -0.006455      0.011800     -0.000962
     11.41368      7.04006     13.61231        -0.006377     -0.003269      0.007818
      5.25444      2.14168      5.53594         0.001653     -0.002527      0.002863
      2.18193      1.80871      2.86630         0.000364     -0.009913      0.003665
     10.60614     11.98324     11.77526        -0.004556      0.000881      0.000679
      7.97745      2.72929      2.70240        -0.003986     -0.000802     -0.009117
      4.79498     11.36758     10.60273         0.000712      0.004187     -0.004757
      8.14751      7.99570     13.57513        -0.002861      0.002579     -0.003041
      7.33368     11.29326     14.34427         0.006814     -0.000365     -0.006240
      6.66905      6.33705      2.49686         0.002128      0.000341     -0.005835
 -----------------------------------------------------------------------------------
    total drift:                                0.001169      0.001514      0.004104
```

The levels, in eV, are:

```
on the mesh  k = 0.5000 0.5000 0.0000  highest filled 1.9983  lowest empty 4.5246
on the mesh  k = 0.5000 0.5000 0.5000  highest filled 1.9946  lowest empty 4.5198
```

The gap is 4.5198 − 1.9983 = 2.5215 eV.

Step 7:

```
point 1
DAV:  20    -0.927389497686E+03   -0.21630E-05   -0.50982E-06  4448   0.347E-02
   1 F= -.92738950E+03 E0= -.92738950E+03  d E =-.426127E-14
  in kB     -24.57143   -20.83052   -93.57603     0.48619     1.22660     2.31963
  largest force 1352.3 meV/Å
point 2
DAV:  18    -0.928267795883E+03   -0.10317E-05   -0.53733E-06  4784   0.213E-02
   1 F= -.92826780E+03 E0= -.92826780E+03  d E =-.133237E-17
  in kB      -2.74761    -1.93664   -36.38586     0.02179    -0.15463     0.94546
  largest force 407.5 meV/Å
point 3
DAV:  16    -0.928321824585E+03   -0.14518E-05   -0.23405E-05  5664   0.331E-02
   1 F= -.92832182E+03 E0= -.92832182E+03  d E =-.409833E-32
  in kB      -2.20340    -2.52311   -39.18074    -0.10084     0.41170    -0.20840
  largest force 260.3 meV/Å
point 4
DAV:  16    -0.928331863171E+03   -0.94701E-06   -0.10587E-05  5320   0.315E-02
   1 F= -.92833186E+03 E0= -.92833186E+03  d E =-.408726E-29
  in kB      -2.08757    -2.33100   -39.07136     0.22884    -0.35151    -0.13723
  largest force 178.8 meV/Å
point 5
DAV:  15    -0.928357823147E+03    0.35507E-07   -0.14340E-05  5552   0.369E-02
   1 F= -.92835782E+03 E0= -.92835782E+03  d E =-.379985E-31
  in kB      -1.77403    -2.25607   -36.49781     0.36588    -0.09472    -0.04079
  largest force 137.8 meV/Å
point 6
DAV:  17    -0.928383845676E+03   -0.14699E-05   -0.12231E-05  5384   0.299E-02
   1 F= -.92838385E+03 E0= -.92838385E+03  d E =-.126567E-10
  in kB      -1.72052    -2.07535   -33.43879     0.48683     0.28157     0.13990
  largest force 242.4 meV/Å
point 7
DAV:  14    -0.928383849498E+03   -0.70260E-06   -0.60625E-06  4800   0.301E-02
   1 F= -.92838385E+03 E0= -.92838385E+03  d E =-.215490E-29
  in kB      -1.72917    -2.09273   -33.44855     0.48945     0.28701     0.13991
  largest force 241.0 meV/Å
point 8
DAV:  16    -0.928433200353E+03   -0.68393E-06   -0.13666E-05  5896   0.697E-02
   1 F= -.92843320E+03 E0= -.92843320E+03  d E =-.109269E-12
  in kB      -2.45131    -1.84535   -33.91830     0.15888     0.24864     0.18364
  largest force 73.4 meV/Å
point 9
DAV:  17    -0.928469695858E+03   -0.19936E-05   -0.12222E-05  5600   0.299E-02
   1 F= -.92846970E+03 E0= -.92846970E+03  d E =-.252422E-21
  in kB      -2.78210    -1.90768   -33.96301    -0.04260     0.27628     0.01786
  largest force 120.0 meV/Å
point 10
DAV:  16    -0.928483223889E+03   -0.27668E-05   -0.16362E-05  5384   0.356E-02
   1 F= -.92848322E+03 E0= -.92848322E+03  d E =-.109513E-15
  in kB      -2.86941    -2.88427   -35.37029    -0.52617    -0.05089    -0.13379
  largest force 239.2 meV/Å
point 11
DAV:  16    -0.928509261547E+03    0.21330E-06   -0.95320E-06  5152   0.276E-02
   1 F= -.92850926E+03 E0= -.92850926E+03  d E =-.298219E-12
  in kB      -2.56141    -2.31476   -33.87269    -0.19334    -0.20309     0.16048
  largest force 205.2 meV/Å
point 12
DAV:  15    -0.928531978394E+03    0.12994E-05   -0.27597E-05  5776   0.423E-02
   1 F= -.92853198E+03 E0= -.92853198E+03  d E =-.271204E-29
  in kB      -1.50634    -1.65779   -31.45109     0.50325    -0.19108     0.10288
  largest force 251.0 meV/Å
point 13
DAV:  15    -0.928531977654E+03    0.63727E-06   -0.77026E-06  4872   0.327E-02
   1 F= -.92853198E+03 E0= -.92853198E+03  d E =-.625914E-31
  in kB      -1.51763    -1.66459   -31.45350     0.50557    -0.19422     0.10416
  largest force 250.4 meV/Å
point 14
DAV:  16    -0.928576568119E+03    0.17160E-05   -0.12509E-05  5424   0.401E-02
   1 F= -.92857657E+03 E0= -.92857657E+03  d E =-.520657E-22
  in kB      -3.16783    -2.49953   -33.26660    -0.02693     0.14013     0.13993
  largest force 121.3 meV/Å
point 15
DAV:  17    -0.928623790809E+03    0.12798E-05   -0.95794E-06  5280   0.285E-02
   1 F= -.92862379E+03 E0= -.92862379E+03  d E =-.216367E-13
  in kB      -3.04584    -2.74465   -33.21130     0.11063     0.16565     0.00059
  largest force 194.3 meV/Å
point 16
DAV:  15    -0.928666744160E+03   -0.98317E-06   -0.18371E-05  5600   0.367E-02
   1 F= -.92866674E+03 E0= -.92866674E+03  d E =-.208773E-12
  in kB      -2.81917    -2.98891   -32.98467     0.03479    -0.10725     0.24813
  largest force 257.8 meV/Å
point 17
DAV:  16    -0.928712950540E+03   -0.63544E-06   -0.15948E-05  5456   0.320E-02
   1 F= -.92871295E+03 E0= -.92871295E+03  d E =-.672908E-14
  in kB      -2.24053    -3.18399   -31.04133     0.09424    -0.60747     0.76511
  largest force 257.6 meV/Å
point 18
DAV:  15    -0.928751448614E+03   -0.24389E-05   -0.14403E-05  5528   0.330E-02
   1 F= -.92875145E+03 E0= -.92875145E+03  d E =-.959853E-14
  in kB      -3.84767    -3.87271   -31.99893     0.54834    -0.47543     0.73803
  largest force 459.5 meV/Å
point 19
DAV:  19    -0.928751477316E+03    0.12190E-05   -0.39561E-06  4400   0.262E-02
   1 F= -.92875148E+03 E0= -.92875148E+03  d E =-.107682E-27
  in kB      -3.86824    -3.89628   -32.02832     0.55775    -0.47416     0.73911
  largest force 458.9 meV/Å
point 20
DAV:  14    -0.928807592558E+03    0.26179E-07   -0.23678E-05  5872   0.367E-02
   1 F= -.92880759E+03 E0= -.92880759E+03  d E =-.288371E-24
  in kB      -2.34616    -2.51477   -30.26204     0.42012    -0.16770     0.36267
  largest force 115.7 meV/Å
point 21
DAV:  16    -0.928844128638E+03    0.55422E-06   -0.91987E-06  5336   0.283E-02
   1 F= -.92884413E+03 E0= -.92884413E+03  d E =-.777746E-22
  in kB      -2.86251    -2.55168   -29.70696     0.59354     0.10685     0.15920
  largest force 192.6 meV/Å
```

The last point's cell, positions and forces are:

```
  volume of cell :     1282.39
      direct lattice vectors                 reciprocal lattice vectors
     8.788386049  0.149200069  0.146214530     0.114314591 -0.010527690 -0.020996726
     0.958928481  9.794249550  0.309986269    -0.001218137  0.103236816 -0.032127338
     3.213495893  4.742540763 15.117665098    -0.001080646 -0.002015040  0.067009624

 POSITION                                       TOTAL-FORCE (eV/Angst)
 -----------------------------------------------------------------------------------
      8.34763      5.85359      8.26151         0.039512      0.005381      0.001510
     10.79637      5.69408      8.58836        -0.027625      0.035660     -0.005624
      4.54848      5.29480     10.00922        -0.017597      0.004684      0.006128
      4.77796     12.22328      9.17623         0.005227      0.003601      0.010383
      9.59984     10.99509      8.13643         0.001895     -0.015652      0.002675
      7.21629      1.08601      2.54994         0.047265      0.033302     -0.033561
      3.23956      9.80480      7.48014         0.001937     -0.010250      0.058842
      9.91482      8.30138      3.81285         0.021325      0.003687      0.032491
      7.30799     10.36627      9.73199         0.010190      0.003286      0.009194
      7.20762      8.65165      3.89410         0.008945      0.008159      0.013131
      8.18638      7.03877      5.62924        -0.006916      0.006413      0.005331
     10.43069      7.74570      6.80863        -0.004373      0.030984      0.005345
      4.35305      7.63226      8.30607         0.017030     -0.004020      0.001136
      4.79488      9.60816     10.41289         0.024615      0.009336     -0.015361
      7.08172      5.35201     10.41902         0.020693      0.025082      0.106511
      4.28854      4.29568      6.76226        -0.011380     -0.002085     -0.008828
     10.91537      4.32889     12.77926         0.001854      0.016697      0.012976
      6.66396      7.78512      9.45537         0.016192     -0.007281      0.025443
      5.54641      6.29967      4.84080         0.005538      0.004794      0.010699
      0.80873      2.47148      2.05980        -0.130185      0.054072      0.018181
      3.94122      9.08059     13.53988         0.006097      0.033354     -0.006781
      4.49552     11.57144      5.96192         0.014784      0.011631      0.033732
      3.33848      9.82880      2.81526        -0.022696      0.023098     -0.006852
      7.73242      8.86548      0.78623         0.011313     -0.005488     -0.015656
      9.45342      3.79776     10.29552         0.011032      0.043702      0.023709
      4.06737     11.86474     14.36236         0.006968     -0.034372      0.002738
     11.84936     11.49174     11.61379         0.018564      0.004708     -0.006610
      5.71188      7.58470      2.24589        -0.002611     -0.012067     -0.005097
      9.17654     11.23705     11.12440         0.003794     -0.013827      0.003178
      9.60002      9.07361     13.18948        -0.007392      0.011607     -0.012234
     10.82184      7.32795     15.17367         0.011795      0.025300      0.050163
      6.28031     10.18053     14.80939        -0.031989     -0.033071      0.008320
      3.02190      7.01626      1.95310         0.020308      0.016179      0.018758
      5.58048      3.44963      4.65951        -0.044990     -0.010072     -0.104213
      5.28450      6.73102     12.46415         0.009938     -0.006525      0.008836
      1.96751     11.11094      5.12961         0.013724     -0.012390     -0.021826
      5.47825      5.40402      0.50609        -0.031619      0.017398     -0.004895
      7.13646      9.34095     12.46242        -0.003827     -0.024025     -0.004174
      3.41315      4.28473      8.65447        -0.013537      0.013116     -0.008380
      5.36326      8.53651     11.99228         0.018634      0.024918     -0.022653
      2.57661     11.58349      6.99876         0.003993     -0.007138      0.022409
      6.66467      9.72436      2.19642        -0.020488     -0.045254     -0.016976
      2.47455      8.24689      8.38808         0.006123      0.043247      0.013336
      9.62870      5.91159      6.72475        -0.039740     -0.013876      0.024185
      5.55191      5.01122     11.70258        -0.005336     -0.001461     -0.004499
      8.78912      8.93702      5.26599        -0.003494     -0.013998      0.004467
      9.27921      5.73825     10.06090        -0.021463     -0.038731     -0.029382
      3.09407      8.06635      3.64665        -0.023375      0.001504     -0.033733
      6.07211      6.04359      8.69583        -0.015755     -0.023825     -0.016514
      5.67707      9.26913      8.59673        -0.024296     -0.007822      0.002818
      8.57887      9.31917     11.07864        -0.013215      0.019349      0.016326
      4.22892      4.87029      4.81644         0.040585     -0.050133      0.019939
     12.61546     13.93600     14.90793         0.015627     -0.011112     -0.001409
      8.49354     11.98411      9.37531        -0.006546     -0.009267     -0.013127
      4.37038     10.15714     15.22662         0.044460      0.053670     -0.047516
     11.23287      7.90907     13.35542        -0.011893     -0.053995     -0.033148
      5.16478      2.46589      6.37535        -0.014799      0.009780     -0.008110
      2.20946      1.82880      3.30456        -0.059888     -0.019296     -0.039544
     10.54713     12.67441     12.41114         0.009721      0.014745     -0.015793
      7.67745      2.90683      2.05039         0.158369     -0.082863     -0.071800
      4.93518     11.54671     11.01054        -0.034244      0.005556     -0.020028
      7.82889      8.83093     14.40137         0.002502      0.039463      0.036409
      4.52786      7.14154      0.64483        -0.000833     -0.078962      0.012316
      7.02324      6.65041      3.60927         0.001550     -0.008607      0.012709
 -----------------------------------------------------------------------------------
    total drift:                               -0.011977     -0.018577      0.044823
```

The levels, in eV, are:

```
on the mesh  k = 0.0000 0.0000 0.0000  highest filled 1.8616  lowest empty 4.4700
on the mesh  k = 0.0000 0.5000 0.0000  highest filled 1.8584  lowest empty 4.4471
```

The gap is 4.4471 − 1.8616 = 2.5855 eV.

The table follows the longest of each kind of bond that the unstrained crystal has, which are the contacts within 1.2 times an atom's nearest distance and under 1 Å longer than the sum of the covalent radii, or else under 1.1 times that sum, counting only a cation's distances to anions. Together, the steps are:

| strain (%) | stress (GPa) | energy (meV/atom) | volume (Å³/atom) | space group | gap on the mesh (eV) | longest Sb–O (Å) | longest Zn–O (Å) |
| --- | --- | --- | --- | --- | --- | --- | --- |
| 0.00 | 0.001 | 0.00 | 16.825 | P1 | 2.898 | 2.305 | 2.036 |
| 4.00 | 1.320 | 2.88 | 17.315 | P1 | 2.950 | 2.356 | 2.038 |
| 8.16 | 2.296 | 10.79 | 17.830 | P1 | 2.954 | 2.438 | 2.045 |
| 12.49 | 2.978 | 22.65 | 18.366 | P1 | 2.907 | 2.559 | 2.056 |
| 16.99 | 3.343 | 37.26 | 18.867 | P1 | 2.780 | 2.803 | 2.058 |
| 21.67 | 3.600 | 53.68 | 19.302 | P1 | 2.625 | 3.135 | 2.075 |
| 26.53 | 3.545 | 70.61 | 19.673 | P1 | 2.522 | 3.356 | 2.152 |
| 31.63 | 2.794 | 79.86 | 20.037 | P1 | 2.586 | 4.305 | 3.388 |

At step 7 the atoms were still moving when the relaxation stopped, with a force of 193 meV/Å, so that row is no relaxed state. In the relaxed steps the other five stresses stay within 0.028 GPa of the unstrained cell's. The first step's rise in stress over its strain is 33.0 GPa, where the elastic tensor, calculated separately, gives 37.7 for a very small one. The work of a step is the mean of stress times volume at its two ends, times its logarithmic strain, summed over the components. Up to step 5 that comes to 52.9 meV per atom, against a rise in energy of 53.7.

The highest stress is 3.60 GPa, at step 5, so the peak lies at a strain between 17.0 and 26.5%. If the curve bends downwards, no step rises by more than the one before it, so the peak is at most 2 × 3.600 − 3.343 = 3.86 GPa. The strength is then 3.60 to 3.86 GPa. At step 6 the bond that has stretched most in proportion, which need not be the longest, is Sb–O, from 2.26 Å at rest to 3.36. By the last relaxed step a new bond has formed, Zn–O, from 2.99 Å at rest to 2.26, so the structure is rearranging and not only stretching. A contact that was no bond at rest counts as a new one once it comes from beyond 1.25 to within 1.15 times its atom's nearest distance at rest, or from beyond 1.5 to within 1.2, if it is then under 1 Å longer than the sum of the covalent radii.

### The shear on (0 0 1) along [1 0 0]

In Cartesian axes the plane's normal is (0.00, 0.00, 1.00), and the side that it faces slides along (1.00, 0.00, 0.00). Each step adds a strain of 5.3% to the last cell.

Step 1:

```
point 1
DAV:  13    -0.933268069109E+03    0.28613E-06   -0.14599E-05  5472   0.428E-02
   1 F= -.93326807E+03 E0= -.93326807E+03  d E =-.117905E-12
  in kB      -1.58922    -2.72043    -1.14345    -0.16469    -0.19266    -6.63225
  largest force 269.5 meV/Å
point 2
DAV:  15    -0.933473605455E+03   -0.39530E-06   -0.16735E-05  5488   0.398E-02
   1 F= -.93347361E+03 E0= -.93347361E+03  d E =-.143656E-12
  in kB      -2.90939    -3.12690    -2.60741    -0.38663    -0.44736    -8.25560
  largest force 171.5 meV/Å
point 3
DAV:  15    -0.933619950182E+03   -0.29075E-05   -0.28477E-05  5824   0.425E-02
   1 F= -.93361995E+03 E0= -.93361995E+03  d E =-.109029E-11
  in kB      -4.55618    -4.29241    -3.96091    -0.26335    -0.16789    -9.33564
  largest force 210.2 meV/Å
point 4
DAV:  16    -0.933714516829E+03   -0.29372E-05   -0.19376E-05  5672   0.351E-02
   1 F= -.93371452E+03 E0= -.93371452E+03  d E =-.982952E-12
  in kB      -4.94882    -4.11418    -4.01219    -0.20711     0.18853   -10.38943
  largest force 207.7 meV/Å
point 5
DAV:  15    -0.933729591598E+03   -0.24319E-05   -0.19339E-05  5912   0.552E-02
   1 F= -.93372959E+03 E0= -.93372959E+03  d E =-.507173E-30
  in kB      -2.81916    -3.07343    -2.62018    -0.36850     0.11570   -10.69945
  largest force 319.2 meV/Å
point 6
DAV:  15    -0.933747962475E+03   -0.16606E-05   -0.18278E-05  5696   0.375E-02
   1 F= -.93374796E+03 E0= -.93374796E+03  d E =-.337337E-27
  in kB      -1.24145    -1.21675    -0.92954     0.13806     0.03467   -11.18334
  largest force 160.0 meV/Å
point 7
DAV:  14    -0.933738454895E+03   -0.11888E-05   -0.16727E-05  5824   0.498E-02
   1 F= -.93373845E+03 E0= -.93373845E+03  d E =-.910522E-22
  in kB      -1.97996    -2.26527    -2.54592    -0.09252     0.12668   -10.68221
  largest force 311.1 meV/Å
point 8
DAV:  14    -0.933754875796E+03    0.47899E-06   -0.87868E-06  5160   0.405E-02
   1 F= -.93375488E+03 E0= -.93375488E+03  d E =-.617282E-20
  in kB      -2.36847    -2.46423    -2.15588    -0.07336     0.10102   -11.13308
  largest force 53.1 meV/Å
point 9
DAV:  12    -0.933756160578E+03    0.31199E-05   -0.78995E-06  5088   0.388E-02
   1 F= -.93375616E+03 E0= -.93375616E+03  d E =-.987871E-17
  in kB      -2.25488    -2.32336    -2.17801     0.09329    -0.01411   -10.87687
  largest force 94.6 meV/Å
point 10
DAV:  11    -0.933757032467E+03   -0.46141E-06   -0.10886E-05  5496   0.326E-02
   1 F= -.93375703E+03 E0= -.93375703E+03  d E =-.321047E-15
  in kB      -1.88721    -1.71293    -1.97216    -0.02300    -0.12837   -10.99916
  largest force 52.7 meV/Å
point 11
DAV:  10    -0.933757051129E+03   -0.91942E-06   -0.20597E-05  6000   0.466E-02
   1 F= -.93375705E+03 E0= -.93375705E+03  d E =-.587292E-14
  in kB      -2.13136    -2.16029    -2.07498    -0.00988    -0.00696   -10.92021
  largest force 49.5 meV/Å
point 12
DAV:  12    -0.933757607261E+03    0.15348E-05   -0.57054E-06  4656   0.330E-02
   1 F= -.93375761E+03 E0= -.93375761E+03  d E =-.774627E-13
  in kB      -2.34446    -2.28676    -2.21056     0.00848    -0.00869   -11.00406
  largest force 14.9 meV/Å
```

The last point's cell, positions and forces are:

```
  volume of cell :     1074.14
      direct lattice vectors                 reciprocal lattice vectors
     9.623100454 -0.011947585  0.000034770     0.103905490 -0.009048971 -0.031015897
     0.862295666  9.853181972  0.014060387     0.000126201  0.101534526 -0.038902295
     3.760791752  4.337645590 11.333403500    -0.000000475 -0.000125937  0.088283106

 POSITION                                       TOTAL-FORCE (eV/Angst)
 -----------------------------------------------------------------------------------
      9.54998      5.33553      6.36173         0.001377     -0.002150     -0.002704
     12.00013      4.97903      6.63827         0.002710     -0.001864      0.002217
      5.50120      5.10934      7.63228         0.003432      0.001863      0.005005
      5.35985     12.04494      6.45821         0.001098     -0.002020      0.001613
     10.03214     11.55832      5.39076        -0.000104     -0.003236     -0.001155
      8.83752     10.69356      2.42856        -0.005494      0.004852     -0.004466
      2.59620      9.60226      5.18585        -0.001333     -0.000337     -0.002425
     10.92631      8.48214      2.36231         0.002995      0.000184     -0.000382
      8.20161      9.81447      6.83487        -0.001840     -0.002058      0.002585
      7.99622      8.24184      2.59176         0.006375     -0.003119      0.000577
      9.38799      6.36245      3.74683         0.001614      0.000589     -0.000561
     11.60578      7.09003      4.87501        -0.000391     -0.001935      0.000089
      4.75014      7.59031      5.53797         0.006911      0.000062     -0.003214
      5.62813      9.23703      7.65513        -0.001300     -0.000791     -0.000690
      7.97675      5.22473      8.36550         0.005808      0.000231      0.000657
      4.68187      4.16075      4.79962         0.002669      0.004087      0.002057
     12.32120      3.50119      9.03879         0.003505     -0.003792     -0.000102
      7.42665      7.29738      6.59455         0.001209      0.001552     -0.000729
      6.37371      5.93636      3.27932        -0.002899     -0.001232     -0.006662
     10.02123      2.57453      1.01884        -0.002193     -0.000974      0.000495
      3.98121      9.15642     10.52380        -0.000068     -0.004211     -0.001095
      3.43917      1.64380      3.74044        -0.000728     -0.000835      0.001429
      3.34591     10.22080      1.24301        -0.000624     -0.002470     -0.001145
     11.86427     13.83846     11.30737         0.005700      0.008396     -0.002163
     10.85561     12.87372      7.96636         0.000559     -0.000522     -0.000704
     13.86268     11.71210     11.01883        -0.001601      0.008623      0.001762
      3.35643     10.75415      7.96108        -0.000584     -0.002604     -0.000351
      5.98775      7.71628      0.98613         0.003201     -0.005725      0.000715
     10.25054     10.47083      8.09885         0.000007     -0.000525     -0.000224
     10.89579      8.22700      9.68067         0.000864     -0.000909      0.001409
      7.64650      3.18443      0.69236         0.000677      0.000886     -0.002386
      6.58803      9.83875     10.66411        -0.000438      0.001432     -0.004784
      3.20592      7.40352      0.91135         0.001082     -0.000320      0.001321
      5.37897      3.28718      2.50646        -0.003728      0.006086     -0.000257
      5.96810      6.68987     10.07808         0.000301      0.005304      0.000277
     10.59876      1.80497      3.26724        -0.003074      0.001129     -0.000939
      5.44818      5.19862      0.54123        -0.006106      0.001325     -0.000604
      8.40378      8.48053      9.32667        -0.002019     -0.002817     -0.002473
      4.09563      4.17015      6.70962        -0.004988     -0.001093      0.000859
      6.44859      8.35825      9.30573         0.003226     -0.001629      0.003465
     12.09813     11.55889      5.21480        -0.000470      0.000725     -0.002655
      7.18589      9.83657      1.65895         0.001642     -0.000315      0.000383
      3.03151      8.02671      6.32739         0.004567      0.001035      0.007329
     10.77870      5.27539      4.77284         0.006836     -0.000869     -0.002043
      6.32395      4.91656      9.43253         0.002840     -0.005244      0.002234
      9.70406      8.32472      3.89589        -0.000657     -0.000080      0.002542
     10.66948      4.89040      8.12809        -0.003321      0.003960     -0.006551
      3.28144      8.65730      2.46787         0.002451      0.001552      0.001487
      7.38019      5.33199      6.44182         0.001264     -0.001553      0.002142
      6.38471      8.76479      5.82515        -0.002624     -0.004687      0.004390
      9.58158      8.55953      7.78388        -0.009363      0.002952      0.007115
      4.64883      5.05619      2.98922         0.012300      0.006034      0.005743
     13.80879     13.67351     10.93606        -0.011300     -0.009113      0.000289
      9.01679     11.67851      7.01384        -0.005381      0.001608      0.000670
      1.31901      5.83011      0.56923         0.001210     -0.000931     -0.001011
     12.76372      7.39278     10.49772        -0.004057      0.001969      0.002499
      5.21117      2.26205      4.31847        -0.000170      0.002327     -0.003566
      2.35496      2.21865      1.83779        -0.000601      0.006057      0.003052
     11.71810     11.53372      9.23683        -0.002039      0.003223     -0.002012
      8.67063      2.65715      2.53159        -0.006969     -0.006708      0.000408
      5.26417     11.16259      8.20931        -0.005392     -0.001506     -0.003595
      9.50905      7.70566     11.04645        -0.001245      0.001515     -0.000191
      8.33382     11.12135     10.94976        -0.000404      0.000238     -0.000514
      7.39673      6.47631      1.70278         0.005077     -0.001619     -0.004462
 -----------------------------------------------------------------------------------
    total drift:                               -0.012040      0.008303     -0.002176
```

The levels, in eV, are:

```
on the mesh  k = 0.0000 0.0000 0.0000  highest filled 3.2790  lowest empty 6.2602
on the mesh  k = 0.0000 0.5000 0.0000  highest filled 3.2683  lowest empty 6.1655
```

The gap is 6.1655 − 3.2790 = 2.8865 eV.

Step 2:

```
point 1
DAV:  13    -0.932639743215E+03    0.58099E-06   -0.16789E-05  5504   0.334E-02
   1 F= -.93263974E+03 E0= -.93263974E+03  d E =-.808194E-16
  in kB       2.35520    -8.61259     8.75728    -0.74928     2.42025   -51.76300
  largest force 1303.5 meV/Å
point 2
DAV:  16    -0.933158641343E+03    0.65647E-06   -0.18386E-05  5528   0.447E-02
   1 F= -.93315864E+03 E0= -.93315864E+03  d E =-.357429E-23
  in kB       0.10610    -3.64415     0.60606    -0.72054     0.66904   -21.30452
  largest force 190.8 meV/Å
point 3
DAV:  15    -0.933152476011E+03   -0.90823E-06   -0.19950E-05  6072   0.417E-02
   1 F= -.93315248E+03 E0= -.93315248E+03  d E =-.121766E-16
  in kB      -1.93425    -0.91459    -1.05137     0.44240    -0.53687   -20.47137
  largest force 166.0 meV/Å
point 4
DAV:  15    -0.933184838754E+03   -0.87245E-06   -0.13269E-05  5536   0.356E-02
   1 F= -.93318484E+03 E0= -.93318484E+03  d E =-.401308E-29
  in kB      -2.48885    -1.93219    -2.60514    -0.18778     0.02932   -21.40359
  largest force 88.8 meV/Å
point 5
DAV:  13    -0.933186580082E+03   -0.23358E-05   -0.21300E-05  5872   0.531E-02
   1 F= -.93318658E+03 E0= -.93318658E+03  d E =-.688773E-30
  in kB      -2.58613    -2.19187    -2.16047    -0.03255    -0.13374   -20.27510
  largest force 153.0 meV/Å
point 6
DAV:  14    -0.933190806018E+03   -0.85222E-06   -0.74438E-06  4704   0.396E-02
   1 F= -.93319081E+03 E0= -.93319081E+03  d E =-.138828E-31
  in kB      -2.37171    -2.31304    -2.01465    -0.04402    -0.02941   -19.88516
  largest force 50.0 meV/Å
point 7
DAV:  15    -0.933189837897E+03   -0.28613E-05   -0.94460E-06  5120   0.548E-02
   1 F= -.93318984E+03 E0= -.93318984E+03  d E =-.332890E-13
  in kB      -2.57816    -2.45902    -2.19323    -0.05671    -0.07961   -19.71605
  largest force 83.9 meV/Å
point 8
DAV:  11    -0.933192918259E+03   -0.75308E-06   -0.25364E-05  6208   0.637E-02
   1 F= -.93319292E+03 E0= -.93319292E+03  d E =-.135308E-13
  in kB      -2.16084    -2.20258    -2.17837    -0.07640    -0.06889   -19.62383
  largest force 44.4 meV/Å
point 9
DAV:  12    -0.933192383894E+03   -0.29720E-05   -0.23437E-05  5832   0.441E-02
   1 F= -.93319238E+03 E0= -.93319238E+03  d E =-.806254E-13
  in kB      -1.75504    -1.68377    -1.79699     0.02291    -0.03263   -19.61919
  largest force 96.6 meV/Å
point 10
DAV:  12    -0.933194189306E+03    0.19987E-05   -0.68099E-06  4880   0.413E-02
   1 F= -.93319419E+03 E0= -.93319419E+03  d E =-.130048E-11
  in kB      -2.06904    -2.01747    -2.16229    -0.03323     0.02885   -19.81032
  largest force 30.8 meV/Å
point 11
DAV:  15    -0.933194227798E+03    0.19799E-05   -0.54641E-06  4240   0.309E-02
   1 F= -.93319423E+03 E0= -.93319423E+03  d E =-.361733E-12
  in kB      -2.32792    -2.36504    -2.17867    -0.03945    -0.07991   -19.65613
  largest force 24.9 meV/Å
point 12
DAV:  14    -0.933194229438E+03   -0.17291E-05   -0.17256E-05  5392   0.351E-02
   1 F= -.93319423E+03 E0= -.93319423E+03  d E =-.124029E-27
  in kB      -2.26327    -2.31770    -2.12587    -0.03858    -0.08344   -19.65805
  largest force 24.9 meV/Å
point 13
DAV:  14    -0.933194922299E+03   -0.21429E-05   -0.37584E-06  4408   0.361E-02
   1 F= -.93319492E+03 E0= -.93319492E+03  d E =-.175793E-31
  in kB      -2.22144    -2.21810    -2.16842     0.00031     0.00547   -19.65245
  largest force 13.8 meV/Å
```

The last point's cell, positions and forces are:

```
  volume of cell :     1072.82
      direct lattice vectors                 reciprocal lattice vectors
     9.632153682 -0.027972851  0.000032462     0.103793326 -0.008862806 -0.036607120
     0.847548393  9.845102446  0.019521771     0.000295263  0.101625307 -0.039023595
     4.362159860  4.333742632 11.318944695    -0.000000807 -0.000175248  0.088414868

 POSITION                                       TOTAL-FORCE (eV/Angst)
 -----------------------------------------------------------------------------------
      9.85155      5.30369      6.27010         0.005171     -0.004012     -0.001843
     12.29798      5.00569      6.62341        -0.002935     -0.004678     -0.003763
      5.87305      5.01925      7.63838         0.003291     -0.000398     -0.001618
      5.64023     12.00658      6.45726         0.000608     -0.000891      0.000369
     10.23124     11.53064      5.42914        -0.001593     -0.004572      0.001051
      8.92944     10.67031      2.41315         0.006880     -0.000242     -0.002235
      2.78587      9.62185      5.17770         0.009269      0.005100     -0.008708
     11.07439      8.54935      2.37018         0.000427     -0.004734      0.000349
      8.60252      9.69060      6.96051         0.000683      0.001411      0.003688
      8.18221      8.18423      2.55503         0.000321      0.002845      0.003998
      9.69084      6.31241      3.69774        -0.002290      0.002134      0.001865
     11.91899      7.09266      4.82606         0.000109     -0.003426      0.002635
      5.07326      7.69845      5.41101         0.003491      0.000342      0.002108
      6.01729      9.17074      7.66359         0.001857     -0.000113     -0.002983
      8.38123      5.12772      8.25607         0.002959     -0.003570      0.002886
      4.91700      4.16762      4.85627         0.000358      0.001789     -0.002265
     13.71889     13.22008      9.00099        -0.000849     -0.003919     -0.002436
      7.71250      7.19344      6.55365         0.000578     -0.000254      0.000868
      6.60262      5.89163      3.28472        -0.003346      0.001899      0.001538
     10.09983      2.54114      1.00293         0.005188      0.004786      0.004557
      4.68138      9.14143     10.49457        -0.002520      0.002351      0.002815
      3.57727      1.70476      3.72846         0.002280     -0.003575      0.004275
      3.46699     10.25464      1.21034        -0.004138      0.001834      0.000378
     12.43922     13.86832     11.27954        -0.002093     -0.005506      0.003254
     10.39150      3.02126      7.94352        -0.002756     -0.000146      0.008066
     14.42404     11.69828     11.10475         0.004424      0.001655      0.001072
      3.72627     10.67564      7.97201         0.002578      0.002698     -0.002163
      6.08322      7.70958      1.04652         0.002914      0.003247      0.002237
     10.66860     10.45042      8.14346        -0.002506     -0.000099     -0.001793
     11.45826      8.22353      9.67758         0.002990     -0.006286     -0.000393
      7.73435      3.23669      0.71319        -0.002706     -0.002673     -0.003469
      7.22480      9.91432     10.60826         0.001170      0.005702     -0.001182
      3.28420      7.40169      0.95399        -0.001385      0.000316      0.002069
      5.47282      3.33328      2.50238         0.003144      0.002324      0.000031
      6.45713      6.68346     10.01027         0.003156     -0.000329     -0.002713
     10.74551      1.82336      3.26384        -0.002149      0.003331     -0.000839
      5.48903      5.20727      0.55641         0.001668     -0.001004     -0.001157
      8.93397      8.32207      9.40303        -0.001328     -0.004429      0.001390
      4.34288      4.12640      6.81447        -0.001150     -0.000971      0.007539
      6.97894      8.38468      9.29473         0.001150      0.002337      0.000254
     12.29714     11.55965      5.20038         0.000721     -0.004705     -0.000327
      7.25573      9.77722      1.71510         0.005369      0.001588     -0.001944
      3.36122      8.04737      6.26063        -0.004737     -0.001314      0.000307
     11.12838      5.27279      4.71059        -0.003202      0.011953     -0.005613
      6.77623      4.88654      9.42074         0.009683      0.000877      0.001828
      9.86179      8.28363      3.87811         0.000383      0.000426     -0.006557
     10.85668      4.95210      8.02837        -0.008205      0.006875     -0.002736
      3.41237      8.70554      2.46950        -0.001777      0.001920     -0.002388
      7.64835      5.24908      6.36178        -0.002304      0.006824      0.000417
      6.77206      8.74036      5.83576        -0.001813     -0.001046      0.000598
     10.10485      8.51081      7.87419        -0.002247      0.009399     -0.000695
      4.82334      5.10659      3.07300         0.001152     -0.004546     -0.000576
     14.35996     13.64106     10.84659        -0.001838     -0.003826      0.000611
      9.31828     11.57751      7.11258         0.001111      0.006161     -0.006040
      1.37931      5.85085      0.57511        -0.001115     -0.009774      0.006733
     13.42755      7.38006     10.49013        -0.008733      0.000655     -0.000497
      5.37740      2.26779      4.30200        -0.003836      0.001367     -0.000573
      2.45083      2.25483      1.80644        -0.004328     -0.007089     -0.005313
     12.17040     11.57852      9.22171         0.006302      0.003332     -0.002691
      8.77625      2.63625      2.53560        -0.002729     -0.013110      0.003360
      5.62885     11.10381      8.20795        -0.005711     -0.000226      0.001828
     10.15552      7.68023     11.11851         0.000513      0.006218      0.001586
      8.98314     11.12458     10.95933        -0.002210     -0.003671     -0.001666
      7.51671      6.44624      1.64786        -0.003371      0.001437      0.000618
 -----------------------------------------------------------------------------------
    total drift:                               -0.007903      0.005866     -0.001858
```

The levels, in eV, are:

```
on the mesh  k = 0.0000 0.0000 0.0000  highest filled 3.3247  lowest empty 6.2411
on the mesh  k = 0.0000 0.5000 0.0000  highest filled 3.3172  lowest empty 6.1839
```

The gap is 6.1839 − 3.3247 = 2.8592 eV.

Step 3:

```
point 1
DAV:  14    -0.931778633550E+03   -0.13211E-05   -0.20564E-05  5480   0.354E-02
   1 F= -.93177863E+03 E0= -.93177863E+03  d E =-.483395E-29
  in kB       4.01364    -7.80400    10.15025    -0.01510     2.31662   -59.89639
  largest force 1256.9 meV/Å
point 2
DAV:  16    -0.932305610981E+03    0.68314E-06   -0.14512E-05  5288   0.415E-02
   1 F= -.93230561E+03 E0= -.93230561E+03  d E =-.222596E-13
  in kB       0.68449    -2.99892     0.91080    -0.39153     0.74031   -30.60643
  largest force 261.7 meV/Å
point 3
DAV:  15    -0.932315491294E+03   -0.28465E-05   -0.21783E-05  5696   0.418E-02
   1 F= -.93231549E+03 E0= -.93231549E+03  d E =-.166160E-11
  in kB      -2.93761    -1.92280    -1.82030     0.45263     0.05805   -28.30563
  largest force 195.3 meV/Å
point 4
DAV:  14    -0.932353865444E+03   -0.24125E-05   -0.30035E-05  5896   0.487E-02
   1 F= -.93235387E+03 E0= -.93235387E+03  d E =-.911843E-14
  in kB      -4.17594    -1.39625    -3.68562     0.03917    -0.41480   -27.37291
  largest force 206.5 meV/Å
point 5
DAV:  15    -0.932369973175E+03   -0.16635E-05   -0.16109E-05  5552   0.388E-02
   1 F= -.93236997E+03 E0= -.93236997E+03  d E =-.397425E-19
  in kB      -1.86556    -2.12699    -1.46025    -0.10232    -0.27913   -25.29830
  largest force 260.1 meV/Å
point 6
DAV:  14    -0.932369970831E+03   -0.21593E-05   -0.19806E-05  5384   0.365E-02
   1 F= -.93236997E+03 E0= -.93236997E+03  d E =-.174738E-11
  in kB      -1.88567    -2.14844    -1.48475    -0.09238    -0.28014   -25.29964
  largest force 260.4 meV/Å
point 7
DAV:  16    -0.932412269852E+03   -0.23959E-05   -0.12331E-05  5264   0.344E-02
   1 F= -.93241227E+03 E0= -.93241227E+03  d E =-.166273E-11
  in kB      -2.53214    -2.24199    -2.06182     0.03400     0.29445   -24.07001
  largest force 118.2 meV/Å
point 8
DAV:  14    -0.932423045771E+03   -0.27313E-05   -0.26043E-05  5704   0.415E-02
   1 F= -.93242305E+03 E0= -.93242305E+03  d E =-.185400E-27
  in kB      -1.91951    -1.80027    -2.03542     0.24066     0.05227   -24.70341
  largest force 63.7 meV/Å
point 9
DAV:  14    -0.932426581272E+03    0.45287E-06   -0.18292E-05  6328   0.346E-02
   1 F= -.93242658E+03 E0= -.93242658E+03  d E =-.313727E-20
  in kB      -2.18419    -2.20698    -2.10473     0.06902     0.04796   -24.28756
  largest force 39.2 meV/Å
point 10
DAV:  12    -0.932427644389E+03   -0.28003E-05   -0.24162E-05  6104   0.480E-02
   1 F= -.93242764E+03 E0= -.93242764E+03  d E =-.845941E-19
  in kB      -2.34476    -2.37432    -2.22053    -0.01606     0.03347   -23.83200
  largest force 30.5 meV/Å
point 11
DAV:  11    -0.932428760457E+03    0.14501E-05   -0.31973E-05  6552   0.575E-02
   1 F= -.93242876E+03 E0= -.93242876E+03  d E =-.584660E-15
  in kB      -2.12452    -2.09239    -2.08133     0.00374    -0.00928   -24.09838
  largest force 16.3 meV/Å
```

The last point's cell, positions and forces are:

```
  volume of cell :     1079.67
      direct lattice vectors                 reciprocal lattice vectors
     9.678879392 -0.015110987 -0.000053983     0.103303642 -0.008883461 -0.041999075
     0.865901142  9.834121242  0.049756177     0.000158826  0.101871334 -0.039242896
     4.995749044  4.369702383 11.363607355    -0.000000205 -0.000446091  0.088171852

 POSITION                                       TOTAL-FORCE (eV/Angst)
 -----------------------------------------------------------------------------------
     10.20594      5.28017      6.22993         0.002838      0.002777      0.000555
     12.66282      5.04847      6.63068        -0.000773     -0.004926      0.001439
      6.27970      4.88338      7.69425         0.002930     -0.002208     -0.000632
      5.91176     11.95798      6.48132        -0.003180     -0.003785     -0.001573
     10.46339     11.41977      5.54946         0.004155      0.000541     -0.005418
      8.22494      0.90307      2.22864         0.002279      0.004111     -0.000451
      3.04668      9.65551      5.21576         0.002499      0.008284     -0.009279
     11.31105      8.65566      2.44338        -0.001675      0.006484     -0.001530
      8.93407      9.59633      7.22145         0.001912     -0.004453      0.001262
      8.43825      8.21195      2.60439         0.002270      0.001275      0.005157
     10.04189      6.32134      3.68506        -0.003066     -0.004407     -0.003912
     12.24443      7.14703      4.84852        -0.006909      0.005042     -0.000721
      5.37464      7.77992      5.34397         0.000543     -0.005446      0.001067
      6.34899      9.09149      7.68144         0.000655      0.001459     -0.004083
      8.79706      5.11424      8.21422        -0.001776      0.002313      0.004235
      5.24324      4.18535      4.94922         0.004534      0.000025     -0.004468
     14.27198     13.17898      8.98272         0.002194     -0.000416      0.003171
      7.99256      7.09443      6.49992         0.006489     -0.004244     -0.000931
      6.94913      5.85398      3.35437         0.004523     -0.000301     -0.003457
     10.29569      2.56480      0.98339        -0.005907      0.006873      0.009638
      5.61495      9.16774     10.46790        -0.007176     -0.003592      0.005010
      3.76390      1.80591      3.75342         0.007973     -0.001269      0.006158
      3.69705     10.31065      1.29860         0.000331      0.000151     -0.000088
     13.05839     13.84799     11.33583         0.001609      0.002533     -0.000939
     10.80910      3.06022      7.98316        -0.001375      0.000243      0.003179
     15.16561     11.79298     11.19861        -0.002663     -0.002916      0.012323
     13.74125     10.59712      8.01192        -0.003587      0.002537      0.001145
      6.26076      7.72423      1.23726        -0.000905      0.000803     -0.000906
     11.04439     10.47320      8.27879        -0.000400     -0.003957      0.006654
     11.98311      8.36327      9.66415        -0.009634     -0.000267     -0.002037
      7.95492      3.42582      0.67387         0.004783     -0.004698     -0.002427
      8.01640     10.17317     10.54733         0.001675      0.006391      0.001578
      3.43938      7.41755      1.06699        -0.004384     -0.000886      0.001042
      5.69394      3.38965      2.55668        -0.005049      0.005032     -0.000680
      6.83568      6.76298      9.87209        -0.011108      0.008538     -0.004050
     10.95216      1.89799      3.30214         0.000624      0.001332     -0.000195
      5.58176      5.24677      0.59937        -0.002414     -0.001446      0.000687
      9.43619      8.09059      9.56113        -0.004107     -0.010104      0.002927
      4.63084      4.09622      6.93272        -0.003380      0.005863     -0.003785
      7.56547      8.53914      9.30459         0.000827     -0.000526     -0.006578
     12.49205     11.59321      5.27226        -0.006690     -0.000199      0.000952
      7.38572      9.75933      1.79309         0.006236     -0.001270     -0.000847
      3.67881      8.08063      6.26543        -0.003210     -0.004679      0.003701
     11.51250      5.30919      4.69991         0.003000      0.001169     -0.002557
      7.25191      4.91337      9.44283         0.004555     -0.000646      0.005808
     10.11817      8.28617      3.93337         0.001902     -0.009571      0.000501
     11.17584      5.01051      8.00559         0.004542      0.003638     -0.005721
      3.59649      8.75428      2.56165         0.003279      0.002964     -0.001698
      7.99198      5.16219      6.33266         0.004125     -0.001701      0.005930
      7.10952      8.69643      5.86456        -0.004455      0.010903     -0.003648
     10.61836      8.46255      8.07367         0.006032      0.002739      0.004165
      5.12173      5.17065      3.18858         0.001949     -0.000064      0.003965
     14.93886     13.69079     10.78348         0.004171     -0.004553     -0.000913
      9.60123     11.47159      7.26642        -0.014811      0.006093      0.003098
      1.58145      5.94912      0.54127         0.005497     -0.009879     -0.005002
     14.42629      7.39167     10.53893         0.008748     -0.005839      0.000958
      5.60078      2.28104      4.34145         0.005156     -0.004727      0.001895
      2.68193      2.29933      1.93412        -0.004900      0.002421     -0.003987
     12.60096     11.59586      9.24936        -0.003604      0.001649     -0.000329
      8.89753      2.70883      2.44565         0.002080     -0.010084     -0.006179
      5.97203     11.02905      8.22714        -0.000109     -0.009061      0.000469
     10.96103      7.74727     11.24928         0.001548      0.001273     -0.009098
      9.78224     11.25116     11.10009        -0.002060      0.011733     -0.000813
      7.76709      6.48638      1.69351         0.000845      0.004928      0.000262
 -----------------------------------------------------------------------------------
    total drift:                                0.004078      0.007554     -0.011804
```

The levels, in eV, are:

```
on the mesh  k = 0.0000 0.5000 0.0000  highest filled 3.2720  lowest empty 6.1307
on the mesh  k = 0.0000 0.0000 0.5000  highest filled 3.2329  lowest empty 6.1099
```

The gap is 6.1099 − 3.2720 = 2.8379 eV.

Step 4:

```
point 1
DAV:  14    -0.930860250440E+03   -0.26774E-05   -0.18244E-05  5360   0.354E-02
   1 F= -.93086025E+03 E0= -.93086025E+03  d E =-.533862E-23
  in kB       5.61719    -6.48025    10.12018     1.07256     1.76973   -63.35445
  largest force 1217.0 meV/Å
point 2
DAV:  16    -0.931409572865E+03   -0.57108E-06   -0.21033E-05  5504   0.387E-02
   1 F= -.93140957E+03 E0= -.93140957E+03  d E =-.257118E-20
  in kB       0.63258    -2.69722     1.51494     0.11215     0.98650   -34.90088
  largest force 181.4 meV/Å
point 3
DAV:  15    -0.931473304632E+03   -0.12639E-05   -0.17471E-05  5560   0.362E-02
   1 F= -.93147330E+03 E0= -.93147330E+03  d E =-.240051E-13
  in kB      -1.65689    -2.06480    -1.45046    -0.55991     0.09723   -30.37108
  largest force 100.7 meV/Å
point 4
DAV:  16    -0.931489768498E+03    0.33368E-07   -0.15219E-05  5480   0.422E-02
   1 F= -.93148977E+03 E0= -.93148977E+03  d E =-.103215E-28
  in kB      -3.67803    -2.86934    -3.45710    -0.22414    -0.83732   -25.49742
  largest force 529.9 meV/Å
point 5
DAV:  15    -0.931496001535E+03   -0.14996E-05   -0.19470E-05  5664   0.385E-02
   1 F= -.93149600E+03 E0= -.93149600E+03  d E =-.471673E-23
  in kB      -2.68276    -2.31467    -3.01670    -0.13077     0.10340   -28.76130
  largest force 112.2 meV/Å
point 6
DAV:  14    -0.931519388229E+03    0.27173E-05   -0.21843E-05  6368   0.457E-02
   1 F= -.93151939E+03 E0= -.93151939E+03  d E =-.927999E-23
  in kB      -2.73910    -2.32474    -2.70343    -0.13012     0.21611   -27.40251
  largest force 86.2 meV/Å
point 7
DAV:  15    -0.931543374957E+03   -0.10699E-05   -0.10895E-05  5352   0.408E-02
   1 F= -.93154337E+03 E0= -.93154337E+03  d E =-.153452E-22
  in kB      -2.35574    -2.26603    -1.78648    -0.14606     0.05300   -26.05931
  largest force 221.2 meV/Å
point 8
DAV:  15    -0.931579535572E+03   -0.22609E-05   -0.19277E-05  5656   0.402E-02
   1 F= -.93157954E+03 E0= -.93157954E+03  d E =-.347782E-20
  in kB      -2.26734    -2.65063    -0.73824    -0.21968    -0.15761   -24.34139
  largest force 396.5 meV/Å
point 9
DAV:  15    -0.931628454866E+03   -0.19161E-05   -0.16742E-05  5936   0.309E-02
   1 F= -.93162845E+03 E0= -.93162845E+03  d E =-.260618E-21
  in kB      -1.36049    -2.40274     0.62356    -0.29611    -0.36743   -23.83888
  largest force 332.1 meV/Å
point 10
DAV:  14    -0.931683318910E+03   -0.10539E-05   -0.18065E-05  5920   0.393E-02
   1 F= -.93168332E+03 E0= -.93168332E+03  d E =-.224215E-19
  in kB      -1.08593    -2.08092    -0.28850    -0.05897    -0.18001   -23.58299
  largest force 193.9 meV/Å
point 11
DAV:  14    -0.931716704123E+03   -0.13439E-05   -0.24777E-05  6096   0.412E-02
   1 F= -.93171670E+03 E0= -.93171670E+03  d E =-.297180E-19
  in kB      -1.63337    -1.72222    -1.03471     0.64878    -0.33949   -23.32002
  largest force 210.2 meV/Å
point 12
DAV:  13    -0.931716704179E+03    0.24765E-05   -0.22159E-05  5768   0.369E-02
   1 F= -.93171670E+03 E0= -.93171670E+03  d E =-.847168E-16
  in kB      -1.58389    -1.68416    -0.97573     0.64449    -0.34063   -23.31771
  largest force 207.2 meV/Å
point 13
DAV:  14    -0.931759718734E+03   -0.26330E-05   -0.25951E-05  5880   0.367E-02
   1 F= -.93175972E+03 E0= -.93175972E+03  d E =-.893094E-19
  in kB      -2.29351    -2.75660    -1.83143     0.41490    -0.18258   -23.07497
  largest force 143.2 meV/Å
point 14
DAV:  15    -0.931793222942E+03   -0.14061E-05   -0.13801E-05  5600   0.322E-02
   1 F= -.93179322E+03 E0= -.93179322E+03  d E =-.101598E-28
  in kB      -3.06081    -3.73264    -2.51360     0.19667    -0.01400   -22.44582
  largest force 149.7 meV/Å
point 15
DAV:  15    -0.931820494360E+03   -0.16443E-05   -0.13790E-05  5544   0.331E-02
   1 F= -.93182049E+03 E0= -.93182049E+03  d E =-.128332E-23
  in kB      -3.28594    -3.99285    -2.84030     0.09501     0.09676   -22.10484
  largest force 160.6 meV/Å
point 16
DAV:  15    -0.931820496616E+03   -0.31276E-06   -0.87795E-06  5104   0.265E-02
   1 F= -.93182050E+03 E0= -.93182050E+03  d E =-.581471E-33
  in kB      -3.31420    -4.03675    -2.84878     0.10557     0.09151   -22.10347
  largest force 158.0 meV/Å
point 17
DAV:  15    -0.931837259574E+03   -0.16936E-05   -0.11014E-05  5392   0.327E-02
   1 F= -.93183726E+03 E0= -.93183726E+03  d E =-.841871E-15
  in kB      -2.57566    -2.73720    -1.79983     0.15730     0.22444   -22.04744
  largest force 147.9 meV/Å
point 18
DAV:  13    -0.931840364304E+03   -0.18466E-05   -0.15280E-05  5864   0.424E-02
   1 F= -.93184036E+03 E0= -.93184036E+03  d E =-.388666E-25
  in kB      -1.72813    -1.68464    -1.47571    -0.00864     0.02086   -21.84249
  largest force 53.9 meV/Å
point 19
DAV:  11    -0.931841102805E+03    0.25459E-05   -0.19198E-05  6168   0.488E-02
   1 F= -.93184110E+03 E0= -.93184110E+03  d E =-.123406E-21
  in kB      -2.07176    -2.06948    -2.04349    -0.03514    -0.00116   -21.74432
  largest force 19.4 meV/Å
```

The last point's cell, positions and forces are:

```
  volume of cell :     1105.85
      direct lattice vectors                 reciprocal lattice vectors
     9.729457284  0.017317845 -0.000154491     0.102795574 -0.008793199 -0.046175440
     0.905391445  9.761516726  0.156691006    -0.000184119  0.103090744 -0.039283216
     5.646112094  4.474971398 11.717181712     0.000003818 -0.001378723  0.085869471

 POSITION                                       TOTAL-FORCE (eV/Angst)
 -----------------------------------------------------------------------------------
     10.54903      5.20764      6.36858        -0.005178     -0.007590      0.000839
     13.06756      5.12099      6.76650         0.001105     -0.001462     -0.001251
      6.72679      4.81510      8.05308        -0.000296      0.001027     -0.001396
      6.19797     11.98383      6.71518         0.006344      0.003526      0.001072
     10.89247     10.91745      6.15456         0.000989     -0.000589     -0.000067
      8.42924      1.08413      2.14396        -0.002495     -0.007378     -0.001338
      3.58626      9.62214      5.37301        -0.003833      0.007240     -0.005621
     11.59332      8.74577      2.68238        -0.000701      0.000776     -0.002191
      9.27858      9.39057      8.13592         0.006221      0.001898      0.000905
      8.76665      8.29295      2.56642         0.002586      0.004867      0.002110
     10.26891      6.34238      3.79093         0.000184     -0.002278      0.001448
     12.24437      7.29011      5.15360        -0.001064      0.000693      0.000944
      5.30071      7.13178      5.29188         0.000451     -0.006644     -0.008545
      6.11808      9.02708      6.86722         0.000231     -0.000005      0.003755
      9.24295      5.25211      8.37367         0.000566      0.004375     -0.000280
      5.69640      4.28576      5.23851        -0.001045     -0.000630     -0.001351
     14.80783     13.20342      9.24917        -0.003729      0.003525     -0.000704
      8.05216      6.91269      6.43151         0.006834     -0.007726      0.004434
      7.14544      6.19962      3.60173         0.002119     -0.004279      0.001525
      0.82364      2.68251      1.10257        -0.004436     -0.001546      0.000250
      6.53174      9.28269     10.84070         0.000469      0.000283     -0.001766
      4.05037      2.03769      3.94130        -0.005619      0.005190     -0.002805
      3.07681      0.63000      1.45536         0.000330      0.000805      0.000356
     13.81381     14.03764     11.71747        -0.000142      0.001424      0.001800
     12.17785     12.85609      8.38822        -0.003015      0.000296      0.001295
      6.24447     11.97655     11.48823        -0.001261      0.001953      0.005312
     14.10501     10.55805      8.23721         0.002058      0.002725     -0.005611
      6.45229      7.83301      1.38643        -0.005802      0.000979     -0.001476
     11.49006     10.43886      8.95544        -0.000527      0.000917      0.002103
     12.72658      8.37642     10.19396        -0.001858     -0.002239     -0.009077
      8.21778      3.67847      0.82380         0.001041      0.002853     -0.001449
      8.85220     10.47221     10.95927        -0.002193     -0.000468     -0.001269
      3.60694      7.50672      1.21615         0.002504      0.000520      0.004509
      6.11569      3.61335      2.83202         0.002979     -0.005552     -0.004523
      7.46090      6.95405     10.04120         0.001244     -0.003669     -0.001041
     11.21435      1.96080      3.54209        -0.002857      0.001312      0.000357
      5.76403      5.36641      0.72810         0.001097     -0.001702      0.001759
     10.18848      7.99453     10.36250         0.000500     -0.001962     -0.000676
      4.98999      4.13796      7.21109        -0.002281      0.002027      0.000003
      8.42122      8.75139      9.89529        -0.005863      0.000207     -0.006171
     12.78229     11.51826      5.62128         0.002794     -0.002907      0.002802
      7.63867      9.85268      1.87695         0.003265     -0.005280      0.005563
      3.92692      8.00811      6.47176         0.001118      0.006079      0.017137
     11.77110      5.39692      4.80815         0.008138     -0.001681     -0.011834
      7.83269      5.06770      9.73938         0.001442     -0.001168      0.008008
     10.35657      8.30611      4.10576        -0.004350      0.003762      0.005358
     11.58224      5.05768      8.12893         0.003852      0.003564      0.003684
      3.82247      8.77167      2.76023         0.002334     -0.003313     -0.000541
      8.30638      4.99570      6.58050         0.000348      0.001789      0.001721
      7.02701      8.10685      5.30568         0.012341      0.014647     -0.002929
     11.25687      8.40191      8.77655        -0.003418      0.002998     -0.001378
      5.35701      5.32064      3.56128        -0.010088     -0.000374      0.002593
     15.59749     13.82514     10.94887        -0.003175      0.001126     -0.003611
      9.99555     11.22675      7.85356        -0.001170     -0.003799      0.000057
      1.73036      6.10044      0.55608        -0.000685     -0.003843     -0.003983
     15.30143      7.58197     11.01369        -0.000319      0.000776     -0.002837
      5.91458      2.37877      4.51704        -0.001815     -0.002923     -0.001054
      2.90165      2.42261      2.20883         0.000797     -0.003764     -0.002504
     13.23076     11.66369      9.59311         0.001978      0.002011      0.007322
      9.09964      2.86126      2.50517         0.000998      0.001960     -0.000802
      6.33616     10.57891      8.06988        -0.004182     -0.002131      0.010492
      6.15479      3.45382      0.19032         0.000958     -0.002913      0.004074
     10.63035     11.49713     11.61249        -0.005616      0.007713     -0.005597
      7.94220      6.58495      1.81331         0.008799     -0.006027     -0.007909
 -----------------------------------------------------------------------------------
    total drift:                                0.002328      0.004688     -0.000517
```

The levels, in eV, are:

```
on the mesh  k = 0.5000 0.0000 0.0000  highest filled 3.1407  lowest empty 6.0984
on the mesh  k = 0.5000 0.5000 0.0000  highest filled 3.0848  lowest empty 5.9315
```

The gap is 5.9315 − 3.1407 = 2.7908 eV.

The table follows the longest of each kind of bond that the unstrained crystal has, which are the contacts within 1.2 times an atom's nearest distance and under 1 Å longer than the sum of the covalent radii, or else under 1.1 times that sum, counting only a cation's distances to anions. Together, the steps are:

| strain (%) | stress (GPa) | energy (meV/atom) | volume (Å³/atom) | space group | gap on the mesh (eV) | longest Sb–O (Å) | longest Zn–O (Å) |
| --- | --- | --- | --- | --- | --- | --- | --- |
| 0.00 | -0.005 | 0.00 | 16.825 | P1 | 2.898 | 2.305 | 2.036 |
| 5.34 | 1.100 | 3.09 | 16.783 | P1 | 2.886 | 2.343 | 2.042 |
| 10.67 | 1.965 | 11.88 | 16.763 | P1 | 2.859 | 2.730 | 2.051 |
| 16.06 | 2.410 | 23.85 | 16.870 | P1 | 2.838 | 2.934 | 2.102 |
| 21.51 | 2.174 | 33.04 | 17.279 | P1 | 2.791 | 3.838 | 3.814 |

In the relaxed steps the other five stresses stay within 0.014 GPa of the unstrained cell's. The first step's rise in stress over its strain is 20.7 GPa, where the elastic tensor, calculated separately, gives 21.2 for a very small one. The work of a step is the mean of stress times volume at its two ends, times its logarithmic strain, summed over the components. Up to step 3 that comes to 23.9 meV per atom, against a rise in energy of 23.9.

The highest stress is 2.41 GPa, at step 3, so the peak lies at a strain between 10.7 and 21.5%. If the curve bends downwards, no step rises by more than the one before it, so the peak is at most 2 × 2.410 − 1.965 = 2.85 GPa. The strength is then 2.41 to 2.85 GPa. At step 4 the bond that has stretched most in proportion, which need not be the longest, is Zn–O, from 2.04 Å at rest to 3.81. By the last relaxed step a new bond has formed, Zn–O, from 3.51 Å at rest to 2.06, so the structure is rearranging and not only stretching. A contact that was no bond at rest counts as a new one once it comes from beyond 1.25 to within 1.15 times its atom's nearest distance at rest, or from beyond 1.5 to within 1.2, if it is then under 1 Å longer than the sum of the covalent radii.

### All the loads

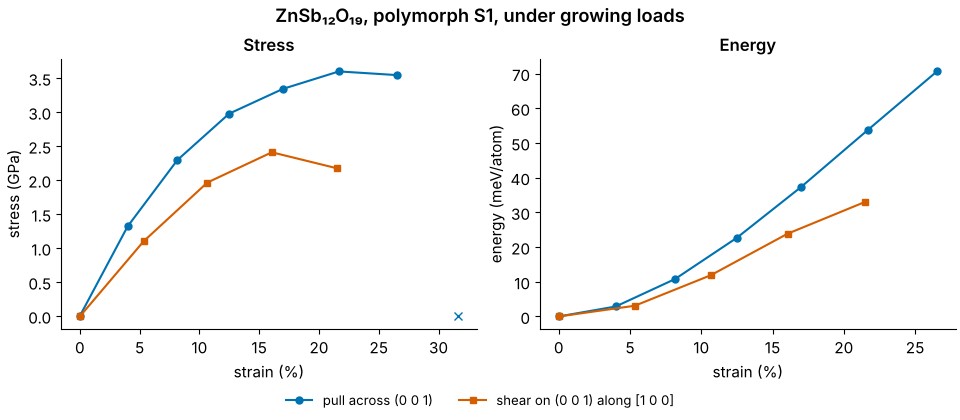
The stress (left) and the energy (right) of polymorph S1 along each load, with the other strains and the atoms relaxed at every step. A curve's peak, which lies near its highest point, is its ideal strength. A cross at zero stress marks the strain of a further step, which isn't drawn since its atoms didn't settle.

In the pull across (0 0 1), the atoms were still moving when the last step stopped, with a force of 193 meV/Å. By then one Sb–O contact had come from 3.58 Å at rest to a bond's 2.09, so the structure may have been changing into another. These strengths are for a perfect crystal at 0 K, with its symmetry kept, and along these loads alone. The weakest direction may be another, and vibrations and flaws would lower them all. Their ranges come from the steps' size alone, and leave out the k-mesh and the functional's error.

## Vibrations at the zone centre, in DFT: polymorph S1 of ZnSb12O19

### The relaxed cell

Frequencies are curvatures of the energy at its minimum, and a low one moves a lot with a small error in the structure. So the cell and the atoms were relaxed again with the settings that give the forces: r²SCAN+rVV10 in our DFT code, with projector-augmented waves up to 500 eV and a mesh of 3×3×2 k-points through Γ. All the runs here are without spin polarisation or spin–orbit coupling. Our DFT code's steps follow, between which the energy can also shift slightly as the basis follows the cell. The aim was forces under 0.004 eV/Å and stresses under 0.01 GPa.

| Step | Energy above the lowest (meV/atom) | Largest force component (eV/Å) | Pressure (GPa) |
| --- | --- | --- | --- |
| 1 | 0.174 | 0.1069 | -0.543 |
| 2 | 0.121 | 0.1040 | 0.460 |
| 3 | 0.006 | 0.0175 | 0.006 |
| 4 | 0.002 | 0.0109 | -0.007 |
| 5 | 0.000 | 0.0037 | -0.001 |

The volume went from 16.829 to 16.768 Å³ per atom. The total energy at rest is -2877.5927 eV per atom, which compares only with runs of the same build and settings. The space group is P1 and the point group 1. The gap on this mesh is 2.93 eV. The primitive cell that it returned, averaged over that symmetry, has these vectors, as rows in Å. They fix the Cartesian axes x, y and z of every tensor below:

```
 9.6019   0.0009   0.0034
 0.8735   9.8515   0.0012
 3.1579   4.3262  11.3466
```

| Atom | Fractional coordinates in the primitive cell |
| --- | --- |
| O1 | 0.74369 0.29567 0.56043 |
| O2 | 0.99423 0.24542 0.58669 |
| O3 | 0.28988 0.22629 0.67182 |
| O4 | 0.24702 0.97565 0.56938 |
| O5 | 0.77562 0.96180 0.47323 |
| O6 | 0.74599 0.99379 0.21313 |
| O7 | 0.02735 0.77024 0.45932 |
| O8 | 0.98654 0.76539 0.20856 |
| O9 | 0.55033 0.73890 0.59361 |
| O10 | 0.67516 0.74157 0.22756 |
| O11 | 0.79456 0.50678 0.32929 |
| O12 | 0.98463 0.52797 0.43370 |
| O13 | 0.24850 0.54610 0.49418 |
| O14 | 0.26392 0.64839 0.67054 |
| O15 | 0.52412 0.21177 0.73984 |
| O16 | 0.29946 0.23859 0.42084 |
| O17 | 0.96922 0.00582 0.80060 |
| O18 | 0.50094 0.49036 0.58028 |
| O19 | 0.50500 0.47906 0.28990 |
| O20 | 0.98402 0.22164 0.09179 |
| O21 | 0.99431 0.51843 0.92961 |
| O22 | 0.23323 0.01614 0.33172 |
| O23 | 0.21207 0.98449 0.11405 |
| O24 | 0.76191 0.96384 0.99530 |
| O25 | 0.76639 0.99895 0.70012 |
| O26 | 0.99552 0.76039 0.97000 |
| O27 | 0.00569 0.78644 0.70182 |
| O28 | 0.52469 0.74568 0.08312 |
| O29 | 0.71946 0.75004 0.71148 |
| O30 | 0.75125 0.45907 0.85337 |
| O31 | 0.74191 0.29438 0.05869 |
| O32 | 0.26002 0.58121 0.94030 |
| O33 | 0.23910 0.71646 0.07899 |
| O34 | 0.45577 0.23225 0.22561 |
| O35 | 0.24918 0.29107 0.88664 |
| O36 | 0.98570 0.05315 0.28998 |
| O37 | 0.50096 0.50581 0.04661 |
| O38 | 0.50421 0.51035 0.81603 |
| Zn1 | 0.18244 0.16847 0.58600 |
| Zn2 | 0.30281 0.48918 0.81755 |
| Sb1 | 0.99158 0.96814 0.46247 |
| Sb2 | 0.60985 0.93962 0.13683 |
| Sb3 | 0.04666 0.56514 0.56247 |
| Sb4 | 0.91524 0.34952 0.42305 |
| Sb5 | 0.32675 0.13732 0.83099 |
| Sb6 | 0.81777 0.69850 0.34313 |
| Sb7 | 0.81897 0.17867 0.71855 |
| Sb8 | 0.18818 0.77824 0.21864 |
| Sb9 | 0.51579 0.29527 0.56936 |
| Sb10 | 0.39674 0.66714 0.51059 |
| Sb11 | 0.67176 0.56920 0.68337 |
| Sb12 | 0.34772 0.39661 0.25912 |
| Sb13 | 0.97474 0.95991 0.96927 |
| Sb14 | 0.61837 0.91891 0.61049 |
| Sb15 | 0.06873 0.56600 0.04883 |
| Sb16 | 0.92733 0.34048 0.92737 |
| Sb17 | 0.39089 0.06208 0.38576 |
| Sb18 | 0.16725 0.14692 0.16971 |
| Sb19 | 0.83082 0.81110 0.81435 |
| Sb20 | 0.80040 0.17353 0.22166 |
| Sb21 | 0.19435 0.81954 0.72300 |
| Sb22 | 0.57207 0.35789 0.96866 |
| Sb23 | 0.42227 0.70444 0.96555 |
| Sb24 | 0.65766 0.58855 0.15686 |

### Displaced cells and force constants

Each atom that symmetry doesn't relate to an earlier one was moved by 0.015 Å, in as many directions as its site's symmetry needs, and in both senses unless symmetry turns one into the other. That takes 384 cells, where there would be 384 without symmetry. Our DFT code returned these energies in eV (at zero smearing) and forces along x, y and z in eV/Å, with the shifts in Å:

```
at rest; energy -184165.933857
O1 0.00053 0.00054 0.00139
O2 -0.00039 0.00014 -0.00214
O3 -0.00020 0.00085 -0.00003
O4 0.00188 -0.00087 -0.00247
O5 -0.00209 -0.00034 -0.00064
O6 -0.00008 -0.00058 0.00100
O7 0.00016 0.00029 -0.00060
O8 -0.00145 0.00009 -0.00012
O9 -0.00070 0.00053 -0.00243
O10 -0.00072 -0.00019 0.00076
O11 0.00023 -0.00136 -0.00027
O12 -0.00060 0.00000 -0.00086
O13 -0.00096 -0.00002 -0.00270
O14 0.00087 -0.00101 0.00016
O15 -0.00017 -0.00078 0.00031
O16 -0.00076 0.00054 -0.00043
O17 0.00138 0.00021 0.00222
O18 -0.00068 -0.00104 -0.00149
O19 -0.00054 -0.00063 0.00002
O20 -0.00077 -0.00008 0.00059
O21 -0.00016 0.00011 0.00067
O22 0.00098 -0.00049 -0.00026
O23 -0.00028 0.00028 -0.00067
O24 -0.00149 0.00028 0.00060
O25 0.00073 0.00234 0.00046
O26 -0.00101 0.00076 0.00089
O27 -0.00056 -0.00013 0.00030
O28 0.00040 0.00048 0.00052
O29 -0.00070 -0.00105 0.00068
O30 0.00148 -0.00044 0.00065
O31 0.00198 0.00032 0.00222
O32 -0.00009 -0.00058 0.00115
O33 -0.00015 0.00024 0.00023
O34 0.00146 -0.00097 -0.00048
O35 -0.00025 0.00056 -0.00026
O36 -0.00078 0.00045 -0.00053
O37 -0.00004 -0.00036 0.00106
O38 0.00001 -0.00072 0.00120
Zn1 0.00130 -0.00032 0.00048
Zn2 -0.00015 0.00067 -0.00051
Sb1 -0.00191 0.00146 0.00296
Sb2 0.00054 -0.00089 -0.00226
Sb3 0.00135 0.00108 0.00117
Sb4 0.00057 0.00050 0.00120
Sb5 0.00200 0.00040 -0.00075
Sb6 0.00151 0.00068 0.00028
Sb7 -0.00228 0.00027 -0.00190
Sb8 0.00156 -0.00100 0.00081
Sb9 -0.00122 0.00053 0.00098
Sb10 -0.00034 -0.00145 0.00371
Sb11 -0.00062 0.00073 0.00031
Sb12 0.00087 0.00126 0.00066
Sb13 -0.00018 -0.00194 -0.00065
Sb14 0.00148 0.00036 -0.00041
Sb15 0.00040 0.00030 -0.00253
Sb16 -0.00022 0.00066 -0.00060
Sb17 -0.00235 -0.00048 0.00192
Sb18 0.00121 0.00032 -0.00101
Sb19 0.00087 -0.00104 -0.00084
Sb20 0.00081 0.00071 -0.00178
Sb21 0.00119 -0.00017 0.00025
Sb22 -0.00260 -0.00073 -0.00164
Sb23 -0.00032 0.00040 0.00035
Sb24 0.00006 0.00025 -0.00091

O1 moved by 0.01500 0.00000 0.00001; energy -184165.931884
O1 -0.26351 0.02504 0.06128
O2 0.07259 -0.01459 0.00908
O3 0.02632 0.00573 -0.02603
O4 0.00444 -0.00131 -0.00266
O5 -0.00550 0.00035 0.00055
O6 -0.00080 -0.00082 0.00068
O7 0.00060 0.00101 -0.00108
O8 -0.00097 0.00056 -0.00116
O9 -0.00232 0.00078 -0.00226
O10 -0.00230 -0.00040 -0.00034
O11 -0.00946 0.00086 0.00385
O12 0.00639 0.01394 -0.00158
O13 0.00654 -0.00068 -0.00282
O14 0.00277 -0.00374 -0.00152
O15 0.01564 0.00220 -0.02283
O16 0.00808 0.00230 0.00267
O17 0.00774 -0.00674 0.00697
O18 0.00323 -0.02282 -0.00092
O19 -0.00034 -0.00155 0.00457
O20 -0.00056 0.00004 0.00066
O21 0.00023 -0.00008 0.00018
O22 0.00332 -0.00025 0.00008
O23 0.00000 0.00042 -0.00217
O24 -0.00096 -0.00020 0.00253
O25 -0.00494 -0.00457 0.00078
O26 -0.00056 0.00036 0.00112
O27 0.00106 -0.00055 0.00042
O28 -0.00035 0.00013 0.00022
O29 -0.00362 -0.00257 -0.00110
O30 0.00053 0.00048 0.00020
O31 0.00108 0.00040 0.00117
O32 0.00081 -0.00128 -0.00041
O33 0.00048 0.00018 -0.00089
O34 0.00193 -0.00147 0.00044
O35 0.00142 -0.00508 -0.00396
O36 -0.00072 -0.00054 -0.00174
O37 -0.00026 -0.00014 0.00048
O38 -0.00173 -0.00113 0.00035
Zn1 -0.01876 0.00163 -0.00095
Zn2 -0.00009 0.00396 0.00069
Sb1 -0.00074 0.00402 0.00370
Sb2 0.00216 -0.00107 -0.00271
Sb3 -0.00817 -0.00540 -0.00301
Sb4 0.09125 -0.01755 -0.06464
Sb5 0.00045 0.00181 0.01070
Sb6 0.00615 -0.00270 0.00327
Sb7 0.02903 0.00630 0.00059
Sb8 -0.00002 -0.00198 0.00272
Sb9 0.03549 0.01358 0.02909
Sb10 -0.00717 0.00629 -0.00039
Sb11 0.00518 0.00362 0.00394
Sb12 -0.00282 0.00202 -0.00241
Sb13 -0.00325 -0.00282 -0.00355
Sb14 0.00731 -0.00199 -0.00059
Sb15 -0.00068 0.00065 -0.00064
Sb16 -0.00157 0.00066 -0.00088
Sb17 -0.00465 -0.00275 -0.00017
Sb18 -0.00037 0.00142 0.00083
Sb19 0.00218 0.00311 -0.00068
Sb20 0.00217 0.00075 -0.00086
Sb21 -0.00183 0.00199 0.00118
Sb22 -0.00048 -0.00117 -0.00078
Sb23 -0.00034 0.00005 0.00186
Sb24 0.00324 0.00128 -0.00114

O1 moved by -0.01500 0.00000 -0.00001; energy -184165.931864
O1 0.26528 -0.02322 -0.05593
O2 -0.07068 0.01432 -0.01293
O3 -0.02698 -0.00408 0.02623
O4 -0.00069 -0.00048 -0.00228
O5 0.00135 -0.00100 -0.00183
O6 0.00065 -0.00034 0.00132
O7 -0.00029 -0.00039 -0.00014
O8 -0.00197 -0.00039 0.00094
O9 0.00098 0.00029 -0.00258
O10 0.00088 0.00001 0.00187
O11 0.01004 -0.00368 -0.00422
O12 -0.00759 -0.01407 -0.00031
O13 -0.00856 0.00068 -0.00258
O14 -0.00106 0.00177 0.00189
O15 -0.01642 -0.00380 0.02425
O16 -0.00965 -0.00125 -0.00364
O17 -0.00519 0.00734 -0.00256
O18 -0.00480 0.02123 -0.00209
O19 -0.00072 0.00031 -0.00459
O20 -0.00099 -0.00020 0.00049
O21 -0.00058 0.00030 0.00117
O22 -0.00141 -0.00074 -0.00062
O23 -0.00056 0.00013 0.00085
O24 -0.00204 0.00077 -0.00138
O25 0.00636 0.00948 -0.00005
O26 -0.00148 0.00118 0.00064
O27 -0.00224 0.00030 0.00020
O28 0.00118 0.00082 0.00083
O29 0.00228 0.00048 0.00248
O30 0.00245 -0.00137 0.00107
O31 0.00289 0.00024 0.00327
O32 -0.00100 0.00013 0.00273
O33 -0.00079 0.00031 0.00135
O34 0.00100 -0.00047 -0.00143
O35 -0.00197 0.00630 0.00349
O36 -0.00086 0.00147 0.00068
O37 0.00020 -0.00058 0.00165
O38 0.00179 -0.00030 0.00206
Zn1 0.02141 -0.00218 0.00194
Zn2 -0.00022 -0.00267 -0.00174
Sb1 -0.00304 -0.00116 0.00222
Sb2 -0.00111 -0.00068 -0.00178
Sb3 0.01101 0.00753 0.00542
Sb4 -0.08699 0.01850 0.06160
Sb5 0.00364 -0.00105 -0.01224
Sb6 -0.00313 0.00419 -0.00274
Sb7 -0.03249 -0.00640 -0.00272
Sb8 0.00316 -0.00001 -0.00110
Sb9 -0.04461 -0.01256 -0.02723
Sb10 0.00657 -0.00931 0.00788
Sb11 -0.00656 -0.00220 -0.00336
Sb12 0.00460 0.00047 0.00381
Sb13 0.00295 -0.00104 0.00232
Sb14 -0.00451 0.00270 -0.00022
Sb15 0.00153 -0.00005 -0.00443
Sb16 0.00117 0.00066 -0.00030
Sb17 -0.00001 0.00182 0.00407
Sb18 0.00283 -0.00080 -0.00287
Sb19 -0.00040 -0.00530 -0.00100
Sb20 -0.00057 0.00065 -0.00271
Sb21 0.00429 -0.00236 -0.00074
Sb22 -0.00476 -0.00029 -0.00250
Sb23 -0.00031 0.00077 -0.00120
Sb24 -0.00321 -0.00078 -0.00070

O1 moved by 0.00132 0.01494 0.00000; energy -184165.933478
O1 0.00144 -0.05153 0.02084
O2 -0.00336 -0.00681 -0.00108
O3 0.00250 0.00200 -0.00501
O4 0.00194 -0.00035 -0.00281
O5 -0.00208 0.00221 -0.00067
O6 0.00005 0.00012 0.00099
O7 0.00026 0.00181 -0.00074
O8 -0.00020 0.00055 -0.00123
O9 -0.00264 0.00410 -0.00307
O10 -0.00174 0.00023 -0.00019
O11 0.00279 0.00022 -0.01374
O12 0.00638 -0.00196 -0.00848
O13 -0.00041 -0.00055 -0.00302
O14 0.00030 -0.00002 0.00097
O15 0.00072 -0.00284 -0.00052
O16 -0.00034 0.00148 0.00060
O17 0.00279 -0.00211 0.00265
O18 -0.01261 0.00014 -0.00394
O19 -0.00149 -0.00132 0.00141
O20 -0.00042 -0.00002 0.00099
O21 -0.00022 0.00055 0.00068
O22 0.00092 -0.00003 0.00014
O23 -0.00021 0.00120 -0.00103
O24 -0.00131 0.00006 0.00069
O25 -0.00587 0.01430 -0.01604
O26 -0.00140 0.00017 0.00071
O27 -0.00153 0.00023 0.00086
O28 -0.00014 0.00068 0.00023
O29 0.00009 0.00512 0.00197
O30 0.00256 -0.00115 0.00310
O31 0.00245 0.00014 0.00292
O32 -0.00029 -0.00047 0.00131
O33 -0.00018 -0.00004 0.00000
O34 0.00124 -0.00073 -0.00009
O35 0.00006 -0.00037 -0.00055
O36 -0.00055 0.00089 0.00006
O37 -0.00055 -0.00016 0.00149
O38 -0.00127 -0.00066 0.00312
Zn1 0.00025 -0.00140 0.00078
Zn2 0.00047 0.00105 -0.00104
Sb1 -0.00025 -0.00147 0.00218
Sb2 0.00067 -0.00146 -0.00197
Sb3 -0.00153 -0.00072 -0.00005
Sb4 -0.01307 0.02774 0.01377
Sb5 0.00225 0.00010 0.00094
Sb6 0.00131 -0.00467 0.00311
Sb7 -0.00100 0.01946 -0.00111
Sb8 0.00074 -0.00155 0.00173
Sb9 0.01721 0.01489 0.00484
Sb10 0.00063 -0.00295 0.00479
Sb11 0.00192 -0.00250 -0.00394
Sb12 0.00137 0.00171 -0.00059
Sb13 -0.00050 -0.00178 -0.00075
Sb14 -0.00172 -0.00611 0.00110
Sb15 0.00048 0.00055 -0.00239
Sb16 -0.00143 0.00071 -0.00119
Sb17 -0.00208 -0.00169 0.00170
Sb18 0.00112 -0.00035 -0.00166
Sb19 0.00382 -0.00424 0.00086
Sb20 0.00001 0.00019 -0.00290
Sb21 0.00181 -0.00092 0.00063
Sb22 -0.00263 -0.00063 -0.00276
Sb23 -0.00024 0.00024 0.00048
Sb24 0.00271 0.00068 -0.00007

O1 moved by -0.00132 -0.01494 0.00000; energy -184165.933462
O1 0.00006 0.05214 -0.01898
O2 0.00243 0.00718 -0.00322
O3 -0.00282 -0.00030 0.00480
O4 0.00181 -0.00135 -0.00214
O5 -0.00208 -0.00295 -0.00062
O6 -0.00021 -0.00127 0.00101
O7 0.00007 -0.00123 -0.00047
O8 -0.00270 -0.00037 0.00100
O9 0.00119 -0.00303 -0.00181
O10 0.00030 -0.00061 0.00169
O11 -0.00235 -0.00299 0.01304
O12 -0.00742 0.00199 0.00663
O13 -0.00151 0.00050 -0.00238
O14 0.00143 -0.00198 -0.00063
O15 -0.00103 0.00131 0.00114
O16 -0.00117 -0.00038 -0.00143
O17 -0.00007 0.00263 0.00175
O18 0.01106 -0.00204 0.00099
O19 0.00039 0.00006 -0.00137
O20 -0.00112 -0.00014 0.00017
O21 -0.00011 -0.00033 0.00067
O22 0.00105 -0.00095 -0.00068
O23 -0.00035 -0.00064 -0.00033
O24 -0.00167 0.00050 0.00048
O25 0.00744 -0.00996 0.01733
O26 -0.00061 0.00137 0.00107
O27 0.00043 -0.00049 -0.00027
O28 0.00094 0.00028 0.00081
O29 -0.00147 -0.00713 -0.00057
O30 0.00042 0.00024 -0.00176
O31 0.00151 0.00048 0.00153
O32 0.00011 -0.00069 0.00100
O33 -0.00012 0.00052 0.00046
O34 0.00168 -0.00121 -0.00086
O35 -0.00057 0.00148 0.00002
O36 -0.00101 0.00002 -0.00114
O37 0.00046 -0.00055 0.00065
O38 0.00126 -0.00078 -0.00067
Zn1 0.00236 0.00072 0.00015
Zn2 -0.00076 0.00030 0.00001
Sb1 -0.00364 0.00439 0.00379
Sb2 0.00042 -0.00031 -0.00253
Sb3 0.00419 0.00290 0.00240
Sb4 0.01338 -0.02652 -0.01037
Sb5 0.00177 0.00071 -0.00236
Sb6 0.00171 0.00604 -0.00250
Sb7 -0.00364 -0.01887 -0.00284
Sb8 0.00237 -0.00046 -0.00010
Sb9 -0.01916 -0.01367 -0.00280
Sb10 -0.00127 0.00006 0.00265
Sb11 -0.00311 0.00398 0.00448
Sb12 0.00039 0.00082 0.00188
Sb13 0.00014 -0.00210 -0.00051
Sb14 0.00475 0.00685 -0.00193
Sb15 0.00032 0.00006 -0.00267
Sb16 0.00097 0.00063 0.00000
Sb17 -0.00262 0.00068 0.00213
Sb18 0.00130 0.00099 -0.00037
Sb19 -0.00217 0.00212 -0.00258
Sb20 0.00161 0.00122 -0.00065
Sb21 0.00057 0.00054 -0.00013
Sb22 -0.00256 -0.00083 -0.00054
Sb23 -0.00039 0.00056 0.00020
Sb24 -0.00259 -0.00017 -0.00176

O1 moved by 0.00378 0.00517 0.01356; energy -184165.932666
O1 -0.00753 0.00175 -0.17638
O2 0.02067 -0.00471 -0.01334
O3 0.01062 0.00223 -0.01609
O4 0.00252 -0.00027 -0.00497
O5 -0.00080 0.00063 -0.00284
O6 0.00075 -0.00003 0.00294
O7 -0.00031 -0.00006 -0.00154
O8 -0.00402 -0.00154 0.00328
O9 -0.00360 0.00184 -0.00417
O10 0.00212 -0.00318 0.00397
O11 0.00095 -0.01571 0.01726
O12 -0.00315 -0.01346 -0.01148
O13 -0.00161 -0.00119 -0.00341
O14 0.00095 -0.00317 -0.00197
O15 -0.02102 -0.00467 0.01485
O16 0.00033 0.00249 -0.00010
O17 0.01934 -0.01993 0.01100
O18 -0.00505 -0.00393 -0.00478
O19 -0.00131 -0.00095 0.00127
O20 0.00050 0.00036 0.00439
O21 0.00158 0.00247 0.00306
O22 0.00125 -0.00019 0.00001
O23 0.00013 0.00032 0.00038
O24 -0.00384 -0.00098 0.00696
O25 -0.00142 -0.00887 0.00007
O26 0.00071 -0.00384 0.00439
O27 0.00092 -0.00202 -0.00211
O28 0.00182 -0.00079 0.00228
O29 -0.00326 0.00007 -0.00061
O30 0.00088 0.00081 0.00272
O31 0.00223 0.00066 0.00507
O32 -0.00004 -0.00042 0.00259
O33 -0.00007 0.00058 0.00192
O34 0.00072 0.00058 0.00018
O35 -0.00049 0.00103 -0.00020
O36 -0.00071 0.00139 0.00025
O37 -0.00018 0.00164 0.00355
O38 -0.00113 -0.00052 0.00184
Zn1 -0.00498 -0.00042 0.00274
Zn2 0.00015 0.00030 -0.00022
Sb1 -0.00177 -0.00060 0.00542
Sb2 0.00188 0.00008 -0.00765
Sb3 0.00309 0.00197 0.00759
Sb4 -0.04198 0.02225 0.09552
Sb5 0.00762 0.00041 0.00225
Sb6 0.00210 0.01235 -0.00093
Sb7 0.00245 0.02259 0.04596
Sb8 0.00280 -0.00045 -0.00101
Sb9 0.02255 0.00925 0.03168
Sb10 0.00014 0.00128 0.00541
Sb11 0.00361 0.00004 0.00079
Sb12 0.00264 0.00046 -0.00173
Sb13 -0.00340 -0.00028 -0.01083
Sb14 0.00459 -0.00008 0.00505
Sb15 -0.00132 0.00107 -0.00690
Sb16 -0.00133 -0.00197 -0.00480
Sb17 -0.00240 -0.00330 0.00268
Sb18 0.00035 -0.00052 -0.00355
Sb19 0.00120 0.00700 -0.00199
Sb20 -0.00002 -0.00075 -0.00566
Sb21 -0.00131 0.00265 0.00342
Sb22 -0.00145 -0.00338 -0.00529
Sb23 -0.00037 -0.00001 -0.00153
Sb24 -0.00431 0.00162 -0.00665

O1 moved by -0.00378 -0.00517 -0.01356; energy -184165.932631
O1 0.00281 0.00011 0.17760
O2 -0.02140 0.00492 0.00913
O3 -0.01092 -0.00049 0.01576
O4 0.00124 -0.00144 0.00001
O5 -0.00338 -0.00132 0.00157
O6 -0.00091 -0.00112 -0.00093
O7 0.00065 0.00065 0.00034
O8 0.00114 0.00173 -0.00351
O9 0.00215 -0.00078 -0.00070
O10 -0.00359 0.00282 -0.00246
O11 -0.00040 0.01329 -0.01818
O12 0.00194 0.01356 0.00983
O13 -0.00027 0.00113 -0.00199
O14 0.00080 0.00111 0.00226
O15 0.02036 0.00308 -0.01386
O16 -0.00178 -0.00138 -0.00070
O17 -0.01637 0.02012 -0.00651
O18 0.00377 0.00167 0.00176
O19 0.00022 -0.00031 -0.00117
O20 -0.00203 -0.00052 -0.00321
O21 -0.00191 -0.00223 -0.00171
O22 0.00073 -0.00080 -0.00053
O23 -0.00068 0.00024 -0.00172
O24 0.00085 0.00152 -0.00572
O25 0.00279 0.01346 0.00073
O26 -0.00272 0.00534 -0.00260
O27 -0.00202 0.00174 0.00269
O28 -0.00103 0.00175 -0.00123
O29 0.00183 -0.00216 0.00196
O30 0.00207 -0.00167 -0.00146
O31 0.00171 -0.00002 -0.00064
O32 -0.00012 -0.00074 -0.00030
O33 -0.00023 -0.00010 -0.00146
O34 0.00220 -0.00252 -0.00111
O35 -0.00002 0.00009 -0.00035
O36 -0.00084 -0.00049 -0.00131
O37 0.00009 -0.00235 -0.00141
O38 0.00114 -0.00092 0.00055
Zn1 0.00752 -0.00025 -0.00179
Zn2 -0.00046 0.00105 -0.00078
Sb1 -0.00207 0.00352 0.00051
Sb2 -0.00077 -0.00185 0.00311
Sb3 -0.00043 0.00022 -0.00523
Sb4 0.04648 -0.02107 -0.09602
Sb5 -0.00362 0.00038 -0.00362
Sb6 0.00092 -0.01101 0.00143
Sb7 -0.00451 -0.02305 -0.04574
Sb8 0.00030 -0.00155 0.00262
Sb9 -0.02519 -0.00805 -0.02906
Sb10 -0.00085 -0.00408 0.00199
Sb11 -0.00479 0.00148 -0.00016
Sb12 -0.00092 0.00206 0.00300
Sb13 0.00301 -0.00357 0.00951
Sb14 -0.00158 0.00079 -0.00586
Sb15 0.00212 -0.00047 0.00186
Sb16 0.00088 0.00326 0.00358
Sb17 -0.00232 0.00227 0.00114
Sb18 0.00205 0.00118 0.00151
Sb19 0.00055 -0.00905 0.00030
Sb20 0.00163 0.00217 0.00209
Sb21 0.00368 -0.00297 -0.00288
Sb22 -0.00373 0.00188 0.00202
Sb23 -0.00026 0.00081 0.00222
Sb24 0.00448 -0.00110 0.00482

O2 moved by 0.01500 0.00000 0.00001; energy -184165.931417
O1 0.07074 -0.00849 0.00804
O2 -0.32557 0.07678 0.05970
O3 0.02778 0.00355 0.00533
O4 0.00852 -0.01023 -0.00181
O5 -0.00373 0.00009 0.00015
O6 0.00028 -0.00058 0.00082
O7 -0.00089 0.00309 -0.00342
O8 -0.00257 -0.00021 0.00045
O9 0.00098 0.00136 -0.00157
O10 -0.00018 -0.00062 0.00064
O11 0.00395 -0.00838 0.00204
O12 -0.00772 -0.00186 -0.00277
O13 0.00070 0.00252 -0.00287
O14 0.00165 -0.00209 0.00052
O15 0.01143 -0.00024 -0.00069
O16 0.01141 -0.00386 -0.01548
O17 -0.00633 -0.00183 0.01095
O18 0.00153 -0.00467 -0.00123
O19 0.00138 0.00038 -0.00060
O20 -0.00144 0.00007 0.00014
O21 -0.00067 -0.00022 0.00075
O22 -0.00111 -0.00091 -0.00130
O23 -0.00048 0.00021 -0.00056
O24 -0.00279 0.00142 -0.00128
O25 0.00505 0.01504 -0.00194
O26 -0.00162 0.00040 0.00140
O27 -0.00346 0.00057 0.00168
O28 0.00083 0.00038 0.00048
O29 -0.00024 0.00030 0.00054
O30 0.00135 -0.00125 -0.00018
O31 0.00183 0.00046 0.00229
O32 -0.00007 -0.00072 0.00193
O33 -0.00039 0.00021 -0.00019
O34 0.00217 -0.00142 -0.00461
O35 -0.00012 0.00117 0.00043
O36 -0.00163 0.00142 -0.00090
O37 0.00067 -0.00089 0.00007
O38 0.00041 -0.00078 0.00128
Zn1 0.11162 -0.05346 0.00119
Zn2 -0.00100 0.00064 -0.00112
Sb1 0.00201 0.00003 0.00340
Sb2 -0.00073 -0.00025 -0.00078
Sb3 0.00504 -0.00813 0.00616
Sb4 0.02445 0.00603 0.00767
Sb5 -0.00216 0.00027 -0.00582
Sb6 0.00337 0.00366 0.00050
Sb7 0.09260 -0.00765 -0.08124
Sb8 0.00252 -0.00059 0.00138
Sb9 -0.02745 0.00102 0.00943
Sb10 -0.00447 -0.00057 0.00248
Sb11 -0.00145 0.00219 0.00039
Sb12 0.00003 -0.00269 0.00749
Sb13 0.00098 -0.00268 -0.00221
Sb14 -0.00286 -0.00356 -0.00328
Sb15 0.00119 0.00047 -0.00316
Sb16 0.00110 0.00070 -0.00026
Sb17 -0.00369 0.00438 0.00608
Sb18 0.00277 -0.00028 -0.00031
Sb19 0.00732 -0.00452 0.00182
Sb20 0.00064 0.00025 -0.00209
Sb21 0.00280 0.00385 -0.00539
Sb22 -0.00343 0.00045 0.00019
Sb23 -0.00100 0.00029 0.00044
Sb24 -0.00187 -0.00003 -0.00121

O2 moved by -0.01500 0.00000 -0.00001; energy -184165.931447
O1 -0.07254 0.01004 -0.00567
O2 0.32115 -0.07109 -0.06838
O3 -0.02783 -0.00180 -0.00516
O4 -0.00466 0.00844 -0.00316
O5 -0.00041 -0.00077 -0.00144
O6 -0.00042 -0.00056 0.00119
O7 0.00120 -0.00248 0.00220
O8 -0.00034 0.00039 -0.00066
O9 -0.00236 -0.00029 -0.00328
O10 -0.00124 0.00023 0.00090
O11 -0.00339 0.00549 -0.00257
O12 0.00655 0.00170 0.00121
O13 -0.00263 -0.00247 -0.00253
O14 0.00007 0.00007 -0.00018
O15 -0.01165 -0.00131 0.00142
O16 -0.01276 0.00483 0.01440
O17 0.00904 0.00222 -0.00662
O18 -0.00290 0.00270 -0.00177
O19 -0.00244 -0.00162 0.00061
O20 -0.00011 -0.00022 0.00105
O21 0.00034 0.00045 0.00061
O22 0.00303 -0.00009 0.00077
O23 -0.00008 0.00034 -0.00077
O24 -0.00020 -0.00085 0.00247
O25 -0.00362 -0.01036 0.00294
O26 -0.00040 0.00113 0.00038
O27 0.00232 -0.00083 -0.00110
O28 -0.00002 0.00058 0.00056
O29 -0.00115 -0.00240 0.00082
O30 0.00162 0.00037 0.00147
O31 0.00213 0.00017 0.00217
O32 -0.00012 -0.00044 0.00039
O33 0.00009 0.00028 0.00066
O34 0.00077 -0.00054 0.00362
O35 -0.00039 -0.00001 -0.00093
O36 0.00006 -0.00050 -0.00014
O37 -0.00074 0.00017 0.00205
O38 -0.00038 -0.00065 0.00113
Zn1 -0.09886 0.04725 -0.00033
Zn2 0.00069 0.00068 0.00009
Sb1 -0.00582 0.00288 0.00253
Sb2 0.00179 -0.00152 -0.00374
Sb3 -0.00219 0.01017 -0.00378
Sb4 -0.02410 -0.00466 -0.00646
Sb5 0.00613 0.00052 0.00428
Sb6 -0.00038 -0.00224 0.00003
Sb7 -0.10109 0.00789 0.08344
Sb8 0.00062 -0.00141 0.00022
Sb9 0.02520 0.00002 -0.00763
Sb10 0.00380 -0.00237 0.00496
Sb11 0.00018 -0.00074 0.00020
Sb12 0.00171 0.00519 -0.00613
Sb13 -0.00132 -0.00118 0.00093
Sb14 0.00578 0.00428 0.00248
Sb15 -0.00038 0.00013 -0.00191
Sb16 -0.00152 0.00062 -0.00094
Sb17 -0.00100 -0.00531 -0.00223
Sb18 -0.00032 0.00092 -0.00174
Sb19 -0.00559 0.00241 -0.00350
Sb20 0.00096 0.00116 -0.00151
Sb21 -0.00039 -0.00419 0.00588
Sb22 -0.00178 -0.00192 -0.00346
Sb23 0.00036 0.00051 0.00024
Sb24 0.00195 0.00052 -0.00062

O2 moved by 0.00132 0.01494 0.00000; energy -184165.933405
O1 -0.00739 -0.00607 0.00290
O2 0.04388 -0.06460 0.02198
O3 -0.00070 -0.00017 0.00210
O4 -0.00343 0.00703 -0.00259
O5 -0.00004 0.00005 -0.00084
O6 -0.00005 -0.00007 0.00088
O7 -0.00072 0.01372 -0.00648
O8 -0.00150 0.00083 -0.00215
O9 -0.00026 0.00254 -0.00212
O10 -0.00171 -0.00077 -0.00051
O11 0.00135 -0.00552 -0.00014
O12 -0.00811 0.01592 -0.01970
O13 0.00333 0.00079 -0.00409
O14 0.00171 0.00154 0.00110
O15 -0.00179 -0.00103 0.00032
O16 -0.00310 -0.00088 0.00236
O17 0.00257 0.00102 -0.01208
O18 -0.00022 -0.00117 -0.00145
O19 -0.00083 -0.00101 -0.00012
O20 -0.00038 -0.00024 0.00132
O21 -0.00003 0.00070 0.00096
O22 0.00025 0.00006 0.00140
O23 -0.00049 0.00129 -0.00096
O24 -0.00016 -0.00051 0.00037
O25 0.00782 0.00185 -0.00836
O26 -0.00158 0.00180 -0.00030
O27 -0.00027 0.00214 0.00090
O28 0.00034 0.00044 0.00017
O29 -0.00015 0.00101 0.00154
O30 0.00155 -0.00031 0.00131
O31 0.00222 0.00041 0.00297
O32 -0.00040 -0.00028 0.00113
O33 -0.00023 -0.00020 -0.00041
O34 0.00155 -0.00166 0.00054
O35 -0.00028 0.00067 0.00012
O36 0.00005 0.00113 0.00180
O37 -0.00018 -0.00004 0.00133
O38 -0.00033 -0.00044 0.00200
Zn1 -0.03598 0.01911 -0.00319
Zn2 -0.00012 0.00031 -0.00089
Sb1 -0.00354 -0.00441 -0.00026
Sb2 0.00066 -0.00146 -0.00207
Sb3 -0.00415 -0.01284 0.00796
Sb4 0.00588 0.01857 0.00952
Sb5 0.00238 0.00085 -0.00151
Sb6 0.00812 -0.00105 0.00482
Sb7 -0.00424 0.02641 -0.00041
Sb8 0.00074 -0.00174 0.00316
Sb9 -0.00024 0.00072 0.00066
Sb10 -0.00328 -0.00403 0.00265
Sb11 0.00062 -0.00172 -0.00062
Sb12 0.00083 0.00276 -0.00015
Sb13 0.00062 -0.00061 0.00323
Sb14 0.00017 -0.00203 -0.00085
Sb15 0.00073 -0.00009 -0.00236
Sb16 -0.00086 0.00014 -0.00229
Sb17 -0.00121 -0.00022 -0.00055
Sb18 0.00101 0.00007 -0.00217
Sb19 0.00072 -0.00488 -0.00023
Sb20 0.00023 0.00076 -0.00248
Sb21 0.00157 -0.00451 0.00355
Sb22 -0.00268 -0.00113 -0.00258
Sb23 -0.00034 0.00037 0.00067
Sb24 0.00003 0.00066 -0.00076

O2 moved by -0.00132 -0.01494 0.00000; energy -184165.933407
O1 0.00875 0.00700 -0.00007
O2 -0.04617 0.06398 -0.02557
O3 0.00025 0.00184 -0.00224
O4 0.00723 -0.00882 -0.00237
O5 -0.00419 -0.00070 -0.00042
O6 -0.00010 -0.00107 0.00112
O7 0.00101 -0.01305 0.00513
O8 -0.00142 -0.00064 0.00190
O9 -0.00113 -0.00148 -0.00272
O10 0.00025 0.00038 0.00200
O11 -0.00085 0.00262 -0.00037
O12 0.00676 -0.01550 0.01752
O13 -0.00516 -0.00083 -0.00133
O14 0.00006 -0.00355 -0.00076
O15 0.00151 -0.00051 0.00030
O16 0.00156 0.00198 -0.00317
O17 0.00023 -0.00062 0.01670
O18 -0.00112 -0.00096 -0.00153
O19 -0.00025 -0.00024 0.00016
O20 -0.00117 0.00009 -0.00016
O21 -0.00030 -0.00048 0.00039
O22 0.00175 -0.00103 -0.00196
O23 -0.00007 -0.00072 -0.00040
O24 -0.00283 0.00108 0.00080
O25 -0.00652 0.00285 0.00941
O26 -0.00043 -0.00028 0.00208
O27 -0.00085 -0.00237 -0.00027
O28 0.00047 0.00052 0.00088
O29 -0.00126 -0.00309 -0.00018
O30 0.00141 -0.00059 -0.00001
O31 0.00173 0.00022 0.00148
O32 0.00023 -0.00088 0.00118
O33 -0.00007 0.00067 0.00085
O34 0.00137 -0.00028 -0.00149
O35 -0.00023 0.00043 -0.00066
O36 -0.00164 -0.00018 -0.00293
O37 0.00010 -0.00068 0.00080
O38 0.00034 -0.00100 0.00042
Zn1 0.03923 -0.01905 0.00420
Zn2 -0.00019 0.00105 -0.00014
Sb1 -0.00022 0.00721 0.00626
Sb2 0.00042 -0.00032 -0.00242
Sb3 0.00675 0.01484 -0.00542
Sb4 -0.00466 -0.01734 -0.00703
Sb5 0.00160 -0.00005 0.00007
Sb6 -0.00498 0.00245 -0.00420
Sb7 0.00038 -0.02577 -0.00415
Sb8 0.00236 -0.00026 -0.00148
Sb9 -0.00230 0.00037 0.00129
Sb10 0.00253 0.00113 0.00476
Sb11 -0.00182 0.00320 0.00121
Sb12 0.00091 -0.00022 0.00145
Sb13 -0.00096 -0.00327 -0.00451
Sb14 0.00278 0.00272 0.00002
Sb15 0.00008 0.00071 -0.00269
Sb16 0.00043 0.00120 0.00109
Sb17 -0.00351 -0.00080 0.00439
Sb18 0.00141 0.00056 0.00016
Sb19 0.00105 0.00276 -0.00148
Sb20 0.00141 0.00064 -0.00108
Sb21 0.00079 0.00415 -0.00308
Sb22 -0.00251 -0.00032 -0.00069
Sb23 -0.00031 0.00043 0.00002
Sb24 0.00007 -0.00015 -0.00107

O2 moved by 0.00378 0.00517 0.01356; energy -184165.932868
O1 0.02355 -0.00366 -0.01062
O2 0.00462 0.01051 -0.14831
O3 0.01025 0.00252 -0.00073
O4 0.00150 0.00021 -0.00627
O5 0.00167 -0.00058 -0.00387
O6 0.00175 0.00176 0.00356
O7 -0.00112 0.00691 -0.00501
O8 -0.00360 -0.00093 0.00354
O9 -0.00161 0.00015 -0.00376
O10 0.00280 -0.00355 0.00494
O11 0.01500 -0.02784 0.00550
O12 -0.00113 -0.01175 -0.00035
O13 -0.00166 -0.00067 -0.00409
O14 0.00127 -0.00162 -0.00117
O15 -0.00799 -0.00055 -0.00286
O16 -0.00645 0.00256 0.00404
O17 0.00218 -0.00972 0.02153
O18 -0.00036 -0.00061 -0.00298
O19 -0.00082 -0.00085 0.00026
O20 -0.00018 0.00017 0.00414
O21 0.00117 0.00167 0.00301
O22 -0.00005 -0.00007 0.00045
O23 -0.00008 0.00094 0.00085
O24 -0.00392 -0.00033 0.00737
O25 -0.00169 -0.01363 -0.00730
O26 0.00091 -0.00414 0.00427
O27 0.00097 -0.00102 -0.00189
O28 0.00185 -0.00018 0.00233
O29 -0.00289 -0.00297 -0.00097
O30 0.00104 0.00097 0.00225
O31 0.00307 0.00065 0.00663
O32 -0.00040 -0.00034 0.00279
O33 -0.00042 0.00046 0.00199
O34 0.00100 0.00029 0.00073
O35 -0.00043 0.00229 0.00128
O36 -0.00099 0.00274 0.00148
O37 -0.00006 0.00124 0.00338
O38 -0.00015 -0.00042 0.00165
Zn1 0.00796 -0.00672 0.00863
Zn2 -0.00023 -0.00054 -0.00076
Sb1 -0.00264 -0.00285 0.00532
Sb2 0.00063 -0.00061 -0.00787
Sb3 0.00439 -0.00046 0.01405
Sb4 -0.00465 0.03335 0.03388
Sb5 0.00338 0.00030 -0.00638
Sb6 0.00244 0.01032 -0.00251
Sb7 -0.03806 0.01581 0.09058
Sb8 0.00319 -0.00049 -0.00090
Sb9 -0.01140 -0.00095 0.01084
Sb10 -0.00009 -0.00113 0.00557
Sb11 0.00140 -0.00041 0.00215
Sb12 0.00279 0.00173 -0.00188
Sb13 -0.00355 -0.00139 -0.01021
Sb14 0.00402 0.00281 0.00499
Sb15 -0.00074 0.00137 -0.00693
Sb16 -0.00126 -0.00150 -0.00543
Sb17 -0.00158 -0.00320 0.00379
Sb18 0.00173 -0.00123 -0.00443
Sb19 0.00145 0.00718 -0.00174
Sb20 -0.00006 -0.00154 -0.00700
Sb21 -0.00064 0.00143 0.00242
Sb22 -0.00256 -0.00298 -0.00573
Sb23 -0.00018 0.00024 -0.00173
Sb24 -0.00432 0.00082 -0.00648

O2 moved by -0.00378 -0.00517 -0.01356; energy -184165.932915
O1 -0.02245 0.00478 0.01339
O2 0.00054 -0.01062 0.14539
O3 -0.01076 -0.00083 0.00057
O4 0.00216 -0.00182 0.00134
O5 -0.00588 -0.00008 0.00261
O6 -0.00192 -0.00294 -0.00157
O7 0.00145 -0.00637 0.00381
O8 0.00072 0.00112 -0.00378
O9 0.00020 0.00091 -0.00109
O10 -0.00426 0.00319 -0.00344
O11 -0.01476 0.02538 -0.00611
O12 -0.00003 0.01184 -0.00127
O13 -0.00025 0.00061 -0.00131
O14 0.00046 -0.00039 0.00149
O15 0.00763 -0.00099 0.00349
O16 0.00498 -0.00150 -0.00483
O17 0.00052 0.00985 -0.01692
O18 -0.00100 -0.00147 -0.00001
O19 -0.00026 -0.00041 -0.00021
O20 -0.00136 -0.00032 -0.00297
O21 -0.00151 -0.00145 -0.00168
O22 0.00203 -0.00092 -0.00096
O23 -0.00048 -0.00039 -0.00220
O24 0.00094 0.00089 -0.00620
O25 0.00324 0.01830 0.00812
O26 -0.00293 0.00566 -0.00250
O27 -0.00207 0.00076 0.00250
O28 -0.00105 0.00115 -0.00129
O29 0.00149 0.00089 0.00232
O30 0.00192 -0.00184 -0.00099
O31 0.00087 -0.00002 -0.00222
O32 0.00023 -0.00082 -0.00052
O33 0.00013 0.00003 -0.00155
O34 0.00193 -0.00225 -0.00166
O35 -0.00007 -0.00118 -0.00182
O36 -0.00057 -0.00186 -0.00254
O37 -0.00003 -0.00196 -0.00126
O38 0.00017 -0.00101 0.00074
Zn1 -0.00616 0.00640 -0.00804
Zn2 -0.00008 0.00189 -0.00025
Sb1 -0.00119 0.00571 0.00058
Sb2 0.00046 -0.00116 0.00338
Sb3 -0.00172 0.00274 -0.01172
Sb4 0.00390 -0.03204 -0.03482
Sb5 0.00060 0.00052 0.00497
Sb6 0.00057 -0.00895 0.00308
Sb7 0.03051 -0.01563 -0.09219
Sb8 -0.00009 -0.00151 0.00252
Sb9 0.00897 0.00203 -0.00891
Sb10 -0.00058 -0.00177 0.00185
Sb11 -0.00264 0.00187 -0.00153
Sb12 -0.00107 0.00081 0.00316
Sb13 0.00321 -0.00250 0.00893
Sb14 -0.00107 -0.00213 -0.00584
Sb15 0.00155 -0.00077 0.00192
Sb16 0.00083 0.00280 0.00426
Sb17 -0.00311 0.00223 -0.00002
Sb18 0.00067 0.00191 0.00241
Sb19 0.00034 -0.00930 0.00011
Sb20 0.00171 0.00300 0.00348
Sb21 0.00301 -0.00183 -0.00184
Sb22 -0.00263 0.00151 0.00247
Sb23 -0.00046 0.00056 0.00244
Sb24 0.00447 -0.00032 0.00469

O3 moved by 0.01500 0.00000 0.00001; energy -184165.932252
O1 0.02715 0.00084 0.00574
O2 0.02726 -0.00278 0.00276
O3 -0.21389 -0.04620 -0.13779
O4 0.00192 0.01174 0.00166
O5 0.00008 -0.00080 -0.00123
O6 -0.00018 -0.00051 0.00100
O7 0.00077 -0.00066 0.00053
O8 -0.00082 0.00018 -0.00048
O9 -0.00102 0.00032 -0.00292
O10 -0.00076 0.00008 0.00076
O11 0.00213 -0.00114 -0.00133
O12 0.00109 0.00048 0.00064
O13 -0.00299 -0.00386 -0.00072
O14 -0.00057 0.00138 0.00114
O15 0.05072 -0.00180 0.02348
O16 -0.00276 0.00239 0.01040
O17 0.00777 0.00119 -0.00106
O18 -0.00167 0.01145 -0.00211
O19 -0.00251 -0.00040 -0.00289
O20 -0.00073 -0.00023 0.00009
O21 -0.00032 0.00006 0.00038
O22 0.00169 -0.00011 0.00085
O23 -0.00026 0.00031 0.00000
O24 -0.00134 -0.00001 0.00007
O25 0.00373 0.00171 0.00134
O26 -0.00064 0.00098 0.00019
O27 0.00120 0.00001 -0.00028
O28 0.00023 0.00085 0.00020
O29 0.00079 -0.00053 0.00193
O30 0.00257 -0.00082 0.00134
O31 0.00281 0.00002 0.00194
O32 -0.00057 -0.00007 0.00078
O33 -0.00025 0.00013 0.00060
O34 0.00069 -0.00115 0.00180
O35 -0.00489 0.00443 0.00043
O36 -0.00021 0.00031 0.00007
O37 -0.00048 0.00000 0.00165
O38 0.00048 0.00004 0.00196
Zn1 0.05541 0.03834 0.03101
Zn2 0.00130 -0.00079 -0.00054
Sb1 -0.00515 0.00154 0.00212
Sb2 0.00054 -0.00128 -0.00248
Sb3 -0.00147 0.00439 -0.00141
Sb4 -0.00898 0.00252 -0.00001
Sb5 0.06644 -0.00671 0.07061
Sb6 0.00028 -0.00032 0.00055
Sb7 -0.02162 0.00512 0.00012
Sb8 0.00128 -0.00090 0.00022
Sb9 0.01252 -0.01014 -0.01113
Sb10 0.00711 -0.00527 0.00548
Sb11 -0.00343 -0.00174 -0.00147
Sb12 0.00347 0.00407 -0.00242
Sb13 0.00034 -0.00168 0.00327
Sb14 0.00013 0.00315 0.00021
Sb15 0.00053 0.00010 -0.00210
Sb16 -0.00103 0.00172 0.00065
Sb17 0.00067 -0.00226 -0.00237
Sb18 0.00075 0.00019 -0.00215
Sb19 -0.00268 -0.00205 -0.00189
Sb20 0.00052 0.00118 -0.00129
Sb21 0.00063 -0.00580 0.00486
Sb22 -0.00376 -0.00145 -0.00330
Sb23 0.00026 0.00049 0.00023
Sb24 -0.00027 -0.00027 0.00034

O3 moved by -0.01500 0.00000 -0.00001; energy -184165.932263
O1 -0.02613 0.00022 -0.00300
O2 -0.02836 0.00310 -0.00723
O3 0.21242 0.05113 0.14036
O4 0.00185 -0.01348 -0.00667
O5 -0.00425 0.00013 -0.00005
O6 0.00002 -0.00064 0.00100
O7 -0.00045 0.00128 -0.00176
O8 -0.00206 0.00001 0.00024
O9 -0.00039 0.00075 -0.00193
O10 -0.00069 -0.00045 0.00075
O11 -0.00168 -0.00156 0.00078
O12 -0.00228 -0.00047 -0.00236
O13 0.00111 0.00382 -0.00468
O14 0.00231 -0.00342 -0.00078
O15 -0.04896 0.00034 -0.02188
O16 0.00122 -0.00135 -0.01128
O17 -0.00505 -0.00088 0.00558
O18 0.00032 -0.01344 -0.00089
O19 0.00142 -0.00085 0.00292
O20 -0.00079 0.00008 0.00109
O21 0.00001 0.00018 0.00097
O22 0.00026 -0.00088 -0.00140
O23 -0.00028 0.00025 -0.00142
O24 -0.00165 0.00057 0.00114
O25 -0.00228 0.00291 -0.00044
O26 -0.00137 0.00051 0.00159
O27 -0.00229 -0.00028 0.00087
O28 0.00055 0.00011 0.00083
O29 -0.00220 -0.00156 -0.00058
O30 0.00038 -0.00005 -0.00004
O31 0.00113 0.00061 0.00250
O32 0.00041 -0.00111 0.00151
O33 -0.00004 0.00036 -0.00015
O34 0.00223 -0.00080 -0.00276
O35 0.00439 -0.00348 -0.00109
O36 -0.00134 0.00059 -0.00115
O37 0.00039 -0.00069 0.00046
O38 -0.00049 -0.00147 0.00046
Zn1 -0.05612 -0.04251 -0.03367
Zn2 -0.00156 0.00222 -0.00050
Sb1 0.00132 0.00137 0.00383
Sb2 0.00057 -0.00050 -0.00204
Sb3 0.00415 -0.00228 0.00380
Sb4 0.01016 -0.00154 0.00245
Sb5 -0.06252 0.00751 -0.06999
Sb6 0.00274 0.00166 0.00003
Sb7 0.01701 -0.00450 -0.00382
Sb8 0.00181 -0.00113 0.00143
Sb9 -0.01225 0.01157 0.01135
Sb10 -0.00775 0.00236 0.00193
Sb11 0.00220 0.00318 0.00206
Sb12 -0.00172 -0.00154 0.00373
Sb13 -0.00075 -0.00219 -0.00464
Sb14 0.00286 -0.00243 -0.00103
Sb15 0.00025 0.00052 -0.00294
Sb16 0.00055 -0.00041 -0.00187
Sb17 -0.00535 0.00128 0.00620
Sb18 0.00165 0.00047 0.00018
Sb19 0.00445 0.00002 0.00020
Sb20 0.00109 0.00024 -0.00227
Sb21 0.00171 0.00547 -0.00433
Sb22 -0.00142 -0.00003 0.00001
Sb23 -0.00087 0.00029 0.00049
Sb24 0.00040 0.00077 -0.00215

O3 moved by 0.00132 0.01494 0.00000; energy -184165.933238
O1 0.00769 0.00128 0.00162
O2 0.00474 -0.00137 -0.00013
O3 -0.06578 -0.07778 -0.03629
O4 0.00372 0.01424 0.00191
O5 -0.00221 0.00007 -0.00039
O6 -0.00046 -0.00080 0.00089
O7 -0.00022 0.00257 -0.00160
O8 -0.00097 0.00022 -0.00071
O9 -0.00016 0.00221 -0.00207
O10 -0.00108 -0.00010 0.00028
O11 0.00023 -0.00134 -0.00093
O12 -0.00109 -0.00051 -0.00166
O13 -0.00294 0.00482 -0.00665
O14 0.00012 0.00323 0.00167
O15 0.01563 -0.01012 0.00918
O16 -0.00118 0.00002 0.00522
O17 0.00411 0.00024 0.00091
O18 0.00544 0.00217 -0.00782
O19 -0.00096 -0.00087 -0.00022
O20 -0.00057 -0.00015 0.00150
O21 0.00011 0.00079 0.00088
O22 0.00203 -0.00048 0.00096
O23 0.00020 0.00000 -0.00278
O24 -0.00091 0.00009 0.00030
O25 0.00120 0.00148 0.00064
O26 -0.00075 0.00097 0.00028
O27 0.00135 0.00055 0.00022
O28 0.00009 0.00066 0.00018
O29 -0.00008 0.00017 0.00134
O30 0.00143 -0.00029 0.00122
O31 0.00189 0.00045 0.00292
O32 -0.00009 0.00059 0.00080
O33 -0.00002 0.00054 -0.00010
O34 0.00136 -0.00138 0.00079
O35 0.00594 -0.00393 0.01871
O36 -0.00059 0.00018 -0.00001
O37 -0.00048 0.00043 0.00125
O38 0.00051 -0.00018 0.00203
Zn1 0.05315 0.03588 0.03041
Zn2 -0.00067 -0.00395 -0.00211
Sb1 -0.00339 -0.00002 0.00210
Sb2 0.00105 -0.00098 -0.00181
Sb3 0.00566 -0.00150 0.00265
Sb4 -0.00139 0.00166 0.00163
Sb5 -0.00815 0.03410 -0.03172
Sb6 0.00156 0.00018 0.00141
Sb7 -0.00706 0.00295 -0.00243
Sb8 0.00123 -0.00171 0.00212
Sb9 -0.01674 0.01263 0.01041
Sb10 -0.00048 -0.00799 0.00465
Sb11 -0.00200 -0.00143 -0.00116
Sb12 0.00139 0.00273 -0.00053
Sb13 -0.00082 -0.00158 0.00061
Sb14 0.00180 -0.00064 0.00015
Sb15 0.00011 -0.00057 -0.00241
Sb16 0.00055 -0.00026 -0.00173
Sb17 -0.00073 -0.00087 -0.00290
Sb18 0.00040 0.00220 -0.00275
Sb19 -0.00074 -0.00161 -0.00128
Sb20 0.00095 0.00119 -0.00219
Sb21 -0.00047 -0.00707 0.00510
Sb22 -0.00279 -0.00114 -0.00302
Sb23 -0.00013 -0.00100 0.00082
Sb24 0.00051 0.00013 -0.00039

O3 moved by -0.00132 -0.01494 0.00000; energy -184165.933211
O1 -0.00678 -0.00021 0.00112
O2 -0.00550 0.00163 -0.00417
O3 0.06875 0.07957 0.03945
O4 -0.00001 -0.01621 -0.00698
O5 -0.00195 -0.00074 -0.00090
O6 0.00031 -0.00035 0.00111
O7 0.00054 -0.00198 0.00038
O8 -0.00193 -0.00003 0.00048
O9 -0.00123 -0.00116 -0.00277
O10 -0.00037 -0.00028 0.00123
O11 0.00022 -0.00141 0.00040
O12 -0.00012 0.00048 -0.00006
O13 0.00099 -0.00481 0.00117
O14 0.00162 -0.00526 -0.00135
O15 -0.01609 0.00840 -0.00858
O16 -0.00035 0.00107 -0.00611
O17 -0.00139 0.00019 0.00354
O18 -0.00659 -0.00415 0.00469
O19 -0.00011 -0.00039 0.00028
O20 -0.00098 0.00000 -0.00033
O21 -0.00045 -0.00057 0.00046
O22 -0.00008 -0.00050 -0.00150
O23 -0.00075 0.00055 0.00141
O24 -0.00207 0.00047 0.00089
O25 0.00027 0.00323 0.00027
O26 -0.00128 0.00056 0.00151
O27 -0.00251 -0.00081 0.00038
O28 0.00072 0.00030 0.00086
O29 -0.00131 -0.00227 0.00002
O30 0.00154 -0.00059 0.00008
O31 0.00207 0.00018 0.00152
O32 -0.00008 -0.00175 0.00152
O33 -0.00027 -0.00005 0.00055
O34 0.00157 -0.00056 -0.00175
O35 -0.00646 0.00509 -0.01898
O36 -0.00098 0.00073 -0.00107
O37 0.00040 -0.00114 0.00087
O38 -0.00048 -0.00126 0.00039
Zn1 -0.05315 -0.03693 -0.03131
Zn2 0.00034 0.00529 0.00103
Sb1 -0.00043 0.00292 0.00384
Sb2 0.00003 -0.00079 -0.00269
Sb3 -0.00291 0.00366 -0.00029
Sb4 0.00255 -0.00063 0.00072
Sb5 0.01157 -0.03283 0.02895
Sb6 0.00147 0.00120 -0.00085
Sb7 0.00255 -0.00246 -0.00131
Sb8 0.00188 -0.00030 -0.00049
Sb9 0.01421 -0.01136 -0.00834
Sb10 -0.00020 0.00507 0.00282
Sb11 0.00075 0.00291 0.00175
Sb12 0.00035 -0.00021 0.00184
Sb13 0.00044 -0.00231 -0.00192
Sb14 0.00113 0.00133 -0.00097
Sb15 0.00070 0.00118 -0.00265
Sb16 -0.00099 0.00159 0.00053
Sb17 -0.00398 -0.00014 0.00680
Sb18 0.00202 -0.00154 0.00073
Sb19 0.00251 -0.00049 -0.00041
Sb20 0.00067 0.00022 -0.00137
Sb21 0.00291 0.00677 -0.00464
Sb22 -0.00240 -0.00031 -0.00026
Sb23 -0.00052 0.00179 -0.00013
Sb24 -0.00039 0.00038 -0.00144

O3 moved by 0.00378 0.00517 0.01356; energy -184165.931337
O1 -0.01475 -0.00150 -0.00606
O2 0.01228 0.00049 -0.00289
O3 -0.19678 -0.05714 -0.29666
O4 0.00419 0.01607 -0.00114
O5 -0.00179 0.00013 -0.00036
O6 0.00020 -0.00020 0.00227
O7 0.00055 0.00015 0.00015
O8 -0.00307 -0.00044 0.00168
O9 -0.00161 0.00183 -0.00327
O10 0.00023 -0.00111 0.00214
O11 0.00042 -0.00400 0.00170
O12 -0.00068 -0.00208 -0.00024
O13 0.00001 -0.00510 -0.00183
O14 0.00044 0.00188 -0.00368
O15 0.03889 -0.00313 -0.00918
O16 -0.00110 0.00505 0.02153
O17 0.00104 -0.00034 -0.00122
O18 0.00119 -0.00394 -0.00766
O19 -0.00148 -0.00189 0.00274
O20 -0.00144 0.00032 0.00327
O21 -0.00110 0.00162 0.00138
O22 0.00468 0.00001 0.00434
O23 -0.00127 0.00004 0.00614
O24 -0.00369 -0.00004 0.00081
O25 0.00120 0.00263 -0.00143
O26 -0.00139 0.00015 0.00010
O27 0.00085 -0.00003 -0.00110
O28 0.00209 -0.00009 0.00236
O29 -0.00154 0.00034 -0.00075
O30 0.00073 0.00064 -0.00089
O31 0.00228 0.00100 0.00484
O32 -0.00074 0.00191 0.00183
O33 0.00000 -0.00056 0.00210
O34 0.00038 -0.00018 0.00467
O35 -0.00030 0.02187 0.01856
O36 -0.00143 0.00029 0.00294
O37 -0.00002 -0.00048 0.00472
O38 0.00273 0.00061 -0.00102
Zn1 0.06841 0.04325 0.04970
Zn2 -0.00314 -0.01085 0.00401
Sb1 -0.00381 0.00043 0.00054
Sb2 -0.00065 -0.00087 -0.00494
Sb3 -0.00038 0.00392 0.00288
Sb4 0.00049 0.00290 -0.00619
Sb5 0.07975 -0.02348 0.17604
Sb6 0.00162 0.00286 -0.00208
Sb7 -0.01009 0.00013 0.01066
Sb8 0.00239 0.00147 -0.00303
Sb9 0.01516 0.01736 0.04373
Sb10 0.00082 -0.00020 0.00518
Sb11 -0.00100 -0.00072 0.00509
Sb12 0.00185 0.00511 -0.00841
Sb13 0.00424 0.00097 0.00092
Sb14 0.00322 -0.00163 0.00138
Sb15 0.00126 -0.00116 -0.00452
Sb16 0.00532 -0.00209 -0.00192
Sb17 -0.00152 -0.00676 -0.00450
Sb18 0.00021 -0.00046 -0.01005
Sb19 0.00078 -0.00090 0.00129
Sb20 0.00177 0.00029 -0.00535
Sb21 0.00024 -0.00602 0.00928
Sb22 -0.00509 -0.00258 -0.00373
Sb23 -0.00171 0.00275 -0.00251
Sb24 -0.00037 0.00147 -0.00438

O3 moved by -0.00378 -0.00517 -0.01356; energy -184165.931368
O1 0.01571 0.00257 0.00873
O2 -0.01305 -0.00027 -0.00139
O3 0.19560 0.06520 0.28605
O4 -0.00048 -0.01792 -0.00381
O5 -0.00239 -0.00080 -0.00091
O6 -0.00035 -0.00095 -0.00026
O7 -0.00024 0.00043 -0.00135
O8 0.00016 0.00062 -0.00190
O9 0.00020 -0.00078 -0.00159
O10 -0.00167 0.00073 -0.00061
O11 0.00004 0.00125 -0.00222
O12 -0.00052 0.00206 -0.00146
O13 -0.00192 0.00509 -0.00355
O14 0.00130 -0.00391 0.00398
O15 -0.03864 0.00148 0.00960
O16 -0.00044 -0.00409 -0.02283
O17 0.00173 0.00075 0.00563
O18 -0.00259 0.00177 0.00469
O19 0.00043 0.00064 -0.00266
O20 -0.00012 -0.00047 -0.00208
O21 0.00075 -0.00138 -0.00003
O22 -0.00272 -0.00101 -0.00484
O23 0.00071 0.00049 -0.00746
O24 0.00070 0.00059 0.00038
O25 0.00026 0.00204 0.00233
O26 -0.00064 0.00137 0.00167
O27 -0.00197 -0.00024 0.00170
O28 -0.00127 0.00104 -0.00131
O29 0.00013 -0.00243 0.00209
O30 0.00223 -0.00150 0.00215
O31 0.00168 -0.00037 -0.00039
O32 0.00056 -0.00303 0.00047
O33 -0.00031 0.00105 -0.00163
O34 0.00257 -0.00179 -0.00565
O35 -0.00010 -0.02035 -0.01842
O36 -0.00014 0.00061 -0.00398
O37 -0.00006 -0.00024 -0.00259
O38 -0.00269 -0.00203 0.00339
Zn1 -0.07224 -0.04781 -0.05210
Zn2 0.00282 0.01211 -0.00495
Sb1 -0.00001 0.00248 0.00536
Sb2 0.00172 -0.00089 0.00041
Sb3 0.00307 -0.00173 -0.00055
Sb4 0.00067 -0.00188 0.00851
Sb5 -0.06946 0.02188 -0.16353
Sb6 0.00141 -0.00148 0.00261
Sb7 0.00547 0.00042 -0.01434
Sb8 0.00074 -0.00347 0.00463
Sb9 -0.01714 -0.01620 -0.04185
Sb10 -0.00154 -0.00262 0.00222
Sb11 -0.00022 0.00220 -0.00441
Sb12 -0.00015 -0.00262 0.00972
Sb13 -0.00458 -0.00484 -0.00220
Sb14 -0.00025 0.00233 -0.00219
Sb15 -0.00044 0.00175 -0.00054
Sb16 -0.00570 0.00340 0.00073
Sb17 -0.00320 0.00582 0.00830
Sb18 0.00222 0.00113 0.00794
Sb19 0.00097 -0.00119 -0.00296
Sb20 -0.00015 0.00112 0.00176
Sb21 0.00213 0.00565 -0.00875
Sb22 -0.00012 0.00110 0.00047
Sb23 0.00107 -0.00192 0.00319
Sb24 0.00048 -0.00096 0.00253

O4 moved by 0.01500 0.00000 0.00001; energy -184165.933478
O1 0.00309 0.00038 0.00144
O2 0.00618 -0.00577 -0.00208
O3 -0.00021 0.00270 0.00181
O4 -0.05231 0.00305 0.02912
O5 0.01141 -0.00008 -0.00365
O6 0.00186 -0.00059 -0.00019
O7 -0.00020 0.00358 -0.00051
O8 -0.00153 0.00009 -0.00006
O9 0.00108 -0.00041 -0.00169
O10 -0.00001 -0.00051 0.00122
O11 0.00146 -0.00255 0.00032
O12 -0.00039 -0.00090 -0.00024
O13 -0.00332 -0.00040 -0.00190
O14 -0.00100 0.00096 0.00335
O15 0.00046 -0.00070 0.00066
O16 -0.00518 0.00266 -0.00054
O17 0.00097 0.00004 -0.00112
O18 -0.00028 -0.00128 -0.00093
O19 0.00076 0.00039 -0.00018
O20 -0.00019 -0.00062 0.00095
O21 -0.00030 0.00038 0.00014
O22 -0.00598 -0.00024 0.00548
O23 -0.00064 0.00049 -0.00044
O24 0.00027 -0.00059 -0.00121
O25 0.00426 0.00298 0.00161
O26 -0.00158 0.00116 0.00115
O27 0.00759 0.00461 -0.01801
O28 0.00029 0.00009 -0.00011
O29 0.00199 -0.00200 0.00165
O30 0.00225 -0.00030 0.00038
O31 0.00265 0.00030 0.00194
O32 -0.00034 -0.00026 0.00039
O33 -0.00039 0.00046 0.00014
O34 -0.00282 0.01092 -0.00959
O35 -0.00034 0.00081 -0.00009
O36 0.00058 0.00091 0.00710
O37 0.00009 0.00072 -0.00077
O38 -0.00010 -0.00053 0.00084
Zn1 0.00955 -0.00629 -0.00419
Zn2 0.00007 0.00009 -0.00036
Sb1 -0.00721 -0.00517 -0.00413
Sb2 -0.00065 0.00140 -0.00023
Sb3 0.00250 -0.00051 0.00116
Sb4 -0.00194 0.00261 -0.00097
Sb5 0.00193 0.00028 -0.00179
Sb6 0.00004 0.00145 -0.00067
Sb7 -0.00556 0.00047 0.00045
Sb8 0.00227 -0.00154 0.00032
Sb9 -0.00324 -0.00081 0.00065
Sb10 0.00243 0.00119 0.00206
Sb11 -0.00186 0.00114 -0.00036
Sb12 0.00140 -0.00267 -0.00046
Sb13 0.00013 -0.00195 0.00129
Sb14 -0.00531 0.00237 0.00162
Sb15 0.00048 0.00062 -0.00215
Sb16 -0.00086 0.00044 -0.00010
Sb17 0.02375 -0.01278 -0.00526
Sb18 0.00355 0.00087 -0.00226
Sb19 -0.00351 0.00190 0.00134
Sb20 -0.00332 0.00069 -0.00208
Sb21 0.01908 -0.00257 -0.00177
Sb22 -0.00324 -0.00089 0.00060
Sb23 0.00048 0.00003 0.00117
Sb24 -0.00111 -0.00032 -0.00031

O4 moved by -0.01500 0.00000 -0.00001; energy -184165.933422
O1 -0.00205 0.00070 0.00134
O2 -0.00699 0.00610 -0.00220
O3 -0.00029 -0.00104 -0.00191
O4 0.05612 -0.00511 -0.03257
O5 -0.01577 -0.00063 0.00236
O6 -0.00202 -0.00057 0.00217
O7 0.00056 -0.00305 -0.00068
O8 -0.00137 0.00008 -0.00019
O9 -0.00249 0.00140 -0.00315
O10 -0.00145 0.00013 0.00029
O11 -0.00101 -0.00017 -0.00087
O12 -0.00080 0.00091 -0.00146
O13 0.00141 0.00036 -0.00349
O14 0.00267 -0.00287 -0.00297
O15 -0.00083 -0.00084 -0.00002
O16 0.00358 -0.00163 -0.00019
O17 0.00183 0.00037 0.00560
O18 -0.00109 -0.00078 -0.00206
O19 -0.00184 -0.00164 0.00022
O20 -0.00134 0.00048 0.00018
O21 0.00000 -0.00013 0.00120
O22 0.00791 -0.00075 -0.00594
O23 0.00009 0.00006 -0.00092
O24 -0.00323 0.00114 0.00240
O25 -0.00272 0.00173 -0.00065
O26 -0.00039 0.00033 0.00056
O27 -0.00882 -0.00511 0.01891
O28 0.00050 0.00086 0.00114
O29 -0.00335 -0.00015 -0.00026
O30 0.00071 -0.00058 0.00093
O31 0.00129 0.00033 0.00248
O32 0.00012 -0.00086 0.00183
O33 0.00009 0.00001 0.00030
O34 0.00575 -0.01281 0.00861
O35 -0.00016 0.00033 -0.00045
O36 -0.00215 -0.00001 -0.00833
O37 -0.00019 -0.00143 0.00289
O38 0.00010 -0.00090 0.00158
Zn1 -0.00664 0.00559 0.00514
Zn2 -0.00035 0.00121 -0.00065
Sb1 0.00333 0.00820 0.01011
Sb2 0.00173 -0.00314 -0.00425
Sb3 0.00016 0.00268 0.00116
Sb4 0.00309 -0.00165 0.00336
Sb5 0.00209 0.00052 0.00030
Sb6 0.00298 -0.00007 0.00124
Sb7 0.00099 0.00004 -0.00426
Sb8 0.00083 -0.00045 0.00131
Sb9 0.00084 0.00183 0.00128
Sb10 -0.00304 -0.00409 0.00533
Sb11 0.00063 0.00037 0.00094
Sb12 0.00034 0.00522 0.00173
Sb13 -0.00052 -0.00187 -0.00258
Sb14 0.00826 -0.00159 -0.00245
Sb15 0.00030 -0.00003 -0.00286
Sb16 0.00041 0.00086 -0.00108
Sb17 -0.02835 0.01173 0.00855
Sb18 -0.00119 -0.00022 0.00025
Sb19 0.00517 -0.00397 -0.00306
Sb20 0.00496 0.00070 -0.00143
Sb21 -0.01664 0.00280 0.00099
Sb22 -0.00193 -0.00059 -0.00387
Sb23 -0.00106 0.00080 -0.00046
Sb24 0.00124 0.00083 -0.00150

O4 moved by 0.00132 0.01494 0.00000; energy -184165.932571
O1 0.00035 0.00106 0.00195
O2 -0.00912 0.00842 -0.00175
O3 0.01243 0.01525 0.01005
O4 0.00216 -0.17283 0.09451
O5 -0.00121 -0.00062 -0.00082
O6 0.00007 -0.00080 0.00083
O7 0.00112 -0.00021 -0.00001
O8 -0.00162 0.00006 -0.00020
O9 -0.00373 0.00025 -0.00299
O10 -0.00093 0.00038 0.00127
O11 0.00009 0.00003 -0.00069
O12 -0.00022 0.00207 -0.00056
O13 0.00121 0.00281 -0.00245
O14 -0.00241 0.01313 -0.01019
O15 0.00222 -0.00055 0.00125
O16 0.00745 0.02540 -0.04136
O17 0.00158 -0.00384 0.00578
O18 -0.00204 0.00499 -0.00270
O19 0.00278 0.00153 -0.00167
O20 -0.00070 -0.00001 0.00048
O21 0.00041 0.00121 -0.00038
O22 -0.00134 -0.00328 0.00234
O23 -0.00054 0.00001 -0.00038
O24 -0.00144 -0.00041 0.00064
O25 0.00102 -0.00065 0.00160
O26 0.00052 -0.00076 -0.00193
O27 0.01498 0.00031 -0.00863
O28 -0.00004 0.00077 -0.00061
O29 0.00057 -0.00176 0.00094
O30 0.00144 0.00012 -0.00026
O31 0.00224 0.00038 0.00169
O32 -0.00163 0.00041 -0.00206
O33 -0.00068 0.00031 -0.00085
O34 0.00343 -0.00453 -0.00202
O35 -0.00054 0.00427 0.00079
O36 -0.00075 0.00044 0.00124
O37 0.00098 -0.00020 -0.00214
O38 -0.00127 0.00002 -0.00029
Zn1 -0.01350 0.05208 0.00952
Zn2 0.00208 -0.00301 0.00446
Sb1 -0.00529 0.00320 -0.00103
Sb2 0.00033 -0.00030 -0.00228
Sb3 -0.00117 -0.00375 -0.00060
Sb4 0.00330 -0.00153 0.00588
Sb5 -0.00052 0.00021 -0.01020
Sb6 0.00175 -0.00053 0.00002
Sb7 0.00062 0.00282 -0.00631
Sb8 0.00183 -0.00109 0.00043
Sb9 -0.00871 -0.00492 0.00294
Sb10 0.00288 -0.01139 -0.00037
Sb11 0.00058 -0.00097 0.00135
Sb12 -0.00254 -0.00274 0.01252
Sb13 -0.00085 0.00045 -0.00139
Sb14 0.00243 0.00409 -0.00038
Sb15 0.00031 -0.00030 0.00028
Sb16 -0.00058 -0.00089 -0.00029
Sb17 -0.00727 0.01697 0.01116
Sb18 0.00191 0.00046 -0.00117
Sb19 -0.00380 0.00526 0.00168
Sb20 0.00002 0.00111 -0.00155
Sb21 0.00149 0.05312 -0.06900
Sb22 -0.00254 -0.00088 0.00024
Sb23 0.00161 0.00055 0.00279
Sb24 -0.00118 -0.00119 0.00082

O4 moved by -0.00132 -0.01494 0.00000; energy -184165.932627
O1 0.00073 0.00001 0.00083
O2 0.00832 -0.00802 -0.00251
O3 -0.01269 -0.01330 -0.00997
O4 0.00358 0.16382 -0.10342
O5 -0.00292 -0.00003 -0.00047
O6 -0.00023 -0.00034 0.00119
O7 -0.00085 0.00084 -0.00123
O8 -0.00128 0.00013 -0.00004
O9 0.00239 0.00084 -0.00185
O10 -0.00051 -0.00075 0.00023
O11 0.00037 -0.00277 0.00015
O12 -0.00099 -0.00209 -0.00117
O13 -0.00318 -0.00285 -0.00295
O14 0.00418 -0.01561 0.01095
O15 -0.00253 -0.00101 -0.00061
O16 -0.00890 -0.02369 0.03969
O17 0.00119 0.00424 -0.00134
O18 0.00073 -0.00714 -0.00025
O19 -0.00385 -0.00278 0.00168
O20 -0.00084 -0.00015 0.00071
O21 -0.00074 -0.00098 0.00174
O22 0.00336 0.00232 -0.00279
O23 -0.00001 0.00057 -0.00096
O24 -0.00155 0.00097 0.00056
O25 0.00044 0.00532 -0.00070
O26 -0.00252 0.00227 0.00369
O27 -0.01619 -0.00055 0.00940
O28 0.00083 0.00020 0.00164
O29 -0.00197 -0.00030 0.00042
O30 0.00154 -0.00100 0.00156
O31 0.00172 0.00025 0.00276
O32 0.00144 -0.00152 0.00433
O33 0.00038 0.00018 0.00129
O34 -0.00042 0.00240 0.00116
O35 0.00003 -0.00314 -0.00128
O36 -0.00080 0.00047 -0.00226
O37 -0.00106 -0.00052 0.00426
O38 0.00132 -0.00145 0.00271
Zn1 0.01423 -0.04595 -0.00784
Zn2 -0.00242 0.00434 -0.00559
Sb1 0.00153 -0.00038 0.00700
Sb2 0.00076 -0.00151 -0.00224
Sb3 0.00393 0.00593 0.00297
Sb4 -0.00216 0.00256 -0.00346
Sb5 0.00451 0.00062 0.00866
Sb6 0.00127 0.00188 0.00056
Sb7 -0.00519 -0.00224 0.00250
Sb8 0.00128 -0.00093 0.00120
Sb9 0.00622 0.00602 -0.00097
Sb10 -0.00360 0.00862 0.00780
Sb11 -0.00186 0.00242 -0.00076
Sb12 0.00425 0.00532 -0.01116
Sb13 0.00049 -0.00431 0.00009
Sb14 0.00051 -0.00342 -0.00039
Sb15 0.00049 0.00090 -0.00532
Sb16 0.00015 0.00222 -0.00093
Sb17 0.00238 -0.01763 -0.00717
Sb18 0.00049 0.00020 -0.00092
Sb19 0.00552 -0.00736 -0.00336
Sb20 0.00160 0.00031 -0.00204
Sb21 0.00070 -0.05383 0.07245
Sb22 -0.00266 -0.00058 -0.00355
Sb23 -0.00223 0.00026 -0.00208
Sb24 0.00130 0.00170 -0.00263

O4 moved by 0.00378 0.00517 0.01356; energy -184165.932578
O1 0.00087 0.00040 -0.00073
O2 -0.00129 0.00148 -0.00592
O3 0.00791 0.00992 0.00270
O4 0.01797 0.03109 -0.20348
O5 0.00805 0.00011 -0.00442
O6 -0.00115 0.00089 0.00384
O7 0.00013 0.00444 -0.00258
O8 -0.00079 0.00068 0.00136
O9 -0.00122 0.00111 -0.00518
O10 -0.00078 0.00026 0.00132
O11 0.00018 -0.00132 -0.00007
O12 -0.00092 -0.00015 -0.00250
O13 -0.00069 -0.00046 -0.00561
O14 0.00457 -0.01127 -0.01993
O15 0.00148 -0.00062 -0.00122
O16 -0.00314 -0.01565 0.00826
O17 -0.00223 0.00382 0.00585
O18 -0.00054 0.00057 -0.00368
O19 -0.00478 -0.00340 0.00165
O20 0.00190 -0.00057 0.00479
O21 -0.00227 -0.00298 0.00228
O22 0.01411 0.00019 0.01973
O23 0.00062 0.00338 0.00163
O24 -0.00622 0.00218 0.00418
O25 -0.00057 0.00314 -0.00219
O26 -0.00555 0.00375 0.00876
O27 -0.02114 -0.00144 -0.00578
O28 0.00232 0.00145 0.00373
O29 -0.00381 -0.00144 -0.00160
O30 0.00072 -0.00126 0.00189
O31 0.00225 0.00005 0.00552
O32 0.00506 -0.00615 0.01277
O33 0.00064 0.00192 0.00424
O34 0.00741 -0.01765 0.01526
O35 -0.00038 0.00135 0.00179
O36 0.00139 0.00040 0.00240
O37 0.00074 -0.00300 0.00597
O38 0.00178 -0.00180 0.00192
Zn1 -0.00597 0.02250 0.01681
Zn2 -0.00242 0.00544 -0.00072
Sb1 -0.01272 -0.00402 0.00676
Sb2 0.00175 -0.00538 -0.00712
Sb3 0.00299 0.00026 0.00546
Sb4 0.00031 0.00191 0.00442
Sb5 -0.00031 -0.00115 -0.00516
Sb6 0.00233 -0.00081 0.00011
Sb7 -0.00020 -0.00147 0.00083
Sb8 -0.00003 -0.00423 -0.00157
Sb9 -0.00489 -0.00027 0.00556
Sb10 -0.00268 -0.00460 0.01392
Sb11 -0.00019 0.00118 0.00147
Sb12 0.00117 0.01005 -0.00388
Sb13 0.00150 -0.00764 -0.00594
Sb14 0.00222 0.00100 0.00826
Sb15 0.00266 0.00233 -0.01036
Sb16 0.00149 0.00330 -0.00400
Sb17 -0.01106 0.01878 -0.00860
Sb18 -0.00733 0.00197 -0.01169
Sb19 0.01073 -0.00431 -0.00369
Sb20 0.00208 0.00179 -0.00581
Sb21 0.00462 -0.04183 0.16538
Sb22 -0.00304 0.00083 -0.00710
Sb23 -0.00704 -0.00083 -0.00613
Sb24 0.00140 0.00172 -0.00424

O4 moved by -0.00378 -0.00517 -0.01356; energy -184165.932650
O1 0.00020 0.00068 0.00352
O2 0.00061 -0.00129 0.00164
O3 -0.00833 -0.00819 -0.00281
O4 -0.01354 -0.02911 0.19465
O5 -0.01230 -0.00079 0.00318
O6 0.00101 -0.00206 -0.00186
O7 0.00019 -0.00386 0.00138
O8 -0.00212 -0.00050 -0.00160
O9 -0.00018 -0.00004 0.00034
O10 -0.00066 -0.00064 0.00019
O11 0.00028 -0.00142 -0.00046
O12 -0.00027 0.00013 0.00080
O13 -0.00126 0.00041 0.00021
O14 -0.00281 0.00922 0.02003
O15 -0.00183 -0.00094 0.00185
O16 0.00164 0.01695 -0.00897
O17 0.00499 -0.00341 -0.00142
O18 -0.00080 -0.00269 0.00072
O19 0.00371 0.00216 -0.00162
O20 -0.00348 0.00042 -0.00364
O21 0.00193 0.00320 -0.00093
O22 -0.01235 -0.00124 -0.02097
O23 -0.00119 -0.00287 -0.00301
O24 0.00327 -0.00164 -0.00302
O25 0.00203 0.00155 0.00312
O26 0.00354 -0.00222 -0.00701
O27 0.02006 0.00124 0.00611
O28 -0.00152 -0.00049 -0.00270
O29 0.00242 -0.00065 0.00296
O30 0.00225 0.00039 -0.00061
O31 0.00169 0.00059 -0.00110
O32 -0.00522 0.00499 -0.01045
O33 -0.00094 -0.00145 -0.00380
O34 -0.00450 0.01576 -0.01629
O35 -0.00012 -0.00023 -0.00234
O36 -0.00298 0.00051 -0.00346
O37 -0.00082 0.00229 -0.00385
O38 -0.00177 0.00037 0.00047
Zn1 0.00827 -0.02232 -0.01622
Zn2 0.00211 -0.00408 -0.00028
Sb1 0.00897 0.00693 -0.00088
Sb2 -0.00069 0.00364 0.00266
Sb3 -0.00028 0.00193 -0.00315
Sb4 0.00081 -0.00090 -0.00207
Sb5 0.00431 0.00196 0.00370
Sb6 0.00068 0.00219 0.00043
Sb7 -0.00440 0.00202 -0.00459
Sb8 0.00316 0.00226 0.00320
Sb9 0.00247 0.00136 -0.00362
Sb10 0.00201 0.00169 -0.00660
Sb11 -0.00105 0.00027 -0.00085
Sb12 0.00055 -0.00748 0.00518
Sb13 -0.00187 0.00380 0.00468
Sb14 0.00077 -0.00031 -0.00914
Sb15 -0.00184 -0.00174 0.00530
Sb16 -0.00192 -0.00198 0.00283
Sb17 0.00719 -0.01982 0.01086
Sb18 0.00986 -0.00136 0.00976
Sb19 -0.00903 0.00225 0.00201
Sb20 -0.00047 -0.00039 0.00226
Sb21 -0.00338 0.03676 -0.15787
Sb22 -0.00216 -0.00231 0.00384
Sb23 0.00639 0.00165 0.00682
Sb24 -0.00129 -0.00122 0.00243

O5 moved by 0.01500 0.00000 0.00001; energy -184165.931761
O1 -0.00290 0.00083 0.00366
O2 -0.00207 0.00237 0.00166
O3 0.00196 0.00053 -0.00018
O4 0.01549 -0.00121 0.00516
O5 -0.27923 0.00359 0.14040
O6 -0.00121 -0.00142 0.00252
O7 0.00580 -0.02801 0.00405
O8 -0.00352 -0.00040 0.00005
O9 0.01071 0.02490 -0.00594
O10 -0.00180 -0.00017 -0.00037
O11 -0.00199 0.00088 -0.00088
O12 -0.00256 -0.00046 -0.00070
O13 0.00627 0.00048 -0.00310
O14 0.00433 -0.00164 -0.00010
O15 0.00014 -0.00299 -0.00080
O16 0.00127 0.00235 -0.00066
O17 -0.00042 -0.00072 0.00182
O18 0.00057 -0.00085 -0.00076
O19 0.00090 0.00002 0.00011
O20 -0.00629 0.00231 -0.00358
O21 -0.00031 0.00029 0.00011
O22 0.02789 -0.00253 -0.01972
O23 -0.00022 -0.00338 -0.00286
O24 -0.00084 0.00004 0.00009
O25 -0.00914 -0.00026 0.00270
O26 -0.00180 0.00115 -0.00026
O27 -0.00211 -0.00079 0.00687
O28 -0.00085 -0.00012 -0.00155
O29 -0.01568 0.00723 -0.00241
O30 -0.00039 0.00119 -0.00234
O31 0.00043 0.00075 0.00117
O32 0.00140 -0.00039 -0.00024
O33 0.00081 -0.00166 -0.00423
O34 0.00338 -0.00033 -0.00080
O35 0.00030 -0.00061 -0.00177
O36 0.01125 0.00559 -0.02714
O37 -0.00016 0.00020 -0.00123
O38 0.00007 0.00112 -0.00313
Zn1 -0.00262 -0.00345 -0.00252
Zn2 -0.00177 0.00034 0.00051
Sb1 0.11727 0.02946 0.01839
Sb2 -0.00043 -0.00070 -0.00194
Sb3 -0.00201 0.01224 -0.00694
Sb4 0.00551 -0.00353 -0.00169
Sb5 -0.00034 0.00282 0.00220
Sb6 0.00627 0.00002 0.00057
Sb7 0.00218 0.00250 -0.00472
Sb8 0.00222 0.00393 0.00531
Sb9 -0.00060 0.00506 0.00021
Sb10 -0.01491 -0.00778 -0.00161
Sb11 0.00603 -0.00973 0.00674
Sb12 -0.00110 -0.00069 0.00254
Sb13 0.00019 -0.00157 0.00065
Sb14 0.12245 -0.03236 -0.11676
Sb15 0.00034 -0.00012 -0.00078
Sb16 0.00239 -0.00051 0.00184
Sb17 -0.01632 -0.00205 -0.00184
Sb18 0.00087 -0.00133 0.01168
Sb19 0.00992 0.00072 0.00135
Sb20 0.01175 -0.00223 -0.00114
Sb21 -0.00422 0.00233 -0.00522
Sb22 -0.00167 -0.00172 0.00198
Sb23 -0.00187 0.00032 0.00489
Sb24 0.00098 0.00011 0.00068

O5 moved by -0.01500 0.00000 -0.00001; energy -184165.931876
O1 0.00394 0.00022 -0.00087
O2 0.00126 -0.00209 -0.00591
O3 -0.00236 0.00118 0.00011
O4 -0.01167 -0.00052 -0.01004
O5 0.26455 -0.00485 -0.14696
O6 0.00108 0.00028 -0.00050
O7 -0.00530 0.02813 -0.00518
O8 0.00058 0.00058 -0.00027
O9 -0.01222 -0.02395 0.00136
O10 0.00037 -0.00020 0.00189
O11 0.00243 -0.00357 0.00035
O12 0.00131 0.00042 -0.00102
O13 -0.00813 -0.00053 -0.00230
O14 -0.00259 -0.00037 0.00044
O15 -0.00047 0.00144 0.00142
O16 -0.00278 -0.00124 -0.00020
O17 0.00316 0.00112 0.00260
O18 -0.00191 -0.00126 -0.00222
O19 -0.00196 -0.00126 -0.00007
O20 0.00466 -0.00242 0.00470
O21 -0.00003 -0.00006 0.00122
O22 -0.02582 0.00153 0.01907
O23 -0.00032 0.00389 0.00148
O24 -0.00214 0.00051 0.00109
O25 0.01059 0.00492 -0.00189
O26 -0.00023 0.00038 0.00202
O27 0.00095 0.00054 -0.00625
O28 0.00166 0.00108 0.00259
O29 0.01440 -0.00934 0.00350
O30 0.00335 -0.00205 0.00362
O31 0.00353 -0.00011 0.00331
O32 -0.00158 -0.00077 0.00252
O33 -0.00111 0.00212 0.00466
O34 -0.00043 -0.00160 -0.00017
O35 -0.00080 0.00174 0.00123
O36 -0.01249 -0.00460 0.02528
O37 0.00008 -0.00092 0.00335
O38 -0.00003 -0.00255 0.00553
Zn1 0.00521 0.00280 0.00344
Zn2 0.00146 0.00099 -0.00153
Sb1 -0.10775 -0.02620 -0.01329
Sb2 0.00148 -0.00107 -0.00256
Sb3 0.00471 -0.00997 0.00921
Sb4 -0.00430 0.00455 0.00407
Sb5 0.00433 -0.00202 -0.00368
Sb6 -0.00319 0.00132 -0.00004
Sb7 -0.00669 -0.00189 0.00092
Sb8 0.00091 -0.00588 -0.00365
Sb9 -0.00188 -0.00398 0.00176
Sb10 0.01418 0.00487 0.00900
Sb11 -0.00731 0.01109 -0.00610
Sb12 0.00282 0.00319 -0.00121
Sb13 -0.00054 -0.00230 -0.00193
Sb14 -0.12304 0.03382 0.12311
Sb15 0.00048 0.00073 -0.00426
Sb16 -0.00278 0.00182 -0.00302
Sb17 0.01160 0.00104 0.00563
Sb18 0.00149 0.00196 -0.01365
Sb19 -0.00807 -0.00280 -0.00299
Sb20 -0.01004 0.00360 -0.00256
Sb21 0.00663 -0.00268 0.00571
Sb22 -0.00354 0.00026 -0.00523
Sb23 0.00122 0.00049 -0.00419
Sb24 -0.00087 0.00039 -0.00249

O5 moved by 0.00132 0.01494 0.00000; energy -184165.933521
O1 0.00090 0.00311 0.00154
O2 -0.00010 0.00066 -0.00232
O3 -0.00048 0.00127 0.00043
O4 0.00334 -0.00121 -0.00127
O5 -0.02195 -0.04230 -0.00854
O6 0.00031 -0.00229 0.00306
O7 -0.01276 0.00006 -0.00066
O8 -0.00375 0.00008 0.00197
O9 0.01036 0.00084 -0.01261
O10 0.00135 0.00039 0.00338
O11 -0.00027 0.00476 0.00046
O12 -0.00184 0.00233 -0.00110
O13 -0.00178 0.00104 -0.00289
O14 0.00219 -0.00165 -0.00094
O15 -0.00027 -0.00018 0.00064
O16 -0.00046 0.00085 -0.00084
O17 0.00170 -0.00037 0.00310
O18 -0.00037 0.00095 -0.00138
O19 -0.00008 -0.00006 -0.00023
O20 0.00017 -0.00090 -0.00100
O21 0.00000 0.00031 0.00075
O22 0.00427 -0.00088 -0.00391
O23 -0.00026 -0.00092 -0.00053
O24 -0.00178 0.00019 0.00115
O25 0.00212 0.00292 0.00787
O26 -0.00125 0.00099 0.00103
O27 -0.00124 -0.00092 0.00157
O28 0.00078 0.00081 0.00106
O29 0.00175 -0.00229 -0.01230
O30 0.00054 0.00042 -0.00103
O31 0.00049 0.00006 -0.00091
O32 0.00013 -0.00064 0.00114
O33 -0.00025 0.00072 0.00085
O34 0.00136 -0.00053 -0.00070
O35 -0.00015 0.00104 -0.00037
O36 -0.00095 -0.00187 -0.00058
O37 0.00019 -0.00031 0.00094
O38 0.00044 0.00010 -0.00096
Zn1 0.00124 -0.00111 0.00030
Zn2 -0.00072 0.00026 0.00012
Sb1 0.02863 0.02238 0.00289
Sb2 -0.00017 -0.00033 -0.00329
Sb3 0.00157 -0.00219 0.00290
Sb4 0.00011 -0.00484 0.00309
Sb5 0.00216 -0.00005 -0.00142
Sb6 0.00260 -0.00420 -0.00486
Sb7 -0.00400 -0.00169 -0.00278
Sb8 0.00273 -0.00060 -0.00058
Sb9 0.00015 -0.00251 0.00076
Sb10 -0.00279 -0.00320 0.00302
Sb11 -0.00036 -0.00541 0.00477
Sb12 0.00075 0.00032 0.00109
Sb13 -0.00001 -0.00178 -0.00154
Sb14 -0.01545 0.02902 0.02234
Sb15 0.00012 -0.00029 -0.00270
Sb16 0.00023 0.00013 0.00055
Sb17 -0.00379 -0.00064 0.00208
Sb18 0.00157 0.00036 -0.00027
Sb19 0.00292 0.00308 -0.00068
Sb20 0.00167 0.00681 0.00015
Sb21 0.00102 0.00194 -0.00073
Sb22 -0.00147 -0.00144 -0.00001
Sb23 -0.00042 0.00044 0.00020
Sb24 -0.00066 -0.00110 -0.00131

O5 moved by -0.00132 -0.01494 0.00000; energy -184165.933532
O1 0.00016 -0.00198 0.00128
O2 -0.00067 -0.00040 -0.00195
O3 0.00007 0.00043 -0.00048
O4 0.00039 -0.00051 -0.00370
O5 0.01760 0.04249 0.00874
O6 -0.00047 0.00114 -0.00106
O7 0.01325 0.00046 -0.00060
O8 0.00089 0.00011 -0.00223
O9 -0.01197 0.00019 0.00787
O10 -0.00284 -0.00076 -0.00191
O11 0.00072 -0.00757 -0.00102
O12 0.00068 -0.00231 -0.00059
O13 -0.00013 -0.00107 -0.00252
O14 -0.00046 -0.00037 0.00127
O15 -0.00007 -0.00138 -0.00001
O16 -0.00105 0.00020 -0.00001
O17 0.00108 0.00077 0.00133
O18 -0.00099 -0.00301 -0.00160
O19 -0.00101 -0.00120 0.00027
O20 -0.00169 0.00074 0.00218
O21 -0.00033 -0.00009 0.00059
O22 -0.00241 -0.00009 0.00348
O23 -0.00030 0.00149 -0.00081
O24 -0.00121 0.00037 0.00003
O25 -0.00066 0.00170 -0.00684
O26 -0.00076 0.00054 0.00075
O27 0.00013 0.00066 -0.00099
O28 0.00001 0.00016 -0.00003
O29 -0.00314 0.00029 0.01370
O30 0.00242 -0.00129 0.00231
O31 0.00345 0.00057 0.00532
O32 -0.00031 -0.00052 0.00115
O33 -0.00004 -0.00023 -0.00040
O34 0.00157 -0.00144 -0.00024
O35 -0.00036 0.00009 -0.00016
O36 -0.00063 0.00275 -0.00044
O37 -0.00027 -0.00041 0.00118
O38 -0.00041 -0.00153 0.00336
Zn1 0.00137 0.00050 0.00066
Zn2 0.00041 0.00108 -0.00113
Sb1 -0.03313 -0.01985 0.00292
Sb2 0.00126 -0.00146 -0.00121
Sb3 0.00110 0.00435 -0.00057
Sb4 0.00098 0.00583 -0.00070
Sb5 0.00183 0.00086 -0.00008
Sb6 0.00040 0.00555 0.00546
Sb7 -0.00058 0.00225 -0.00105
Sb8 0.00036 -0.00142 0.00220
Sb9 -0.00255 0.00357 0.00117
Sb10 0.00212 0.00028 0.00440
Sb11 -0.00086 0.00685 -0.00421
Sb12 0.00100 0.00222 0.00022
Sb13 -0.00036 -0.00210 0.00025
Sb14 0.01939 -0.02873 -0.02470
Sb15 0.00069 0.00090 -0.00234
Sb16 -0.00067 0.00119 -0.00174
Sb17 -0.00087 -0.00030 0.00175
Sb18 0.00084 0.00029 -0.00182
Sb19 -0.00115 -0.00514 -0.00098
Sb20 -0.00008 -0.00537 -0.00373
Sb21 0.00137 -0.00231 0.00126
Sb22 -0.00372 -0.00003 -0.00326
Sb23 -0.00021 0.00036 0.00050
Sb24 0.00080 0.00161 -0.00049

O5 moved by 0.00378 0.00517 0.01356; energy -184165.932540
O1 0.00097 0.00137 -0.00054
O2 0.00006 0.00056 -0.00473
O3 -0.00036 0.00121 0.00040
O4 0.00263 -0.00098 -0.00348
O5 0.06426 -0.03334 -0.19849
O6 0.00437 0.00229 0.00716
O7 -0.00614 0.00249 -0.00322
O8 -0.00309 0.00033 0.00139
O9 0.00001 -0.00783 -0.00953
O10 0.00106 0.00067 0.00245
O11 -0.00034 0.00357 0.00002
O12 -0.00253 0.00113 -0.00244
O13 -0.00242 -0.00001 -0.00298
O14 0.00076 -0.00176 -0.00027
O15 -0.00083 -0.00002 0.00078
O16 -0.00036 0.00057 -0.00154
O17 0.00390 0.00162 0.00417
O18 -0.00114 -0.00081 -0.00200
O19 -0.00006 -0.00066 -0.00028
O20 -0.00324 0.00074 0.00699
O21 -0.00028 -0.00094 0.00142
O22 0.00462 -0.00095 -0.00712
O23 -0.00104 0.00214 -0.00009
O24 -0.00257 0.00154 0.00317
O25 0.00519 0.01094 0.01305
O26 0.00009 0.00063 0.00250
O27 0.00061 -0.00041 -0.00148
O28 0.00188 0.00124 0.00225
O29 -0.00143 -0.01057 0.01432
O30 0.00287 -0.00251 0.00392
O31 0.00512 0.00016 0.00954
O32 -0.00064 -0.00089 0.00215
O33 -0.00074 0.00094 0.00200
O34 0.00196 -0.00080 -0.00119
O35 -0.00067 0.00125 0.00078
O36 -0.02398 -0.00560 0.01623
O37 0.00050 -0.00071 0.00196
O38 -0.00059 -0.00190 0.00331
Zn1 0.00114 -0.00122 0.00091
Zn2 0.00026 0.00093 -0.00116
Sb1 0.04822 0.01134 0.02336
Sb2 -0.00296 -0.00381 -0.00566
Sb3 0.00184 0.00003 0.00363
Sb4 0.00199 -0.00083 0.00586
Sb5 0.00290 -0.00077 -0.00272
Sb6 0.00308 -0.00531 -0.00266
Sb7 -0.00535 -0.00506 -0.00036
Sb8 0.00284 -0.00259 0.00051
Sb9 -0.00112 -0.00113 0.00182
Sb10 0.00201 -0.00018 0.00582
Sb11 0.00114 0.00748 0.00069
Sb12 0.00073 0.00130 0.00122
Sb13 -0.00014 -0.00319 -0.00380
Sb14 -0.09421 0.03159 0.15410
Sb15 0.00076 0.00121 -0.00397
Sb16 -0.00101 0.00219 -0.00481
Sb17 -0.00522 -0.00087 0.00428
Sb18 0.00789 -0.00026 -0.00195
Sb19 -0.00701 -0.00079 -0.00620
Sb20 -0.00132 0.00289 -0.01901
Sb21 0.00149 0.00092 -0.00081
Sb22 -0.00465 0.00073 -0.00514
Sb23 -0.00022 0.00037 -0.00235
Sb24 -0.00152 0.00032 -0.00219

O5 moved by -0.00378 -0.00517 -0.01356; energy -184165.932592
O1 0.00008 -0.00029 0.00330
O2 -0.00083 -0.00029 0.00041
O3 -0.00005 0.00050 -0.00048
O4 0.00103 -0.00075 -0.00152
O5 -0.06187 0.03280 0.19195
O6 -0.00461 -0.00349 -0.00531
O7 0.00642 -0.00173 0.00203
O8 0.00020 -0.00014 -0.00161
O9 -0.00141 0.00879 0.00464
O10 -0.00250 -0.00104 -0.00092
O11 0.00081 -0.00636 -0.00055
O12 0.00137 -0.00113 0.00074
O13 0.00048 -0.00001 -0.00242
O14 0.00098 -0.00026 0.00058
O15 0.00049 -0.00152 -0.00016
O16 -0.00117 0.00049 0.00069
O17 -0.00109 -0.00121 0.00027
O18 -0.00023 -0.00127 -0.00099
O19 -0.00103 -0.00060 0.00032
O20 0.00175 -0.00092 -0.00586
O21 -0.00004 0.00117 -0.00007
O22 -0.00277 -0.00003 0.00675
O23 0.00049 -0.00159 -0.00125
O24 -0.00041 -0.00099 -0.00199
O25 -0.00361 -0.00598 -0.01167
O26 -0.00210 0.00089 -0.00072
O27 -0.00170 0.00014 0.00200
O28 -0.00108 -0.00028 -0.00120
O29 -0.00002 0.00828 -0.01275
O30 0.00009 0.00163 -0.00264
O31 -0.00120 0.00046 -0.00516
O32 0.00046 -0.00027 0.00014
O33 0.00044 -0.00044 -0.00152
O34 0.00096 -0.00117 0.00025
O35 0.00016 -0.00011 -0.00131
O36 0.02271 0.00659 -0.01760
O37 -0.00059 0.00000 0.00018
O38 0.00061 0.00046 -0.00092
Zn1 0.00147 0.00061 0.00006
Zn2 -0.00057 0.00041 0.00015
Sb1 -0.05219 -0.00878 -0.01815
Sb2 0.00409 0.00207 0.00115
Sb3 0.00088 0.00205 -0.00123
Sb4 -0.00089 0.00187 -0.00346
Sb5 0.00110 0.00157 0.00123
Sb6 -0.00010 0.00670 0.00322
Sb7 0.00075 0.00554 -0.00335
Sb8 0.00027 0.00057 0.00106
Sb9 -0.00132 0.00219 0.00016
Sb10 -0.00265 -0.00272 0.00161
Sb11 -0.00237 -0.00599 -0.00001
Sb12 0.00103 0.00123 0.00007
Sb13 -0.00024 -0.00068 0.00250
Sb14 0.09062 -0.03079 -0.14931
Sb15 0.00003 -0.00061 -0.00108
Sb16 0.00056 -0.00088 0.00363
Sb17 0.00059 -0.00008 -0.00044
Sb18 -0.00550 0.00093 -0.00017
Sb19 0.00868 -0.00123 0.00450
Sb20 0.00290 -0.00148 0.01560
Sb21 0.00091 -0.00128 0.00137
Sb22 -0.00052 -0.00221 0.00186
Sb23 -0.00040 0.00044 0.00303
Sb24 0.00165 0.00018 0.00036

O6 moved by 0.01500 0.00000 0.00001; energy -184165.932481
O1 -0.00019 0.00073 0.00243
O2 -0.00005 0.00014 -0.00023
O3 -0.00030 0.00048 0.00043
O4 0.00380 -0.00089 -0.00419
O5 -0.00325 0.00016 0.00445
O6 -0.18228 -0.14570 -0.06941
O7 0.00072 -0.00199 -0.00031
O8 0.00422 -0.00576 0.00088
O9 -0.00162 0.00026 -0.00231
O10 -0.00387 0.02010 -0.00193
O11 -0.00252 -0.00173 -0.00356
O12 0.00030 0.00069 0.00005
O13 0.00036 0.00013 -0.00310
O14 0.00104 -0.00057 -0.00011
O15 -0.00022 -0.00084 0.00081
O16 0.00041 -0.00048 -0.00076
O17 -0.00052 -0.00039 0.00302
O18 -0.00107 -0.00064 -0.00156
O19 0.00112 0.00179 -0.00228
O20 0.01089 0.00876 -0.00992
O21 0.00023 0.00262 0.00004
O22 0.00731 -0.00172 0.00164
O23 0.00359 -0.00333 -0.00190
O24 -0.02003 0.00379 0.01162
O25 0.00057 0.00226 0.00154
O26 -0.00209 0.00199 0.00048
O27 -0.00038 0.00006 0.00181
O28 0.00527 0.02323 0.00649
O29 -0.00040 -0.00110 0.00200
O30 -0.00107 0.00017 0.00016
O31 -0.00736 -0.00216 -0.00382
O32 0.00226 0.00090 0.00020
O33 0.00269 -0.00031 -0.00152
O34 0.00171 -0.00214 -0.00054
O35 0.00057 -0.00028 -0.00109
O36 0.01641 0.00908 0.00652
O37 0.00066 0.00399 0.00219
O38 -0.00051 -0.00052 0.00230
Zn1 0.00053 0.00010 0.00062
Zn2 -0.00057 0.00007 -0.00047
Sb1 -0.00560 0.00369 -0.00437
Sb2 0.12616 0.02577 0.04227
Sb3 -0.00026 0.00163 0.00038
Sb4 0.00038 -0.00150 -0.00140
Sb5 0.00115 0.00185 -0.00140
Sb6 0.01008 0.00962 0.00259
Sb7 -0.00183 0.00070 -0.00410
Sb8 -0.00562 -0.00008 0.00284
Sb9 -0.00020 0.00034 0.00044
Sb10 -0.00031 -0.00242 0.00504
Sb11 0.00041 0.00048 -0.00040
Sb12 -0.00080 0.00008 0.00115
Sb13 0.00899 0.00114 0.00346
Sb14 0.00404 0.00074 -0.00319
Sb15 -0.00146 -0.00245 -0.00106
Sb16 0.00434 -0.00286 0.00722
Sb17 -0.00609 0.00035 0.00235
Sb18 -0.01246 0.00510 0.00039
Sb19 0.00128 -0.00218 -0.00373
Sb20 0.04290 0.06508 0.01418
Sb21 0.00063 -0.00097 0.00028
Sb22 0.00217 -0.00083 -0.00231
Sb23 -0.00841 -0.00372 -0.00369
Sb24 0.00413 -0.01053 0.00238

O6 moved by -0.01500 0.00000 -0.00001; energy -184165.932452
O1 0.00125 0.00035 0.00034
O2 -0.00075 0.00015 -0.00409
O3 -0.00010 0.00123 -0.00051
O4 -0.00007 -0.00084 -0.00074
O5 -0.00096 -0.00082 -0.00575
O6 0.18845 0.14773 0.07574
O7 -0.00041 0.00257 -0.00089
O8 -0.00710 0.00584 -0.00110
O9 0.00022 0.00079 -0.00254
O10 0.00260 -0.02088 0.00352
O11 0.00301 -0.00101 0.00307
O12 -0.00152 -0.00071 -0.00178
O13 -0.00229 -0.00017 -0.00229
O14 0.00069 -0.00146 0.00043
O15 -0.00012 -0.00070 -0.00020
O16 -0.00194 0.00158 -0.00010
O17 0.00328 0.00079 0.00137
O18 -0.00027 -0.00144 -0.00143
O19 -0.00220 -0.00306 0.00233
O20 -0.01243 -0.00862 0.01113
O21 -0.00059 -0.00243 0.00130
O22 -0.00534 0.00073 -0.00217
O23 -0.00418 0.00391 0.00056
O24 0.01742 -0.00317 -0.01049
O25 0.00089 0.00242 -0.00064
O26 0.00008 -0.00050 0.00130
O27 -0.00074 -0.00033 -0.00121
O28 -0.00454 -0.02249 -0.00550
O29 -0.00101 -0.00100 -0.00066
O30 0.00407 -0.00105 0.00117
O31 0.01140 0.00265 0.00843
O32 -0.00245 -0.00208 0.00210
O33 -0.00300 0.00079 0.00197
O34 0.00120 0.00022 -0.00042
O35 -0.00109 0.00143 0.00057
O36 -0.01755 -0.00787 -0.00741
O37 -0.00074 -0.00475 -0.00007
O38 0.00054 -0.00092 0.00010
Zn1 0.00209 -0.00074 0.00033
Zn2 0.00026 0.00127 -0.00054
Sb1 0.00182 -0.00078 0.01029
Sb2 -0.13255 -0.03222 -0.05146
Sb3 0.00298 0.00054 0.00197
Sb4 0.00076 0.00254 0.00386
Sb5 0.00285 -0.00107 -0.00007
Sb6 -0.00704 -0.00837 -0.00206
Sb7 -0.00272 -0.00017 0.00033
Sb8 0.00877 -0.00191 -0.00124
Sb9 -0.00226 0.00072 0.00153
Sb10 -0.00037 -0.00047 0.00237
Sb11 -0.00167 0.00100 0.00101
Sb12 0.00254 0.00245 0.00017
Sb13 -0.00934 -0.00500 -0.00477
Sb14 -0.00110 -0.00002 0.00241
Sb15 0.00229 0.00310 -0.00400
Sb16 -0.00472 0.00420 -0.00852
Sb17 0.00141 -0.00133 0.00149
Sb18 0.01495 -0.00452 -0.00239
Sb19 0.00048 0.00012 0.00206
Sb20 -0.04124 -0.06190 -0.01773
Sb21 0.00176 0.00063 0.00022
Sb22 -0.00748 -0.00063 -0.00099
Sb23 0.00780 0.00457 0.00439
Sb24 -0.00399 0.01111 -0.00420

O6 moved by 0.00132 0.01494 0.00000; energy -184165.931312
O1 0.00022 0.00127 0.00189
O2 -0.00037 0.00064 0.00046
O3 -0.00015 0.00059 0.00050
O4 0.00205 -0.00110 -0.00093
O5 -0.00306 -0.00194 0.00386
O6 -0.16515 -0.32833 -0.04702
O7 -0.00062 -0.00308 -0.00074
O8 -0.01029 0.00345 0.00004
O9 -0.00143 0.00003 -0.00344
O10 0.01642 0.05022 0.00250
O11 -0.00224 0.01094 -0.00030
O12 -0.00488 0.00643 -0.00248
O13 -0.00055 0.00019 -0.00317
O14 0.00102 -0.00075 -0.00084
O15 -0.00021 -0.00111 0.00105
O16 -0.00069 0.00125 -0.00016
O17 0.00164 0.00090 0.00599
O18 -0.00054 -0.00037 -0.00195
O19 0.00354 0.00390 -0.00253
O20 0.01565 -0.00301 -0.01755
O21 0.00200 0.00468 0.00030
O22 0.00462 -0.00222 0.00159
O23 0.00223 -0.00622 -0.00096
O24 -0.00757 0.00671 0.02213
O25 0.00134 0.00248 0.00171
O26 -0.00208 0.00501 0.00053
O27 -0.00117 0.00020 0.00191
O28 0.00376 0.01325 0.00496
O29 -0.00003 -0.00104 0.00207
O30 -0.00261 0.00116 -0.00529
O31 -0.00545 0.01060 -0.01901
O32 0.00172 0.00101 0.00072
O33 0.00078 0.00143 0.00057
O34 -0.00088 0.00084 0.00034
O35 0.00098 -0.00100 -0.00155
O36 0.01352 -0.00374 0.00568
O37 0.00075 0.00470 0.00210
O38 -0.00076 0.00029 -0.00033
Zn1 0.00117 -0.00040 -0.00019
Zn2 -0.00035 -0.00012 0.00002
Sb1 -0.00442 0.00517 -0.00479
Sb2 0.04843 0.02647 0.01528
Sb3 0.00168 0.00234 0.00264
Sb4 0.00166 -0.00767 -0.00084
Sb5 0.00116 0.00303 -0.00145
Sb6 0.01669 -0.01652 0.01084
Sb7 -0.00239 0.00179 -0.00489
Sb8 0.00365 0.00212 0.00021
Sb9 -0.00124 -0.00079 0.00028
Sb10 -0.00097 -0.00177 0.00577
Sb11 0.00095 0.00038 0.00378
Sb12 -0.00085 -0.00305 0.00092
Sb13 0.01024 -0.00358 -0.00771
Sb14 0.00289 0.00137 -0.00327
Sb15 -0.00177 -0.00610 -0.00221
Sb16 -0.00087 -0.00226 0.01376
Sb17 -0.00205 0.00062 0.00019
Sb18 -0.01253 0.00743 -0.00125
Sb19 0.00044 -0.00446 -0.00460
Sb20 0.07420 0.24450 0.02888
Sb21 0.00132 -0.00033 -0.00084
Sb22 0.00854 -0.00360 0.00341
Sb23 -0.00489 -0.00379 -0.00221
Sb24 -0.00222 -0.01905 -0.00443

O6 moved by -0.00132 -0.01494 0.00000; energy -184165.931413
O1 0.00083 -0.00019 0.00092
O2 -0.00041 -0.00036 -0.00469
O3 -0.00026 0.00111 -0.00054
O4 0.00173 -0.00064 -0.00405
O5 -0.00115 0.00125 -0.00512
O6 0.15996 0.31077 0.04979
O7 0.00095 0.00365 -0.00047
O8 0.00750 -0.00328 -0.00027
O9 0.00001 0.00104 -0.00142
O10 -0.01865 -0.05222 -0.00097
O11 0.00272 -0.01366 -0.00023
O12 0.00371 -0.00639 0.00079
O13 -0.00135 -0.00022 -0.00223
O14 0.00072 -0.00126 0.00117
O15 -0.00013 -0.00045 -0.00040
O16 -0.00081 -0.00021 -0.00068
O17 0.00115 -0.00048 -0.00150
O18 -0.00082 -0.00169 -0.00104
O19 -0.00467 -0.00515 0.00256
O20 -0.01689 0.00281 0.01839
O21 -0.00231 -0.00442 0.00103
O22 -0.00258 0.00121 -0.00208
O23 -0.00274 0.00672 -0.00041
O24 0.00438 -0.00601 -0.02098
O25 0.00012 0.00219 -0.00079
O26 0.00006 -0.00341 0.00122
O27 0.00005 -0.00045 -0.00129
O28 -0.00293 -0.01184 -0.00386
O29 -0.00136 -0.00104 -0.00071
O30 0.00552 -0.00201 0.00649
O31 0.00926 -0.00973 0.02302
O32 -0.00187 -0.00214 0.00155
O33 -0.00105 -0.00094 -0.00013
O34 0.00379 -0.00279 -0.00127
O35 -0.00146 0.00210 0.00100
O36 -0.01479 0.00455 -0.00663
O37 -0.00086 -0.00533 0.00003
O38 0.00077 -0.00172 0.00271
Zn1 0.00143 -0.00022 0.00113
Zn2 0.00004 0.00145 -0.00104
Sb1 0.00059 -0.00223 0.01062
Sb2 -0.05040 -0.02983 -0.02161
Sb3 0.00100 -0.00018 -0.00030
Sb4 -0.00058 0.00859 0.00313
Sb5 0.00282 -0.00219 -0.00006
Sb6 -0.01372 0.01784 -0.01029
Sb7 -0.00217 -0.00121 0.00105
Sb8 -0.00058 -0.00413 0.00144
Sb9 -0.00118 0.00185 0.00165
Sb10 0.00030 -0.00115 0.00166
Sb11 -0.00216 0.00106 -0.00315
Sb12 0.00260 0.00556 0.00039
Sb13 -0.01051 -0.00039 0.00635
Sb14 0.00008 -0.00065 0.00245
Sb15 0.00254 0.00663 -0.00279
Sb16 0.00044 0.00358 -0.01484
Sb17 -0.00272 -0.00154 0.00363
Sb18 0.01478 -0.00668 -0.00078
Sb19 0.00130 0.00234 0.00288
Sb20 -0.06417 -0.22391 -0.03078
Sb21 0.00107 -0.00004 0.00134
Sb22 -0.01361 0.00213 -0.00665
Sb23 0.00415 0.00452 0.00284
Sb24 0.00254 0.01943 0.00277

O6 moved by 0.00378 0.00517 0.01356; energy -184165.932379
O1 -0.00003 0.00085 0.00379
O2 -0.00047 0.00022 0.00181
O3 -0.00021 0.00058 0.00155
O4 0.00129 -0.00102 0.00086
O5 -0.00127 0.00100 0.00731
O6 -0.16005 -0.18120 -0.10403
O7 0.00089 -0.00226 -0.00031
O8 -0.00230 0.00038 -0.00255
O9 -0.00101 -0.00033 -0.00169
O10 0.00075 0.02356 -0.00515
O11 -0.00257 -0.00053 -0.00410
O12 0.00092 0.00126 0.00024
O13 -0.00018 0.00003 -0.00289
O14 0.00088 -0.00056 0.00057
O15 -0.00044 -0.00116 0.00237
O16 -0.00122 0.00227 -0.00118
O17 0.00220 0.00119 0.00751
O18 -0.00081 -0.00103 -0.00107
O19 0.00182 0.00257 -0.00252
O20 0.00663 -0.00685 -0.01460
O21 0.00003 0.00183 0.00030
O22 0.00398 -0.00180 -0.00138
O23 0.00226 -0.00401 -0.00201
O24 -0.00314 0.01524 0.02737
O25 0.00212 0.00287 0.00298
O26 -0.00201 0.00602 0.00038
O27 -0.00181 0.00038 0.00290
O28 0.00421 0.01818 0.00511
O29 0.00088 -0.00114 0.00356
O30 0.00021 0.00016 0.00091
O31 -0.00569 -0.01092 -0.00378
O32 0.00146 0.00074 0.00078
O33 0.00126 0.00034 -0.00098
O34 0.00057 -0.00034 -0.00171
O35 0.00027 -0.00040 -0.00092
O36 0.01431 0.00327 0.00277
O37 0.00083 0.00287 0.00120
O38 -0.00049 -0.00062 0.00265
Zn1 0.00104 -0.00062 -0.00062
Zn2 -0.00029 0.00038 -0.00103
Sb1 -0.00663 0.00400 -0.00312
Sb2 0.08549 0.02592 0.04960
Sb3 -0.00020 0.00139 -0.00028
Sb4 0.00035 -0.00291 -0.00300
Sb5 0.00149 0.00239 -0.00294
Sb6 0.00718 0.00565 0.01210
Sb7 -0.00303 0.00201 -0.00755
Sb8 -0.00121 0.00053 0.00294
Sb9 -0.00046 0.00020 -0.00096
Sb10 0.00037 -0.00131 0.00395
Sb11 -0.00043 0.00097 -0.00150
Sb12 -0.00071 -0.00166 0.00265
Sb13 0.01324 -0.00729 -0.00738
Sb14 0.00312 0.00058 -0.00644
Sb15 0.00002 -0.00372 -0.00036
Sb16 0.00385 -0.00061 0.00372
Sb17 -0.00004 -0.00086 0.00313
Sb18 -0.00843 0.00475 0.00334
Sb19 -0.00027 -0.00506 -0.00706
Sb20 0.04332 0.12052 0.03998
Sb21 0.00196 -0.00024 -0.00235
Sb22 -0.00041 -0.00070 -0.00229
Sb23 -0.00633 -0.00346 -0.00285
Sb24 0.00296 -0.01251 0.00221

O6 moved by -0.00378 -0.00517 -0.01356; energy -184165.932332
O1 0.00108 0.00023 -0.00103
O2 -0.00031 0.00007 -0.00612
O3 -0.00020 0.00113 -0.00162
O4 0.00246 -0.00071 -0.00581
O5 -0.00283 -0.00162 -0.00843
O6 0.16556 0.18097 0.10987
O7 -0.00058 0.00284 -0.00090
O8 -0.00065 -0.00015 0.00232
O9 -0.00039 0.00136 -0.00316
O10 -0.00220 -0.02429 0.00686
O11 0.00306 -0.00217 0.00360
O12 -0.00214 -0.00125 -0.00197
O13 -0.00174 -0.00006 -0.00251
O14 0.00086 -0.00147 -0.00024
O15 0.00010 -0.00039 -0.00176
O16 -0.00030 -0.00119 0.00032
O17 0.00059 -0.00078 -0.00312
O18 -0.00055 -0.00104 -0.00192
O19 -0.00292 -0.00384 0.00256
O20 -0.00824 0.00656 0.01578
O21 -0.00036 -0.00163 0.00105
O22 -0.00201 0.00081 0.00084
O23 -0.00282 0.00457 0.00067
O24 -0.00011 -0.01520 -0.02702
O25 -0.00066 0.00181 -0.00207
O26 0.00001 -0.00454 0.00141
O27 0.00071 -0.00066 -0.00233
O28 -0.00343 -0.01719 -0.00407
O29 -0.00230 -0.00097 -0.00221
O30 0.00277 -0.00104 0.00041
O31 0.00963 0.01151 0.00830
O32 -0.00163 -0.00190 0.00151
O33 -0.00156 0.00014 0.00145
O34 0.00237 -0.00162 0.00075
O35 -0.00078 0.00154 0.00039
O36 -0.01565 -0.00224 -0.00385
O37 -0.00091 -0.00359 0.00093
O38 0.00051 -0.00082 -0.00023
Zn1 0.00157 -0.00002 0.00158
Zn2 -0.00002 0.00096 0.00001
Sb1 0.00278 -0.00109 0.00907
Sb2 -0.09137 -0.03124 -0.05671
Sb3 0.00291 0.00079 0.00264
Sb4 0.00077 0.00389 0.00541
Sb5 0.00251 -0.00160 0.00145
Sb6 -0.00414 -0.00447 -0.01152
Sb7 -0.00153 -0.00149 0.00380
Sb8 0.00437 -0.00253 -0.00132
Sb9 -0.00198 0.00086 0.00292
Sb10 -0.00104 -0.00158 0.00348
Sb11 -0.00081 0.00052 0.00210
Sb12 0.00246 0.00420 -0.00133
Sb13 -0.01377 0.00342 0.00608
Sb14 -0.00014 0.00014 0.00560
Sb15 0.00078 0.00436 -0.00470
Sb16 -0.00427 0.00193 -0.00500
Sb17 -0.00468 -0.00014 0.00072
Sb18 0.01092 -0.00413 -0.00532
Sb19 0.00202 0.00303 0.00543
Sb20 -0.04030 -0.11547 -0.04444
Sb21 0.00042 -0.00010 0.00286
Sb22 -0.00483 -0.00077 -0.00103
Sb23 0.00568 0.00427 0.00351
Sb24 -0.00278 0.01302 -0.00400

O7 moved by 0.01500 0.00000 0.00001; energy -184165.933511
O1 0.00098 0.00059 0.00071
O2 -0.00143 -0.00063 -0.00298
O3 0.00040 0.00042 0.00041
O4 0.00150 0.00018 -0.00279
O5 0.00340 -0.01374 -0.00397
O6 0.00049 -0.00140 0.00197
O7 -0.04612 0.03965 -0.01580
O8 -0.00515 0.00110 0.00272
O9 0.00179 0.00228 -0.00163
O10 0.00446 0.00124 0.00684
O11 -0.00111 0.00599 0.00050
O12 -0.00331 0.00588 -0.00462
O13 0.00599 -0.01075 0.00359
O14 0.00200 -0.00052 0.00205
O15 0.00015 -0.00106 0.00051
O16 -0.00066 0.00074 -0.00061
O17 0.00105 0.00059 0.00261
O18 0.00203 -0.00262 -0.00071
O19 0.00074 -0.00048 -0.00073
O20 -0.00174 -0.00015 0.00189
O21 -0.00045 -0.00008 0.00082
O22 0.00219 0.00700 -0.00332
O23 -0.00104 0.00220 -0.00120
O24 -0.00186 0.00029 0.00127
O25 0.00018 0.00207 0.00012
O26 -0.00142 0.00108 0.00117
O27 -0.00294 0.00153 0.00273
O28 0.00224 0.00065 0.00116
O29 -0.00016 -0.00056 -0.00121
O30 0.00149 -0.00048 0.00009
O31 0.00213 0.00040 0.00324
O32 -0.00010 -0.00091 0.00120
O33 -0.00071 -0.00187 -0.00385
O34 0.00229 -0.00070 -0.00124
O35 -0.00026 0.00046 -0.00005
O36 -0.00219 -0.00479 0.00277
O37 0.00062 -0.00045 0.00099
O38 0.00061 -0.00068 0.00131
Zn1 0.00179 0.00003 0.00026
Zn2 -0.00075 0.00096 -0.00148
Sb1 0.02018 -0.00526 0.00337
Sb2 -0.00114 0.00039 -0.00367
Sb3 0.02396 -0.01205 0.01411
Sb4 0.00249 -0.00017 0.00395
Sb5 0.00177 0.00053 -0.00108
Sb6 0.00018 -0.00782 -0.01000
Sb7 -0.00163 0.00052 -0.00216
Sb8 0.00954 -0.00231 0.00442
Sb9 -0.00341 0.00212 0.00121
Sb10 -0.01221 -0.00362 0.00098
Sb11 -0.00288 -0.00083 0.00225
Sb12 0.00022 0.00140 0.00155
Sb13 0.00023 -0.00206 -0.00159
Sb14 -0.00222 -0.00062 0.00394
Sb15 0.00161 0.00048 -0.00290
Sb16 0.00029 0.00079 -0.00139
Sb17 -0.00517 -0.00163 0.00195
Sb18 0.00529 -0.00039 -0.00095
Sb19 0.00290 -0.00091 -0.00047
Sb20 -0.00006 0.00168 -0.00408
Sb21 0.00057 -0.00220 -0.00184
Sb22 -0.00328 -0.00060 -0.00157
Sb23 -0.00215 0.00067 0.00084
Sb24 -0.00222 -0.00158 -0.00167

O7 moved by -0.01500 0.00000 -0.00001; energy -184165.933504
O1 0.00009 0.00048 0.00206
O2 0.00066 0.00092 -0.00131
O3 -0.00081 0.00129 -0.00046
O4 0.00225 -0.00187 -0.00215
O5 -0.00771 0.01337 0.00269
O6 -0.00063 0.00028 0.00002
O7 0.04696 -0.03841 0.01538
O8 0.00227 -0.00091 -0.00296
O9 -0.00317 -0.00120 -0.00321
O10 -0.00601 -0.00164 -0.00546
O11 0.00161 -0.00886 -0.00104
O12 0.00215 -0.00590 0.00289
O13 -0.00788 0.01038 -0.00890
O14 -0.00025 -0.00151 -0.00168
O15 -0.00048 -0.00050 0.00012
O16 -0.00086 0.00034 -0.00025
O17 0.00172 -0.00017 0.00182
O18 -0.00339 0.00051 -0.00226
O19 -0.00183 -0.00078 0.00077
O20 0.00021 -0.00001 -0.00071
O21 0.00011 0.00030 0.00052
O22 -0.00027 -0.00789 0.00271
O23 0.00048 -0.00164 -0.00014
O24 -0.00111 0.00027 -0.00009
O25 0.00130 0.00261 0.00077
O26 -0.00060 0.00044 0.00060
O27 0.00178 -0.00180 -0.00215
O28 -0.00146 0.00030 -0.00013
O29 -0.00124 -0.00152 0.00259
O30 0.00149 -0.00039 0.00121
O31 0.00183 0.00022 0.00121
O32 -0.00008 -0.00025 0.00110
O33 0.00041 0.00236 0.00432
O34 0.00063 -0.00125 0.00028
O35 -0.00025 0.00066 -0.00048
O36 0.00066 0.00576 -0.00381
O37 -0.00070 -0.00027 0.00114
O38 -0.00059 -0.00075 0.00111
Zn1 0.00085 -0.00067 0.00070
Zn2 0.00045 0.00039 0.00045
Sb1 -0.02390 0.00691 0.00237
Sb2 0.00223 -0.00220 -0.00082
Sb3 -0.02162 0.01471 -0.01231
Sb4 -0.00141 0.00119 -0.00156
Sb5 0.00223 0.00028 -0.00042
Sb6 0.00272 0.00930 0.01068
Sb7 -0.00295 0.00004 -0.00161
Sb8 -0.00643 0.00028 -0.00285
Sb9 0.00096 -0.00103 0.00074
Sb10 0.01151 0.00080 0.00641
Sb11 0.00164 0.00229 -0.00167
Sb12 0.00154 0.00113 -0.00023
Sb13 -0.00061 -0.00182 0.00030
Sb14 0.00515 0.00131 -0.00474
Sb15 -0.00081 0.00012 -0.00215
Sb16 -0.00074 0.00055 0.00020
Sb17 0.00048 0.00065 0.00191
Sb18 -0.00285 0.00105 -0.00111
Sb19 -0.00117 -0.00119 -0.00121
Sb20 0.00164 -0.00027 0.00050
Sb21 0.00183 0.00182 0.00229
Sb22 -0.00192 -0.00086 -0.00172
Sb23 0.00153 0.00013 -0.00015
Sb24 0.00235 0.00212 -0.00014

O7 moved by 0.00132 0.01494 0.00000; energy -184165.931014
O1 0.00125 0.00201 0.00021
O2 0.00231 0.01325 -0.00064
O3 -0.00112 0.00318 -0.00077
O4 0.00513 -0.00161 0.00148
O5 -0.02975 0.00074 0.00837
O6 -0.00231 -0.00384 0.00011
O7 0.03509 -0.38566 0.07333
O8 -0.00177 -0.00130 0.00279
O9 -0.00422 -0.00723 -0.00371
O10 0.00191 0.00045 0.00462
O11 0.00075 0.00522 0.00151
O12 0.02109 0.04823 0.01053
O13 -0.03165 0.00309 0.00241
O14 -0.00052 -0.00675 -0.00352
O15 -0.00024 0.00009 -0.00034
O16 -0.00005 0.00412 -0.00043
O17 0.00181 0.00167 0.00251
O18 -0.00321 0.00064 -0.00231
O19 0.00029 0.00096 0.00065
O20 -0.00429 0.00136 -0.00768
O21 -0.00020 -0.00009 -0.00005
O22 0.01397 0.00420 -0.00808
O23 0.00126 -0.00818 -0.00014
O24 -0.00129 0.00021 0.00049
O25 0.00031 0.00537 0.00537
O26 -0.00069 0.00129 0.00150
O27 0.00093 -0.00096 0.00506
O28 0.00024 0.00039 0.00155
O29 -0.00095 -0.00559 0.00252
O30 0.00181 -0.00001 -0.00215
O31 0.00074 0.00009 -0.00281
O32 0.00018 -0.00058 0.00116
O33 0.00043 0.00253 0.00395
O34 0.00194 0.00221 -0.00184
O35 -0.00045 0.00072 -0.00188
O36 -0.00680 0.00922 -0.02562
O37 0.00015 -0.00015 0.00069
O38 0.00053 -0.00109 -0.00121
Zn1 -0.00011 -0.00635 -0.00183
Zn2 0.00044 0.00073 0.00128
Sb1 -0.00091 0.21889 0.02098
Sb2 0.00116 0.00238 -0.00232
Sb3 -0.00819 0.09993 -0.08242
Sb4 -0.00345 -0.01864 -0.00165
Sb5 0.00239 -0.00008 0.00055
Sb6 -0.00905 0.00375 -0.00964
Sb7 -0.00423 -0.00666 -0.00108
Sb8 -0.00035 0.00652 -0.00675
Sb9 0.00061 -0.00416 0.00138
Sb10 0.01552 0.01152 0.00892
Sb11 -0.00267 0.00741 0.00276
Sb12 0.00050 -0.00367 0.00059
Sb13 -0.00057 -0.00198 -0.00125
Sb14 0.00925 0.00544 -0.01280
Sb15 -0.00026 -0.00088 -0.00252
Sb16 0.00145 0.00059 0.00650
Sb17 -0.00977 -0.00362 -0.00040
Sb18 -0.00279 0.00104 0.01268
Sb19 0.00062 -0.00041 -0.00410
Sb20 0.01135 -0.00176 0.00723
Sb21 -0.00151 0.00481 -0.00245
Sb22 -0.00223 -0.00182 0.00116
Sb23 0.00065 0.00011 -0.00076
Sb24 -0.00047 -0.00132 -0.00167

O7 moved by -0.00132 -0.01494 0.00000; energy -184165.931054
O1 -0.00023 -0.00091 0.00261
O2 -0.00305 -0.01289 -0.00356
O3 0.00071 -0.00147 0.00072
O4 -0.00140 -0.00015 -0.00640
O5 0.02519 -0.00141 -0.00952
O6 0.00213 0.00264 0.00188
O7 -0.03459 0.37646 -0.08100
O8 -0.00111 0.00151 -0.00299
O9 0.00277 0.00822 -0.00116
O10 -0.00331 -0.00080 -0.00304
O11 -0.00041 -0.00781 -0.00210
O12 -0.02268 -0.04970 -0.01227
O13 0.02991 -0.00322 -0.00774
O14 0.00224 0.00471 0.00381
O15 -0.00011 -0.00164 0.00097
O16 -0.00145 -0.00302 -0.00043
O17 0.00096 -0.00127 0.00194
O18 0.00188 -0.00266 -0.00067
O19 -0.00135 -0.00219 -0.00062
O20 0.00271 -0.00149 0.00873
O21 -0.00012 0.00033 0.00140
O22 -0.01176 -0.00506 0.00741
O23 -0.00181 0.00864 -0.00122
O24 -0.00169 0.00034 0.00070
O25 0.00115 -0.00070 -0.00442
O26 -0.00132 0.00024 0.00028
O27 -0.00204 0.00066 -0.00445
O28 0.00054 0.00058 -0.00050
O29 -0.00042 0.00345 -0.00117
O30 0.00115 -0.00085 0.00342
O31 0.00319 0.00054 0.00720
O32 -0.00035 -0.00056 0.00114
O33 -0.00072 -0.00198 -0.00336
O34 0.00100 -0.00413 0.00088
O35 -0.00005 0.00042 0.00134
O36 0.00508 -0.00807 0.02406
O37 -0.00023 -0.00055 0.00143
O38 -0.00051 -0.00034 0.00359
Zn1 0.00269 0.00570 0.00275
Zn2 -0.00074 0.00060 -0.00228
Sb1 -0.00476 -0.19653 -0.01484
Sb2 -0.00006 -0.00410 -0.00219
Sb3 0.01297 -0.10593 0.09162
Sb4 0.00468 0.01937 0.00401
Sb5 0.00161 0.00089 -0.00205
Sb6 0.01199 -0.00257 0.01010
Sb7 -0.00034 0.00719 -0.00276
Sb8 0.00345 -0.00852 0.00813
Sb9 -0.00301 0.00517 0.00057
Sb10 -0.01606 -0.01444 -0.00143
Sb11 0.00140 -0.00595 -0.00210
Sb12 0.00123 0.00615 0.00075
Sb13 0.00019 -0.00188 -0.00006
Sb14 -0.00630 -0.00464 0.01189
Sb15 0.00103 0.00145 -0.00253
Sb16 -0.00185 0.00072 -0.00765
Sb17 0.00503 0.00264 0.00418
Sb18 0.00514 -0.00036 -0.01458
Sb19 0.00111 -0.00165 0.00241
Sb20 -0.00959 0.00316 -0.01069
Sb21 0.00391 -0.00511 0.00296
Sb22 -0.00295 0.00034 -0.00441
Sb23 -0.00125 0.00067 0.00143
Sb24 0.00060 0.00178 -0.00013

O7 moved by 0.00378 0.00517 0.01356; energy -184165.933184
O1 0.00046 0.00097 0.00003
O2 -0.00223 -0.00055 -0.00359
O3 0.00064 0.00058 0.00064
O4 0.00299 -0.00033 -0.00341
O5 -0.00613 -0.00338 -0.00193
O6 -0.00045 -0.00202 0.00119
O7 -0.01189 -0.05150 -0.07548
O8 0.00093 0.00204 0.00333
O9 -0.00057 0.00004 -0.00268
O10 0.00310 0.00078 0.00530
O11 -0.00161 0.00696 -0.00027
O12 0.00243 0.02149 -0.00832
O13 0.00205 0.00266 -0.00930
O14 0.00221 -0.00170 0.00072
O15 -0.00047 -0.00084 0.00064
O16 -0.00055 0.00118 -0.00233
O17 0.00223 0.00150 0.00434
O18 -0.00033 -0.00155 -0.00189
O19 0.00007 0.00009 -0.00073
O20 0.00006 -0.00009 0.00179
O21 0.00064 0.00069 0.00225
O22 0.00020 -0.00417 -0.00337
O23 0.00099 -0.00530 0.00060
O24 -0.00235 0.00045 0.00211
O25 0.00022 0.00271 0.00140
O26 -0.00013 0.00063 0.00287
O27 0.00063 0.00553 0.00975
O28 -0.00058 0.00132 0.00232
O29 -0.00198 -0.00110 0.00190
O30 0.00114 -0.00082 0.00187
O31 0.00184 0.00044 0.00353
O32 0.00036 0.00107 0.00330
O33 0.00094 0.00673 0.01127
O34 0.00085 0.00002 -0.00127
O35 -0.00017 0.00055 0.00044
O36 -0.00140 -0.01201 -0.00490
O37 -0.00004 0.00094 0.00149
O38 -0.00039 -0.00056 0.00286
Zn1 -0.00025 -0.00063 0.00062
Zn2 -0.00054 0.00063 -0.00220
Sb1 0.00220 0.08964 0.03098
Sb2 0.00106 0.00130 -0.00376
Sb3 0.01255 -0.04125 0.06423
Sb4 0.00284 -0.00500 0.00485
Sb5 0.00203 0.00068 -0.00242
Sb6 -0.00762 -0.00796 -0.00512
Sb7 -0.00063 0.00001 -0.00344
Sb8 -0.00041 -0.00118 -0.01434
Sb9 -0.00193 0.00049 0.00153
Sb10 -0.00375 -0.00101 0.00493
Sb11 0.00095 0.00162 0.00011
Sb12 0.00124 -0.00050 0.00241
Sb13 -0.00111 -0.00139 -0.00429
Sb14 0.00341 -0.00017 -0.00152
Sb15 -0.00226 -0.00225 -0.00497
Sb16 -0.00064 0.00033 -0.00300
Sb17 -0.00283 -0.00110 0.00485
Sb18 0.00116 0.00227 0.00009
Sb19 0.00296 -0.00287 -0.00454
Sb20 0.00062 0.00134 -0.00183
Sb21 -0.00245 -0.00133 -0.00177
Sb22 -0.00227 -0.00109 -0.00336
Sb23 0.00238 -0.00200 -0.00322
Sb24 -0.00044 -0.00204 -0.00130

O7 moved by -0.00378 -0.00517 -0.01356; energy -184165.933188
O1 0.00060 0.00010 0.00275
O2 0.00146 0.00084 -0.00068
O3 -0.00106 0.00114 -0.00072
O4 0.00074 -0.00138 -0.00157
O5 0.00208 0.00266 0.00063
O6 0.00031 0.00089 0.00082
O7 0.01275 0.05232 0.07587
O8 -0.00392 -0.00193 -0.00372
O9 -0.00085 0.00102 -0.00217
O10 -0.00458 -0.00116 -0.00384
O11 0.00210 -0.00979 -0.00026
O12 -0.00372 -0.02179 0.00660
O13 -0.00407 -0.00266 0.00396
O14 -0.00046 -0.00037 -0.00042
O15 0.00013 -0.00071 -0.00003
O16 -0.00097 -0.00011 0.00149
O17 0.00053 -0.00107 0.00008
O18 -0.00104 -0.00051 -0.00110
O19 -0.00116 -0.00135 0.00078
O20 -0.00161 -0.00006 -0.00063
O21 -0.00099 -0.00048 -0.00092
O22 0.00175 0.00316 0.00290
O23 -0.00157 0.00592 -0.00194
O24 -0.00064 0.00012 -0.00092
O25 0.00124 0.00198 -0.00053
O26 -0.00190 0.00090 -0.00110
O27 -0.00168 -0.00561 -0.00879
O28 0.00141 -0.00037 -0.00130
O29 0.00054 -0.00099 -0.00057
O30 0.00183 -0.00006 -0.00060
O31 0.00211 0.00019 0.00090
O32 -0.00054 -0.00225 -0.00102
O33 -0.00128 -0.00636 -0.01100
O34 0.00208 -0.00199 0.00033
O35 -0.00033 0.00058 -0.00097
O36 -0.00023 0.01303 0.00370
O37 -0.00004 -0.00167 0.00064
O38 0.00042 -0.00088 -0.00049
Zn1 0.00288 -0.00001 0.00034
Zn2 0.00023 0.00072 0.00119
Sb1 -0.00646 -0.08581 -0.02627
Sb2 0.00002 -0.00311 -0.00075
Sb3 -0.00988 0.04240 -0.06244
Sb4 -0.00174 0.00600 -0.00247
Sb5 0.00196 0.00011 0.00095
Sb6 0.01074 0.00944 0.00569
Sb7 -0.00393 0.00052 -0.00031
Sb8 0.00357 -0.00082 0.01614
Sb9 -0.00050 0.00055 0.00043
Sb10 0.00318 -0.00183 0.00254
Sb11 -0.00220 -0.00014 0.00054
Sb12 0.00050 0.00305 -0.00113
Sb13 0.00076 -0.00251 0.00304
Sb14 -0.00049 0.00087 0.00078
Sb15 0.00309 0.00290 -0.00006
Sb16 0.00022 0.00101 0.00183
Sb17 -0.00185 0.00015 -0.00102
Sb18 0.00125 -0.00164 -0.00216
Sb19 -0.00113 0.00076 0.00288
Sb20 0.00099 0.00006 -0.00175
Sb21 0.00477 0.00097 0.00231
Sb22 -0.00293 -0.00037 0.00011
Sb23 -0.00305 0.00284 0.00394
Sb24 0.00055 0.00258 -0.00053

O8 moved by 0.01500 0.00000 0.00001; energy -184165.931396
O1 0.00104 0.00175 -0.00207
O2 -0.00151 0.00020 -0.00424
O3 0.00042 0.00128 -0.00216
O4 0.00179 -0.00103 -0.00164
O5 -0.00414 -0.00250 -0.00107
O6 0.00558 -0.00994 0.00212
O7 -0.00356 0.00029 0.00311
O8 -0.32918 -0.01809 0.08892
O9 0.00163 -0.00099 -0.00508
O10 0.02067 0.00065 0.00585
O11 0.00206 0.02363 -0.00399
O12 -0.01026 -0.00009 0.00012
O13 -0.00053 0.00022 0.00139
O14 0.00135 -0.00094 -0.00077
O15 0.00096 -0.00048 -0.00117
O16 -0.00025 0.00059 0.00142
O17 0.00152 0.00121 0.00272
O18 0.00176 -0.00130 -0.00222
O19 0.00463 -0.00023 -0.00055
O20 -0.00549 0.00105 0.00009
O21 -0.00146 -0.00059 -0.00045
O22 0.00292 0.00340 0.00428
O23 0.00268 0.03116 -0.01338
O24 -0.00275 -0.00060 0.00331
O25 0.00072 0.00310 0.00007
O26 -0.00444 0.00386 0.00412
O27 -0.00098 -0.00005 0.00050
O28 0.01236 -0.00118 0.00080
O29 -0.00065 -0.00209 -0.00037
O30 0.00112 -0.00016 -0.00168
O31 0.00149 0.00017 0.00274
O32 -0.00222 -0.00387 -0.00099
O33 0.01635 -0.01916 -0.02747
O34 0.00347 -0.00226 -0.00006
O35 -0.00020 0.00080 -0.00162
O36 -0.00559 0.00217 0.00317
O37 0.00307 -0.00329 0.00198
O38 0.00147 -0.00170 -0.00153
Zn1 0.00252 -0.00072 -0.00013
Zn2 -0.00079 0.00086 0.00102
Sb1 0.00222 0.00018 -0.00062
Sb2 -0.01136 0.00334 -0.00918
Sb3 0.00615 0.00360 0.00095
Sb4 0.01042 -0.00595 0.00972
Sb5 0.00066 -0.00016 0.00337
Sb6 0.08759 -0.00793 -0.08464
Sb7 -0.00193 -0.00064 -0.00052
Sb8 0.20412 0.00611 0.03448
Sb9 -0.00493 -0.00102 0.00333
Sb10 -0.00781 -0.00206 0.00219
Sb11 -0.00091 0.00234 0.00630
Sb12 -0.00306 0.00375 -0.00170
Sb13 0.00593 0.00022 -0.00786
Sb14 0.00119 0.00216 0.00119
Sb15 0.01081 0.00281 -0.00141
Sb16 0.00218 0.00052 0.00050
Sb17 -0.00607 -0.00108 -0.00029
Sb18 0.00710 -0.01432 -0.00717
Sb19 0.00067 -0.00212 -0.00064
Sb20 0.00629 0.00374 -0.00302
Sb21 0.00174 -0.00009 0.00056
Sb22 -0.00421 0.00030 0.00028
Sb23 -0.01033 0.00729 0.00820
Sb24 -0.01399 -0.00615 -0.00911

O8 moved by -0.01500 0.00000 -0.00001; energy -184165.931510
O1 0.00003 -0.00066 0.00484
O2 0.00072 0.00009 -0.00005
O3 -0.00082 0.00043 0.00208
O4 0.00195 -0.00070 -0.00328
O5 -0.00005 0.00180 -0.00021
O6 -0.00574 0.00893 -0.00009
O7 0.00386 0.00029 -0.00431
O8 0.31216 0.01704 -0.09574
O9 -0.00301 0.00204 0.00020
O10 -0.02269 -0.00103 -0.00413
O11 -0.00163 -0.02637 0.00363
O12 0.00904 0.00011 -0.00196
O13 -0.00141 -0.00025 -0.00678
O14 0.00038 -0.00109 0.00109
O15 -0.00129 -0.00107 0.00179
O16 -0.00127 0.00048 -0.00225
O17 0.00131 -0.00076 0.00178
O18 -0.00310 -0.00077 -0.00076
O19 -0.00569 -0.00105 0.00060
O20 0.00392 -0.00120 0.00106
O21 0.00115 0.00083 0.00182
O22 -0.00097 -0.00437 -0.00476
O23 -0.00309 -0.03011 0.01181
O24 -0.00019 0.00116 -0.00218
O25 0.00075 0.00158 0.00084
O26 0.00246 -0.00230 -0.00228
O27 -0.00015 -0.00022 0.00009
O28 -0.01149 0.00211 0.00020
O29 -0.00075 -0.00001 0.00171
O30 0.00186 -0.00071 0.00295
O31 0.00248 0.00046 0.00168
O32 0.00197 0.00264 0.00328
O33 -0.01608 0.01924 0.02737
O34 -0.00053 0.00030 -0.00088
O35 -0.00031 0.00034 0.00108
O36 0.00398 -0.00133 -0.00421
O37 -0.00314 0.00253 0.00015
O38 -0.00144 0.00026 0.00390
Zn1 0.00011 0.00008 0.00107
Zn2 0.00049 0.00048 -0.00202
Sb1 -0.00600 0.00276 0.00653
Sb2 0.01237 -0.00518 0.00470
Sb3 -0.00341 -0.00141 0.00142
Sb4 -0.00927 0.00685 -0.00726
Sb5 0.00334 0.00096 -0.00483
Sb6 -0.08853 0.00889 0.09120
Sb7 -0.00265 0.00120 -0.00327
Sb8 -0.18285 -0.00650 -0.03168
Sb9 0.00246 0.00207 -0.00137
Sb10 0.00711 -0.00084 0.00519
Sb11 -0.00033 -0.00087 -0.00565
Sb12 0.00479 -0.00118 0.00298
Sb13 -0.00646 -0.00411 0.00648
Sb14 0.00175 -0.00143 -0.00198
Sb15 -0.00990 -0.00224 -0.00373
Sb16 -0.00263 0.00079 -0.00166
Sb17 0.00136 0.00010 0.00409
Sb18 -0.00457 0.01489 0.00505
Sb19 0.00104 0.00001 -0.00104
Sb20 -0.00471 -0.00232 -0.00055
Sb21 0.00066 -0.00026 -0.00006
Sb22 -0.00100 -0.00176 -0.00351
Sb23 0.00963 -0.00641 -0.00746
Sb24 0.01406 0.00675 0.00727

O8 moved by 0.00132 0.01494 0.00000; energy -184165.933442
O1 0.00104 0.00107 -0.00101
O2 -0.00079 0.00091 -0.00366
O3 -0.00006 0.00100 -0.00087
O4 0.00187 -0.00092 -0.00174
O5 -0.00276 -0.00051 -0.00029
O6 -0.00541 0.00248 0.00152
O7 0.00084 -0.00121 0.00222
O8 -0.04715 -0.05119 0.01338
O9 -0.00073 0.00046 -0.00215
O10 0.00335 -0.00200 0.00066
O11 0.00846 0.00258 -0.01209
O12 -0.00195 0.00084 -0.01100
O13 -0.00148 -0.00027 -0.00188
O14 0.00070 -0.00117 0.00042
O15 0.00033 -0.00054 -0.00063
O16 -0.00094 0.00109 -0.00042
O17 -0.00116 -0.00158 -0.00096
O18 -0.00055 -0.00132 -0.00155
O19 0.00056 -0.00040 -0.00017
O20 -0.00150 0.00157 -0.00110
O21 0.00267 0.00329 0.00440
O22 0.00179 -0.00035 0.00044
O23 0.01171 0.00612 -0.00226
O24 -0.00168 -0.00033 0.00079
O25 0.00024 0.00235 0.00045
O26 -0.00042 -0.00003 0.00643
O27 -0.00044 -0.00064 0.00079
O28 0.00140 -0.00104 0.00011
O29 -0.00065 -0.00111 0.00087
O30 0.00138 -0.00002 0.00050
O31 0.00177 0.00079 0.00128
O32 -0.00320 -0.00174 0.00414
O33 -0.00868 -0.00147 0.00042
O34 0.00149 -0.00051 -0.00047
O35 -0.00030 0.00117 -0.00062
O36 -0.00022 0.00654 0.00204
O37 0.00011 -0.00003 0.00105
O38 -0.00036 -0.00033 0.00130
Zn1 0.00159 -0.00055 0.00067
Zn2 -0.00006 -0.00024 -0.00098
Sb1 -0.00231 0.00072 -0.00043
Sb2 0.00110 0.00247 -0.00226
Sb3 0.00364 0.00456 0.00176
Sb4 0.00287 -0.00531 0.00596
Sb5 0.00163 -0.00023 0.00091
Sb6 0.00560 0.02261 -0.00092
Sb7 -0.00140 -0.00093 -0.00019
Sb8 0.02845 0.02093 0.00480
Sb9 -0.00258 0.00044 0.00228
Sb10 -0.00036 -0.00117 0.00328
Sb11 -0.00064 0.00093 0.00012
Sb12 0.00088 0.00026 0.00077
Sb13 0.00403 0.00552 0.00195
Sb14 0.00152 0.00039 -0.00081
Sb15 0.00116 -0.00161 -0.01164
Sb16 -0.00057 -0.00213 0.00048
Sb17 -0.00251 -0.00115 0.00138
Sb18 0.00010 -0.00599 -0.00096
Sb19 0.00075 0.00020 -0.00194
Sb20 0.00234 -0.00324 -0.00069
Sb21 0.00100 0.00044 -0.00075
Sb22 -0.00232 -0.00142 -0.00132
Sb23 0.00078 0.00096 0.00108
Sb24 -0.00400 -0.00010 -0.00291

O8 moved by -0.00132 -0.01494 0.00000; energy -184165.933442
O1 0.00001 0.00002 0.00379
O2 0.00001 -0.00063 -0.00062
O3 -0.00034 0.00070 0.00080
O4 0.00188 -0.00082 -0.00321
O5 -0.00143 -0.00018 -0.00098
O6 0.00515 -0.00361 0.00047
O7 -0.00051 0.00177 -0.00339
O8 0.04434 0.05169 -0.01252
O9 -0.00068 0.00058 -0.00272
O10 -0.00483 0.00165 0.00091
O11 -0.00827 -0.00541 0.01178
O12 0.00076 -0.00082 0.00943
O13 -0.00043 0.00024 -0.00354
O14 0.00104 -0.00086 -0.00012
O15 -0.00066 -0.00101 0.00125
O16 -0.00058 -0.00002 -0.00044
O17 0.00392 0.00199 0.00538
O18 -0.00079 -0.00074 -0.00145
O19 -0.00163 -0.00084 0.00021
O20 -0.00005 -0.00173 0.00227
O21 -0.00306 -0.00310 -0.00313
O22 0.00017 -0.00066 -0.00096
O23 -0.01200 -0.00556 0.00081
O24 -0.00131 0.00088 0.00041
O25 0.00121 0.00233 0.00046
O26 -0.00160 0.00157 -0.00468
O27 -0.00068 0.00038 -0.00020
O28 -0.00061 0.00201 0.00095
O29 -0.00076 -0.00099 0.00047
O30 0.00156 -0.00085 0.00078
O31 0.00217 -0.00016 0.00316
O32 0.00308 0.00061 -0.00190
O33 0.00843 0.00197 0.00000
O34 0.00144 -0.00144 -0.00048
O35 -0.00020 -0.00005 0.00009
O36 -0.00131 -0.00548 -0.00306
O37 -0.00018 -0.00068 0.00108
O38 0.00039 -0.00111 0.00108
Zn1 0.00101 -0.00009 0.00029
Zn2 -0.00026 0.00158 -0.00002
Sb1 -0.00152 0.00220 0.00631
Sb2 -0.00001 -0.00420 -0.00226
Sb3 -0.00095 -0.00239 0.00060
Sb4 -0.00172 0.00631 -0.00358
Sb5 0.00236 0.00104 -0.00239
Sb6 -0.00188 -0.02122 0.00037
Sb7 -0.00315 0.00148 -0.00360
Sb8 -0.02611 -0.02333 -0.00343
Sb9 0.00013 0.00061 -0.00032
Sb10 -0.00033 -0.00174 0.00417
Sb11 -0.00059 0.00053 0.00054
Sb12 0.00084 0.00225 0.00054
Sb13 -0.00437 -0.00937 -0.00324
Sb14 0.00144 0.00034 0.00000
Sb15 -0.00036 0.00212 0.00672
Sb16 0.00017 0.00347 -0.00166
Sb17 -0.00219 0.00018 0.00245
Sb18 0.00226 0.00665 -0.00105
Sb19 0.00101 -0.00229 0.00026
Sb20 -0.00068 0.00463 -0.00288
Sb21 0.00138 -0.00079 0.00126
Sb22 -0.00286 -0.00005 -0.00195
Sb23 -0.00143 -0.00018 -0.00042
Sb24 0.00413 0.00057 0.00109

O8 moved by 0.00378 0.00517 0.01356; energy -184165.932816
O1 -0.00014 0.00006 0.00379
O2 -0.00028 -0.00146 0.00110
O3 -0.00034 0.00049 0.00129
O4 0.00192 -0.00099 -0.00056
O5 -0.00263 0.00102 0.00012
O6 0.00026 -0.00155 -0.00127
O7 0.00218 0.00220 0.00317
O8 -0.00328 -0.01657 -0.14563
O9 -0.00070 0.00211 0.00045
O10 0.00197 -0.00102 -0.01006
O11 0.00353 -0.00938 -0.00927
O12 0.00057 -0.00624 0.00752
O13 0.00011 -0.00035 -0.00171
O14 0.00063 0.00043 0.00284
O15 -0.00067 -0.00136 0.00247
O16 -0.00074 0.00082 -0.00052
O17 0.00794 0.00285 0.01069
O18 -0.00116 -0.00221 -0.00045
O19 -0.00030 -0.00111 -0.00079
O20 -0.00132 0.00077 -0.00136
O21 0.00200 0.00230 0.00307
O22 0.00135 0.00078 -0.00072
O23 -0.00651 0.00157 -0.00429
O24 0.00255 -0.00026 -0.00152
O25 0.00271 0.00225 0.00248
O26 0.00085 0.00568 0.01390
O27 -0.00071 0.00110 0.00240
O28 0.00003 -0.00078 -0.00234
O29 0.00086 0.00041 0.00300
O30 0.00345 -0.00078 0.00225
O31 0.00249 0.00019 0.00114
O32 -0.00334 -0.00103 0.00433
O33 -0.02113 0.00353 0.00337
O34 0.00173 -0.00111 -0.00095
O35 -0.00047 0.00040 0.00003
O36 -0.00068 0.00380 -0.00178
O37 -0.00070 0.00034 0.00016
O38 -0.00081 -0.00031 0.00332
Zn1 0.00103 0.00017 -0.00054
Zn2 0.00045 0.00016 -0.00222
Sb1 -0.00204 -0.00181 0.00207
Sb2 -0.00223 -0.00073 0.00078
Sb3 -0.00119 0.00090 -0.00258
Sb4 0.00140 0.00512 -0.00014
Sb5 0.00270 0.00137 -0.00303
Sb6 -0.06049 0.01201 0.12022
Sb7 -0.00445 0.00306 -0.00634
Sb8 0.08551 0.00862 0.03636
Sb9 -0.00048 0.00213 -0.00080
Sb10 0.00035 -0.00189 0.00106
Sb11 -0.00137 -0.00002 -0.00431
Sb12 0.00089 0.00166 0.00187
Sb13 -0.01011 0.00204 -0.01616
Sb14 0.00065 -0.00169 -0.00271
Sb15 0.00343 -0.00887 -0.00866
Sb16 -0.00279 -0.00006 0.00057
Sb17 -0.00262 -0.00106 0.00153
Sb18 0.00106 -0.00176 0.00155
Sb19 -0.00398 -0.00368 -0.00522
Sb20 0.00160 0.00029 0.00098
Sb21 0.00242 -0.00191 -0.00381
Sb22 -0.00297 -0.00090 -0.00191
Sb23 0.00327 0.00049 0.00054
Sb24 -0.00126 -0.00024 0.00122

O8 moved by -0.00378 -0.00517 -0.01356; energy -184165.932830
O1 0.00118 0.00102 -0.00105
O2 -0.00051 0.00174 -0.00539
O3 -0.00006 0.00122 -0.00135
O4 0.00184 -0.00073 -0.00442
O5 -0.00155 -0.00171 -0.00141
O6 -0.00038 0.00039 0.00329
O7 -0.00178 -0.00155 -0.00420
O8 0.00302 0.01802 0.14415
O9 -0.00071 -0.00106 -0.00531
O10 -0.00358 0.00064 0.01150
O11 -0.00300 0.00667 0.00868
O12 -0.00178 0.00606 -0.00910
O13 -0.00202 0.00031 -0.00373
O14 0.00111 -0.00247 -0.00253
O15 0.00034 -0.00018 -0.00187
O16 -0.00078 0.00026 -0.00035
O17 -0.00527 -0.00248 -0.00637
O18 -0.00020 0.00015 -0.00254
O19 -0.00079 -0.00014 0.00083
O20 -0.00020 -0.00094 0.00256
O21 -0.00235 -0.00209 -0.00173
O22 0.00059 -0.00180 0.00016
O23 0.00593 -0.00115 0.00306
O24 -0.00558 0.00083 0.00273
O25 -0.00128 0.00243 -0.00159
O26 -0.00294 -0.00434 -0.01256
O27 -0.00041 -0.00137 -0.00182
O28 0.00075 0.00176 0.00341
O29 -0.00228 -0.00252 -0.00167
O30 -0.00050 -0.00009 -0.00096
O31 0.00146 0.00044 0.00332
O32 0.00320 -0.00012 -0.00205
O33 0.02099 -0.00315 -0.00298
O34 0.00119 -0.00083 -0.00001
O35 -0.00003 0.00073 -0.00055
O36 -0.00087 -0.00287 0.00067
O37 0.00061 -0.00105 0.00197
O38 0.00084 -0.00112 -0.00092
Zn1 0.00156 -0.00080 0.00151
Zn2 -0.00076 0.00118 0.00121
Sb1 -0.00177 0.00468 0.00391
Sb2 0.00335 -0.00107 -0.00532
Sb3 0.00387 0.00131 0.00494
Sb4 -0.00020 -0.00416 0.00262
Sb5 0.00128 -0.00057 0.00154
Sb6 0.05980 -0.01130 -0.11723
Sb7 -0.00007 -0.00254 0.00258
Sb8 -0.08146 -0.01075 -0.03582
Sb9 -0.00197 -0.00108 0.00277
Sb10 -0.00101 -0.00100 0.00639
Sb11 0.00014 0.00148 0.00493
Sb12 0.00087 0.00084 -0.00055
Sb13 0.00987 -0.00592 0.01505
Sb14 0.00232 0.00241 0.00191
Sb15 -0.00269 0.00954 0.00363
Sb16 0.00237 0.00138 -0.00180
Sb17 -0.00207 0.00010 0.00233
Sb18 0.00133 0.00253 -0.00355
Sb19 0.00580 0.00162 0.00358
Sb20 0.00002 0.00115 -0.00456
Sb21 -0.00006 0.00158 0.00436
Sb22 -0.00222 -0.00057 -0.00138
Sb23 -0.00389 0.00028 0.00010
Sb24 0.00139 0.00077 -0.00307

O9 moved by 0.01500 0.00000 0.00001; energy -184165.932582
O1 -0.00113 -0.00124 -0.00065
O2 0.00127 0.00043 -0.00371
O3 -0.00050 0.00141 -0.00116
O4 0.00364 -0.00405 -0.00233
O5 0.00932 0.00999 -0.00693
O6 -0.00099 -0.00121 0.00116
O7 0.00263 -0.00342 0.00027
O8 0.00086 -0.00014 -0.00066
O9 -0.16946 -0.04121 -0.06638
O10 -0.00279 -0.00013 0.00207
O11 0.00000 -0.00194 -0.00025
O12 0.00318 0.00075 0.00044
O13 0.02636 0.01416 -0.01231
O14 0.02600 0.00179 -0.01083
O15 -0.00196 -0.00051 -0.00133
O16 0.00040 -0.00107 0.00067
O17 0.00578 0.00161 0.00168
O18 -0.00394 0.01875 -0.00357
O19 -0.00122 0.00027 0.00159
O20 0.00065 -0.00017 0.00157
O21 0.00185 0.00098 0.00084
O22 0.00473 -0.00253 0.00085
O23 0.00014 -0.00037 -0.00022
O24 -0.00276 0.00127 0.00244
O25 0.00134 0.00461 0.00052
O26 0.00181 0.00000 0.00182
O27 0.00829 -0.00145 -0.00162
O28 0.00042 0.00077 0.00147
O29 0.04666 0.02083 0.03797
O30 0.00680 -0.00221 0.01670
O31 0.00311 -0.00100 0.00567
O32 -0.00084 -0.00061 0.00019
O33 -0.00009 0.00072 0.00176
O34 0.00172 -0.00179 0.00206
O35 -0.00025 0.00084 -0.00113
O36 0.00112 0.00020 -0.00139
O37 -0.00099 0.00127 0.00300
O38 -0.00917 0.00220 0.00238
Zn1 -0.00009 0.00051 0.00134
Zn2 0.00316 -0.00218 0.00654
Sb1 -0.01213 0.00463 0.00543
Sb2 0.00242 -0.00021 -0.00513
Sb3 -0.01362 0.00460 0.00359
Sb4 -0.00075 -0.00073 0.00215
Sb5 0.00245 0.00029 0.00009
Sb6 0.00307 0.00223 0.00121
Sb7 -0.00367 0.00084 0.00006
Sb8 -0.00083 -0.00115 -0.00194
Sb9 0.00253 -0.00536 0.00274
Sb10 -0.00936 -0.02645 0.01763
Sb11 0.05660 -0.02801 0.01035
Sb12 0.00072 0.00125 -0.00175
Sb13 -0.00090 -0.00192 -0.00183
Sb14 0.04045 0.02600 0.00971
Sb15 -0.00109 0.00053 -0.00293
Sb16 -0.00639 0.00212 -0.00291
Sb17 -0.00410 0.00409 -0.00212
Sb18 -0.00132 0.00090 -0.00209
Sb19 -0.01497 -0.01041 -0.00540
Sb20 0.00081 0.00136 -0.00186
Sb21 -0.00876 0.01032 0.00637
Sb22 0.00155 -0.00007 -0.00759
Sb23 0.00138 -0.00041 -0.00073
Sb24 0.00089 -0.00062 -0.00361

O9 moved by -0.01500 0.00000 -0.00001; energy -184165.932612
O1 0.00217 0.00232 0.00343
O2 -0.00208 -0.00015 -0.00055
O3 0.00012 0.00028 0.00109
O4 0.00007 0.00241 -0.00265
O5 -0.01362 -0.01039 0.00566
O6 0.00085 0.00007 0.00084
O7 -0.00234 0.00404 -0.00150
O8 -0.00378 0.00032 0.00044
O9 0.16638 0.04345 0.05878
O10 0.00137 -0.00025 -0.00058
O11 0.00046 -0.00079 -0.00027
O12 -0.00441 -0.00076 -0.00217
O13 -0.02849 -0.01434 0.00697
O14 -0.02512 -0.00403 0.01156
O15 0.00163 -0.00109 0.00196
O16 -0.00192 0.00218 -0.00153
O17 -0.00305 -0.00115 0.00271
O18 0.00266 -0.02108 0.00056
O19 0.00015 -0.00154 -0.00156
O20 -0.00221 0.00002 -0.00040
O21 -0.00219 -0.00077 0.00052
O22 -0.00281 0.00156 -0.00138
O23 -0.00070 0.00094 -0.00114
O24 -0.00021 -0.00070 -0.00125
O25 -0.00016 0.00005 0.00020
O26 -0.00381 0.00152 -0.00002
O27 -0.00945 0.00121 0.00221
O28 0.00038 0.00018 -0.00044
O29 -0.04672 -0.02232 -0.03528
O30 -0.00386 0.00135 -0.01549
O31 0.00081 0.00164 -0.00127
O32 0.00067 -0.00055 0.00213
O33 -0.00020 -0.00023 -0.00132
O34 0.00120 -0.00015 -0.00305
O35 -0.00025 0.00027 0.00061
O36 -0.00269 0.00070 0.00033
O37 0.00092 -0.00199 -0.00089
O38 0.00912 -0.00347 -0.00008
Zn1 0.00269 -0.00118 -0.00039
Zn2 -0.00354 0.00356 -0.00764
Sb1 0.00844 -0.00175 0.00049
Sb2 -0.00135 -0.00158 0.00064
Sb3 0.01634 -0.00242 -0.00119
Sb4 0.00191 0.00175 0.00024
Sb5 0.00152 0.00054 -0.00155
Sb6 -0.00006 -0.00088 -0.00070
Sb7 -0.00083 -0.00023 -0.00385
Sb8 0.00397 -0.00086 0.00358
Sb9 -0.00497 0.00652 -0.00076
Sb10 0.00762 0.02297 -0.01117
Sb11 -0.05569 0.02682 -0.00757
Sb12 0.00103 0.00127 0.00308
Sb13 0.00052 -0.00199 0.00053
Sb14 -0.03673 -0.02358 -0.01032
Sb15 0.00189 0.00009 -0.00213
Sb16 0.00602 -0.00080 0.00172
Sb17 -0.00058 -0.00510 0.00600
Sb18 0.00376 -0.00026 0.00006
Sb19 0.01667 0.00815 0.00375
Sb20 0.00081 0.00005 -0.00171
Sb21 0.01124 -0.01083 -0.00595
Sb22 -0.00674 -0.00140 0.00438
Sb23 -0.00203 0.00121 0.00144
Sb24 -0.00077 0.00114 0.00180

O9 moved by 0.00132 0.01494 0.00000; energy -184165.932220
O1 0.00066 0.00395 0.00123
O2 0.00058 0.00211 -0.00367
O3 -0.00047 0.00260 0.00074
O4 0.00111 -0.00136 -0.00147
O5 0.02345 -0.00130 -0.01654
O6 -0.00043 -0.00112 0.00033
O7 0.00213 -0.00796 0.00147
O8 -0.00276 0.00014 0.00199
O9 -0.06117 -0.21542 0.00150
O10 -0.00047 0.00011 0.00208
O11 0.00034 0.00003 -0.00017
O12 0.00056 0.00232 0.00150
O13 0.00826 0.00811 -0.00466
O14 0.01014 -0.00810 -0.00641
O15 -0.00104 0.00406 -0.00025
O16 -0.00062 0.00132 -0.00131
O17 0.00541 0.00336 0.00470
O18 0.00708 0.04695 0.00432
O19 -0.00055 0.00033 -0.00009
O20 -0.00203 0.00020 -0.00209
O21 -0.00115 -0.00142 0.00010
O22 0.00127 -0.00143 -0.00326
O23 -0.00015 -0.00104 -0.00042
O24 -0.00229 0.00114 0.00163
O25 0.02387 0.01311 0.01386
O26 0.00060 0.00029 0.00260
O27 0.00359 -0.00238 -0.00094
O28 0.00064 0.00032 0.00161
O29 0.02477 -0.00477 0.02024
O30 -0.00678 0.00077 -0.01817
O31 -0.00178 0.00162 -0.00415
O32 0.00022 -0.00244 0.00033
O33 -0.00053 0.00040 0.00128
O34 0.00122 0.00099 -0.00249
O35 -0.00018 0.00311 -0.00082
O36 -0.00002 0.00130 -0.00479
O37 0.00078 -0.00315 -0.00034
O38 -0.00092 0.00324 -0.01540
Zn1 0.00114 -0.00236 0.00070
Zn2 -0.00361 0.00000 0.00330
Sb1 -0.01734 0.00825 0.00780
Sb2 0.00137 -0.00044 -0.00350
Sb3 -0.00264 0.00519 -0.00378
Sb4 0.00012 -0.00384 0.00184
Sb5 0.00328 -0.00302 -0.00279
Sb6 0.00107 0.00111 -0.00145
Sb7 -0.00447 -0.01279 -0.00109
Sb8 0.00174 -0.00007 -0.00085
Sb9 0.00021 -0.01722 0.00067
Sb10 -0.01471 -0.00473 0.00592
Sb11 -0.01575 0.05867 0.00412
Sb12 0.00080 -0.00042 0.00133
Sb13 -0.00055 -0.00280 -0.00284
Sb14 0.01489 0.11791 0.00989
Sb15 -0.00004 0.00162 -0.00249
Sb16 0.00652 -0.00147 0.00276
Sb17 -0.00138 -0.00150 0.00317
Sb18 0.00106 -0.00014 0.00193
Sb19 -0.00884 0.00019 -0.00778
Sb20 0.00333 -0.00098 0.00458
Sb21 0.00177 0.00749 -0.00052
Sb22 -0.00187 -0.00213 0.00813
Sb23 0.00034 0.00324 -0.00144
Sb24 0.00016 0.00021 -0.00170

O9 moved by -0.00132 -0.01494 0.00000; energy -184165.932241
O1 0.00047 -0.00283 0.00155
O2 -0.00136 -0.00181 -0.00062
O3 0.00001 -0.00090 -0.00076
O4 0.00260 -0.00037 -0.00344
O5 -0.02724 0.00057 0.01503
O6 0.00026 -0.00005 0.00166
O7 -0.00178 0.00846 -0.00265
O8 -0.00015 0.00004 -0.00220
O9 0.05295 0.20992 -0.00899
O10 -0.00098 -0.00048 -0.00054
O11 0.00012 -0.00271 -0.00037
O12 -0.00172 -0.00228 -0.00318
O13 -0.00986 -0.00795 -0.00087
O14 -0.00825 0.00618 0.00670
O15 0.00071 -0.00556 0.00099
O16 -0.00092 -0.00021 0.00044
O17 -0.00263 -0.00296 -0.00024
O18 -0.00890 -0.05051 -0.00748
O19 -0.00052 -0.00155 0.00012
O20 0.00047 -0.00035 0.00323
O21 0.00081 0.00164 0.00124
O22 0.00066 0.00042 0.00270
O23 -0.00041 0.00156 -0.00092
O24 -0.00070 -0.00058 -0.00043
O25 -0.02223 -0.00840 -0.01282
O26 -0.00262 0.00123 -0.00082
O27 -0.00471 0.00210 0.00153
O28 0.00016 0.00064 -0.00057
O29 -0.02615 0.00224 -0.01883
O30 0.00972 -0.00165 0.01940
O31 0.00570 -0.00098 0.00853
O32 -0.00040 0.00127 0.00196
O33 0.00023 0.00009 -0.00082
O34 0.00169 -0.00289 0.00148
O35 -0.00033 -0.00193 0.00030
O36 -0.00153 -0.00039 0.00367
O37 -0.00085 0.00242 0.00247
O38 0.00097 -0.00460 0.01780
Zn1 0.00149 0.00172 0.00025
Zn2 0.00328 0.00128 -0.00428
Sb1 0.01338 -0.00525 -0.00186
Sb2 -0.00028 -0.00131 -0.00103
Sb3 0.00519 -0.00296 0.00611
Sb4 0.00098 0.00478 0.00061
Sb5 0.00077 0.00379 0.00120
Sb6 0.00196 0.00024 0.00197
Sb7 -0.00014 0.01334 -0.00274
Sb8 0.00137 -0.00192 0.00244
Sb9 -0.00269 0.01796 0.00125
Sb10 0.01319 0.00101 0.00142
Sb11 0.01698 -0.05907 -0.00160
Sb12 0.00094 0.00290 0.00000
Sb13 0.00019 -0.00107 0.00154
Sb14 -0.00715 -0.10634 -0.00958
Sb15 0.00085 -0.00102 -0.00256
Sb16 -0.00689 0.00276 -0.00392
Sb17 -0.00327 0.00054 0.00068
Sb18 0.00136 0.00078 -0.00393
Sb19 0.01062 -0.00225 0.00613
Sb20 -0.00169 0.00238 -0.00807
Sb21 0.00061 -0.00772 0.00099
Sb22 -0.00333 0.00066 -0.01130
Sb23 -0.00097 -0.00242 0.00214
Sb24 -0.00005 0.00027 -0.00013

O9 moved by 0.00378 0.00517 0.01356; energy -184165.932762
O1 0.00034 0.00075 -0.00065
O2 0.00107 0.00109 -0.00463
O3 -0.00080 0.00194 -0.00087
O4 0.00267 -0.00232 -0.00481
O5 0.00584 -0.00748 -0.01018
O6 -0.00029 -0.00182 0.00186
O7 0.00209 -0.00457 0.00032
O8 -0.00376 0.00053 0.00382
O9 -0.11521 -0.07309 -0.09931
O10 0.00001 0.00037 0.00387
O11 0.00066 0.00162 0.00034
O12 0.00101 0.00265 -0.00062
O13 0.02488 0.01583 -0.01231
O14 0.00219 -0.00517 -0.01016
O15 -0.00142 0.00092 -0.00131
O16 0.00031 -0.00081 -0.00011
O17 0.00528 0.00317 0.00292
O18 0.00030 0.02447 -0.00380
O19 -0.00098 0.00050 0.00119
O20 0.00033 -0.00031 0.00144
O21 0.00066 0.00011 0.00113
O22 0.00320 -0.00280 0.00079
O23 -0.00010 -0.00102 0.00032
O24 -0.00310 0.00143 0.00284
O25 0.00840 0.00829 0.00460
O26 0.00123 0.00045 0.00286
O27 0.00518 -0.00117 -0.00190
O28 0.00155 0.00104 0.00291
O29 0.05088 0.01730 0.03053
O30 0.00315 -0.00184 0.00242
O31 0.00418 0.00011 0.00395
O32 -0.00093 -0.00063 0.00155
O33 -0.00100 0.00166 0.00373
O34 0.00160 -0.00134 0.00188
O35 -0.00070 0.00060 -0.00045
O36 0.00057 0.00018 -0.00164
O37 -0.00010 0.00032 0.00320
O38 0.00163 -0.01252 0.01498
Zn1 0.00082 -0.00091 0.00176
Zn2 0.00425 0.00112 0.00173
Sb1 -0.00972 0.00418 0.00593
Sb2 0.00126 0.00001 -0.00627
Sb3 -0.00918 0.00633 0.00417
Sb4 -0.00045 -0.00248 0.00322
Sb5 0.00271 -0.00025 -0.00060
Sb6 0.00169 -0.00195 -0.00193
Sb7 -0.00407 -0.00418 0.00056
Sb8 0.00177 -0.00109 -0.00302
Sb9 0.00103 -0.00971 0.00162
Sb10 -0.00908 -0.01983 0.03338
Sb11 0.02042 0.00540 0.02685
Sb12 0.00102 0.00073 -0.00152
Sb13 -0.00075 -0.00255 -0.00347
Sb14 0.02227 0.05608 0.02716
Sb15 -0.00026 0.00038 -0.00421
Sb16 -0.00215 0.00122 -0.00136
Sb17 -0.00341 0.00366 0.00066
Sb18 -0.00069 0.00121 -0.00226
Sb19 -0.01368 -0.00916 -0.00827
Sb20 0.00120 0.00181 -0.00216
Sb21 -0.00007 0.00352 0.00395
Sb22 -0.00613 -0.00027 -0.00793
Sb23 0.00085 -0.00066 -0.00428
Sb24 -0.00050 -0.00107 -0.00440

O9 moved by -0.00378 -0.00517 -0.01356; energy -184165.932834
O1 0.00072 0.00036 0.00346
O2 -0.00188 -0.00081 0.00038
O3 0.00041 -0.00025 0.00082
O4 0.00108 0.00061 -0.00012
O5 -0.01018 0.00666 0.00899
O6 0.00015 0.00069 0.00013
O7 -0.00179 0.00520 -0.00152
O8 0.00089 -0.00035 -0.00411
O9 0.11159 0.07319 0.09404
O10 -0.00145 -0.00075 -0.00236
O11 -0.00021 -0.00438 -0.00087
O12 -0.00222 -0.00268 -0.00107
O13 -0.02711 -0.01612 0.00700
O14 -0.00037 0.00320 0.01066
O15 0.00111 -0.00249 0.00196
O16 -0.00185 0.00193 -0.00074
O17 -0.00255 -0.00272 0.00147
O18 -0.00172 -0.02694 0.00088
O19 -0.00009 -0.00176 -0.00117
O20 -0.00190 0.00016 -0.00029
O21 -0.00102 0.00009 0.00021
O22 -0.00131 0.00184 -0.00133
O23 -0.00046 0.00159 -0.00167
O24 0.00013 -0.00087 -0.00166
O25 -0.00716 -0.00361 -0.00381
O26 -0.00323 0.00108 -0.00108
O27 -0.00626 0.00092 0.00249
O28 -0.00075 -0.00009 -0.00187
O29 -0.05056 -0.01898 -0.02846
O30 -0.00029 0.00096 -0.00139
O31 -0.00025 0.00054 0.00043
O32 0.00076 -0.00054 0.00073
O33 0.00071 -0.00119 -0.00330
O34 0.00132 -0.00059 -0.00288
O35 0.00019 0.00053 -0.00008
O36 -0.00216 0.00073 0.00059
O37 0.00003 -0.00107 -0.00110
O38 -0.00159 0.01087 -0.01248
Zn1 0.00180 0.00027 -0.00082
Zn2 -0.00461 0.00022 -0.00274
Sb1 0.00605 -0.00133 -0.00003
Sb2 -0.00020 -0.00179 0.00180
Sb3 0.01195 -0.00419 -0.00188
Sb4 0.00160 0.00351 -0.00085
Sb5 0.00127 0.00107 -0.00089
Sb6 0.00134 0.00335 0.00248
Sb7 -0.00044 0.00476 -0.00436
Sb8 0.00135 -0.00092 0.00467
Sb9 -0.00351 0.01081 0.00034
Sb10 0.00735 0.01660 -0.02674
Sb11 -0.02083 -0.00477 -0.02556
Sb12 0.00072 0.00178 0.00286
Sb13 0.00038 -0.00135 0.00220
Sb14 -0.01796 -0.05259 -0.02829
Sb15 0.00107 0.00025 -0.00082
Sb16 0.00180 0.00009 0.00020
Sb17 -0.00126 -0.00470 0.00320
Sb18 0.00314 -0.00059 0.00025
Sb19 0.01539 0.00690 0.00658
Sb20 0.00041 -0.00042 -0.00140
Sb21 0.00244 -0.00389 -0.00345
Sb22 0.00089 -0.00121 0.00476
Sb23 -0.00148 0.00149 0.00497
Sb24 0.00061 0.00160 0.00260

O10 moved by 0.01500 0.00000 0.00001; energy -184165.932644
O1 -0.00107 -0.00035 0.00535
O2 0.00013 -0.00089 0.00203
O3 -0.00024 0.00050 0.00117
O4 0.00260 -0.00114 -0.00264
O5 -0.00317 0.00187 0.00079
O6 -0.00334 0.01739 -0.00329
O7 0.00541 0.00246 0.00137
O8 0.02056 0.00232 -0.00388
O9 -0.00278 0.00097 -0.00120
O10 -0.16164 0.00705 -0.11221
O11 0.01079 -0.02345 0.01261
O12 0.01025 -0.00971 0.00444
O13 0.00285 0.00101 -0.00308
O14 0.00153 -0.00057 -0.00067
O15 -0.00082 -0.00089 0.00154
O16 0.00031 0.00078 -0.00217
O17 0.00130 -0.00058 0.00390
O18 -0.00167 -0.00064 -0.00115
O19 0.00525 0.00948 0.00076
O20 -0.00059 -0.00001 -0.00025
O21 0.00012 0.00031 0.00050
O22 0.00296 -0.00019 -0.00124
O23 0.00146 0.00234 -0.00253
O24 -0.01591 0.00696 0.00305
O25 0.00073 0.00155 0.00146
O26 -0.00113 0.00123 -0.00027
O27 -0.00021 0.00039 0.00154
O28 0.03124 0.01806 0.03278
O29 -0.00073 -0.00059 0.00189
O30 0.00046 -0.00093 0.00309
O31 0.00017 0.00012 0.00126
O32 0.00379 0.00156 -0.00056
O33 0.00393 -0.00180 -0.00367
O34 0.00244 -0.00143 -0.00157
O35 -0.00008 0.00067 -0.00006
O36 -0.00045 0.00114 -0.00201
O37 -0.00126 0.00095 0.00087
O38 -0.00103 -0.00058 0.00480
Zn1 -0.00019 0.00047 0.00065
Zn2 -0.00029 0.00018 -0.00125
Sb1 -0.00348 -0.00118 0.00340
Sb2 0.05755 -0.04725 0.02998
Sb3 -0.00445 -0.00001 -0.00371
Sb4 -0.00203 0.00777 -0.00536
Sb5 0.00184 0.00085 -0.00233
Sb6 0.02999 0.01018 0.02783
Sb7 -0.00204 0.00169 -0.00571
Sb8 -0.00941 -0.00146 0.00680
Sb9 0.00155 0.00111 -0.00002
Sb10 0.00038 -0.00399 0.00562
Sb11 0.00097 -0.00057 -0.00458
Sb12 -0.00439 -0.00010 0.00160
Sb13 0.00378 -0.00381 0.00255
Sb14 0.00292 -0.00008 -0.00265
Sb15 -0.00152 0.00180 -0.00005
Sb16 0.00036 0.00043 -0.00096
Sb17 -0.00362 -0.00032 0.00447
Sb18 -0.00139 0.00005 0.00003
Sb19 0.00108 -0.00134 -0.00307
Sb20 0.00215 0.00141 0.00090
Sb21 0.00044 -0.00011 -0.00053
Sb22 -0.00019 0.00069 -0.00408
Sb23 -0.01211 -0.00773 -0.00307
Sb24 0.02994 0.00593 0.01072

O10 moved by -0.01500 0.00000 -0.00001; energy -184165.932685
O1 0.00211 0.00142 -0.00252
O2 -0.00092 0.00117 -0.00627
O3 -0.00017 0.00121 -0.00122
O4 0.00116 -0.00059 -0.00231
O5 -0.00101 -0.00253 -0.00207
O6 0.00313 -0.01839 0.00529
O7 -0.00506 -0.00185 -0.00256
O8 -0.02281 -0.00205 0.00373
O9 0.00138 0.00009 -0.00364
O10 0.15626 -0.00799 0.11171
O11 -0.01022 0.02024 -0.01283
O12 -0.01136 0.00964 -0.00610
O13 -0.00474 -0.00105 -0.00232
O14 0.00021 -0.00145 0.00101
O15 0.00048 -0.00066 -0.00091
O16 -0.00182 0.00030 0.00130
O17 0.00146 0.00099 0.00055
O18 0.00032 -0.00144 -0.00183
O19 -0.00621 -0.01086 -0.00079
O20 -0.00097 -0.00014 0.00141
O21 -0.00048 -0.00008 0.00085
O22 -0.00099 -0.00079 0.00071
O23 -0.00199 -0.00173 0.00115
O24 0.01282 -0.00653 -0.00172
O25 0.00073 0.00312 -0.00053
O26 -0.00090 0.00030 0.00203
O27 -0.00092 -0.00065 -0.00093
O28 -0.03107 -0.01742 -0.03262
O29 -0.00066 -0.00150 -0.00053
O30 0.00251 0.00006 -0.00177
O31 0.00377 0.00057 0.00317
O32 -0.00398 -0.00275 0.00287
O33 -0.00423 0.00225 0.00408
O34 0.00050 -0.00050 0.00060
O35 -0.00043 0.00046 -0.00047
O36 -0.00112 -0.00022 0.00093
O37 0.00130 -0.00170 0.00132
O38 0.00104 -0.00087 -0.00236
Zn1 0.00279 -0.00110 0.00030
Zn2 -0.00002 0.00117 0.00023
Sb1 -0.00034 0.00408 0.00254
Sb2 -0.05619 0.04683 -0.03525
Sb3 0.00712 0.00218 0.00602
Sb4 0.00315 -0.00676 0.00771
Sb5 0.00216 -0.00004 0.00083
Sb6 -0.02377 -0.00858 -0.02417
Sb7 -0.00253 -0.00113 0.00187
Sb8 0.01244 -0.00058 -0.00515
Sb9 -0.00398 -0.00005 0.00197
Sb10 -0.00105 0.00110 0.00179
Sb11 -0.00221 0.00203 0.00514
Sb12 0.00606 0.00260 -0.00027
Sb13 -0.00403 -0.00011 -0.00382
Sb14 0.00003 0.00078 0.00183
Sb15 0.00238 -0.00115 -0.00498
Sb16 -0.00077 0.00088 -0.00026
Sb17 -0.00109 -0.00067 -0.00061
Sb18 0.00381 0.00057 -0.00205
Sb19 0.00067 -0.00075 0.00135
Sb20 -0.00049 0.00000 -0.00444
Sb21 0.00195 -0.00025 0.00102
Sb22 -0.00500 -0.00219 0.00077
Sb23 0.01145 0.00863 0.00372
Sb24 -0.02965 -0.00558 -0.01250

O10 moved by 0.00132 0.01494 0.00000; energy -184165.931554
O1 0.00019 0.00090 -0.00167
O2 -0.00076 -0.00048 -0.00516
O3 0.00006 0.00089 -0.00104
O4 0.00162 -0.00030 -0.00212
O5 -0.00217 0.00040 0.00020
O6 0.02034 0.05124 0.00239
O7 0.00200 0.00095 0.00002
O8 0.00117 -0.00162 -0.00081
O9 -0.00083 0.00085 -0.00185
O10 -0.00426 -0.30711 0.02244
O11 -0.02638 0.02269 -0.02469
O12 0.00293 -0.00723 -0.00012
O13 -0.00047 -0.00100 -0.00315
O14 0.00073 -0.00109 0.00089
O15 0.00002 -0.00067 -0.00123
O16 -0.00105 0.00400 -0.00279
O17 0.00102 -0.00125 -0.00081
O18 -0.00063 -0.00199 -0.00170
O19 0.01898 0.00907 -0.00802
O20 0.00139 0.00113 -0.00215
O21 -0.00072 0.00217 0.00239
O22 0.00137 0.00036 0.00047
O23 -0.00142 0.00000 0.00015
O24 0.01195 -0.00328 -0.01454
O25 0.00055 0.00185 0.00085
O26 -0.00057 -0.00418 0.00200
O27 -0.00061 -0.00020 0.00074
O28 0.01198 -0.00515 0.01155
O29 -0.00077 -0.00079 0.00107
O30 0.00133 0.00074 0.00162
O31 0.00071 0.00715 0.00079
O32 0.00198 -0.00005 0.00239
O33 0.00169 -0.00147 -0.00144
O34 0.00058 0.00602 -0.00043
O35 -0.00024 0.00096 -0.00052
O36 0.00022 0.00120 0.00028
O37 0.01301 0.00690 0.00928
O38 -0.00056 0.00084 0.00159
Zn1 0.00109 -0.00055 0.00164
Zn2 0.00005 -0.00020 -0.00133
Sb1 -0.00268 0.00017 0.00176
Sb2 -0.04341 0.10996 -0.05135
Sb3 -0.00028 0.00104 0.00000
Sb4 0.00757 -0.00108 0.00943
Sb5 0.00212 -0.00005 0.00067
Sb6 0.00857 0.03167 0.01136
Sb7 -0.00144 -0.00049 0.00156
Sb8 -0.00035 0.00198 0.00188
Sb9 -0.00162 0.00069 0.00394
Sb10 -0.00042 0.00087 0.00411
Sb11 -0.00029 0.00063 -0.00144
Sb12 -0.00911 -0.00704 0.00178
Sb13 -0.00920 0.00246 0.00325
Sb14 0.00179 -0.00031 -0.00160
Sb15 0.00184 0.00186 -0.00465
Sb16 0.00062 -0.00295 -0.00006
Sb17 -0.00129 -0.00504 0.00117
Sb18 0.00014 -0.00133 -0.00146
Sb19 0.00173 0.00158 -0.00160
Sb20 -0.00377 -0.01228 0.00011
Sb21 0.00089 0.00028 -0.00033
Sb22 -0.00232 -0.00908 -0.00450
Sb23 -0.00662 0.00192 -0.00297
Sb24 0.00202 0.10283 0.04174

O10 moved by -0.00132 -0.01494 0.00000; energy -184165.931544
O1 0.00088 0.00018 0.00446
O2 -0.00001 0.00079 0.00088
O3 -0.00047 0.00081 0.00098
O4 0.00212 -0.00144 -0.00280
O5 -0.00200 -0.00113 -0.00149
O6 -0.01991 -0.05074 -0.00054
O7 -0.00180 -0.00042 -0.00128
O8 -0.00434 0.00180 0.00071
O9 -0.00058 0.00019 -0.00304
O10 0.00883 0.30974 -0.01137
O11 0.02748 -0.02599 0.02469
O12 -0.00428 0.00750 -0.00164
O13 -0.00149 0.00098 -0.00225
O14 0.00101 -0.00095 -0.00059
O15 -0.00036 -0.00087 0.00185
O16 -0.00048 -0.00296 0.00198
O17 0.00177 0.00166 0.00523
O18 -0.00072 -0.00006 -0.00128
O19 -0.02041 -0.01067 0.00813
O20 -0.00287 -0.00128 0.00328
O21 0.00041 -0.00194 -0.00106
O22 0.00057 -0.00137 -0.00098
O23 0.00086 0.00050 -0.00147
O24 -0.01482 0.00375 0.01566
O25 0.00091 0.00283 0.00004
O26 -0.00145 0.00572 -0.00021
O27 -0.00050 -0.00007 -0.00016
O28 -0.01130 0.00611 -0.01061
O29 -0.00064 -0.00132 0.00027
O30 0.00161 -0.00161 -0.00039
O31 0.00323 -0.00651 0.00356
O32 -0.00217 -0.00111 -0.00010
O33 -0.00202 0.00200 0.00194
O34 0.00234 -0.00802 -0.00051
O35 -0.00026 0.00017 -0.00002
O36 -0.00174 -0.00032 -0.00131
O37 -0.01320 -0.00769 -0.00721
O38 0.00059 -0.00228 0.00077
Zn1 0.00153 -0.00009 -0.00070
Zn2 -0.00036 0.00154 0.00033
Sb1 -0.00112 0.00285 0.00414
Sb2 0.04065 -0.10576 0.04201
Sb3 0.00306 0.00113 0.00242
Sb4 -0.00648 0.00195 -0.00706
Sb5 0.00188 0.00086 -0.00216
Sb6 -0.00537 -0.03079 -0.01097
Sb7 -0.00313 0.00104 -0.00534
Sb8 0.00360 -0.00398 -0.00035
Sb9 -0.00083 0.00034 -0.00199
Sb10 -0.00023 -0.00379 0.00334
Sb11 -0.00095 0.00085 0.00214
Sb12 0.01094 0.00960 -0.00045
Sb13 0.00883 -0.00629 -0.00460
Sb14 0.00116 0.00105 0.00081
Sb15 -0.00107 -0.00130 -0.00040
Sb16 -0.00107 0.00428 -0.00106
Sb17 -0.00339 0.00411 0.00264
Sb18 0.00226 0.00202 -0.00058
Sb19 0.00001 -0.00366 -0.00004
Sb20 0.00536 0.01377 -0.00369
Sb21 0.00149 -0.00061 0.00084
Sb22 -0.00283 0.00761 0.00131
Sb23 0.00604 -0.00110 0.00367
Sb24 -0.00477 -0.11159 -0.04837

O10 moved by 0.00378 0.00517 0.01356; energy -184165.932232
O1 -0.00095 -0.00030 0.00501
O2 -0.00053 -0.00144 0.00241
O3 -0.00012 0.00035 0.00143
O4 0.00237 -0.00029 -0.00211
O5 -0.00339 0.00291 0.00099
O6 0.00371 0.02286 -0.00556
O7 0.00757 0.00402 0.00195
O8 0.00883 -0.00052 -0.01315
O9 -0.00001 0.00182 0.00042
O10 -0.13990 -0.07811 -0.17097
O11 0.00540 -0.01648 0.00141
O12 0.01452 -0.01636 0.00571
O13 0.00114 -0.00136 -0.00297
O14 0.00045 0.00033 0.00474
O15 -0.00070 -0.00112 0.00190
O16 -0.00027 0.00218 -0.00308
O17 0.00122 -0.00041 0.00479
O18 -0.00091 -0.00245 -0.00070
O19 0.01011 -0.00081 -0.01121
O20 -0.00067 0.00082 -0.00120
O21 -0.00076 0.00135 0.00180
O22 0.00247 0.00033 -0.00191
O23 0.00050 0.00140 -0.00203
O24 -0.00608 -0.00955 0.01320
O25 0.00131 0.00144 0.00252
O26 -0.00199 0.00094 0.00137
O27 -0.00127 0.00092 0.00271
O28 0.03531 0.01487 0.03048
O29 0.00045 0.00024 0.00335
O30 0.00132 -0.00046 0.00483
O31 -0.00004 0.00416 0.00186
O32 0.00401 0.00173 0.00122
O33 0.00470 -0.00237 -0.00437
O34 0.00195 0.00094 -0.00242
O35 -0.00031 0.00069 0.00025
O36 -0.00096 0.00183 -0.00276
O37 0.00878 0.00560 0.00629
O38 -0.00112 0.00008 0.00622
Zn1 -0.00006 0.00034 0.00061
Zn2 -0.00048 0.00013 -0.00311
Sb1 -0.00346 -0.00315 0.00366
Sb2 0.02824 -0.02039 0.04153
Sb3 -0.00452 -0.00046 -0.00561
Sb4 0.00221 0.00884 -0.00278
Sb5 0.00208 0.00089 -0.00270
Sb6 0.02275 0.02434 0.05190
Sb7 -0.00219 0.00199 -0.00726
Sb8 -0.00793 0.00034 0.00770
Sb9 0.00115 0.00269 0.00016
Sb10 -0.00107 0.00027 0.00045
Sb11 0.00010 -0.00058 -0.00780
Sb12 -0.00661 -0.00342 0.00402
Sb13 0.00784 -0.00217 -0.00097
Sb14 0.00205 -0.00154 -0.00386
Sb15 0.00144 0.00080 -0.00112
Sb16 0.00108 -0.00097 -0.00201
Sb17 -0.00294 -0.00311 0.00485
Sb18 -0.00037 -0.00036 0.00090
Sb19 0.00057 -0.00179 -0.00648
Sb20 0.00258 -0.00437 0.00182
Sb21 0.00156 -0.00203 -0.00262
Sb22 -0.00158 -0.00401 -0.00691
Sb23 -0.01447 -0.00534 -0.00632
Sb24 0.01585 0.07323 0.05948

O10 moved by -0.00378 -0.00517 -0.01356; energy -184165.932210
O1 0.00200 0.00137 -0.00219
O2 -0.00026 0.00171 -0.00665
O3 -0.00029 0.00135 -0.00147
O4 0.00138 -0.00143 -0.00284
O5 -0.00080 -0.00357 -0.00227
O6 -0.00387 -0.02393 0.00732
O7 -0.00718 -0.00338 -0.00314
O8 -0.01170 0.00072 0.01273
O9 -0.00139 -0.00077 -0.00526
O10 0.13729 0.08340 0.17262
O11 -0.00489 0.01363 -0.00196
O12 -0.01552 0.01618 -0.00733
O13 -0.00305 0.00131 -0.00243
O14 0.00128 -0.00234 -0.00437
O15 0.00036 -0.00043 -0.00126
O16 -0.00124 -0.00111 0.00221
O17 0.00155 0.00083 -0.00031
O18 -0.00044 0.00037 -0.00228
O19 -0.01123 -0.00037 0.01134
O20 -0.00087 -0.00097 0.00237
O21 0.00042 -0.00113 -0.00046
O22 -0.00050 -0.00132 0.00136
O23 -0.00102 -0.00083 0.00066
O24 0.00294 0.01037 -0.01201
O25 0.00015 0.00323 -0.00159
O26 -0.00005 0.00062 0.00039
O27 0.00013 -0.00117 -0.00210
O28 -0.03573 -0.01433 -0.03032
O29 -0.00184 -0.00232 -0.00198
O30 0.00164 -0.00043 -0.00351
O31 0.00397 -0.00354 0.00256
O32 -0.00420 -0.00291 0.00108
O33 -0.00506 0.00285 0.00483
O34 0.00099 -0.00291 0.00144
O35 -0.00020 0.00043 -0.00077
O36 -0.00061 -0.00092 0.00167
O37 -0.00884 -0.00642 -0.00417
O38 0.00114 -0.00154 -0.00376
Zn1 0.00267 -0.00097 0.00034
Zn2 0.00016 0.00121 0.00208
Sb1 -0.00037 0.00603 0.00228
Sb2 -0.02703 0.01918 -0.04579
Sb3 0.00717 0.00261 0.00791
Sb4 -0.00105 -0.00782 0.00515
Sb5 0.00191 -0.00008 0.00118
Sb6 -0.01606 -0.02287 -0.04858
Sb7 -0.00237 -0.00143 0.00341
Sb8 0.01098 -0.00239 -0.00608
Sb9 -0.00357 -0.00162 0.00177
Sb10 0.00039 -0.00315 0.00696
Sb11 -0.00132 0.00204 0.00833
Sb12 0.00831 0.00596 -0.00269
Sb13 -0.00807 -0.00173 -0.00037
Sb14 0.00090 0.00224 0.00304
Sb15 -0.00060 -0.00019 -0.00391
Sb16 -0.00150 0.00230 0.00080
Sb17 -0.00177 0.00214 -0.00095
Sb18 0.00277 0.00101 -0.00291
Sb19 0.00117 -0.00032 0.00476
Sb20 -0.00090 0.00586 -0.00539
Sb21 0.00084 0.00166 0.00311
Sb22 -0.00360 0.00259 0.00360
Sb23 0.01386 0.00626 0.00702
Sb24 -0.01734 -0.07886 -0.06325

O11 moved by 0.01500 0.00000 0.00001; energy -184165.932754
O1 -0.00927 0.00405 0.00352
O2 0.00328 0.00091 0.01297
O3 0.00169 0.00069 -0.00028
O4 0.00311 -0.00111 -0.00277
O5 -0.00430 -0.00066 -0.00056
O6 -0.00281 -0.00285 -0.00046
O7 -0.00123 0.00104 -0.00258
O8 0.00028 0.00838 -0.00012
O9 -0.00092 0.00066 -0.00194
O10 0.00978 -0.02795 0.01406
O11 -0.14772 0.00953 -0.07492
O12 0.03598 0.01850 0.02858
O13 0.00559 0.00127 -0.00347
O14 0.00213 -0.00064 0.00008
O15 -0.00165 -0.00098 -0.00026
O16 0.00083 0.00110 -0.00280
O17 0.00148 -0.00079 0.00445
O18 0.00110 -0.00175 -0.00360
O19 0.01501 0.00488 0.00191
O20 -0.00160 0.00014 0.00075
O21 -0.00125 0.00011 0.00062
O22 0.00267 -0.00032 -0.00143
O23 0.00051 0.00085 -0.00153
O24 -0.00436 -0.00015 0.00374
O25 0.00021 0.00034 0.00159
O26 -0.00196 0.00100 0.00146
O27 -0.00060 0.00061 0.00232
O28 0.00975 -0.00622 0.00411
O29 -0.00073 -0.00106 0.00150
O30 0.00082 -0.00030 0.00205
O31 0.00097 0.00148 0.00258
O32 0.00197 0.00004 0.00037
O33 0.00156 -0.00007 -0.00110
O34 0.00167 0.00077 -0.00151
O35 -0.00017 0.00060 -0.00017
O36 -0.00202 -0.00008 -0.00259
O37 0.00448 0.00205 0.00324
O38 -0.00022 -0.00073 0.00275
Zn1 -0.00265 0.00096 0.00047
Zn2 -0.00060 0.00076 -0.00092
Sb1 -0.00118 0.00358 0.00483
Sb2 0.00165 0.00596 -0.00523
Sb3 -0.00510 -0.00637 -0.00519
Sb4 0.07095 -0.04755 0.02739
Sb5 0.00176 0.00054 -0.00129
Sb6 0.04068 0.03322 0.00939
Sb7 0.00152 0.00196 -0.00696
Sb8 -0.00269 -0.00067 0.00419
Sb9 -0.00041 -0.00173 0.00770
Sb10 -0.00473 -0.00075 0.00479
Sb11 0.00069 0.00078 -0.00070
Sb12 -0.00505 -0.00348 0.00351
Sb13 0.00194 -0.00163 -0.00181
Sb14 0.00285 0.00074 -0.00148
Sb15 0.00193 -0.00087 -0.00121
Sb16 0.00085 0.00004 -0.00228
Sb17 -0.00402 -0.00130 0.00382
Sb18 0.00017 0.00058 0.00072
Sb19 0.00155 -0.00052 -0.00419
Sb20 0.00435 0.00050 -0.00001
Sb21 0.00046 -0.00022 -0.00072
Sb22 -0.00212 -0.00237 -0.00411
Sb23 -0.00576 -0.00106 -0.00272
Sb24 -0.02107 0.00556 -0.01861

O11 moved by -0.01500 0.00000 -0.00001; energy -184165.932760
O1 0.01023 -0.00283 -0.00080
O2 -0.00406 -0.00065 -0.01730
O3 -0.00211 0.00101 0.00023
O4 0.00064 -0.00062 -0.00217
O5 0.00012 -0.00006 -0.00075
O6 0.00271 0.00164 0.00252
O7 0.00148 -0.00038 0.00130
O8 -0.00341 -0.00807 -0.00003
O9 -0.00046 0.00040 -0.00294
O10 -0.01124 0.02801 -0.01280
O11 0.14544 -0.00971 0.07088
O12 -0.03602 -0.01801 -0.02931
O13 -0.00745 -0.00128 -0.00194
O14 -0.00038 -0.00137 0.00025
O15 0.00132 -0.00057 0.00091
O16 -0.00235 -0.00004 0.00196
O17 0.00129 0.00121 -0.00001
O18 -0.00245 -0.00031 0.00065
O19 -0.01648 -0.00625 -0.00197
O20 0.00006 -0.00030 0.00042
O21 0.00093 0.00011 0.00072
O22 -0.00074 -0.00067 0.00091
O23 -0.00109 -0.00032 0.00019
O24 0.00139 0.00072 -0.00256
O25 0.00124 0.00435 -0.00070
O26 -0.00005 0.00053 0.00032
O27 -0.00052 -0.00086 -0.00173
O28 -0.00904 0.00728 -0.00309
O29 -0.00067 -0.00103 -0.00016
O30 0.00215 -0.00057 -0.00077
O31 0.00299 -0.00086 0.00187
O32 -0.00216 -0.00120 0.00195
O33 -0.00189 0.00057 0.00158
O34 0.00126 -0.00275 0.00056
O35 -0.00034 0.00053 -0.00036
O36 0.00045 0.00097 0.00153
O37 -0.00460 -0.00278 -0.00114
O38 0.00025 -0.00070 -0.00036
Zn1 0.00528 -0.00159 0.00047
Zn2 0.00029 0.00058 -0.00010
Sb1 -0.00260 -0.00064 0.00111
Sb2 -0.00062 -0.00773 0.00068
Sb3 0.00779 0.00846 0.00755
Sb4 -0.06711 0.04504 -0.02196
Sb5 0.00224 0.00027 -0.00022
Sb6 -0.03817 -0.03187 -0.00907
Sb7 -0.00607 -0.00142 0.00321
Sb8 0.00593 -0.00134 -0.00257
Sb9 -0.00206 0.00280 -0.00581
Sb10 0.00403 -0.00220 0.00263
Sb11 -0.00193 0.00068 0.00136
Sb12 0.00680 0.00604 -0.00220
Sb13 -0.00232 -0.00224 0.00049
Sb14 0.00008 -0.00002 0.00070
Sb15 -0.00113 0.00145 -0.00388
Sb16 -0.00129 0.00129 0.00107
Sb17 -0.00067 0.00036 0.00001
Sb18 0.00226 0.00008 -0.00276
Sb19 0.00020 -0.00158 0.00252
Sb20 -0.00274 0.00097 -0.00356
Sb21 0.00193 -0.00014 0.00121
Sb22 -0.00308 0.00092 0.00085
Sb23 0.00517 0.00187 0.00342
Sb24 0.02132 -0.00521 0.01694

O11 moved by 0.00132 0.01494 0.00000; energy -184165.931796
O1 0.00194 0.00230 -0.01553
O2 -0.00697 -0.00327 -0.02689
O3 0.00017 0.00086 -0.00301
O4 0.00079 0.00062 -0.00268
O5 -0.00006 0.00562 0.00196
O6 -0.00069 0.01155 -0.00285
O7 0.00745 0.00621 0.00417
O8 0.02379 0.00265 -0.01670
O9 -0.00130 0.00196 0.00055
O10 -0.02189 0.02394 -0.01888
O11 -0.00596 -0.27684 0.02150
O12 0.01555 -0.00919 0.01081
O13 0.00015 -0.00100 -0.00195
O14 0.00046 -0.00045 0.00153
O15 0.00181 -0.00082 -0.00256
O16 -0.00343 0.00225 0.00105
O17 -0.00083 0.00237 -0.00275
O18 -0.00086 -0.00470 -0.00064
O19 0.00046 -0.00247 0.00262
O20 -0.00069 0.00057 0.00059
O21 -0.00014 0.00026 0.00066
O22 0.00110 0.00086 0.00081
O23 0.00112 0.00572 -0.00248
O24 0.00124 0.00007 -0.00358
O25 0.00135 0.00624 -0.00028
O26 -0.00126 -0.00086 -0.00034
O27 -0.00100 0.00069 -0.00037
O28 0.00162 -0.00406 -0.00136
O29 -0.00001 0.00005 0.00116
O30 0.00201 -0.00071 0.00145
O31 0.00249 0.00091 0.00272
O32 -0.00108 -0.00122 0.00163
O33 0.00144 -0.00289 -0.00315
O34 0.00102 0.00033 0.00014
O35 -0.00013 -0.00026 -0.00084
O36 -0.00070 0.00474 0.00068
O37 -0.00044 -0.00072 0.00196
O38 -0.00055 -0.00084 0.00198
Zn1 0.00575 -0.00262 0.00108
Zn2 0.00016 0.00122 -0.00079
Sb1 -0.00521 -0.00926 0.00102
Sb2 0.00300 -0.00609 0.00524
Sb3 0.00003 0.00289 -0.00233
Sb4 -0.02801 0.06942 0.00195
Sb5 0.00144 0.00024 0.00276
Sb6 0.02437 0.17547 0.02937
Sb7 -0.00340 -0.00493 0.00831
Sb8 -0.01224 -0.00138 0.00276
Sb9 -0.00891 0.00420 0.00545
Sb10 0.00089 0.00009 0.00108
Sb11 -0.00094 0.00153 -0.00302
Sb12 0.00315 0.00166 -0.00170
Sb13 0.00024 -0.00177 0.00674
Sb14 0.00081 -0.00358 -0.00283
Sb15 0.00097 0.00405 -0.00249
Sb16 -0.00076 0.00086 -0.00005
Sb17 -0.00140 -0.00389 0.00104
Sb18 0.00145 -0.00417 -0.00319
Sb19 0.00102 -0.00271 0.00050
Sb20 -0.00132 -0.00791 -0.00491
Sb21 0.00196 -0.00184 0.00096
Sb22 -0.00278 -0.00071 -0.00168
Sb23 -0.00068 0.00173 0.00156
Sb24 0.00242 0.01697 0.00202

O11 moved by -0.00132 -0.01494 0.00000; energy -184165.931919
O1 -0.00087 -0.00112 0.01835
O2 0.00618 0.00351 0.02258
O3 -0.00058 0.00085 0.00294
O4 0.00294 -0.00235 -0.00226
O5 -0.00410 -0.00626 -0.00321
O6 0.00051 -0.01271 0.00481
O7 -0.00710 -0.00563 -0.00536
O8 -0.02636 -0.00238 0.01622
O9 -0.00011 -0.00090 -0.00538
O10 0.01976 -0.02366 0.01984
O11 0.00090 0.25794 -0.02464
O12 -0.01677 0.00903 -0.01254
O13 -0.00208 0.00096 -0.00344
O14 0.00127 -0.00158 -0.00120
O15 -0.00214 -0.00073 0.00318
O16 0.00192 -0.00116 -0.00190
O17 0.00358 -0.00198 0.00716
O18 -0.00047 0.00261 -0.00237
O19 -0.00143 0.00129 -0.00258
O20 -0.00084 -0.00072 0.00055
O21 -0.00019 -0.00002 0.00070
O22 0.00085 -0.00185 -0.00132
O23 -0.00166 -0.00514 0.00112
O24 -0.00419 0.00048 0.00472
O25 0.00011 -0.00155 0.00118
O26 -0.00076 0.00235 0.00211
O27 -0.00013 -0.00096 0.00096
O28 -0.00074 0.00485 0.00238
O29 -0.00139 -0.00214 0.00019
O30 0.00095 -0.00016 -0.00017
O31 0.00144 -0.00025 0.00167
O32 0.00089 0.00005 0.00068
O33 -0.00171 0.00334 0.00357
O34 0.00190 -0.00226 -0.00110
O35 -0.00037 0.00140 0.00031
O36 -0.00082 -0.00381 -0.00173
O37 0.00043 0.00004 0.00019
O38 0.00057 -0.00059 0.00042
Zn1 -0.00313 0.00198 -0.00013
Zn2 -0.00046 0.00011 -0.00023
Sb1 0.00135 0.01220 0.00485
Sb2 -0.00192 0.00432 -0.00970
Sb3 0.00269 -0.00069 0.00472
Sb4 0.03156 -0.06979 0.00227
Sb5 0.00255 0.00056 -0.00423
Sb6 -0.01768 -0.15743 -0.02713
Sb7 -0.00117 0.00549 -0.01200
Sb8 0.01526 -0.00061 -0.00116
Sb9 0.00642 -0.00320 -0.00345
Sb10 -0.00156 -0.00294 0.00633
Sb11 -0.00029 -0.00006 0.00362
Sb12 -0.00145 0.00081 0.00303
Sb13 -0.00061 -0.00209 -0.00798
Sb14 0.00214 0.00427 0.00200
Sb15 -0.00015 -0.00341 -0.00258
Sb16 0.00032 0.00043 -0.00113
Sb17 -0.00329 0.00290 0.00278
Sb18 0.00096 0.00480 0.00116
Sb19 0.00074 0.00063 -0.00219
Sb20 0.00288 0.00929 0.00140
Sb21 0.00044 0.00150 -0.00047
Sb22 -0.00240 -0.00080 -0.00160
Sb23 0.00001 -0.00092 -0.00087
Sb24 -0.00264 -0.01620 -0.00401

O11 moved by 0.00378 0.00517 0.01356; energy -184165.932807
O1 0.00251 -0.01072 0.01755
O2 0.00019 -0.00097 -0.00224
O3 -0.00061 0.00030 0.00129
O4 0.00231 -0.00084 -0.00241
O5 -0.00242 0.00236 0.00044
O6 -0.00388 0.00336 -0.00375
O7 0.00305 0.00412 -0.00020
O8 0.00417 -0.00780 -0.00980
O9 -0.00095 0.00114 -0.00073
O10 0.00585 -0.02151 0.00446
O11 -0.10046 -0.06555 -0.10124
O12 0.03732 0.01305 0.02038
O13 0.00423 0.00090 -0.00304
O14 0.00122 0.00016 0.00190
O15 -0.00151 -0.00105 0.00218
O16 -0.00094 0.00155 -0.00274
O17 0.00224 -0.00142 0.00401
O18 -0.00181 -0.00054 -0.00031
O19 0.00807 0.00200 -0.00286
O20 -0.00111 0.00073 0.00040
O21 0.00066 0.00210 0.00324
O22 0.00185 0.00010 -0.00165
O23 0.00002 0.00110 -0.00134
O24 -0.00334 -0.00042 0.00221
O25 0.00143 0.00001 0.00306
O26 -0.00123 -0.00156 0.00223
O27 -0.00095 0.00070 0.00198
O28 0.01264 -0.01046 0.00363
O29 0.00010 -0.00028 0.00253
O30 0.00157 -0.00030 0.00338
O31 0.00137 0.00229 0.00261
O32 -0.00096 -0.00038 0.00440
O33 0.00167 -0.00213 -0.00239
O34 0.00157 0.00076 -0.00172
O35 -0.00046 0.00126 0.00042
O36 -0.00151 0.00167 -0.00255
O37 0.00586 0.00299 0.00381
O38 -0.00071 -0.00037 0.00431
Zn1 0.00048 0.00043 0.00091
Zn2 -0.00017 -0.00035 -0.00262
Sb1 -0.00350 -0.00180 0.00421
Sb2 0.00452 0.00530 -0.00206
Sb3 -0.00421 -0.00459 -0.00706
Sb4 0.03289 -0.00808 0.04088
Sb5 0.00250 0.00051 -0.00269
Sb6 0.02660 0.09135 0.04582
Sb7 -0.00668 0.00304 -0.00879
Sb8 -0.00370 -0.00069 0.00549
Sb9 0.00512 0.00266 0.00004
Sb10 -0.00072 -0.00347 0.00374
Sb11 -0.00060 -0.00041 -0.00485
Sb12 -0.00271 -0.00236 0.00361
Sb13 0.00134 -0.00048 -0.00113
Sb14 0.00223 -0.00005 -0.00240
Sb15 0.00144 0.00246 -0.00632
Sb16 -0.00022 -0.00147 -0.00239
Sb17 -0.00278 -0.00199 0.00389
Sb18 0.00056 -0.00059 0.00058
Sb19 0.00036 -0.00035 -0.00540
Sb20 0.00233 -0.00361 -0.00039
Sb21 0.00109 -0.00077 -0.00160
Sb22 -0.00227 -0.00321 -0.00510
Sb23 -0.00514 -0.00060 -0.00305
Sb24 -0.02577 0.01274 -0.00481

O11 moved by -0.00378 -0.00517 -0.01356; energy -184165.932833
O1 -0.00143 0.01154 -0.01460
O2 -0.00105 0.00120 -0.00232
O3 0.00020 0.00140 -0.00138
O4 0.00143 -0.00089 -0.00255
O5 -0.00173 -0.00306 -0.00172
O6 0.00375 -0.00452 0.00577
O7 -0.00277 -0.00345 -0.00103
O8 -0.00712 0.00788 0.00961
O9 -0.00045 -0.00009 -0.00414
O10 -0.00738 0.02124 -0.00292
O11 0.09843 0.06155 0.10063
O12 -0.03744 -0.01285 -0.02183
O13 -0.00610 -0.00091 -0.00235
O14 0.00051 -0.00218 -0.00158
O15 0.00117 -0.00050 -0.00156
O16 -0.00060 -0.00048 0.00192
O17 0.00053 0.00186 0.00040
O18 0.00046 -0.00154 -0.00268
O19 -0.00928 -0.00328 0.00296
O20 -0.00041 -0.00090 0.00078
O21 -0.00099 -0.00189 -0.00191
O22 0.00008 -0.00109 0.00114
O23 -0.00059 -0.00055 0.00000
O24 0.00038 0.00099 -0.00104
O25 0.00004 0.00470 -0.00217
O26 -0.00078 0.00310 -0.00046
O27 -0.00016 -0.00097 -0.00141
O28 -0.01208 0.01167 -0.00264
O29 -0.00151 -0.00181 -0.00120
O30 0.00139 -0.00058 -0.00211
O31 0.00260 -0.00168 0.00184
O32 0.00080 -0.00078 -0.00215
O33 -0.00199 0.00264 0.00288
O34 0.00136 -0.00273 0.00079
O35 -0.00005 -0.00014 -0.00095
O36 -0.00003 -0.00076 0.00152
O37 -0.00606 -0.00378 -0.00172
O38 0.00074 -0.00107 -0.00195
Zn1 0.00218 -0.00108 0.00004
Zn2 -0.00014 0.00170 0.00162
Sb1 -0.00031 0.00467 0.00170
Sb2 -0.00350 -0.00708 -0.00247
Sb3 0.00695 0.00670 0.00939
Sb4 -0.03038 0.00764 -0.03754
Sb5 0.00150 0.00030 0.00122
Sb6 -0.02321 -0.08704 -0.04614
Sb7 0.00205 -0.00253 0.00507
Sb8 0.00693 -0.00135 -0.00391
Sb9 -0.00760 -0.00161 0.00195
Sb10 0.00003 0.00056 0.00369
Sb11 -0.00063 0.00186 0.00551
Sb12 0.00451 0.00493 -0.00234
Sb13 -0.00172 -0.00341 -0.00016
Sb14 0.00071 0.00076 0.00162
Sb15 -0.00062 -0.00188 0.00130
Sb16 -0.00023 0.00283 0.00121
Sb17 -0.00190 0.00102 -0.00008
Sb18 0.00187 0.00123 -0.00265
Sb19 0.00138 -0.00176 0.00379
Sb20 -0.00076 0.00505 -0.00321
Sb21 0.00130 0.00041 0.00213
Sb22 -0.00293 0.00180 0.00186
Sb23 0.00458 0.00142 0.00378
Sb24 0.02612 -0.01252 0.00276

O12 moved by 0.01500 0.00000 0.00001; energy -184165.932670
O1 0.00751 0.00675 -0.00581
O2 -0.00758 -0.00663 0.00179
O3 0.00148 0.00022 -0.00034
O4 0.00207 -0.00049 -0.00303
O5 -0.00402 -0.00143 -0.00184
O6 0.00084 -0.00494 0.00411
O7 -0.00260 0.02262 -0.00491
O8 -0.01107 -0.00047 0.00411
O9 0.00311 0.00134 -0.00200
O10 0.01004 0.00248 0.01331
O11 0.03560 0.01143 0.02562
O12 -0.15743 -0.11426 -0.09170
O13 0.02911 0.01245 0.00399
O14 0.00412 0.00242 0.00249
O15 0.00083 -0.00095 -0.00060
O16 -0.00042 0.00028 -0.00118
O17 0.00112 0.00139 0.00379
O18 0.00363 -0.00411 -0.00103
O19 0.00447 0.00084 -0.00111
O20 -0.00192 0.00020 0.00167
O21 -0.00011 0.00047 0.00186
O22 0.00116 0.00044 -0.00073
O23 -0.00141 0.00340 -0.00271
O24 -0.00289 0.00032 0.00255
O25 -0.00009 0.00294 0.00023
O26 -0.00139 0.00088 0.00177
O27 -0.00129 0.00330 0.00237
O28 0.00552 -0.00024 0.00301
O29 -0.00059 -0.00127 0.00102
O30 0.00073 -0.00066 0.00087
O31 0.00172 0.00040 0.00394
O32 0.00000 -0.00042 0.00205
O33 -0.00097 -0.00099 -0.00130
O34 0.00259 -0.00164 -0.00105
O35 -0.00003 0.00014 0.00005
O36 -0.00270 0.00121 -0.00202
O37 0.00203 0.00048 0.00105
O38 0.00034 -0.00079 0.00218
Zn1 0.00061 0.00107 -0.00045
Zn2 -0.00130 0.00093 -0.00250
Sb1 0.00233 -0.00583 0.00507
Sb2 -0.00223 0.00257 -0.00580
Sb3 0.04120 0.02018 0.04988
Sb4 0.05209 0.05434 0.01652
Sb5 0.00130 0.00071 -0.00096
Sb6 0.00884 0.00666 -0.01634
Sb7 0.00291 -0.00137 -0.00022
Sb8 0.00809 -0.00214 0.00988
Sb9 -0.00921 0.00323 0.00351
Sb10 -0.01612 -0.00908 0.00202
Sb11 0.00029 0.00104 0.00031
Sb12 -0.00312 0.00166 0.00267
Sb13 0.00094 -0.00188 -0.00282
Sb14 0.00056 -0.00055 0.00036
Sb15 0.00158 -0.00015 -0.00430
Sb16 0.00053 0.00040 -0.00327
Sb17 -0.00317 -0.00062 0.00294
Sb18 0.00236 -0.00109 -0.00117
Sb19 0.00243 -0.00264 -0.00320
Sb20 0.00324 0.00234 -0.00268
Sb21 0.00080 -0.00291 -0.00112
Sb22 -0.00303 -0.00070 -0.00263
Sb23 -0.00284 -0.00068 -0.00057
Sb24 -0.01060 -0.00262 -0.00768

O12 moved by -0.01500 0.00000 -0.00001; energy -184165.932684
O1 -0.00648 -0.00586 0.00852
O2 0.00669 0.00704 -0.00617
O3 -0.00189 0.00148 0.00028
O4 0.00166 -0.00123 -0.00191
O5 -0.00015 0.00077 0.00057
O6 -0.00098 0.00384 -0.00212
O7 0.00287 -0.02182 0.00372
O8 0.00822 0.00056 -0.00425
O9 -0.00448 -0.00027 -0.00284
O10 -0.01157 -0.00284 -0.01187
O11 -0.03640 -0.01465 -0.02710
O12 0.15705 0.11440 0.08872
O13 -0.03032 -0.01216 -0.00908
O14 -0.00240 -0.00442 -0.00213
O15 -0.00116 -0.00060 0.00123
O16 -0.00109 0.00078 0.00033
O17 0.00164 -0.00096 0.00062
O18 -0.00492 0.00201 -0.00194
O19 -0.00558 -0.00210 0.00115
O20 0.00037 -0.00036 -0.00050
O21 -0.00022 -0.00025 -0.00052
O22 0.00078 -0.00142 0.00021
O23 0.00084 -0.00279 0.00133
O24 -0.00008 0.00024 -0.00138
O25 0.00156 0.00175 0.00067
O26 -0.00063 0.00065 0.00000
O27 0.00016 -0.00357 -0.00179
O28 -0.00476 0.00123 -0.00199
O29 -0.00080 -0.00081 0.00033
O30 0.00225 -0.00022 0.00042
O31 0.00225 0.00022 0.00050
O32 -0.00018 -0.00075 0.00025
O33 0.00066 0.00147 0.00175
O34 0.00034 -0.00033 0.00009
O35 -0.00047 0.00099 -0.00058
O36 0.00113 -0.00028 0.00096
O37 -0.00212 -0.00120 0.00106
O38 -0.00032 -0.00064 0.00023
Zn1 0.00205 -0.00169 0.00137
Zn2 0.00099 0.00041 0.00148
Sb1 -0.00615 0.00872 0.00083
Sb2 0.00329 -0.00436 0.00130
Sb3 -0.03744 -0.01633 -0.04501
Sb4 -0.05129 -0.05561 -0.01430
Sb5 0.00270 0.00010 -0.00053
Sb6 -0.00670 -0.00474 0.01649
Sb7 -0.00752 0.00190 -0.00349
Sb8 -0.00487 0.00013 -0.00821
Sb9 0.00672 -0.00215 -0.00157
Sb10 0.01540 0.00613 0.00534
Sb11 -0.00155 0.00041 0.00032
Sb12 0.00485 0.00090 -0.00133
Sb13 -0.00131 -0.00200 0.00152
Sb14 0.00237 0.00125 -0.00117
Sb15 -0.00077 0.00076 -0.00076
Sb16 -0.00097 0.00093 0.00208
Sb17 -0.00152 -0.00035 0.00089
Sb18 0.00008 0.00171 -0.00088
Sb19 -0.00070 0.00054 0.00152
Sb20 -0.00164 -0.00095 -0.00091
Sb21 0.00161 0.00255 0.00162
Sb22 -0.00217 -0.00075 -0.00064
Sb23 0.00222 0.00149 0.00127
Sb24 0.01082 0.00310 0.00593

O12 moved by 0.00132 0.01494 0.00000; energy -184165.931790
O1 0.01497 -0.00209 -0.01664
O2 -0.00275 0.01520 -0.02006
O3 0.00042 0.00026 -0.00225
O4 0.00100 0.00131 -0.00324
O5 -0.00272 0.00190 -0.00027
O6 0.00070 0.00535 0.00004
O7 0.00602 0.05136 0.00291
O8 -0.00242 0.00087 -0.00680
O9 0.00037 0.00280 -0.00052
O10 -0.00941 -0.00643 -0.01088
O11 0.02147 -0.01077 0.01529
O12 -0.12563 -0.26368 -0.06567
O13 0.01282 -0.00125 -0.00626
O14 0.00359 0.00207 0.00249
O15 0.00245 -0.00071 -0.00223
O16 -0.00192 0.00193 0.00064
O17 -0.00059 0.00308 -0.00205
O18 0.00149 -0.00587 -0.00086
O19 -0.00062 -0.00158 0.00049
O20 -0.00115 0.00045 0.00179
O21 -0.00004 0.00037 0.00151
O22 0.00148 0.00134 -0.00006
O23 -0.00084 0.00465 -0.00271
O24 -0.00057 0.00054 -0.00098
O25 0.00168 0.00681 -0.00070
O26 -0.00139 0.00050 0.00051
O27 -0.00128 0.00333 0.00131
O28 0.00079 -0.00185 -0.00066
O29 -0.00026 0.00057 0.00129
O30 0.00119 -0.00095 0.00265
O31 0.00229 0.00073 0.00479
O32 -0.00070 -0.00084 0.00190
O33 -0.00038 -0.00192 -0.00231
O34 0.00129 0.00013 -0.00051
O35 0.00007 -0.00065 -0.00035
O36 -0.00166 0.00354 -0.00140
O37 -0.00010 -0.00042 0.00212
O38 -0.00023 -0.00089 0.00278
Zn1 0.00682 -0.00270 0.00022
Zn2 -0.00071 0.00147 -0.00211
Sb1 0.00275 -0.01360 0.00513
Sb2 0.00046 -0.00363 0.00001
Sb3 0.02968 0.04882 0.05773
Sb4 0.05233 0.14819 0.01947
Sb5 0.00111 0.00075 0.00154
Sb6 0.01290 0.02722 0.01732
Sb7 -0.00367 -0.00315 0.01145
Sb8 0.00017 -0.00143 0.00887
Sb9 -0.01302 0.00462 0.00344
Sb10 -0.00761 -0.00418 0.00163
Sb11 0.00003 0.00090 -0.00095
Sb12 0.00277 0.00202 -0.00019
Sb13 0.00082 -0.00173 0.00312
Sb14 -0.00026 -0.00371 -0.00104
Sb15 0.00123 0.00133 -0.00412
Sb16 -0.00039 0.00089 -0.00294
Sb17 -0.00269 -0.00328 0.00215
Sb18 0.00207 -0.00306 -0.00232
Sb19 0.00186 -0.00441 -0.00120
Sb20 0.00045 -0.00395 -0.00532
Sb21 0.00140 -0.00428 0.00010
Sb22 -0.00279 -0.00016 -0.00301
Sb23 -0.00097 0.00124 0.00059
Sb24 -0.00417 0.00661 -0.00470

O12 moved by -0.00132 -0.01494 0.00000; energy -184165.931736
O1 -0.01418 0.00322 0.01971
O2 0.00205 -0.01533 0.01634
O3 -0.00082 0.00145 0.00222
O4 0.00276 -0.00307 -0.00168
O5 -0.00151 -0.00262 -0.00098
O6 -0.00086 -0.00656 0.00196
O7 -0.00523 -0.04946 -0.00380
O8 -0.00052 -0.00073 0.00659
O9 -0.00180 -0.00180 -0.00435
O10 0.00795 0.00612 0.01240
O11 -0.02124 0.00837 -0.01595
O12 0.13002 0.27425 0.06214
O13 -0.01498 0.00112 0.00086
O14 -0.00192 -0.00416 -0.00219
O15 -0.00284 -0.00084 0.00289
O16 0.00042 -0.00086 -0.00152
O17 0.00339 -0.00272 0.00654
O18 -0.00288 0.00387 -0.00213
O19 -0.00046 0.00034 -0.00046
O20 -0.00039 -0.00060 -0.00066
O21 -0.00029 -0.00014 -0.00018
O22 0.00051 -0.00232 -0.00049
O23 0.00028 -0.00414 0.00137
O24 -0.00241 0.00001 0.00218
O25 -0.00024 -0.00219 0.00163
O26 -0.00062 0.00102 0.00127
O27 0.00016 -0.00368 -0.00072
O28 0.00001 0.00282 0.00171
O29 -0.00114 -0.00270 0.00005
O30 0.00178 0.00009 -0.00140
O31 0.00165 -0.00010 -0.00040
O32 0.00053 -0.00032 0.00039
O33 0.00009 0.00242 0.00278
O34 0.00163 -0.00208 -0.00045
O35 -0.00058 0.00180 -0.00018
O36 0.00010 -0.00269 0.00028
O37 0.00001 -0.00030 0.00000
O38 0.00027 -0.00054 -0.00042
Zn1 -0.00429 0.00210 0.00073
Zn2 0.00041 -0.00015 0.00112
Sb1 -0.00657 0.01680 0.00076
Sb2 0.00063 0.00187 -0.00454
Sb3 -0.02502 -0.04559 -0.05271
Sb4 -0.05800 -0.16056 -0.01847
Sb5 0.00290 0.00005 -0.00306
Sb6 -0.01057 -0.02545 -0.01719
Sb7 -0.00085 0.00373 -0.01537
Sb8 0.00299 -0.00053 -0.00730
Sb9 0.01071 -0.00363 -0.00150
Sb10 0.00709 0.00135 0.00580
Sb11 -0.00132 0.00058 0.00160
Sb12 -0.00103 0.00048 0.00152
Sb13 -0.00120 -0.00215 -0.00444
Sb14 0.00326 0.00449 0.00019
Sb15 -0.00043 -0.00073 -0.00092
Sb16 -0.00003 0.00041 0.00180
Sb17 -0.00203 0.00233 0.00168
Sb18 0.00033 0.00373 0.00035
Sb19 -0.00013 0.00238 -0.00047
Sb20 0.00122 0.00543 0.00184
Sb21 0.00099 0.00401 0.00040
Sb22 -0.00240 -0.00132 -0.00024
Sb23 0.00034 -0.00044 0.00010
Sb24 0.00432 -0.00614 0.00291

O12 moved by 0.00378 0.00517 0.01356; energy -184165.931820
O1 0.00661 -0.00573 -0.01443
O2 -0.00462 -0.01284 -0.00028
O3 0.00175 -0.00035 -0.00032
O4 0.00216 0.00022 -0.00477
O5 -0.00260 -0.00005 -0.00232
O6 0.00123 -0.00108 0.00286
O7 -0.00187 0.03365 -0.01105
O8 -0.00303 -0.00901 0.01007
O9 0.00171 0.00353 -0.00255
O10 0.00351 -0.00144 0.00470
O11 0.04115 0.00631 0.02150
O12 -0.16373 -0.17119 -0.19053
O13 0.02260 0.00155 -0.01214
O14 0.00761 0.00438 0.00289
O15 0.00088 -0.00107 -0.00083
O16 -0.00118 0.00124 -0.00238
O17 0.00162 0.00244 0.00467
O18 0.00237 -0.00513 -0.00162
O19 0.00240 -0.00005 -0.00106
O20 -0.00053 0.00019 0.00365
O21 0.00084 0.00134 0.00363
O22 0.00075 0.00040 -0.00176
O23 -0.00051 -0.00125 0.00054
O24 -0.00258 0.00051 0.00240
O25 0.00027 0.00347 0.00020
O26 -0.00089 0.00028 0.00288
O27 -0.00114 0.00700 0.00317
O28 0.00361 -0.00066 0.00281
O29 -0.00089 0.00149 0.00170
O30 0.00064 -0.00128 0.00490
O31 0.00217 0.00058 0.00662
O32 -0.00046 0.00020 0.00377
O33 -0.00048 0.00073 0.00093
O34 0.00102 0.00080 -0.00152
O35 0.00006 -0.00046 0.00088
O36 -0.00218 0.00259 -0.00295
O37 0.00075 0.00129 0.00313
O38 -0.00075 -0.00051 0.00504
Zn1 0.00053 0.00046 0.00148
Zn2 -0.00138 0.00119 -0.00417
Sb1 0.00261 -0.01286 0.00716
Sb2 -0.00111 0.00077 -0.00464
Sb3 0.06700 0.06654 0.14439
Sb4 0.03986 0.07692 0.04472
Sb5 0.00135 0.00135 -0.00187
Sb6 -0.00646 0.02434 0.00126
Sb7 0.00336 -0.00060 0.00017
Sb8 0.00819 0.00268 0.00218
Sb9 -0.00982 0.00365 0.00390
Sb10 -0.01536 -0.00769 0.00396
Sb11 0.00290 -0.00093 -0.00051
Sb12 0.00190 -0.00001 0.00271
Sb13 -0.00060 -0.00140 -0.00499
Sb14 0.00015 -0.00242 0.00140
Sb15 0.00020 -0.00116 -0.00776
Sb16 -0.00098 0.00050 -0.00705
Sb17 -0.00266 -0.00233 0.00510
Sb18 0.00159 0.00038 -0.00102
Sb19 0.00228 -0.00452 -0.00489
Sb20 0.00184 -0.00011 -0.00526
Sb21 0.00001 -0.00584 -0.00158
Sb22 -0.00250 -0.00074 -0.00583
Sb23 -0.00158 -0.00110 -0.00255
Sb24 -0.00963 0.00082 -0.00878

O12 moved by -0.00378 -0.00517 -0.01356; energy -184165.931903
O1 -0.00544 0.00694 0.01711
O2 0.00380 0.01308 -0.00412
O3 -0.00214 0.00203 0.00026
O4 0.00158 -0.00192 -0.00020
O5 -0.00162 -0.00064 0.00104
O6 -0.00137 -0.00014 -0.00080
O7 0.00223 -0.03237 0.00969
O8 0.00001 0.00938 -0.01037
O9 -0.00308 -0.00245 -0.00232
O10 -0.00478 0.00119 -0.00298
O11 -0.04188 -0.00938 -0.02230
O12 0.15741 0.16713 0.17960
O13 -0.02404 -0.00160 0.00659
O14 -0.00576 -0.00632 -0.00251
O15 -0.00121 -0.00048 0.00145
O16 -0.00034 -0.00015 0.00153
O17 0.00114 -0.00199 -0.00025
O18 -0.00368 0.00301 -0.00136
O19 -0.00348 -0.00120 0.00107
O20 -0.00102 -0.00035 -0.00245
O21 -0.00116 -0.00111 -0.00226
O22 0.00122 -0.00137 0.00121
O23 -0.00004 0.00178 -0.00188
O24 -0.00043 0.00005 -0.00118
O25 0.00119 0.00124 0.00069
O26 -0.00113 0.00125 -0.00109
O27 0.00001 -0.00718 -0.00253
O28 -0.00278 0.00165 -0.00174
O29 -0.00052 -0.00356 -0.00034
O30 0.00232 0.00039 -0.00357
O31 0.00178 0.00005 -0.00213
O32 0.00028 -0.00134 -0.00145
O33 0.00018 -0.00023 -0.00046
O34 0.00191 -0.00275 0.00056
O35 -0.00056 0.00157 -0.00140
O36 0.00059 -0.00166 0.00183
O37 -0.00083 -0.00200 -0.00100
O38 0.00077 -0.00092 -0.00260
Zn1 0.00212 -0.00110 -0.00053
Zn2 0.00105 0.00016 0.00311
Sb1 -0.00638 0.01570 -0.00124
Sb2 0.00215 -0.00251 0.00007
Sb3 -0.05679 -0.05772 -0.13221
Sb4 -0.04019 -0.07920 -0.04184
Sb5 0.00263 -0.00053 0.00037
Sb6 0.00912 -0.02292 -0.00129
Sb7 -0.00791 0.00113 -0.00387
Sb8 -0.00503 -0.00466 -0.00058
Sb9 0.00724 -0.00254 -0.00193
Sb10 0.01448 0.00470 0.00344
Sb11 -0.00413 0.00238 0.00116
Sb12 -0.00016 0.00253 -0.00140
Sb13 0.00025 -0.00247 0.00368
Sb14 0.00279 0.00311 -0.00221
Sb15 0.00060 0.00175 0.00270
Sb16 0.00055 0.00084 0.00576
Sb17 -0.00205 0.00134 -0.00125
Sb18 0.00083 0.00027 -0.00100
Sb19 -0.00051 0.00239 0.00317
Sb20 -0.00017 0.00157 0.00169
Sb21 0.00237 0.00541 0.00206
Sb22 -0.00270 -0.00071 0.00252
Sb23 0.00092 0.00188 0.00321
Sb24 0.00975 -0.00043 0.00698

O13 moved by 0.01500 0.00000 0.00001; energy -184165.931386
O1 0.00808 0.00041 -0.00139
O2 0.00128 0.00426 -0.00494
O3 -0.00228 -0.00092 0.00228
O4 -0.00049 0.00156 -0.00242
O5 0.00510 -0.00180 -0.00368
O6 0.00124 -0.00029 0.00138
O7 0.00705 -0.03106 0.01281
O8 -0.00098 -0.00046 0.00114
O9 0.02667 0.00715 0.01610
O10 0.00306 -0.00001 0.00195
O11 0.00670 -0.00083 0.00339
O12 0.02869 0.01125 0.01225
O13 -0.32701 -0.01749 0.06341
O14 -0.00624 0.00928 0.01645
O15 0.00113 -0.00197 0.00346
O16 -0.00416 0.00364 -0.00100
O17 0.00065 0.00137 0.00182
O18 0.03259 -0.00873 0.01043
O19 0.00132 -0.00257 -0.00480
O20 -0.00092 -0.00047 0.00020
O21 -0.00090 -0.00052 0.00054
O22 -0.00400 -0.00069 -0.00122
O23 -0.00013 -0.00202 0.00091
O24 -0.00097 0.00040 0.00024
O25 0.00299 0.00421 0.00066
O26 -0.00090 0.00083 0.00172
O27 -0.00432 -0.00366 -0.00199
O28 0.00038 0.00065 0.00074
O29 0.00557 0.00069 0.00425
O30 0.00327 -0.00046 0.00020
O31 0.00311 -0.00001 0.00193
O32 0.00011 0.00003 0.00299
O33 -0.00013 0.00219 0.00312
O34 -0.00020 0.00120 -0.00371
O35 -0.00086 0.00075 0.00113
O36 -0.00044 -0.00116 0.00218
O37 0.00002 -0.00052 0.00060
O38 0.00421 -0.00225 -0.00008
Zn1 0.00580 -0.00334 0.00091
Zn2 -0.00159 0.00119 -0.00551
Sb1 -0.00300 0.01574 0.00215
Sb2 -0.00073 -0.00092 -0.00063
Sb3 0.18557 -0.03632 -0.09866
Sb4 -0.00780 -0.01138 0.00269
Sb5 0.00299 0.00024 -0.00318
Sb6 -0.01184 0.00615 -0.00704
Sb7 -0.00635 -0.00237 0.00113
Sb8 0.00242 -0.00094 -0.00539
Sb9 -0.00893 0.01532 -0.00221
Sb10 0.06541 0.05500 -0.02052
Sb11 -0.01504 0.00754 -0.00689
Sb12 0.00494 0.00092 0.00241
Sb13 -0.00049 -0.00257 -0.00154
Sb14 -0.00714 -0.00615 0.00081
Sb15 0.00080 0.00029 -0.00381
Sb16 0.00062 0.00112 0.00242
Sb17 0.00399 -0.00524 0.00728
Sb18 0.00373 0.00105 -0.00123
Sb19 -0.00137 -0.00100 -0.00045
Sb20 -0.00151 0.00070 -0.00214
Sb21 0.00821 -0.00579 -0.00196
Sb22 -0.00422 -0.00081 -0.00073
Sb23 0.00021 0.00003 -0.00097
Sb24 -0.00296 -0.00049 -0.00003

O13 moved by -0.01500 0.00000 -0.00001; energy -184165.931366
O1 -0.00703 0.00065 0.00420
O2 -0.00206 -0.00398 0.00070
O3 0.00181 0.00267 -0.00237
O4 0.00424 -0.00326 -0.00252
O5 -0.00930 0.00113 0.00242
O6 -0.00141 -0.00086 0.00061
O7 -0.00682 0.03197 -0.01412
O8 -0.00187 0.00066 -0.00140
O9 -0.02816 -0.00616 -0.02105
O10 -0.00453 -0.00036 -0.00044
O11 -0.00633 -0.00191 -0.00399
O12 -0.03075 -0.01139 -0.01415
O13 0.33481 0.00647 -0.07800
O14 0.00782 -0.01143 -0.01611
O15 -0.00149 0.00040 -0.00279
O16 0.00262 -0.00250 0.00016
O17 0.00214 -0.00097 0.00262
O18 -0.03300 0.00667 -0.01304
O19 -0.00242 0.00128 0.00478
O20 -0.00061 0.00031 0.00096
O21 0.00058 0.00074 0.00081
O22 0.00596 -0.00029 0.00068
O23 -0.00043 0.00253 -0.00223
O24 -0.00201 0.00016 0.00095
O25 -0.00154 0.00045 0.00025
O26 -0.00111 0.00069 0.00006
O27 0.00322 0.00340 0.00259
O28 0.00040 0.00032 0.00029
O29 -0.00702 -0.00277 -0.00290
O30 -0.00033 -0.00041 0.00109
O31 0.00084 0.00064 0.00250
O32 -0.00028 -0.00119 -0.00070
O33 -0.00017 -0.00169 -0.00264
O34 0.00311 -0.00314 0.00275
O35 0.00035 0.00037 -0.00166
O36 -0.00113 0.00208 -0.00328
O37 -0.00011 -0.00019 0.00153
O38 -0.00419 0.00083 0.00250
Zn1 -0.00323 0.00267 0.00005
Zn2 0.00129 0.00014 0.00450
Sb1 -0.00083 -0.01283 0.00377
Sb2 0.00183 -0.00085 -0.00387
Sb3 -0.19885 0.04344 0.10955
Sb4 0.00895 0.01248 -0.00031
Sb5 0.00104 0.00057 0.00168
Sb6 0.01494 -0.00488 0.00770
Sb7 0.00178 0.00293 -0.00496
Sb8 0.00064 -0.00106 0.00699
Sb9 0.00655 -0.01413 0.00410
Sb10 -0.05961 -0.05195 0.02864
Sb11 0.01394 -0.00622 0.00744
Sb12 -0.00316 0.00156 -0.00114
Sb13 0.00012 -0.00131 0.00024
Sb14 0.01015 0.00696 -0.00163
Sb15 0.00000 0.00031 -0.00123
Sb16 -0.00106 0.00020 -0.00362
Sb17 -0.00868 0.00419 -0.00340
Sb18 -0.00133 -0.00039 -0.00077
Sb19 0.00312 -0.00109 -0.00124
Sb20 0.00313 0.00071 -0.00141
Sb21 -0.00587 0.00547 0.00245
Sb22 -0.00096 -0.00066 -0.00255
Sb23 -0.00083 0.00077 0.00166
Sb24 0.00311 0.00098 -0.00177

O13 moved by 0.00132 0.01494 0.00000; energy -184165.932898
O1 0.00053 0.00007 0.00023
O2 0.00220 0.00109 -0.00399
O3 -0.00418 0.00582 -0.00628
O4 0.00128 0.00221 -0.00393
O5 -0.00094 0.00054 -0.00144
O6 0.00019 -0.00036 0.00097
O7 -0.00985 0.00152 0.00491
O8 -0.00117 -0.00023 -0.00033
O9 0.01595 0.00790 0.01031
O10 0.00065 -0.00125 -0.00049
O11 0.00208 -0.00240 0.00112
O12 0.01426 -0.00119 -0.00048
O13 -0.04521 -0.12458 -0.03806
O14 0.00379 0.01001 0.01502
O15 -0.00097 -0.00148 0.00005
O16 -0.00299 0.00839 0.00116
O17 0.00102 0.00156 0.00181
O18 -0.00422 -0.01386 0.00159
O19 -0.00332 -0.00077 0.00294
O20 -0.00061 -0.00010 0.00032
O21 -0.00035 -0.00007 0.00095
O22 0.00062 0.00047 -0.00116
O23 -0.00008 -0.00010 -0.00068
O24 -0.00110 0.00037 0.00031
O25 0.00185 0.00396 0.00083
O26 -0.00108 0.00070 0.00155
O27 -0.00221 -0.00123 -0.00005
O28 0.00081 -0.00013 0.00102
O29 0.00309 0.00002 0.00329
O30 0.00236 -0.00070 0.00134
O31 0.00217 0.00027 0.00228
O32 0.00005 -0.00028 0.00247
O33 0.00002 0.00023 0.00030
O34 -0.00044 0.00256 -0.00162
O35 -0.00014 -0.00105 -0.00048
O36 -0.00057 0.00066 -0.00122
O37 -0.00050 -0.00017 0.00243
O38 0.00115 -0.00179 0.00254
Zn1 -0.00004 -0.00814 0.00241
Zn2 -0.00051 0.00337 -0.00345
Sb1 -0.00353 -0.00120 0.00398
Sb2 0.00036 -0.00099 -0.00079
Sb3 -0.04301 0.03936 0.02173
Sb4 -0.00300 -0.00298 -0.00017
Sb5 0.00282 0.00135 0.00224
Sb6 -0.00285 0.00497 -0.00114
Sb7 -0.00329 -0.00128 0.00064
Sb8 0.00091 0.00017 -0.00043
Sb9 0.00740 0.00178 0.00288
Sb10 0.07164 0.08450 -0.00894
Sb11 -0.00565 0.00639 -0.00289
Sb12 0.00289 -0.00391 -0.00621
Sb13 -0.00049 -0.00242 -0.00076
Sb14 -0.00257 -0.00565 -0.00112
Sb15 0.00072 0.00054 -0.00352
Sb16 -0.00054 0.00108 0.00000
Sb17 0.00069 -0.00750 0.00505
Sb18 0.00113 0.00022 -0.00013
Sb19 -0.00017 -0.00214 -0.00172
Sb20 0.00079 0.00007 -0.00132
Sb21 0.00533 -0.00617 -0.00019
Sb22 -0.00297 -0.00084 -0.00277
Sb23 -0.00100 0.00029 -0.00085
Sb24 0.00079 0.00250 -0.00209

O13 moved by -0.00132 -0.01494 0.00000; energy -184165.932914
O1 0.00055 0.00102 0.00254
O2 -0.00306 -0.00082 -0.00026
O3 0.00382 -0.00417 0.00633
O4 0.00246 -0.00395 -0.00102
O5 -0.00322 -0.00122 0.00016
O6 -0.00034 -0.00079 0.00103
O7 0.00997 -0.00108 -0.00607
O8 -0.00171 0.00042 0.00009
O9 -0.01728 -0.00681 -0.01509
O10 -0.00208 0.00087 0.00199
O11 -0.00161 -0.00032 -0.00165
O12 -0.01550 0.00136 -0.00120
O13 0.03713 0.12257 0.03209
O14 -0.00190 -0.01188 -0.01433
O15 0.00064 -0.00007 0.00060
O16 0.00148 -0.00742 -0.00206
O17 0.00174 -0.00115 0.00263
O18 0.00289 0.01163 -0.00444
O19 0.00226 -0.00047 -0.00292
O20 -0.00094 -0.00005 0.00084
O21 0.00001 0.00029 0.00039
O22 0.00130 -0.00147 0.00063
O23 -0.00047 0.00063 -0.00065
O24 -0.00188 0.00018 0.00088
O25 -0.00040 0.00071 0.00008
O26 -0.00093 0.00083 0.00023
O27 0.00106 0.00094 0.00063
O28 -0.00001 0.00110 0.00002
O29 -0.00449 -0.00213 -0.00194
O30 0.00061 -0.00017 -0.00007
O31 0.00179 0.00036 0.00215
O32 -0.00022 -0.00087 -0.00015
O33 -0.00032 0.00027 0.00018
O34 0.00338 -0.00454 0.00065
O35 -0.00037 0.00220 -0.00004
O36 -0.00099 0.00023 0.00017
O37 0.00043 -0.00055 -0.00032
O38 -0.00109 0.00035 -0.00017
Zn1 0.00267 0.00761 -0.00150
Zn2 0.00019 -0.00202 0.00242
Sb1 -0.00030 0.00419 0.00195
Sb2 0.00072 -0.00078 -0.00371
Sb3 0.04635 -0.03830 -0.01992
Sb4 0.00415 0.00392 0.00261
Sb5 0.00118 -0.00056 -0.00376
Sb6 0.00581 -0.00359 0.00168
Sb7 -0.00126 0.00181 -0.00445
Sb8 0.00218 -0.00218 0.00199
Sb9 -0.00992 -0.00073 -0.00094
Sb10 -0.06677 -0.08430 0.01673
Sb11 0.00440 -0.00490 0.00352
Sb12 -0.00119 0.00647 0.00763
Sb13 0.00012 -0.00146 -0.00054
Sb14 0.00551 0.00640 0.00030
Sb15 0.00009 0.00006 -0.00153
Sb16 0.00012 0.00025 -0.00116
Sb17 -0.00538 0.00654 -0.00119
Sb18 0.00131 0.00044 -0.00190
Sb19 0.00192 0.00007 0.00004
Sb20 0.00082 0.00134 -0.00224
Sb21 -0.00291 0.00579 0.00069
Sb22 -0.00223 -0.00062 -0.00048
Sb23 0.00037 0.00051 0.00153
Sb24 -0.00068 -0.00199 0.00028

O13 moved by 0.00378 0.00517 0.01356; energy -184165.933017
O1 0.00208 0.00007 -0.00020
O2 0.00073 0.00014 -0.00428
O3 -0.00025 -0.00153 0.00006
O4 0.00186 0.00090 -0.00615
O5 -0.00046 -0.00050 -0.00171
O6 -0.00006 -0.00083 0.00114
O7 0.00395 -0.00221 -0.00544
O8 0.00241 0.00028 -0.00008
O9 0.00236 0.00356 -0.00083
O10 0.00025 -0.00089 0.00057
O11 0.00162 -0.00086 0.00060
O12 0.01691 -0.00171 -0.00741
O13 -0.02572 -0.08374 -0.08169
O14 0.00771 0.02199 0.01583
O15 -0.00002 -0.00144 0.00024
O16 -0.00188 0.00492 -0.00104
O17 0.00078 0.00135 0.00300
O18 0.00816 -0.00522 -0.00160
O19 -0.00376 0.00050 0.00337
O20 0.00013 -0.00026 0.00154
O21 0.00000 0.00047 0.00190
O22 0.00077 -0.00037 -0.00124
O23 0.00047 -0.00479 0.00268
O24 -0.00210 0.00040 0.00128
O25 0.00118 0.00290 0.00043
O26 -0.00107 0.00046 0.00223
O27 -0.00251 0.00008 0.00034
O28 0.00055 0.00030 0.00180
O29 0.00008 0.00056 0.00147
O30 0.00206 -0.00089 0.00253
O31 0.00230 0.00033 0.00346
O32 0.00014 0.00069 0.00347
O33 0.00019 0.00278 0.00437
O34 -0.00022 0.00215 -0.00109
O35 -0.00031 -0.00012 0.00095
O36 -0.00040 0.00036 -0.00133
O37 -0.00050 0.00052 0.00310
O38 0.00047 -0.00075 0.00416
Zn1 0.00162 -0.00298 0.00345
Zn2 -0.00120 0.00177 -0.00524
Sb1 -0.00237 0.00163 0.00423
Sb2 0.00103 -0.00038 -0.00258
Sb3 -0.06119 0.02954 0.05901
Sb4 -0.00181 -0.00349 0.00220
Sb5 0.00189 0.00091 -0.00195
Sb6 -0.00197 0.00271 0.00034
Sb7 -0.00287 0.00051 -0.00070
Sb8 -0.00225 -0.00015 -0.00450
Sb9 -0.00022 0.00559 0.00374
Sb10 0.04861 0.04397 0.02064
Sb11 -0.00287 -0.00102 -0.00223
Sb12 0.00281 -0.00528 -0.00458
Sb13 -0.00034 -0.00209 -0.00249
Sb14 -0.00025 -0.00187 0.00042
Sb15 -0.00024 -0.00043 -0.00474
Sb16 -0.00068 0.00095 -0.00248
Sb17 -0.00123 -0.00363 0.00499
Sb18 0.00022 0.00221 -0.00041
Sb19 0.00101 -0.00200 -0.00239
Sb20 0.00068 0.00078 -0.00219
Sb21 0.00602 -0.00686 0.00090
Sb22 -0.00303 -0.00091 -0.00466
Sb23 -0.00038 -0.00076 -0.00248
Sb24 0.00109 0.00165 -0.00279

O13 moved by -0.00378 -0.00517 -0.01356; energy -184165.933098
O1 -0.00103 0.00101 0.00299
O2 -0.00152 0.00014 0.00001
O3 -0.00016 0.00323 -0.00015
O4 0.00188 -0.00262 0.00117
O5 -0.00371 -0.00019 0.00044
O6 -0.00009 -0.00032 0.00087
O7 -0.00355 0.00262 0.00434
O8 -0.00536 -0.00010 -0.00013
O9 -0.00384 -0.00258 -0.00410
O10 -0.00169 0.00052 0.00096
O11 -0.00116 -0.00186 -0.00113
O12 -0.01835 0.00168 0.00565
O13 0.02127 0.08207 0.07758
O14 -0.00569 -0.02329 -0.01492
O15 -0.00031 -0.00010 0.00037
O16 0.00038 -0.00390 0.00018
O17 0.00196 -0.00092 0.00143
O18 -0.00931 0.00314 -0.00139
O19 0.00274 -0.00176 -0.00337
O20 -0.00168 0.00010 -0.00037
O21 -0.00034 -0.00026 -0.00056
O22 0.00117 -0.00063 0.00073
O23 -0.00104 0.00543 -0.00408
O24 -0.00089 0.00016 -0.00009
O25 0.00027 0.00177 0.00047
O26 -0.00096 0.00107 -0.00045
O27 0.00134 -0.00038 0.00024
O28 0.00026 0.00067 -0.00076
O29 -0.00151 -0.00267 -0.00014
O30 0.00091 0.00003 -0.00127
O31 0.00165 0.00030 0.00096
O32 -0.00031 -0.00185 -0.00116
O33 -0.00049 -0.00231 -0.00393
O34 0.00317 -0.00415 0.00015
O35 -0.00019 0.00125 -0.00148
O36 -0.00117 0.00053 0.00030
O37 0.00044 -0.00125 -0.00099
O38 -0.00041 -0.00069 -0.00180
Zn1 0.00099 0.00233 -0.00252
Zn2 0.00086 -0.00040 0.00417
Sb1 -0.00144 0.00140 0.00168
Sb2 0.00005 -0.00139 -0.00194
Sb3 0.06386 -0.02780 -0.05786
Sb4 0.00296 0.00448 0.00020
Sb5 0.00210 -0.00010 0.00048
Sb6 0.00499 -0.00136 0.00018
Sb7 -0.00168 0.00003 -0.00309
Sb8 0.00541 -0.00186 0.00613
Sb9 -0.00222 -0.00454 -0.00180
Sb10 -0.04703 -0.04530 -0.01380
Sb11 0.00163 0.00248 0.00289
Sb12 -0.00113 0.00789 0.00595
Sb13 -0.00001 -0.00179 0.00120
Sb14 0.00321 0.00263 -0.00123
Sb15 0.00106 0.00104 -0.00030
Sb16 0.00027 0.00038 0.00131
Sb17 -0.00348 0.00269 -0.00116
Sb18 0.00222 -0.00159 -0.00165
Sb19 0.00077 -0.00007 0.00073
Sb20 0.00093 0.00063 -0.00138
Sb21 -0.00354 0.00645 -0.00037
Sb22 -0.00217 -0.00055 0.00142
Sb23 -0.00027 0.00156 0.00318
Sb24 -0.00099 -0.00116 0.00097

O14 moved by 0.01500 0.00000 0.00001; energy -184165.933063
O1 0.00244 -0.00020 0.00123
O2 0.00040 0.00088 -0.00220
O3 -0.00164 0.00022 0.00014
O4 0.00004 -0.00402 0.00335
O5 0.00139 0.00070 -0.00212
O6 0.00009 -0.00045 0.00091
O7 0.00128 -0.00119 0.00112
O8 -0.00096 -0.00012 -0.00045
O9 0.02524 0.00761 -0.01094
O10 -0.00007 -0.00038 0.00019
O11 0.00147 -0.00188 -0.00003
O12 0.00263 0.00244 0.00462
O13 -0.00795 0.00345 0.00535
O14 -0.10672 0.05171 0.04271
O15 -0.00005 -0.00144 0.00133
O16 -0.00153 0.00043 0.00062
O17 0.00210 -0.00161 0.00103
O18 0.00477 -0.01251 -0.00586
O19 -0.00087 -0.00102 -0.00030
O20 -0.00052 -0.00008 0.00055
O21 0.00046 0.00075 -0.00151
O22 0.00050 -0.00022 0.00031
O23 -0.00032 0.00022 -0.00058
O24 -0.00095 -0.00020 -0.00020
O25 0.00348 0.00107 0.00179
O26 -0.00119 0.00099 0.00075
O27 0.01850 -0.01953 -0.01202
O28 0.00058 0.00049 0.00019
O29 0.00371 0.00169 0.00360
O30 0.00495 -0.00098 0.00206
O31 0.00353 0.00026 0.00271
O32 -0.00152 0.00064 0.00300
O33 -0.00035 0.00043 0.00065
O34 0.00129 -0.00104 -0.00002
O35 -0.00059 0.00095 0.00084
O36 -0.00029 0.00035 0.00041
O37 -0.00021 0.00043 0.00175
O38 0.01102 -0.00343 0.00763
Zn1 0.00176 0.00120 0.00031
Zn2 0.01201 -0.01197 0.01095
Sb1 -0.00532 0.00329 0.00035
Sb2 0.00011 -0.00094 -0.00129
Sb3 -0.00433 -0.00483 -0.00858
Sb4 -0.00164 -0.00086 0.00151
Sb5 0.00272 0.00155 -0.00121
Sb6 -0.00139 0.00212 0.00015
Sb7 -0.00405 0.00141 -0.00198
Sb8 0.00182 -0.00103 0.00017
Sb9 -0.00032 0.00562 -0.00041
Sb10 0.03871 -0.00767 -0.03449
Sb11 -0.00986 0.00366 -0.00276
Sb12 0.00158 0.00124 -0.00007
Sb13 -0.00013 -0.00169 0.00050
Sb14 -0.00383 -0.00830 -0.00190
Sb15 0.00197 0.00064 -0.00211
Sb16 -0.00228 -0.00038 0.00008
Sb17 -0.00042 -0.00124 -0.00035
Sb18 0.00148 0.00051 -0.00154
Sb19 -0.00570 0.00058 0.00290
Sb20 0.00014 0.00082 -0.00192
Sb21 0.01884 -0.00901 -0.00448
Sb22 -0.00529 0.00024 -0.00595
Sb23 -0.00039 -0.00090 -0.00023
Sb24 -0.00033 0.00051 -0.00031

O14 moved by -0.01500 0.00000 -0.00001; energy -184165.933038
O1 -0.00139 0.00127 0.00157
O2 -0.00118 -0.00063 -0.00207
O3 0.00123 0.00147 -0.00018
O4 0.00371 0.00227 -0.00821
O5 -0.00554 -0.00135 0.00082
O6 -0.00025 -0.00071 0.00108
O7 -0.00097 0.00179 -0.00235
O8 -0.00193 0.00031 0.00020
O9 -0.02588 -0.00632 0.00577
O10 -0.00139 0.00001 0.00132
O11 -0.00103 -0.00085 -0.00051
O12 -0.00389 -0.00251 -0.00647
O13 0.00610 -0.00352 -0.01074
O14 0.10818 -0.05297 -0.04126
O15 -0.00031 -0.00011 -0.00069
O16 0.00001 0.00063 -0.00145
O17 0.00076 0.00199 0.00341
O18 -0.00601 0.01022 0.00269
O19 -0.00022 -0.00023 0.00033
O20 -0.00101 -0.00007 0.00062
O21 -0.00079 -0.00052 0.00289
O22 0.00147 -0.00076 -0.00083
O23 -0.00024 0.00034 -0.00078
O24 -0.00202 0.00076 0.00139
O25 -0.00201 0.00364 -0.00087
O26 -0.00079 0.00053 0.00098
O27 -0.02014 0.01977 0.01280
O28 0.00022 0.00047 0.00085
O29 -0.00509 -0.00376 -0.00221
O30 -0.00197 0.00010 -0.00075
O31 0.00042 0.00037 0.00174
O32 0.00133 -0.00182 -0.00075
O33 0.00005 0.00004 -0.00021
O34 0.00164 -0.00091 -0.00092
O35 0.00008 0.00023 -0.00138
O36 -0.00127 0.00056 -0.00149
O37 0.00012 -0.00114 0.00038
O38 -0.01093 0.00196 -0.00510
Zn1 0.00083 -0.00179 0.00063
Zn2 -0.01251 0.01301 -0.01155
Sb1 0.00147 -0.00040 0.00560
Sb2 0.00098 -0.00083 -0.00322
Sb3 0.00700 0.00710 0.01113
Sb4 0.00280 0.00190 0.00089
Sb5 0.00130 -0.00074 -0.00032
Sb6 0.00445 -0.00077 0.00045
Sb7 -0.00053 -0.00084 -0.00186
Sb8 0.00128 -0.00098 0.00147
Sb9 -0.00209 -0.00456 0.00233
Sb10 -0.03952 0.00427 0.04075
Sb11 0.00860 -0.00216 0.00331
Sb12 0.00016 0.00129 0.00137
Sb13 -0.00024 -0.00216 -0.00177
Sb14 0.00677 0.00892 0.00107
Sb15 -0.00119 -0.00005 -0.00292
Sb16 0.00182 0.00172 -0.00129
Sb17 -0.00428 0.00028 0.00415
Sb18 0.00092 0.00013 -0.00047
Sb19 0.00738 -0.00270 -0.00461
Sb20 0.00148 0.00060 -0.00164
Sb21 -0.01632 0.00819 0.00481
Sb22 0.00010 -0.00171 0.00265
Sb23 -0.00021 0.00170 0.00092
Sb24 0.00046 -0.00001 -0.00151

O14 moved by 0.00132 0.01494 0.00000; energy -184165.932275
O1 -0.00205 0.00170 -0.00069
O2 -0.00141 0.00286 -0.00353
O3 0.00208 0.00484 0.00098
O4 0.00362 0.01331 -0.01931
O5 -0.00244 -0.00084 -0.00119
O6 0.00038 -0.00035 0.00129
O7 0.00076 -0.00562 0.00088
O8 -0.00134 -0.00009 0.00151
O9 0.00437 -0.00636 -0.00576
O10 -0.00024 -0.00031 0.00212
O11 0.00069 -0.00087 0.00074
O12 0.00309 0.00303 0.00350
O13 0.00870 0.01026 0.01603
O14 0.04485 -0.21658 -0.04592
O15 -0.00125 0.00050 -0.00105
O16 0.00046 0.00392 -0.00434
O17 -0.00704 0.00831 0.00512
O18 -0.01304 0.01490 0.00868
O19 -0.00055 0.00000 0.00107
O20 -0.00101 0.00003 -0.00031
O21 0.00022 -0.00182 -0.00014
O22 -0.00054 -0.00106 -0.00250
O23 -0.00006 -0.00023 -0.00039
O24 -0.00325 0.00134 0.00247
O25 -0.00128 0.00433 -0.00097
O26 -0.00349 0.00024 0.00714
O27 -0.02115 0.00190 0.00372
O28 0.00069 0.00028 0.00175
O29 -0.00407 -0.00434 -0.00102
O30 -0.00037 -0.00026 -0.00016
O31 0.00134 0.00019 0.00120
O32 0.00067 -0.00442 -0.00038
O33 0.00008 0.00043 0.00125
O34 0.00100 0.00056 -0.00211
O35 -0.00144 0.01269 -0.00804
O36 -0.00114 0.00038 -0.00206
O37 0.00027 -0.00156 0.00065
O38 -0.00741 -0.00103 -0.00354
Zn1 0.00126 -0.00999 0.00139
Zn2 -0.00330 0.01660 -0.00186
Sb1 0.00090 0.00455 0.00733
Sb2 0.00090 -0.00068 -0.00379
Sb3 -0.01376 0.00471 -0.00371
Sb4 0.00040 -0.00277 0.00178
Sb5 0.00264 -0.00683 -0.00243
Sb6 0.00062 0.00197 -0.00212
Sb7 0.00155 -0.00417 0.00283
Sb8 0.00107 -0.00076 -0.00173
Sb9 -0.00101 -0.00953 0.00258
Sb10 0.00487 0.02592 -0.00053
Sb11 0.00367 0.00652 -0.00028
Sb12 0.00068 -0.00102 0.00090
Sb13 -0.00019 -0.00612 -0.00638
Sb14 0.00186 0.00142 0.00029
Sb15 -0.00087 0.00433 -0.00425
Sb16 -0.00099 0.00098 0.00119
Sb17 -0.00549 -0.00214 0.01193
Sb18 0.00175 -0.00024 0.00148
Sb19 0.01038 -0.00176 -0.00459
Sb20 0.00092 -0.00008 -0.00109
Sb21 -0.00525 0.13706 0.04619
Sb22 -0.00043 -0.00124 0.00215
Sb23 -0.00089 0.00230 -0.00131
Sb24 0.00002 0.00065 -0.00265

O14 moved by -0.00132 -0.01494 0.00000; energy -184165.932356
O1 0.00310 -0.00062 0.00346
O2 0.00060 -0.00255 -0.00076
O3 -0.00244 -0.00311 -0.00103
O4 0.00012 -0.01453 0.01413
O5 -0.00178 0.00015 -0.00008
O6 -0.00054 -0.00081 0.00071
O7 -0.00043 0.00618 -0.00210
O8 -0.00157 0.00027 -0.00172
O9 -0.00594 0.00720 0.00091
O10 -0.00122 -0.00006 -0.00057
O11 -0.00025 -0.00184 -0.00128
O12 -0.00430 -0.00303 -0.00522
O13 -0.01067 -0.01042 -0.02187
O14 -0.04061 0.20359 0.04178
O15 0.00092 -0.00204 0.00166
O16 -0.00195 -0.00280 0.00342
O17 0.00972 -0.00781 -0.00064
O18 0.01194 -0.01705 -0.01192
O19 -0.00051 -0.00123 -0.00103
O20 -0.00054 -0.00018 0.00148
O21 -0.00055 0.00202 0.00148
O22 0.00248 0.00005 0.00195
O23 -0.00049 0.00078 -0.00095
O24 0.00024 -0.00077 -0.00125
O25 0.00270 0.00036 0.00186
O26 0.00146 0.00126 -0.00531
O27 0.01956 -0.00212 -0.00308
O28 0.00012 0.00068 -0.00069
O29 0.00258 0.00220 0.00234
O30 0.00330 -0.00061 0.00143
O31 0.00260 0.00044 0.00323
O32 -0.00083 0.00319 0.00264
O33 -0.00037 0.00006 -0.00079
O34 0.00193 -0.00249 0.00113
O35 0.00090 -0.01159 0.00757
O36 -0.00043 0.00052 0.00097
O37 -0.00035 0.00084 0.00147
O38 0.00734 -0.00036 0.00588
Zn1 0.00137 0.00923 -0.00042
Zn2 0.00351 -0.01532 0.00185
Sb1 -0.00466 -0.00160 -0.00134
Sb2 0.00020 -0.00107 -0.00075
Sb3 0.01639 -0.00256 0.00609
Sb4 0.00076 0.00375 0.00064
Sb5 0.00133 0.00759 0.00090
Sb6 0.00244 -0.00063 0.00266
Sb7 -0.00608 0.00468 -0.00661
Sb8 0.00204 -0.00124 0.00333
Sb9 -0.00146 0.01052 -0.00060
Sb10 -0.00557 -0.02884 0.00817
Sb11 -0.00481 -0.00506 0.00092
Sb12 0.00104 0.00351 0.00044
Sb13 -0.00015 0.00222 0.00502
Sb14 0.00115 -0.00059 -0.00107
Sb15 0.00166 -0.00370 -0.00082
Sb16 0.00057 0.00033 -0.00238
Sb17 0.00074 0.00119 -0.00795
Sb18 0.00067 0.00088 -0.00350
Sb19 -0.00852 -0.00037 0.00283
Sb20 0.00071 0.00149 -0.00247
Sb21 0.00524 -0.12637 -0.04163
Sb22 -0.00473 -0.00024 -0.00537
Sb23 0.00025 -0.00147 0.00199
Sb24 0.00010 -0.00016 0.00081

O14 moved by 0.00378 0.00517 0.01356; energy -184165.932275
O1 -0.00148 0.00163 -0.00137
O2 -0.00025 0.00206 -0.00436
O3 0.00113 0.00338 -0.00420
O4 0.00498 -0.00668 -0.02404
O5 -0.00170 -0.00126 -0.00112
O6 -0.00012 -0.00135 0.00189
O7 0.00228 -0.00554 0.00172
O8 -0.00215 0.00030 0.00316
O9 -0.00350 -0.00536 -0.01106
O10 -0.00116 0.00046 0.00556
O11 0.00059 -0.00007 0.00142
O12 0.00347 0.00352 0.00326
O13 0.01545 0.01601 0.01200
O14 0.02808 -0.10472 -0.20046
O15 0.00036 0.00093 -0.00517
O16 0.00054 0.00115 -0.00076
O17 -0.00765 0.00770 0.00408
O18 -0.01100 0.01820 -0.00963
O19 -0.00053 0.00107 0.00262
O20 -0.00056 -0.00056 0.00224
O21 -0.00352 -0.00182 0.00365
O22 0.00127 -0.00221 -0.00004
O23 0.00000 -0.00103 0.00105
O24 -0.00483 0.00106 0.00319
O25 -0.00149 0.00364 -0.00150
O26 -0.00405 0.00189 0.00509
O27 -0.01351 -0.00155 -0.00372
O28 0.00256 0.00109 0.00392
O29 -0.00455 -0.00316 -0.00260
O30 0.00233 -0.00064 -0.00121
O31 0.00217 0.00023 0.00362
O32 0.00292 0.00619 0.01472
O33 0.00044 0.00384 0.00514
O34 0.00108 0.00007 0.00059
O35 0.00187 -0.00250 0.00100
O36 -0.00079 -0.00026 0.00022
O37 0.00144 -0.00093 0.00338
O38 0.01190 -0.00417 0.00137
Zn1 0.00145 -0.00493 0.00336
Zn2 0.00450 -0.01290 0.03045
Sb1 -0.00173 0.00611 0.00499
Sb2 0.00094 0.00055 -0.00699
Sb3 -0.01859 0.00230 0.00064
Sb4 -0.00035 -0.00313 0.00144
Sb5 -0.00007 0.00003 0.00478
Sb6 0.00296 0.00081 -0.00362
Sb7 0.00066 -0.00333 0.00436
Sb8 0.00078 -0.00133 -0.00576
Sb9 -0.00136 -0.01199 0.00527
Sb10 -0.02169 0.01668 0.10737
Sb11 0.00113 0.00359 0.01070
Sb12 0.00017 -0.00089 -0.00289
Sb13 0.00167 -0.00539 -0.00631
Sb14 0.00362 0.00357 0.00193
Sb15 0.00358 -0.00053 -0.00807
Sb16 0.00272 0.00363 -0.00103
Sb17 -0.00543 0.00061 0.00573
Sb18 0.00040 0.00124 -0.00341
Sb19 0.00942 -0.00143 -0.00232
Sb20 0.00118 0.00133 -0.00399
Sb21 0.00437 0.07841 0.06410
Sb22 -0.00472 0.00037 -0.00425
Sb23 -0.00703 -0.00271 -0.00447
Sb24 -0.00060 -0.00128 -0.00571

O14 moved by -0.00378 -0.00517 -0.01356; energy -184165.932254
O1 0.00254 -0.00056 0.00417
O2 -0.00054 -0.00179 0.00009
O3 -0.00154 -0.00168 0.00416
O4 -0.00116 0.00476 0.01903
O5 -0.00251 0.00059 -0.00013
O6 -0.00003 0.00021 0.00011
O7 -0.00200 0.00615 -0.00293
O8 -0.00076 -0.00012 -0.00341
O9 0.00185 0.00636 0.00628
O10 -0.00027 -0.00084 -0.00408
O11 -0.00013 -0.00267 -0.00196
O12 -0.00470 -0.00354 -0.00496
O13 -0.01758 -0.01672 -0.01807
O14 -0.03012 0.10373 0.20584
O15 -0.00071 -0.00249 0.00583
O16 -0.00207 -0.00009 -0.00007
O17 0.01038 -0.00728 0.00036
O18 0.00977 -0.02042 0.00676
O19 -0.00054 -0.00234 -0.00261
O20 -0.00098 0.00040 -0.00108
O21 0.00315 0.00202 -0.00229
O22 0.00067 0.00123 -0.00050
O23 -0.00056 0.00160 -0.00242
O24 0.00186 -0.00051 -0.00202
O25 0.00295 0.00101 0.00242
O26 0.00204 -0.00037 -0.00336
O27 0.01251 0.00110 0.00415
O28 -0.00176 -0.00013 -0.00289
O29 0.00314 0.00107 0.00395
O30 0.00063 -0.00023 0.00249
O31 0.00177 0.00040 0.00080
O32 -0.00304 -0.00724 -0.01212
O33 -0.00073 -0.00335 -0.00469
O34 0.00186 -0.00204 -0.00155
O35 -0.00234 0.00379 -0.00160
O36 -0.00077 0.00117 -0.00129
O37 -0.00151 0.00020 -0.00126
O38 -0.01186 0.00270 0.00101
Zn1 0.00116 0.00434 -0.00240
Zn2 -0.00396 0.01253 -0.02910
Sb1 -0.00208 -0.00323 0.00092
Sb2 0.00013 -0.00233 0.00252
Sb3 0.02142 -0.00013 0.00157
Sb4 0.00150 0.00415 0.00095
Sb5 0.00408 0.00070 -0.00632
Sb6 0.00004 0.00056 0.00419
Sb7 -0.00522 0.00390 -0.00817
Sb8 0.00235 -0.00068 0.00741
Sb9 -0.00109 0.01309 -0.00334
Sb10 0.02483 -0.02159 -0.10772
Sb11 -0.00231 -0.00218 -0.01009
Sb12 0.00158 0.00345 0.00422
Sb13 -0.00203 0.00152 0.00502
Sb14 -0.00064 -0.00278 -0.00274
Sb15 -0.00273 0.00111 0.00304
Sb16 -0.00316 -0.00229 -0.00014
Sb17 0.00075 -0.00162 -0.00194
Sb18 0.00202 -0.00060 0.00140
Sb19 -0.00769 -0.00065 0.00065
Sb20 0.00044 0.00007 0.00043
Sb21 -0.00294 -0.07495 -0.06269
Sb22 -0.00045 -0.00184 0.00102
Sb23 0.00636 0.00351 0.00517
Sb24 0.00071 0.00180 0.00392

O15 moved by 0.01500 0.00000 0.00001; energy -184165.932042
O1 0.01670 0.00002 -0.02600
O2 0.01117 -0.00255 -0.01311
O3 0.04869 0.01222 0.02421
O4 0.00253 0.00144 -0.00172
O5 -0.00181 -0.00046 -0.00139
O6 -0.00013 -0.00061 0.00073
O7 0.00048 0.00020 -0.00099
O8 -0.00033 0.00049 -0.00113
O9 -0.00252 -0.00018 -0.00306
O10 -0.00138 0.00006 0.00026
O11 -0.00128 0.00076 -0.00215
O12 0.00040 0.00258 -0.00096
O13 0.00039 -0.00093 -0.00257
O14 0.00101 -0.00213 0.00111
O15 -0.24008 -0.02677 0.02627
O16 -0.00015 0.00068 0.00151
O17 0.01020 -0.00716 0.00740
O18 -0.00405 -0.00329 0.00070
O19 -0.00072 -0.00089 0.00072
O20 0.00063 -0.00040 0.00065
O21 0.00131 0.00040 0.00089
O22 0.00110 -0.00032 -0.00132
O23 0.00014 0.00045 -0.00411
O24 0.00089 0.00025 0.00163
O25 0.00556 -0.00616 0.00113
O26 0.00003 0.00056 0.00211
O27 0.00220 -0.00098 -0.00014
O28 -0.00027 0.00066 0.00022
O29 -0.00157 -0.00112 0.00091
O30 0.00185 -0.00050 0.00198
O31 0.00296 0.00003 0.00222
O32 -0.00025 -0.00175 0.00041
O33 -0.00020 0.00083 -0.00006
O34 0.00123 -0.00090 0.00022
O35 0.00403 -0.01338 -0.00743
O36 -0.00008 0.00030 -0.00193
O37 -0.00073 0.00148 0.00091
O38 -0.00243 0.00039 0.00249
Zn1 -0.00896 -0.00556 -0.00661
Zn2 0.00255 0.00723 -0.00209
Sb1 -0.00315 0.00228 0.00470
Sb2 0.00104 -0.00093 -0.00232
Sb3 -0.00196 0.00067 0.00102
Sb4 -0.00088 -0.00209 0.00724
Sb5 0.13517 0.03325 -0.05571
Sb6 0.00159 -0.00092 0.00172
Sb7 -0.02429 0.01310 0.00567
Sb8 0.00074 -0.00240 0.00227
Sb9 0.04974 0.00134 0.04154
Sb10 -0.00007 -0.00014 0.00299
Sb11 0.00088 -0.00342 0.00003
Sb12 0.00081 0.00165 0.00004
Sb13 -0.00425 -0.00390 -0.00531
Sb14 0.00482 0.00336 0.00182
Sb15 -0.00087 0.00081 -0.00168
Sb16 -0.00521 0.00146 -0.00169
Sb17 -0.00186 -0.00102 0.00096
Sb18 0.00062 0.00121 0.00248
Sb19 -0.00146 0.00337 -0.00393
Sb20 0.00046 0.00095 -0.00118
Sb21 -0.00137 -0.00016 0.00116
Sb22 -0.00235 -0.00269 -0.00400
Sb23 0.00146 -0.00106 0.00103
Sb24 0.00128 0.00030 -0.00082

O15 moved by -0.01500 0.00000 -0.00001; energy -184165.931995
O1 -0.01536 0.00109 0.02826
O2 -0.01192 0.00280 0.00855
O3 -0.05098 -0.01079 -0.02503
O4 0.00124 -0.00321 -0.00325
O5 -0.00242 -0.00020 0.00014
O6 -0.00003 -0.00054 0.00128
O7 -0.00015 0.00039 -0.00022
O8 -0.00257 -0.00030 0.00091
O9 0.00107 0.00125 -0.00180
O10 -0.00008 -0.00044 0.00126
O11 0.00168 -0.00346 0.00160
O12 -0.00159 -0.00255 -0.00076
O13 -0.00223 0.00092 -0.00286
O14 0.00075 0.00007 -0.00084
O15 0.25018 0.02796 -0.03143
O16 -0.00129 0.00041 -0.00239
O17 -0.00735 0.00740 -0.00285
O18 0.00279 0.00085 -0.00357
O19 -0.00034 -0.00037 -0.00059
O20 -0.00216 0.00025 0.00055
O21 -0.00164 -0.00015 0.00047
O22 0.00088 -0.00067 0.00080
O23 -0.00069 0.00010 0.00276
O24 -0.00390 0.00031 -0.00042
O25 -0.00404 0.01066 -0.00023
O26 -0.00204 0.00093 -0.00032
O27 -0.00329 0.00070 0.00072
O28 0.00107 0.00029 0.00083
O29 0.00011 -0.00097 0.00041
O30 0.00109 -0.00035 -0.00070
O31 0.00098 0.00060 0.00223
O32 0.00009 0.00059 0.00188
O33 -0.00009 -0.00034 0.00052
O34 0.00170 -0.00104 -0.00116
O35 -0.00461 0.01463 0.00700
O36 -0.00149 0.00060 0.00087
O37 0.00064 -0.00217 0.00123
O38 0.00241 -0.00184 -0.00013
Zn1 0.01155 0.00502 0.00764
Zn2 -0.00290 -0.00587 0.00112
Sb1 -0.00065 0.00065 0.00124
Sb2 0.00006 -0.00084 -0.00222
Sb3 0.00462 0.00146 0.00135
Sb4 0.00212 0.00304 -0.00484
Sb5 -0.14077 -0.03488 0.06154
Sb6 0.00146 0.00227 -0.00117
Sb7 0.01962 -0.01232 -0.00924
Sb8 0.00236 0.00040 -0.00066
Sb9 -0.05163 -0.00007 -0.04008
Sb10 -0.00074 -0.00267 0.00444
Sb11 -0.00201 0.00487 0.00064
Sb12 0.00088 0.00085 0.00124
Sb13 0.00390 0.00004 0.00392
Sb14 -0.00177 -0.00267 -0.00263
Sb15 0.00166 -0.00021 -0.00338
Sb16 0.00479 -0.00018 0.00045
Sb17 -0.00287 0.00004 0.00287
Sb18 0.00179 -0.00055 -0.00453
Sb19 0.00325 -0.00538 0.00223
Sb20 0.00118 0.00045 -0.00241
Sb21 0.00372 -0.00013 -0.00064
Sb22 -0.00282 0.00119 0.00072
Sb23 -0.00211 0.00186 -0.00033
Sb24 -0.00113 0.00023 -0.00105

O15 moved by 0.00132 0.01494 0.00000; energy -184165.933374
O1 0.00491 -0.00186 -0.00521
O2 0.00117 -0.00040 -0.00288
O3 0.00324 -0.00722 0.00344
O4 0.00200 -0.00042 -0.00233
O5 -0.00424 0.00045 0.00041
O6 -0.00015 -0.00090 0.00070
O7 -0.00009 0.00117 -0.00097
O8 -0.00106 0.00034 -0.00102
O9 -0.00058 0.00523 -0.00251
O10 -0.00089 -0.00006 0.00032
O11 -0.00011 -0.00121 -0.00066
O12 -0.00069 0.00030 -0.00118
O13 -0.00203 -0.00071 -0.00287
O14 0.00021 0.00022 0.00182
O15 -0.04930 -0.05969 0.02738
O16 -0.00047 0.00090 0.00005
O17 0.00294 -0.00112 0.00327
O18 -0.00831 0.01148 -0.02198
O19 -0.00026 -0.00087 0.00090
O20 -0.00060 -0.00041 0.00125
O21 0.00002 0.00064 0.00080
O22 0.00090 -0.00043 -0.00022
O23 -0.00022 -0.00004 -0.00288
O24 0.00084 0.00016 0.00031
O25 -0.00480 0.00532 0.00060
O26 -0.00114 0.00174 0.00099
O27 -0.00106 0.00040 0.00066
O28 0.00040 0.00086 0.00039
O29 -0.00057 0.00235 0.00091
O30 0.00256 -0.00072 0.00091
O31 0.00347 0.00032 0.00327
O32 -0.00041 -0.00017 0.00147
O33 -0.00026 0.00093 -0.00001
O34 0.00136 -0.00090 0.00009
O35 -0.01091 -0.01034 0.00743
O36 -0.00072 0.00012 -0.00025
O37 -0.00034 0.00179 0.00154
O38 0.00129 0.00467 0.00316
Zn1 -0.00005 -0.00126 -0.00040
Zn2 0.00323 -0.00233 -0.00243
Sb1 -0.00075 0.00080 0.00252
Sb2 0.00028 -0.00055 -0.00110
Sb3 0.00162 0.00078 0.00147
Sb4 0.00038 -0.00004 0.00232
Sb5 0.05527 0.04466 -0.02889
Sb6 0.00120 0.00034 0.00144
Sb7 -0.00230 0.00761 -0.00225
Sb8 0.00149 -0.00174 0.00181
Sb9 0.00822 0.02464 0.01823
Sb10 0.00255 -0.00388 0.00263
Sb11 -0.00452 -0.00678 0.00221
Sb12 0.00059 0.00104 0.00012
Sb13 -0.00252 -0.00338 -0.00179
Sb14 0.00240 -0.00424 -0.00074
Sb15 0.00044 -0.00061 -0.00245
Sb16 -0.00085 0.00068 -0.00108
Sb17 -0.00226 -0.00085 0.00179
Sb18 0.00116 0.00179 -0.00123
Sb19 0.00160 -0.00319 0.00021
Sb20 0.00045 0.00132 -0.00264
Sb21 0.00142 -0.00192 -0.00051
Sb22 -0.00580 -0.00249 -0.00600
Sb23 0.00035 -0.00242 0.00054
Sb24 0.00028 0.00006 -0.00097

O15 moved by -0.00132 -0.01494 0.00000; energy -184165.933403
O1 -0.00390 0.00291 0.00800
O2 -0.00193 0.00069 -0.00138
O3 -0.00343 0.00908 -0.00342
O4 0.00175 -0.00128 -0.00261
O5 0.00012 -0.00112 -0.00172
O6 0.00000 -0.00025 0.00130
O7 0.00041 -0.00059 -0.00024
O8 -0.00184 -0.00015 0.00078
O9 -0.00084 -0.00421 -0.00235
O10 -0.00055 -0.00032 0.00119
O11 0.00056 -0.00153 0.00013
O12 -0.00051 -0.00032 -0.00054
O13 0.00010 0.00066 -0.00253
O14 0.00152 -0.00224 -0.00148
O15 0.04844 0.05704 -0.02766
O16 -0.00104 0.00020 -0.00088
O17 -0.00018 0.00156 0.00115
O18 0.00686 -0.01333 0.01864
O19 -0.00082 -0.00039 -0.00084
O20 -0.00094 0.00025 -0.00008
O21 -0.00035 -0.00042 0.00054
O22 0.00105 -0.00055 -0.00031
O23 -0.00034 0.00059 0.00153
O24 -0.00383 0.00040 0.00088
O25 0.00636 -0.00071 0.00028
O26 -0.00087 -0.00021 0.00078
O27 -0.00004 -0.00066 -0.00006
O28 0.00041 0.00010 0.00066
O29 -0.00082 -0.00443 0.00046
O30 0.00042 -0.00016 0.00038
O31 0.00049 0.00030 0.00117
O32 0.00022 -0.00099 0.00084
O33 -0.00004 -0.00044 0.00048
O34 0.00157 -0.00104 -0.00104
O35 0.01033 0.01155 -0.00790
O36 -0.00084 0.00079 -0.00082
O37 0.00025 -0.00249 0.00061
O38 -0.00125 -0.00598 -0.00071
Zn1 0.00262 0.00058 0.00131
Zn2 -0.00348 0.00365 0.00139
Sb1 -0.00310 0.00211 0.00342
Sb2 0.00080 -0.00122 -0.00342
Sb3 0.00107 0.00140 0.00087
Sb4 0.00078 0.00105 0.00004
Sb5 -0.05126 -0.04323 0.02766
Sb6 0.00182 0.00104 -0.00088
Sb7 -0.00229 -0.00710 -0.00151
Sb8 0.00162 -0.00026 -0.00019
Sb9 -0.01026 -0.02348 -0.01538
Sb10 -0.00321 0.00103 0.00476
Sb11 0.00324 0.00820 -0.00156
Sb12 0.00115 0.00148 0.00117
Sb13 0.00219 -0.00049 0.00049
Sb14 0.00053 0.00494 -0.00007
Sb15 0.00037 0.00122 -0.00261
Sb16 0.00040 0.00065 -0.00012
Sb17 -0.00243 -0.00016 0.00205
Sb18 0.00126 -0.00115 -0.00080
Sb19 0.00012 0.00111 -0.00192
Sb20 0.00117 0.00009 -0.00093
Sb21 0.00097 0.00155 0.00101
Sb22 0.00057 0.00102 0.00266
Sb23 -0.00099 0.00321 0.00013
Sb24 -0.00016 0.00046 -0.00086

O15 moved by 0.00378 0.00517 0.01356; energy -184165.932351
O1 -0.01554 0.00073 0.01280
O2 0.00176 -0.00055 -0.00770
O3 0.03224 0.00689 -0.01082
O4 0.00236 0.00062 -0.00417
O5 -0.00378 0.00029 0.00017
O6 0.00034 -0.00008 0.00253
O7 0.00032 -0.00003 -0.00030
O8 -0.00240 -0.00046 0.00215
O9 -0.00253 0.00158 -0.00365
O10 0.00018 -0.00158 0.00233
O11 -0.00074 -0.00339 0.00216
O12 -0.00123 -0.00157 -0.00104
O13 0.00177 -0.00095 -0.00338
O14 0.00158 -0.00214 -0.00429
O15 -0.04338 -0.00509 -0.20564
O16 0.00310 0.00301 0.00283
O17 0.00112 -0.00184 0.00095
O18 0.00138 -0.02189 -0.00355
O19 -0.00009 -0.00191 0.00707
O20 -0.00067 0.00026 0.00320
O21 -0.00039 0.00146 0.00144
O22 0.00293 -0.00050 0.00213
O23 0.00015 0.00001 0.00124
O24 -0.00515 -0.00005 0.00174
O25 -0.00155 0.00240 -0.00258
O26 -0.00115 -0.00124 0.00067
O27 -0.00076 -0.00048 -0.00080
O28 0.00175 -0.00029 0.00250
O29 -0.00253 -0.00001 -0.00142
O30 0.00102 0.00066 -0.00167
O31 0.00428 0.00099 0.00506
O32 -0.00019 0.00078 0.00186
O33 -0.00001 0.00026 0.00198
O34 0.00131 -0.00022 0.00251
O35 -0.01099 0.00902 0.00571
O36 -0.00093 0.00017 0.00142
O37 -0.00010 0.00285 0.00390
O38 0.00229 0.00398 -0.00170
Zn1 -0.00222 -0.00276 0.00022
Zn2 0.00064 -0.00641 0.00352
Sb1 -0.00127 0.00121 0.00223
Sb2 0.00031 -0.00005 -0.00623
Sb3 -0.00019 0.00227 0.00278
Sb4 0.00615 0.00089 -0.00318
Sb5 -0.01169 -0.00497 0.04185
Sb6 0.00220 0.00320 -0.00216
Sb7 0.00070 0.00274 0.01209
Sb8 0.00157 -0.00047 -0.00175
Sb9 0.03997 0.01580 0.14976
Sb10 -0.00602 0.00515 0.00377
Sb11 0.00113 -0.00080 0.00946
Sb12 -0.00097 0.00060 -0.00468
Sb13 0.00316 0.00133 0.00019
Sb14 0.00491 -0.00169 0.00123
Sb15 0.00037 -0.00016 -0.00468
Sb16 0.00289 -0.00174 -0.00168
Sb17 -0.00366 -0.00334 -0.00028
Sb18 0.00005 0.00072 -0.00602
Sb19 0.00250 0.00009 0.00161
Sb20 0.00090 0.00017 -0.00576
Sb21 0.00062 0.00012 0.00406
Sb22 -0.00734 -0.00591 -0.00496
Sb23 -0.00108 0.00031 -0.00130
Sb24 0.00056 0.00197 -0.00580

O15 moved by -0.00378 -0.00517 -0.01356; energy -184165.932285
O1 0.01690 0.00037 -0.01034
O2 -0.00252 0.00083 0.00350
O3 -0.03312 -0.00505 0.01088
O4 0.00138 -0.00235 -0.00075
O5 -0.00039 -0.00096 -0.00144
O6 -0.00049 -0.00108 -0.00054
O7 0.00000 0.00062 -0.00091
O8 -0.00049 0.00066 -0.00241
O9 0.00114 -0.00051 -0.00120
O10 -0.00163 0.00122 -0.00083
O11 0.00122 0.00069 -0.00272
O12 0.00005 0.00158 -0.00067
O13 -0.00372 0.00093 -0.00201
O14 0.00014 0.00013 0.00465
O15 0.04675 0.00194 0.22049
O16 -0.00466 -0.00195 -0.00369
O17 0.00161 0.00231 0.00348
O18 -0.00272 0.02004 0.00071
O19 -0.00101 0.00068 -0.00710
O20 -0.00085 -0.00043 -0.00205
O21 0.00006 -0.00124 -0.00011
O22 -0.00100 -0.00049 -0.00267
O23 -0.00071 0.00054 -0.00267
O24 0.00225 0.00061 -0.00057
O25 0.00297 0.00231 0.00351
O26 -0.00087 0.00280 0.00110
O27 -0.00036 0.00022 0.00141
O28 -0.00095 0.00127 -0.00147
O29 0.00115 -0.00207 0.00278
O30 0.00198 -0.00154 0.00295
O31 -0.00027 -0.00037 -0.00062
O32 0.00001 -0.00195 0.00043
O33 -0.00030 0.00023 -0.00154
O34 0.00162 -0.00173 -0.00345
O35 0.01031 -0.00804 -0.00626
O36 -0.00062 0.00073 -0.00250
O37 0.00000 -0.00348 -0.00178
O38 -0.00229 -0.00538 0.00410
Zn1 0.00483 0.00212 0.00070
Zn2 -0.00092 0.00782 -0.00455
Sb1 -0.00256 0.00170 0.00369
Sb2 0.00075 -0.00172 0.00173
Sb3 0.00289 -0.00011 -0.00046
Sb4 -0.00506 0.00013 0.00559
Sb5 0.01599 0.00594 -0.04358
Sb6 0.00080 -0.00187 0.00274
Sb7 -0.00523 -0.00223 -0.01599
Sb8 0.00154 -0.00155 0.00339
Sb9 -0.04609 -0.01362 -0.16159
Sb10 0.00539 -0.00809 0.00368
Sb11 -0.00239 0.00227 -0.00887
Sb12 0.00275 0.00193 0.00602
Sb13 -0.00356 -0.00525 -0.00150
Sb14 -0.00198 0.00235 -0.00207
Sb15 0.00044 0.00076 -0.00035
Sb16 -0.00338 0.00309 0.00051
Sb17 -0.00101 0.00240 0.00411
Sb18 0.00238 -0.00005 0.00404
Sb19 -0.00078 -0.00221 -0.00330
Sb20 0.00070 0.00126 0.00221
Sb21 0.00178 -0.00048 -0.00359
Sb22 0.00208 0.00436 0.00169
Sb23 0.00049 0.00046 0.00202
Sb24 -0.00045 -0.00149 0.00401

O16 moved by 0.01500 0.00000 0.00001; energy -184165.933303
O1 0.00941 0.00018 0.00026
O2 0.01165 -0.00325 -0.01047
O3 -0.00222 0.00060 0.00025
O4 -0.00248 0.00777 -0.00720
O5 -0.00008 -0.00022 -0.00079
O6 0.00110 -0.00062 0.00018
O7 0.00026 0.00098 -0.00067
O8 -0.00093 -0.00013 -0.00016
O9 0.00046 0.00057 -0.00157
O10 0.00034 -0.00056 0.00114
O11 0.00180 -0.00415 0.00017
O12 -0.00026 -0.00119 -0.00095
O13 -0.00434 -0.00195 -0.00227
O14 0.00010 0.00027 0.00133
O15 0.00039 -0.00054 0.00440
O16 -0.07302 0.04251 0.06767
O17 0.00178 0.00032 0.00127
O18 -0.00050 0.00081 -0.00019
O19 -0.00204 0.00475 -0.01160
O20 -0.00030 -0.00013 0.00014
O21 0.00028 0.00064 0.00107
O22 -0.00961 0.01133 0.00041
O23 -0.00020 -0.00016 -0.00026
O24 -0.00029 -0.00006 -0.00043
O25 0.00173 0.00343 0.00065
O26 -0.00062 0.00025 0.00093
O27 -0.00045 -0.00002 0.00016
O28 -0.00057 -0.00021 -0.00030
O29 0.00016 -0.00087 0.00122
O30 0.00195 -0.00002 0.00069
O31 0.00239 0.00042 0.00176
O32 -0.00002 -0.00036 0.00172
O33 0.00050 -0.00129 0.00140
O34 -0.00062 -0.00757 -0.02439
O35 -0.00049 0.00083 0.00003
O36 -0.00155 0.00048 -0.00002
O37 -0.00371 0.00139 0.00649
O38 0.00002 -0.00005 0.00131
Zn1 0.01187 -0.00268 -0.02136
Zn2 0.00012 0.00022 -0.00097
Sb1 -0.00385 -0.00079 0.00194
Sb2 -0.00018 0.00121 -0.00075
Sb3 0.00251 0.00206 0.00179
Sb4 -0.00517 0.00520 0.00138
Sb5 0.00343 0.00071 -0.00153
Sb6 0.00016 0.00234 -0.00010
Sb7 -0.00641 -0.00069 0.00070
Sb8 0.00120 0.00037 0.00091
Sb9 -0.00250 -0.00160 -0.00220
Sb10 0.00228 -0.00154 0.00181
Sb11 -0.00200 0.00079 -0.00054
Sb12 0.02883 -0.00859 0.00390
Sb13 -0.00068 -0.00135 -0.00005
Sb14 -0.00128 0.00027 -0.00173
Sb15 -0.00094 0.00007 -0.00357
Sb16 -0.00062 0.00046 -0.00015
Sb17 0.04524 -0.04575 -0.00997
Sb18 0.00130 -0.00008 -0.00111
Sb19 0.00021 -0.00158 -0.00077
Sb20 -0.00130 0.00009 -0.00126
Sb21 0.00094 -0.00162 0.00118
Sb22 -0.00290 -0.00421 -0.00015
Sb23 0.00045 0.00183 -0.00121
Sb24 -0.00071 0.00067 0.00041

O16 moved by -0.01500 0.00000 -0.00001; energy -184165.933325
O1 -0.00832 0.00092 0.00258
O2 -0.01252 0.00357 0.00629
O3 0.00176 0.00108 -0.00033
O4 0.00627 -0.00940 0.00219
O5 -0.00412 -0.00046 -0.00047
O6 -0.00126 -0.00054 0.00182
O7 0.00007 -0.00041 -0.00055
O8 -0.00195 0.00032 -0.00009
O9 -0.00186 0.00047 -0.00328
O10 -0.00179 0.00019 0.00036
O11 -0.00137 0.00149 -0.00073
O12 -0.00093 0.00121 -0.00076
O13 0.00244 0.00192 -0.00314
O14 0.00164 -0.00228 -0.00100
O15 -0.00075 -0.00101 -0.00369
O16 0.07164 -0.04044 -0.06971
O17 0.00101 0.00008 0.00317
O18 -0.00086 -0.00281 -0.00280
O19 0.00100 -0.00586 0.01152
O20 -0.00124 -0.00002 0.00102
O21 -0.00060 -0.00040 0.00028
O22 0.01152 -0.01237 -0.00099
O23 -0.00035 0.00070 -0.00108
O24 -0.00270 0.00062 0.00162
O25 -0.00027 0.00122 0.00027
O26 -0.00139 0.00126 0.00085
O27 -0.00066 -0.00024 0.00044
O28 0.00135 0.00117 0.00133
O29 -0.00157 -0.00122 0.00013
O30 0.00101 -0.00085 0.00061
O31 0.00155 0.00021 0.00267
O32 -0.00015 -0.00080 0.00058
O33 -0.00078 0.00175 -0.00093
O34 0.00336 0.00550 0.02327
O35 -0.00002 0.00031 -0.00055
O36 -0.00002 0.00043 -0.00106
O37 0.00357 -0.00209 -0.00427
O38 0.00001 -0.00138 0.00111
Zn1 -0.00886 0.00207 0.02284
Zn2 -0.00043 0.00111 -0.00005
Sb1 0.00003 0.00375 0.00400
Sb2 0.00127 -0.00298 -0.00375
Sb3 0.00017 0.00009 0.00053
Sb4 0.00635 -0.00430 0.00103
Sb5 0.00059 0.00010 0.00002
Sb6 0.00286 -0.00101 0.00067
Sb7 0.00183 0.00128 -0.00454
Sb8 0.00189 -0.00235 0.00072
Sb9 0.00014 0.00264 0.00414
Sb10 -0.00294 -0.00137 0.00562
Sb11 0.00075 0.00067 0.00114
Sb12 -0.02707 0.01073 -0.00166
Sb13 0.00031 -0.00252 -0.00125
Sb14 0.00426 0.00046 0.00090
Sb15 0.00173 0.00053 -0.00150
Sb16 0.00019 0.00086 -0.00104
Sb17 -0.05027 0.04399 0.01370
Sb18 0.00110 0.00074 -0.00091
Sb19 0.00153 -0.00050 -0.00093
Sb20 0.00294 0.00132 -0.00228
Sb21 0.00143 0.00124 -0.00064
Sb22 -0.00228 0.00270 -0.00317
Sb23 -0.00108 -0.00100 0.00188
Sb24 0.00087 -0.00014 -0.00221

O16 moved by 0.00132 0.01494 0.00000; energy -184165.932309
O1 0.00308 0.00128 0.00263
O2 -0.00358 -0.00124 0.00092
O3 0.00145 0.00011 0.00470
O4 0.00360 0.02397 -0.03032
O5 -0.00013 -0.00016 -0.00117
O6 -0.00099 0.00024 0.00280
O7 0.00036 0.00391 -0.00131
O8 -0.00135 0.00062 -0.00004
O9 -0.00221 0.00143 -0.00375
O10 -0.00039 0.00324 0.00122
O11 0.00094 0.00003 0.00011
O12 -0.00084 0.00130 -0.00057
O13 0.00180 0.00750 -0.00155
O14 0.00070 0.00246 -0.00029
O15 0.00001 -0.00041 0.00324
O16 0.03191 -0.20861 0.02988
O17 0.00187 -0.00084 0.00222
O18 -0.00196 0.00340 -0.00304
O19 0.01205 0.00698 -0.01025
O20 0.00074 -0.00046 0.00230
O21 -0.00065 -0.00076 -0.00074
O22 0.01856 0.01070 0.01172
O23 0.00026 0.00253 0.00052
O24 -0.00273 0.00089 0.00134
O25 0.00001 0.00071 -0.00033
O26 -0.00068 0.00184 -0.00114
O27 0.00274 0.00018 -0.00147
O28 0.00015 0.00395 -0.00078
O29 -0.00114 -0.00027 -0.00024
O30 0.00193 -0.00108 -0.00017
O31 0.00269 -0.00040 0.00376
O32 -0.00151 -0.00002 -0.00134
O33 -0.00205 0.00406 -0.00034
O34 -0.00196 -0.01284 0.02171
O35 -0.00052 0.00153 0.00038
O36 0.00225 -0.00054 0.00115
O37 0.00730 -0.00304 -0.01174
O38 -0.00013 -0.00117 0.00004
Zn1 0.00121 0.00951 -0.00334
Zn2 0.00033 0.00002 0.00087
Sb1 -0.01019 -0.00066 0.00532
Sb2 0.00092 -0.00581 -0.00409
Sb3 0.00272 -0.00272 0.00020
Sb4 0.00226 0.00059 0.00171
Sb5 0.00270 0.00026 -0.00280
Sb6 0.00134 -0.00211 -0.00019
Sb7 -0.00251 0.00237 -0.00428
Sb8 0.00133 -0.00720 -0.00170
Sb9 -0.00503 -0.00353 -0.00321
Sb10 -0.00298 -0.00677 0.00495
Sb11 0.00015 -0.00110 0.00174
Sb12 -0.01537 0.04718 -0.03460
Sb13 0.00040 -0.00244 -0.00051
Sb14 0.00392 0.00114 0.00339
Sb15 0.00199 0.00028 0.00069
Sb16 -0.00061 0.00146 -0.00177
Sb17 -0.04076 0.11880 0.01636
Sb18 -0.00520 0.00320 -0.01183
Sb19 -0.00044 -0.00008 0.00137
Sb20 0.00085 0.00306 -0.00402
Sb21 -0.00155 -0.00480 0.00920
Sb22 -0.00358 0.00528 -0.00165
Sb23 0.00170 -0.00272 0.00497
Sb24 -0.00518 -0.00428 0.00313

O16 moved by -0.00132 -0.01494 0.00000; energy -184165.932236
O1 -0.00202 -0.00020 0.00015
O2 0.00294 0.00146 -0.00528
O3 -0.00193 0.00154 -0.00491
O4 0.00007 -0.02626 0.02618
O5 -0.00406 -0.00051 -0.00010
O6 0.00085 -0.00139 -0.00081
O7 -0.00005 -0.00332 0.00010
O8 -0.00155 -0.00044 -0.00020
O9 0.00081 -0.00039 -0.00109
O10 -0.00105 -0.00361 0.00029
O11 -0.00047 -0.00278 -0.00064
O12 -0.00039 -0.00131 -0.00114
O13 -0.00371 -0.00742 -0.00381
O14 0.00104 -0.00450 0.00064
O15 -0.00036 -0.00113 -0.00261
O16 -0.03811 0.22190 -0.02581
O17 0.00090 0.00127 0.00220
O18 0.00062 -0.00554 0.00006
O19 -0.01306 -0.00813 0.01005
O20 -0.00230 0.00031 -0.00115
O21 0.00032 0.00098 0.00209
O22 -0.01684 -0.01205 -0.01248
O23 -0.00082 -0.00202 -0.00189
O24 -0.00024 -0.00033 -0.00017
O25 0.00145 0.00400 0.00124
O26 -0.00134 -0.00032 0.00293
O27 -0.00390 -0.00045 0.00208
O28 0.00064 -0.00300 0.00181
O29 -0.00026 -0.00183 0.00160
O30 0.00103 0.00021 0.00147
O31 0.00125 0.00104 0.00066
O32 0.00134 -0.00115 0.00365
O33 0.00177 -0.00361 0.00081
O34 0.00502 0.01093 -0.02263
O35 0.00001 -0.00043 -0.00093
O36 -0.00385 0.00146 -0.00222
O37 -0.00742 0.00235 0.01391
O38 0.00016 -0.00027 0.00237
Zn1 0.00164 -0.01030 0.00373
Zn2 -0.00065 0.00134 -0.00190
Sb1 0.00641 0.00355 0.00059
Sb2 0.00015 0.00406 -0.00038
Sb3 0.00003 0.00488 0.00212
Sb4 -0.00110 0.00047 0.00065
Sb5 0.00131 0.00054 0.00136
Sb6 0.00169 0.00349 0.00075
Sb7 -0.00208 -0.00186 0.00052
Sb8 0.00178 0.00526 0.00335
Sb9 0.00256 0.00461 0.00512
Sb10 0.00226 0.00390 0.00245
Sb11 -0.00139 0.00258 -0.00114
Sb12 0.01716 -0.04442 0.03404
Sb13 -0.00077 -0.00144 -0.00077
Sb14 -0.00099 -0.00044 -0.00422
Sb15 -0.00119 0.00032 -0.00575
Sb16 0.00018 -0.00014 0.00059
Sb17 0.04048 -0.13118 -0.01521
Sb18 0.00767 -0.00260 0.00987
Sb19 0.00220 -0.00203 -0.00306
Sb20 0.00078 -0.00167 0.00047
Sb21 0.00394 0.00444 -0.00871
Sb22 -0.00160 -0.00676 -0.00164
Sb23 -0.00233 0.00354 -0.00431
Sb24 0.00536 0.00480 -0.00497

O16 moved by 0.00378 0.00517 0.01356; energy -184165.931982
O1 0.00628 0.00139 0.00082
O2 -0.01238 0.00262 0.00389
O3 0.00982 0.00488 0.01970
O4 0.00131 -0.02712 0.00936
O5 -0.00116 -0.00061 -0.00178
O6 -0.00044 -0.00004 0.00069
O7 0.00009 0.00173 -0.00273
O8 0.00036 0.00009 -0.00059
O9 0.00002 -0.00003 -0.00233
O10 -0.00194 -0.00112 -0.00043
O11 -0.00132 0.00003 -0.00236
O12 -0.00129 0.00123 -0.00294
O13 -0.00126 0.00367 -0.00325
O14 0.00158 -0.00313 0.00103
O15 0.00180 -0.00033 0.00491
O16 0.05757 -0.04510 -0.27459
O17 0.00117 -0.00082 0.00554
O18 -0.00078 0.00420 -0.00168
O19 -0.01093 -0.00287 -0.00564
O20 0.00048 0.00030 0.00191
O21 -0.00006 0.00043 0.00216
O22 0.00417 0.01081 -0.00004
O23 0.00016 0.00061 0.00111
O24 -0.00334 0.00051 0.00250
O25 0.00048 0.00022 0.00088
O26 -0.00062 -0.00079 0.00294
O27 -0.00310 -0.00028 0.00118
O28 0.00004 -0.00051 0.00163
O29 -0.00082 -0.00151 0.00117
O30 -0.00023 -0.00084 0.00370
O31 -0.00011 0.00076 0.00428
O32 0.00119 -0.00042 0.00346
O33 0.00144 -0.00233 0.00279
O34 -0.01796 0.01788 0.04059
O35 -0.00064 0.00389 0.00295
O36 -0.00037 0.00069 -0.00285
O37 -0.00446 -0.00014 0.01183
O38 0.00098 -0.00119 0.00489
Zn1 -0.01846 0.00464 0.05344
Zn2 -0.00140 -0.00067 -0.00249
Sb1 -0.00382 0.00178 0.00824
Sb2 0.00225 -0.00202 -0.00331
Sb3 0.00384 -0.00186 0.00218
Sb4 0.00295 -0.00111 0.00964
Sb5 0.00120 0.00011 -0.01040
Sb6 0.00242 -0.00040 0.00286
Sb7 -0.00073 0.00263 -0.00709
Sb8 -0.00096 0.00092 0.00172
Sb9 -0.01019 -0.00571 -0.00082
Sb10 -0.00137 -0.00294 0.00652
Sb11 -0.00145 0.00032 -0.00289
Sb12 0.01057 -0.02379 0.10521
Sb13 -0.00013 -0.00159 -0.00370
Sb14 0.00101 0.00224 0.00060
Sb15 -0.00177 0.00059 -0.00551
Sb16 0.00161 -0.00009 -0.00313
Sb17 -0.01668 0.05283 0.04935
Sb18 -0.00479 -0.00083 -0.00445
Sb19 0.00167 0.00024 -0.00317
Sb20 0.00370 -0.00055 -0.00047
Sb21 0.00286 0.00350 -0.00774
Sb22 -0.00133 -0.00200 -0.01138
Sb23 -0.00173 0.00336 -0.00485
Sb24 0.00500 0.00357 -0.00310

O16 moved by -0.00378 -0.00517 -0.01356; energy -184165.931990
O1 -0.00512 -0.00030 0.00196
O2 0.01155 -0.00235 -0.00811
O3 -0.01006 -0.00306 -0.01939
O4 0.00236 0.02524 -0.01437
O5 -0.00300 -0.00007 0.00050
O6 0.00028 -0.00111 0.00133
O7 0.00023 -0.00111 0.00152
O8 -0.00326 0.00010 0.00036
O9 -0.00143 0.00108 -0.00254
O10 0.00049 0.00073 0.00194
O11 0.00179 -0.00276 0.00182
O12 0.00008 -0.00122 0.00123
O13 -0.00063 -0.00364 -0.00215
O14 0.00016 0.00111 -0.00070
O15 -0.00211 -0.00121 -0.00424
O16 -0.05917 0.04576 0.27488
O17 0.00161 0.00123 -0.00111
O18 -0.00060 -0.00621 -0.00133
O19 0.00991 0.00157 0.00578
O20 -0.00201 -0.00046 -0.00073
O21 -0.00026 -0.00019 -0.00081
O22 -0.00211 -0.01200 -0.00039
O23 -0.00072 -0.00004 -0.00244
O24 0.00035 0.00004 -0.00130
O25 0.00098 0.00444 0.00003
O26 -0.00139 0.00230 -0.00116
O27 0.00198 0.00002 -0.00059
O28 0.00077 0.00147 -0.00058
O29 -0.00058 -0.00057 0.00018
O30 0.00320 -0.00002 -0.00242
O31 0.00409 -0.00013 0.00014
O32 -0.00137 -0.00074 -0.00116
O33 -0.00174 0.00281 -0.00233
O34 0.02180 -0.02040 -0.04300
O35 0.00012 -0.00273 -0.00345
O36 -0.00116 0.00020 0.00180
O37 0.00434 -0.00054 -0.00969
O38 -0.00096 -0.00023 -0.00250
Zn1 0.01865 -0.00558 -0.04786
Zn2 0.00109 0.00199 0.00147
Sb1 -0.00005 0.00111 -0.00230
Sb2 -0.00116 0.00025 -0.00121
Sb3 -0.00113 0.00400 0.00016
Sb4 -0.00183 0.00214 -0.00721
Sb5 0.00281 0.00070 0.00888
Sb6 0.00061 0.00175 -0.00230
Sb7 -0.00387 -0.00206 0.00329
Sb8 0.00407 -0.00294 -0.00010
Sb9 0.00762 0.00667 0.00272
Sb10 0.00068 0.00001 0.00094
Sb11 0.00021 0.00112 0.00351
Sb12 -0.00820 0.02963 -0.10900
Sb13 -0.00024 -0.00228 0.00240
Sb14 0.00196 -0.00150 -0.00138
Sb15 0.00257 0.00001 0.00045
Sb16 -0.00205 0.00140 0.00193
Sb17 0.01283 -0.05559 -0.04534
Sb18 0.00719 0.00149 0.00235
Sb19 0.00007 -0.00232 0.00148
Sb20 -0.00212 0.00199 -0.00312
Sb21 -0.00049 -0.00389 0.00828
Sb22 -0.00387 0.00047 0.00817
Sb23 0.00110 -0.00254 0.00553
Sb24 -0.00487 -0.00307 0.00127

O17 moved by 0.01500 0.00000 0.00001; energy -184165.933128
O1 0.00699 0.00140 0.01900
O2 -0.00804 0.00196 0.00024
O3 0.00625 0.00306 -0.00305
O4 0.00143 -0.00062 -0.00644
O5 -0.00387 0.00013 0.00242
O6 -0.00198 -0.00015 0.00227
O7 -0.00017 0.00075 0.00025
O8 -0.00134 -0.00246 0.00811
O9 0.00372 0.00416 -0.00071
O10 -0.00081 -0.00056 0.00074
O11 0.00032 -0.00359 0.00150
O12 -0.00086 -0.00198 0.00024
O13 -0.00171 -0.00032 -0.00304
O14 0.00154 -0.00955 -0.00681
O15 0.00864 0.00002 -0.00271
O16 -0.00037 0.00099 -0.00096
O17 -0.09796 0.01262 -0.05008
O18 0.00108 -0.00239 -0.00125
O19 0.00016 -0.00051 0.00012
O20 -0.00123 0.00228 0.00149
O21 -0.00297 0.00003 -0.00065
O22 0.00090 -0.00049 0.00125
O23 0.00235 0.00177 0.00142
O24 -0.00549 -0.00409 -0.02127
O25 0.03565 0.01388 0.01820
O26 -0.00054 -0.01749 0.01059
O27 -0.01094 0.00044 0.00184
O28 0.00163 -0.00006 0.00014
O29 0.00757 0.00415 0.00977
O30 -0.00012 0.00048 -0.00233
O31 0.00057 0.00104 0.00170
O32 0.00256 -0.00150 0.00205
O33 0.00186 -0.00049 -0.00047
O34 0.00159 -0.00098 -0.00090
O35 0.00036 0.00097 -0.00082
O36 -0.00088 0.00076 0.00174
O37 0.00086 -0.00178 0.00069
O38 0.00187 -0.00064 -0.00067
Zn1 0.00210 -0.00250 0.00765
Zn2 -0.00214 0.00216 -0.00070
Sb1 0.00136 0.00032 -0.00033
Sb2 0.00205 -0.00062 -0.00352
Sb3 0.00399 0.00187 0.00054
Sb4 0.00377 0.00211 -0.00439
Sb5 -0.00387 -0.00188 0.00246
Sb6 0.00409 0.00239 -0.00389
Sb7 0.01407 -0.00740 -0.01855
Sb8 -0.00108 -0.00018 -0.00121
Sb9 -0.00921 0.00154 0.00317
Sb10 -0.00479 -0.00103 0.00601
Sb11 -0.00447 -0.00166 0.00153
Sb12 0.00012 0.00126 0.00038
Sb13 0.03918 0.01038 0.03421
Sb14 -0.00778 -0.00622 -0.00737
Sb15 -0.00145 0.00564 -0.00283
Sb16 0.00512 -0.00168 0.00160
Sb17 -0.00335 -0.00050 0.00359
Sb18 0.00031 -0.00144 -0.00372
Sb19 0.01406 -0.01635 -0.00918
Sb20 0.00173 -0.00068 -0.00411
Sb21 0.00662 0.01196 0.01216
Sb22 -0.00366 0.00004 0.00184
Sb23 -0.00535 0.00037 0.00100
Sb24 -0.00002 0.00084 0.00001

O17 moved by -0.01500 0.00000 -0.00001; energy -184165.933069
O1 -0.00593 -0.00032 -0.01623
O2 0.00733 -0.00174 -0.00447
O3 -0.00657 -0.00132 0.00295
O4 0.00229 -0.00110 0.00148
O5 -0.00029 -0.00082 -0.00374
O6 0.00182 -0.00099 -0.00025
O7 0.00049 -0.00016 -0.00147
O8 -0.00155 0.00266 -0.00840
O9 -0.00511 -0.00314 -0.00414
O10 -0.00064 0.00018 0.00077
O11 0.00014 0.00086 -0.00204
O12 -0.00034 0.00197 -0.00195
O13 -0.00022 0.00028 -0.00238
O14 0.00019 0.00739 0.00705
O15 -0.00890 -0.00155 0.00332
O16 -0.00115 0.00009 0.00009
O17 0.10415 -0.01260 0.05534
O18 -0.00242 0.00032 -0.00174
O19 -0.00124 -0.00074 -0.00009
O20 -0.00030 -0.00245 -0.00033
O21 0.00265 0.00020 0.00201
O22 0.00104 -0.00050 -0.00180
O23 -0.00295 -0.00125 -0.00279
O24 0.00241 0.00465 0.02259
O25 -0.03540 -0.00955 -0.01807
O26 -0.00167 0.01914 -0.00884
O27 0.00981 -0.00055 -0.00120
O28 -0.00082 0.00103 0.00091
O29 -0.00895 -0.00628 -0.00838
O30 0.00309 -0.00136 0.00363
O31 0.00338 -0.00041 0.00274
O32 -0.00275 0.00034 0.00030
O33 -0.00217 0.00099 0.00093
O34 0.00134 -0.00096 -0.00006
O35 -0.00088 0.00018 0.00031
O36 -0.00068 0.00014 -0.00282
O37 -0.00094 0.00107 0.00144
O38 -0.00184 -0.00080 0.00309
Zn1 0.00056 0.00187 -0.00665
Zn2 0.00183 -0.00082 -0.00034
Sb1 -0.00522 0.00260 0.00627
Sb2 -0.00096 -0.00114 -0.00094
Sb3 -0.00127 0.00029 0.00181
Sb4 -0.00264 -0.00111 0.00677
Sb5 0.00783 0.00264 -0.00398
Sb6 -0.00109 -0.00102 0.00448
Sb7 -0.02011 0.00923 0.01383
Sb8 0.00421 -0.00184 0.00285
Sb9 0.00672 -0.00050 -0.00120
Sb10 0.00411 -0.00186 0.00146
Sb11 0.00322 0.00312 -0.00093
Sb12 0.00163 0.00125 0.00095
Sb13 -0.03954 -0.01416 -0.03486
Sb14 0.01081 0.00709 0.00660
Sb15 0.00228 -0.00511 -0.00224
Sb16 -0.00556 0.00300 -0.00281
Sb17 -0.00135 -0.00048 0.00027
Sb18 0.00212 0.00211 0.00171
Sb19 -0.01318 0.01345 0.00745
Sb20 -0.00012 0.00209 0.00056
Sb21 -0.00403 -0.01220 -0.01156
Sb22 -0.00153 -0.00150 -0.00513
Sb23 0.00472 0.00043 -0.00035
Sb24 0.00013 -0.00035 -0.00183

O17 moved by 0.00132 0.01494 0.00000; energy -184165.933222
O1 -0.00592 -0.00112 -0.01653
O2 -0.00311 0.00131 -0.01258
O3 0.00140 0.00097 -0.00117
O4 0.00167 -0.00485 0.00272
O5 -0.00316 -0.00078 0.00163
O6 -0.00083 0.00018 0.00205
O7 0.00051 0.00177 0.00022
O8 -0.00047 -0.00198 0.00394
O9 0.00105 0.00389 -0.00058
O10 -0.00151 -0.00158 0.00081
O11 -0.00076 0.00072 -0.00251
O12 0.00054 0.00262 0.00027
O13 0.00014 0.00121 -0.00229
O14 -0.00086 0.00642 0.00514
O15 -0.00666 -0.00140 0.00005
O16 -0.00061 -0.00049 -0.00123
O17 0.00606 -0.08536 -0.01175
O18 -0.00116 0.00268 -0.00158
O19 0.00033 -0.00028 -0.00112
O20 0.00005 0.00178 0.00242
O21 -0.00027 0.00452 0.00034
O22 0.00124 -0.00044 0.00110
O23 0.00169 0.00156 0.00121
O24 -0.00835 -0.00247 0.00428
O25 0.01471 -0.00686 0.00831
O26 -0.01083 0.01034 -0.02406
O27 -0.00327 0.01920 0.01034
O28 -0.00006 -0.00065 -0.00201
O29 0.01212 0.00685 0.01655
O30 0.00045 0.00512 0.00066
O31 0.00135 0.00140 0.00246
O32 -0.00066 0.00056 -0.00038
O33 0.00050 -0.00158 -0.00209
O34 0.00164 -0.00146 0.00001
O35 -0.00026 0.00287 0.00016
O36 -0.00030 0.00034 0.00171
O37 -0.00035 0.00110 0.00041
O38 -0.00015 0.00066 -0.00016
Zn1 -0.00160 0.00451 0.00519
Zn2 0.00041 -0.00274 0.00069
Sb1 -0.00212 0.00198 -0.00237
Sb2 0.00281 -0.00049 -0.00437
Sb3 -0.00109 -0.00379 -0.00100
Sb4 -0.00064 -0.00206 0.00845
Sb5 0.00160 -0.00024 -0.00361
Sb6 0.00282 -0.00067 -0.00096
Sb7 0.00203 0.03561 0.01601
Sb8 -0.00076 0.00067 0.00061
Sb9 0.00188 -0.00148 0.00277
Sb10 0.00047 -0.00471 0.00047
Sb11 -0.00151 -0.00928 0.00060
Sb12 0.00039 0.00071 0.00154
Sb13 0.01305 0.03480 0.02885
Sb14 -0.00208 0.00295 -0.00514
Sb15 0.00143 -0.00136 -0.00274
Sb16 -0.00035 -0.00534 -0.00210
Sb17 -0.00207 0.00112 -0.00068
Sb18 0.00035 -0.00103 -0.00270
Sb19 -0.02173 -0.00828 -0.02086
Sb20 0.00063 0.00005 -0.00279
Sb21 0.01252 -0.00564 -0.00780
Sb22 -0.00179 -0.00379 -0.00169
Sb23 -0.00117 0.00066 0.00397
Sb24 0.00060 0.00110 0.00287

O17 moved by -0.00132 -0.01494 0.00000; energy -184165.933200
O1 0.00695 0.00221 0.01924
O2 0.00228 -0.00101 0.00820
O3 -0.00179 0.00072 0.00110
O4 0.00207 0.00317 -0.00770
O5 -0.00101 0.00011 -0.00292
O6 0.00068 -0.00137 -0.00010
O7 -0.00019 -0.00118 -0.00146
O8 -0.00245 0.00222 -0.00428
O9 -0.00247 -0.00283 -0.00429
O10 0.00006 0.00125 0.00069
O11 0.00121 -0.00341 0.00197
O12 -0.00175 -0.00262 -0.00201
O13 -0.00206 -0.00125 -0.00313
O14 0.00261 -0.00852 -0.00486
O15 0.00629 -0.00015 0.00059
O16 -0.00091 0.00157 0.00038
O17 -0.00120 0.08811 0.01711
O18 -0.00019 -0.00476 -0.00141
O19 -0.00142 -0.00097 0.00116
O20 -0.00159 -0.00200 -0.00122
O21 -0.00003 -0.00428 0.00104
O22 0.00072 -0.00055 -0.00165
O23 -0.00229 -0.00103 -0.00260
O24 0.00558 0.00295 -0.00322
O25 -0.01320 0.01159 -0.00735
O26 0.00892 -0.00912 0.02633
O27 0.00210 -0.02012 -0.01009
O28 0.00087 0.00165 0.00308
O29 -0.01361 -0.00898 -0.01534
O30 0.00249 -0.00601 0.00063
O31 0.00260 -0.00078 0.00202
O32 0.00049 -0.00172 0.00270
O33 -0.00081 0.00210 0.00258
O34 0.00129 -0.00049 -0.00096
O35 -0.00024 -0.00177 -0.00067
O36 -0.00127 0.00056 -0.00281
O37 0.00027 -0.00182 0.00173
O38 0.00017 -0.00211 0.00258
Zn1 0.00423 -0.00511 -0.00427
Zn2 -0.00073 0.00409 -0.00172
Sb1 -0.00170 0.00092 0.00837
Sb2 -0.00178 -0.00131 -0.00007
Sb3 0.00380 0.00600 0.00340
Sb4 0.00179 0.00305 -0.00605
Sb5 0.00238 0.00108 0.00208
Sb6 0.00019 0.00201 0.00157
Sb7 -0.00750 -0.03436 -0.02035
Sb8 0.00391 -0.00270 0.00102
Sb9 -0.00433 0.00254 -0.00082
Sb10 -0.00116 0.00181 0.00700
Sb11 0.00030 0.01074 0.00003
Sb12 0.00135 0.00182 -0.00023
Sb13 -0.01372 -0.03922 -0.03057
Sb14 0.00502 -0.00228 0.00434
Sb15 -0.00063 0.00190 -0.00229
Sb16 -0.00007 0.00677 0.00082
Sb17 -0.00264 -0.00208 0.00454
Sb18 0.00207 0.00173 0.00070
Sb19 0.02259 0.00471 0.01952
Sb20 0.00099 0.00141 -0.00077
Sb21 -0.01021 0.00528 0.00838
Sb22 -0.00340 0.00234 -0.00162
Sb23 0.00056 0.00013 -0.00333
Sb24 -0.00048 -0.00063 -0.00473

O17 moved by 0.00378 0.00517 0.01356; energy -184165.932011
O1 0.00408 0.00020 0.00682
O2 0.00491 -0.01267 0.01696
O3 -0.00124 0.00045 -0.00333
O4 -0.00131 0.00128 0.00160
O5 -0.00322 0.00044 0.00258
O6 -0.00002 0.00315 0.00552
O7 0.00057 0.00113 0.00183
O8 -0.00065 -0.00414 0.01273
O9 0.00044 0.00477 -0.00140
O10 0.00051 -0.00366 0.00402
O11 0.00192 -0.00585 0.00240
O12 0.00117 -0.00357 0.00338
O13 -0.00110 0.00000 -0.00161
O14 -0.00065 0.00244 0.00152
O15 0.00423 -0.00025 -0.00324
O16 -0.00148 0.00037 0.00272
O17 -0.06867 -0.03635 -0.24454
O18 -0.00056 -0.00107 -0.00134
O19 -0.00139 -0.00124 0.00136
O20 -0.00052 0.00343 0.00228
O21 -0.00185 0.00018 -0.00159
O22 0.00162 -0.00002 0.00386
O23 0.00426 0.00332 0.00293
O24 -0.02929 0.00493 0.02065
O25 0.04144 0.01224 0.01387
O26 0.00378 -0.02915 0.00836
O27 -0.00262 0.02049 0.00459
O28 -0.00023 -0.00200 -0.00091
O29 0.00326 0.00308 0.00334
O30 -0.00093 0.00125 -0.00222
O31 0.00058 0.00153 0.00169
O32 0.00222 -0.00058 -0.00293
O33 0.00248 -0.00162 -0.00094
O34 0.00163 -0.00173 0.00153
O35 0.00071 0.00069 -0.00200
O36 0.00015 0.00092 0.00459
O37 -0.00022 -0.00128 0.00076
O38 0.00044 -0.00018 -0.00182
Zn1 0.00886 0.00218 -0.00455
Zn2 -0.00039 0.00001 0.00230
Sb1 -0.00170 -0.00051 -0.00545
Sb2 0.00495 -0.00077 -0.01101
Sb3 0.00147 0.00139 -0.00167
Sb4 -0.00440 0.00455 -0.00958
Sb5 -0.00081 -0.00097 0.00697
Sb6 0.00282 0.00375 -0.00800
Sb7 -0.01567 0.01984 0.00099
Sb8 -0.00260 0.00057 -0.00320
Sb9 -0.00322 0.00140 0.00153
Sb10 -0.00082 -0.00242 0.00079
Sb11 -0.00172 -0.00222 0.00295
Sb12 0.00095 0.00271 -0.00165
Sb13 0.05426 0.04034 0.15967
Sb14 -0.00483 -0.00792 -0.00637
Sb15 -0.00475 0.00899 -0.00210
Sb16 0.00361 -0.00316 0.00211
Sb17 -0.00198 -0.00024 -0.00392
Sb18 -0.00057 -0.00305 -0.00608
Sb19 -0.00806 -0.01847 0.01933
Sb20 0.00044 -0.00289 -0.00585
Sb21 0.01292 -0.00789 0.00471
Sb22 -0.00193 -0.00125 0.00156
Sb23 -0.00250 0.00184 0.00406
Sb24 0.00120 0.00321 -0.00156

O17 moved by -0.00378 -0.00517 -0.01356; energy -184165.932009
O1 -0.00293 0.00091 -0.00369
O2 -0.00570 0.01325 -0.02141
O3 0.00083 0.00125 0.00325
O4 0.00511 -0.00305 -0.00656
O5 -0.00098 -0.00112 -0.00383
O6 -0.00014 -0.00424 -0.00346
O7 -0.00024 -0.00055 -0.00302
O8 -0.00223 0.00427 -0.01281
O9 -0.00180 -0.00374 -0.00342
O10 -0.00194 0.00324 -0.00247
O11 -0.00146 0.00306 -0.00289
O12 -0.00237 0.00354 -0.00508
O13 -0.00080 -0.00003 -0.00378
O14 0.00240 -0.00440 -0.00114
O15 -0.00443 -0.00127 0.00381
O16 -0.00004 0.00072 -0.00355
O17 0.06875 0.03585 0.23435
O18 -0.00079 -0.00102 -0.00164
O19 0.00031 -0.00001 -0.00131
O20 -0.00102 -0.00356 -0.00112
O21 0.00148 0.00004 0.00292
O22 0.00033 -0.00096 -0.00436
O23 -0.00478 -0.00275 -0.00426
O24 0.02570 -0.00429 -0.01902
O25 -0.04094 -0.00767 -0.01317
O26 -0.00574 0.03009 -0.00643
O27 0.00149 -0.02117 -0.00400
O28 0.00101 0.00291 0.00193
O29 -0.00454 -0.00516 -0.00183
O30 0.00386 -0.00212 0.00346
O31 0.00335 -0.00088 0.00273
O32 -0.00236 -0.00058 0.00517
O33 -0.00274 0.00208 0.00137
O34 0.00129 -0.00020 -0.00248
O35 -0.00120 0.00044 0.00144
O36 -0.00171 -0.00001 -0.00563
O37 0.00014 0.00054 0.00136
O38 -0.00041 -0.00125 0.00419
Zn1 -0.00625 -0.00286 0.00545
Zn2 0.00007 0.00132 -0.00328
Sb1 -0.00210 0.00344 0.01136
Sb2 -0.00387 -0.00100 0.00641
Sb3 0.00123 0.00079 0.00400
Sb4 0.00561 -0.00351 0.01187
Sb5 0.00478 0.00176 -0.00835
Sb6 0.00022 -0.00233 0.00848
Sb7 0.01064 -0.01924 -0.00549
Sb8 0.00566 -0.00256 0.00478
Sb9 0.00072 -0.00034 0.00043
Sb10 0.00014 -0.00047 0.00659
Sb11 0.00043 0.00368 -0.00232
Sb12 0.00079 -0.00018 0.00296
Sb13 -0.04998 -0.04222 -0.14588
Sb14 0.00776 0.00874 0.00551
Sb15 0.00548 -0.00830 -0.00297
Sb16 -0.00397 0.00446 -0.00327
Sb17 -0.00271 -0.00076 0.00774
Sb18 0.00297 0.00366 0.00403
Sb19 0.00949 0.01595 -0.02132
Sb20 0.00117 0.00423 0.00227
Sb21 -0.01055 0.00747 -0.00432
Sb22 -0.00327 -0.00021 -0.00477
Sb23 0.00183 -0.00102 -0.00332
Sb24 -0.00107 -0.00265 -0.00025

O18 moved by 0.01500 0.00000 0.00001; energy -184165.932878
O1 0.00462 -0.01186 0.00005
O2 0.00183 0.00039 -0.00249
O3 -0.00116 0.00692 0.00000
O4 0.00229 -0.00228 -0.00191
O5 -0.00086 -0.00013 -0.00156
O6 -0.00048 -0.00040 0.00090
O7 0.00286 -0.00246 0.00008
O8 0.00099 0.00000 -0.00130
O9 -0.00398 0.00890 -0.00353
O10 -0.00173 -0.00006 0.00072
O11 0.00200 -0.00173 -0.00189
O12 0.00364 0.00179 0.00058
O13 0.03146 -0.00640 0.00013
O14 0.00621 -0.01389 -0.00785
O15 -0.00365 -0.00810 0.00627
O16 -0.00056 -0.00078 -0.00006
O17 0.00313 -0.00043 0.00210
O18 -0.12956 0.07986 -0.06127
O19 -0.00132 -0.00052 0.00074
O20 0.00014 -0.00014 0.00127
O21 0.00080 0.00062 0.00059
O22 0.00213 -0.00128 0.00050
O23 0.00000 0.00000 -0.00042
O24 -0.00181 0.00035 0.00093
O25 0.00189 0.00293 0.00094
O26 -0.00017 0.00046 0.00079
O27 0.00307 -0.00105 -0.00095
O28 0.00019 0.00068 0.00065
O29 -0.00113 0.01278 0.00354
O30 0.00403 -0.00265 0.00981
O31 0.00296 -0.00040 0.00436
O32 -0.00055 -0.00075 0.00040
O33 -0.00005 0.00048 0.00097
O34 0.00166 -0.00174 0.00118
O35 0.00006 0.00192 -0.00154
O36 0.00001 0.00019 -0.00030
O37 -0.00061 0.00054 0.00221
O38 -0.00193 -0.00024 0.00395
Zn1 -0.00019 0.00001 0.00004
Zn2 0.00294 0.00094 0.00513
Sb1 -0.00458 0.00269 0.00332
Sb2 0.00134 -0.00094 -0.00301
Sb3 -0.01449 0.00347 0.00839
Sb4 -0.00329 -0.00038 0.00315
Sb5 0.00459 -0.00110 0.00005
Sb6 -0.00060 0.00007 0.00358
Sb7 -0.00528 0.00142 -0.00422
Sb8 -0.00049 -0.00125 -0.00107
Sb9 0.02456 0.01208 0.00276
Sb10 0.07435 -0.07180 0.05120
Sb11 0.00230 -0.01321 -0.01544
Sb12 0.00107 0.00127 -0.00077
Sb13 -0.00038 -0.00160 -0.00049
Sb14 0.00378 -0.00174 0.00263
Sb15 -0.00029 0.00037 -0.00225
Sb16 -0.00387 0.00142 -0.00183
Sb17 -0.00339 0.00127 -0.00026
Sb18 -0.00001 0.00068 -0.00155
Sb19 -0.00410 -0.00205 -0.00192
Sb20 0.00030 0.00103 -0.00252
Sb21 -0.00153 0.00576 0.00288
Sb22 -0.00097 -0.00003 -0.00517
Sb23 0.00068 -0.00018 -0.00013
Sb24 0.00107 0.00026 -0.00115

O18 moved by -0.01500 0.00000 -0.00001; energy -184165.932891
O1 -0.00341 0.01261 0.00271
O2 -0.00260 -0.00012 -0.00177
O3 0.00082 -0.00532 -0.00006
O4 0.00148 0.00057 -0.00306
O5 -0.00335 -0.00052 0.00029
O6 0.00032 -0.00074 0.00110
O7 -0.00255 0.00313 -0.00132
O8 -0.00387 0.00019 0.00104
O9 0.00261 -0.00773 -0.00126
O10 0.00026 -0.00032 0.00078
O11 -0.00155 -0.00102 0.00133
O12 -0.00491 -0.00184 -0.00233
O13 -0.03413 0.00656 -0.00587
O14 -0.00457 0.01213 0.00821
O15 0.00320 0.00653 -0.00574
O16 -0.00092 0.00185 -0.00076
O17 -0.00037 0.00086 0.00233
O18 0.12968 -0.08785 0.06038
O19 0.00024 -0.00074 -0.00069
O20 -0.00168 -0.00001 -0.00009
O21 -0.00112 -0.00040 0.00075
O22 -0.00015 0.00030 -0.00102
O23 -0.00056 0.00058 -0.00094
O24 -0.00118 0.00021 0.00026
O25 -0.00045 0.00176 -0.00003
O26 -0.00184 0.00107 0.00099
O27 -0.00419 0.00080 0.00155
O28 0.00061 0.00028 0.00039
O29 -0.00030 -0.01458 -0.00215
O30 -0.00105 0.00173 -0.00837
O31 0.00099 0.00102 0.00010
O32 0.00037 -0.00041 0.00190
O33 -0.00025 0.00000 -0.00053
O34 0.00128 -0.00022 -0.00211
O35 -0.00055 -0.00082 0.00100
O36 -0.00157 0.00072 -0.00078
O37 0.00052 -0.00125 -0.00008
O38 0.00190 -0.00120 -0.00153
Zn1 0.00275 -0.00064 0.00091
Zn2 -0.00326 0.00043 -0.00615
Sb1 0.00076 0.00017 0.00262
Sb2 -0.00025 -0.00084 -0.00150
Sb3 0.01716 -0.00131 -0.00600
Sb4 0.00446 0.00142 -0.00077
Sb5 -0.00066 0.00189 -0.00145
Sb6 0.00365 0.00130 -0.00297
Sb7 0.00078 -0.00088 0.00042
Sb8 0.00358 -0.00077 0.00272
Sb9 -0.02657 -0.00942 -0.00044
Sb10 -0.07646 0.07308 -0.04600
Sb11 -0.00319 0.01457 0.01595
Sb12 0.00066 0.00128 0.00206
Sb13 0.00001 -0.00228 -0.00080
Sb14 -0.00075 0.00238 -0.00344
Sb15 0.00109 0.00024 -0.00280
Sb16 0.00340 -0.00008 0.00061
Sb17 -0.00136 -0.00227 0.00408
Sb18 0.00241 -0.00004 -0.00048
Sb19 0.00582 -0.00008 0.00022
Sb20 0.00132 0.00037 -0.00106
Sb21 0.00390 -0.00614 -0.00236
Sb22 -0.00420 -0.00142 0.00187
Sb23 -0.00132 0.00098 0.00082
Sb24 -0.00094 0.00026 -0.00068

O18 moved by 0.00132 0.01494 0.00000; energy -184165.931024
O1 -0.02086 0.00242 0.00308
O2 -0.00384 0.00038 -0.00078
O3 0.01201 0.00339 -0.00735
O4 0.00166 0.00509 -0.00289
O5 -0.00174 0.00163 -0.00129
O6 0.00028 0.00006 0.00065
O7 -0.00116 0.00180 -0.00135
O8 -0.00151 -0.00018 -0.00133
O9 0.01904 0.04896 0.00238
O10 -0.00041 -0.00117 -0.00052
O11 -0.00035 -0.00496 0.00171
O12 -0.00324 -0.00441 -0.00259
O13 -0.00555 -0.01268 -0.00027
O14 -0.01008 0.01487 0.01741
O15 -0.00248 0.01102 -0.02613
O16 0.00106 0.00473 0.00318
O17 0.00020 0.00397 0.00110
O18 0.07418 -0.38271 0.04998
O19 -0.00004 -0.00181 0.00177
O20 -0.00094 -0.00012 0.00044
O21 -0.00016 -0.00035 0.00119
O22 -0.00002 0.00197 -0.00190
O23 -0.00031 0.00098 -0.00242
O24 0.00016 0.00050 -0.00049
O25 0.00130 0.00715 0.00045
O26 -0.00133 0.00168 0.00117
O27 -0.00391 0.00192 0.00191
O28 0.00059 -0.00003 0.00038
O29 0.00007 0.00816 0.00317
O30 0.00430 -0.00208 0.00586
O31 0.00281 -0.00018 0.00349
O32 -0.00008 -0.00034 0.00245
O33 -0.00004 0.00009 -0.00073
O34 0.00058 0.00150 -0.00212
O35 0.00120 -0.00690 -0.00258
O36 -0.00121 0.00108 -0.00123
O37 -0.00015 0.00023 0.00178
O38 0.00241 -0.00249 0.00842
Zn1 -0.00302 -0.00510 -0.00313
Zn2 0.00042 0.00659 -0.00874
Sb1 -0.00003 -0.00171 0.00351
Sb2 -0.00025 -0.00082 0.00032
Sb3 0.00851 0.00320 0.00213
Sb4 0.00713 0.00466 -0.00751
Sb5 -0.00583 0.00291 0.01316
Sb6 0.00109 0.00496 0.00227
Sb7 0.00731 -0.00430 0.00480
Sb8 0.00237 -0.00129 0.00356
Sb9 0.00915 0.19545 0.03051
Sb10 -0.07178 0.13204 -0.06387
Sb11 -0.01411 0.00179 -0.01386
Sb12 0.00017 0.00132 -0.00156
Sb13 -0.00126 -0.00345 0.00037
Sb14 -0.00342 -0.01751 -0.00395
Sb15 0.00101 0.00033 -0.00309
Sb16 -0.00301 0.00292 -0.00107
Sb17 -0.00174 -0.00900 0.00343
Sb18 0.00243 -0.00006 0.00111
Sb19 0.00123 -0.00490 -0.00220
Sb20 0.00045 -0.00045 -0.00247
Sb21 0.00423 -0.01281 -0.00350
Sb22 -0.00264 0.00156 -0.00444
Sb23 -0.00096 -0.00119 0.00022
Sb24 0.00008 0.00166 -0.00203

O18 moved by -0.00132 -0.01494 0.00000; energy -184165.930997
O1 0.02231 -0.00150 -0.00041
O2 0.00312 -0.00010 -0.00353
O3 -0.01261 -0.00182 0.00740
O4 0.00209 -0.00684 -0.00207
O5 -0.00237 -0.00232 -0.00002
O6 -0.00044 -0.00122 0.00136
O7 0.00149 -0.00129 0.00017
O8 -0.00141 0.00037 0.00112
O9 -0.02005 -0.04645 -0.00719
O10 -0.00103 0.00080 0.00205
O11 0.00077 0.00229 -0.00224
O12 0.00210 0.00447 0.00091
O13 0.00399 0.01259 -0.00507
O14 0.01162 -0.01679 -0.01707
O15 0.00223 -0.01287 0.02744
O16 -0.00257 -0.00365 -0.00407
O17 0.00258 -0.00359 0.00336
O18 -0.07006 0.39230 -0.04827
O19 -0.00103 0.00057 -0.00173
O20 -0.00061 -0.00004 0.00072
O21 -0.00018 0.00058 0.00015
O22 0.00196 -0.00297 0.00137
O23 -0.00025 -0.00043 0.00109
O24 -0.00317 0.00005 0.00170
O25 0.00017 -0.00253 0.00048
O26 -0.00068 -0.00017 0.00062
O27 0.00278 -0.00219 -0.00132
O28 0.00022 0.00099 0.00067
O29 -0.00138 -0.01046 -0.00179
O30 -0.00138 0.00124 -0.00468
O31 0.00113 0.00082 0.00091
O32 -0.00009 -0.00084 -0.00016
O33 -0.00026 0.00040 0.00120
O34 0.00236 -0.00346 0.00117
O35 -0.00172 0.00814 0.00205
O36 -0.00035 -0.00018 0.00016
O37 0.00007 -0.00096 0.00034
O38 -0.00241 0.00102 -0.00607
Zn1 0.00567 0.00449 0.00415
Zn2 -0.00077 -0.00522 0.00783
Sb1 -0.00384 0.00468 0.00243
Sb2 0.00133 -0.00095 -0.00486
Sb3 -0.00595 -0.00100 0.00024
Sb4 -0.00603 -0.00377 0.01004
Sb5 0.00993 -0.00221 -0.01480
Sb6 0.00197 -0.00360 -0.00178
Sb7 -0.01197 0.00488 -0.00866
Sb8 0.00074 -0.00070 -0.00198
Sb9 -0.01192 -0.21385 -0.02995
Sb10 0.06507 -0.12847 0.06696
Sb11 0.01299 0.00004 0.01472
Sb12 0.00156 0.00118 0.00288
Sb13 0.00091 -0.00041 -0.00170
Sb14 0.00627 0.01847 0.00307
Sb15 -0.00021 0.00028 -0.00196
Sb16 0.00262 -0.00163 -0.00011
Sb17 -0.00296 0.00801 0.00047
Sb18 -0.00002 0.00070 -0.00313
Sb19 0.00053 0.00286 0.00051
Sb20 0.00118 0.00187 -0.00107
Sb21 -0.00185 0.01253 0.00402
Sb22 -0.00255 -0.00306 0.00122
Sb23 0.00033 0.00202 0.00046
Sb24 0.00004 -0.00116 0.00020

O18 moved by 0.00378 0.00517 0.01356; energy -184165.933096
O1 -0.00553 -0.00378 -0.00086
O2 -0.00086 0.00029 -0.00330
O3 0.00329 -0.00250 -0.00648
O4 0.00241 -0.00027 -0.00440
O5 -0.00104 0.00044 -0.00177
O6 -0.00010 -0.00072 0.00146
O7 0.00101 -0.00060 -0.00100
O8 -0.00159 -0.00001 0.00042
O9 0.00352 0.02456 -0.00498
O10 -0.00053 -0.00071 0.00110
O11 -0.00147 -0.00174 0.00141
O12 -0.00016 -0.00060 -0.00159
O13 0.01523 -0.00397 -0.00494
O14 -0.00562 0.01132 -0.00648
O15 0.00020 -0.01690 -0.00310
O16 0.00111 0.00019 0.00099
O17 0.00158 0.00128 0.00192
O18 -0.05979 -0.06652 -0.06842
O19 -0.00019 -0.00021 0.00199
O20 -0.00006 -0.00013 0.00196
O21 0.00035 0.00060 0.00125
O22 0.00242 -0.00091 0.00057
O23 -0.00016 0.00008 -0.00031
O24 -0.00203 0.00045 0.00111
O25 0.00150 0.00436 -0.00002
O26 -0.00075 0.00080 0.00130
O27 -0.00063 0.00047 0.00019
O28 0.00114 0.00046 0.00147
O29 -0.00130 0.01277 0.00287
O30 0.00525 -0.00280 0.00771
O31 0.00378 -0.00015 0.00512
O32 -0.00073 0.00045 0.00205
O33 -0.00031 0.00079 0.00157
O34 0.00153 -0.00099 0.00127
O35 -0.00087 -0.00226 0.00081
O36 -0.00043 0.00032 -0.00022
O37 -0.00010 0.00115 0.00382
O38 0.00658 0.00228 0.01318
Zn1 -0.00029 -0.00094 0.00102
Zn2 0.00585 -0.00220 -0.00719
Sb1 -0.00323 0.00133 0.00382
Sb2 0.00060 -0.00053 -0.00335
Sb3 -0.00466 0.00291 0.00749
Sb4 0.00292 0.00014 0.00037
Sb5 0.00253 0.00276 0.00231
Sb6 0.00268 0.00304 0.00038
Sb7 -0.00152 -0.00045 0.00153
Sb8 0.00133 -0.00116 -0.00041
Sb9 0.01003 0.10184 0.03588
Sb10 0.04003 -0.03799 0.05066
Sb11 -0.01370 -0.01344 -0.01078
Sb12 0.00015 0.00129 -0.00201
Sb13 -0.00001 -0.00189 -0.00101
Sb14 0.00248 -0.00800 0.00087
Sb15 0.00049 -0.00014 -0.00381
Sb16 -0.00296 0.00162 -0.00234
Sb17 -0.00429 -0.00103 0.00053
Sb18 0.00022 0.00069 -0.00251
Sb19 -0.00185 -0.00317 -0.00215
Sb20 0.00060 0.00087 -0.00369
Sb21 0.00100 -0.00338 0.00119
Sb22 -0.00459 0.00159 -0.00898
Sb23 -0.00033 -0.00163 -0.00168
Sb24 -0.00012 0.00057 -0.00382

O18 moved by -0.00378 -0.00517 -0.01356; energy -184165.933162
O1 0.00658 0.00485 0.00361
O2 0.00008 -0.00001 -0.00098
O3 -0.00368 0.00425 0.00636
O4 0.00135 -0.00146 -0.00056
O5 -0.00313 -0.00110 0.00049
O6 -0.00005 -0.00043 0.00055
O7 -0.00067 0.00118 -0.00021
O8 -0.00131 0.00020 -0.00065
O9 -0.00482 -0.02317 0.00006
O10 -0.00092 0.00035 0.00042
O11 0.00197 -0.00100 -0.00195
O12 -0.00102 0.00059 -0.00012
O13 -0.01718 0.00405 -0.00044
O14 0.00723 -0.01328 0.00677
O15 -0.00052 0.01529 0.00392
O16 -0.00259 0.00088 -0.00181
O17 0.00119 -0.00086 0.00251
O18 0.05756 0.06556 0.06312
O19 -0.00092 -0.00109 -0.00201
O20 -0.00147 -0.00002 -0.00077
O21 -0.00067 -0.00037 0.00009
O22 -0.00045 -0.00009 -0.00108
O23 -0.00039 0.00048 -0.00104
O24 -0.00096 0.00011 0.00009
O25 -0.00004 0.00034 0.00092
O26 -0.00126 0.00073 0.00047
O27 -0.00047 -0.00073 0.00040
O28 -0.00034 0.00051 -0.00043
O29 -0.00010 -0.01470 -0.00149
O30 -0.00223 0.00189 -0.00636
O31 0.00020 0.00078 -0.00066
O32 0.00054 -0.00160 0.00025
O33 0.00000 -0.00029 -0.00109
O34 0.00140 -0.00098 -0.00219
O35 0.00035 0.00335 -0.00132
O36 -0.00112 0.00058 -0.00084
O37 0.00002 -0.00185 -0.00166
O38 -0.00636 -0.00356 -0.01035
Zn1 0.00287 0.00030 -0.00007
Zn2 -0.00605 0.00350 0.00612
Sb1 -0.00061 0.00158 0.00212
Sb2 0.00049 -0.00125 -0.00117
Sb3 0.00721 -0.00071 -0.00507
Sb4 -0.00178 0.00088 0.00201
Sb5 0.00150 -0.00193 -0.00375
Sb6 0.00033 -0.00170 0.00017
Sb7 -0.00303 0.00099 -0.00531
Sb8 0.00177 -0.00085 0.00201
Sb9 -0.01208 -0.10281 -0.03292
Sb10 -0.04040 0.03538 -0.04236
Sb11 0.01243 0.01477 0.01137
Sb12 0.00163 0.00128 0.00328
Sb13 -0.00036 -0.00199 -0.00028
Sb14 0.00050 0.00875 -0.00168
Sb15 0.00032 0.00075 -0.00125
Sb16 0.00250 -0.00029 0.00114
Sb17 -0.00043 0.00007 0.00328
Sb18 0.00218 -0.00004 0.00047
Sb19 0.00356 0.00106 0.00046
Sb20 0.00101 0.00054 0.00011
Sb21 0.00137 0.00305 -0.00066
Sb22 -0.00066 -0.00301 0.00561
Sb23 -0.00029 0.00240 0.00235
Sb24 0.00022 -0.00008 0.00201

O19 moved by 0.01500 0.00000 0.00001; energy -184165.931709
O1 0.00070 -0.00042 0.00088
O2 0.00151 -0.00032 -0.00279
O3 -0.00215 0.00060 -0.00044
O4 0.00318 0.00232 -0.00872
O5 -0.00066 0.00001 -0.00063
O6 0.00157 0.00339 0.00163
O7 0.00145 0.00100 -0.00055
O8 0.00371 0.00074 -0.00153
O9 -0.00139 0.00057 -0.00275
O10 0.00504 0.01915 0.00353
O11 0.01616 -0.00177 0.00513
O12 0.00444 -0.00051 0.00121
O13 0.00092 -0.00297 -0.00567
O14 0.00055 -0.00100 0.00025
O15 -0.00036 -0.00048 0.00075
O16 -0.00233 0.01314 -0.01627
O17 0.00208 0.00102 0.00077
O18 -0.00145 -0.00047 -0.00109
O19 -0.28437 -0.13154 0.06624
O20 0.00385 -0.00050 0.00125
O21 0.00209 -0.00071 0.00067
O22 0.00478 0.00190 -0.00067
O23 0.00059 0.00444 -0.00044
O24 0.00002 0.00190 -0.00169
O25 0.00022 0.00345 -0.00127
O26 0.00291 0.00009 -0.00040
O27 0.00173 -0.00026 -0.00167
O28 -0.02007 0.00625 -0.00107
O29 -0.00186 -0.00154 -0.00074
O30 0.00038 -0.00119 0.00085
O31 0.00115 -0.00139 0.00233
O32 0.00027 -0.00154 0.00073
O33 -0.00129 -0.00110 0.00265
O34 -0.01268 0.01899 -0.00145
O35 -0.00006 0.00062 0.00055
O36 0.00266 0.00039 -0.00139
O37 -0.00676 -0.00242 0.00794
O38 0.00010 -0.00115 0.00188
Zn1 -0.00078 0.00033 0.00705
Zn2 -0.00024 0.00114 -0.00041
Sb1 -0.00544 0.00042 0.00464
Sb2 0.00362 -0.01240 0.00079
Sb3 -0.00116 0.00127 0.00116
Sb4 -0.00710 0.00687 -0.00315
Sb5 0.00242 -0.00033 -0.00059
Sb6 -0.00895 -0.00355 -0.00442
Sb7 -0.00274 -0.00088 -0.00042
Sb8 -0.00102 -0.00094 -0.00043
Sb9 0.00156 0.00131 -0.00108
Sb10 0.00274 -0.00140 0.00351
Sb11 -0.00012 0.00095 -0.00004
Sb12 0.19332 0.07143 0.03864
Sb13 -0.00292 -0.00398 0.00094
Sb14 0.00291 0.00009 0.00095
Sb15 -0.00760 0.00297 -0.00429
Sb16 -0.00101 0.00272 -0.00041
Sb17 -0.00117 -0.01378 0.00945
Sb18 -0.00604 -0.00251 -0.00139
Sb19 0.00040 -0.00099 0.00440
Sb20 -0.00071 0.00124 -0.00157
Sb21 -0.00028 -0.00195 0.00341
Sb22 0.00033 -0.00077 -0.00487
Sb23 0.00636 0.00679 0.00114
Sb24 0.10698 0.01722 -0.10107

O19 moved by -0.01500 0.00000 -0.00001; energy -184165.931678
O1 0.00031 0.00150 0.00194
O2 -0.00231 0.00060 -0.00146
O3 0.00178 0.00110 0.00039
O4 0.00057 -0.00410 0.00384
O5 -0.00353 -0.00068 -0.00064
O6 -0.00175 -0.00455 0.00035
O7 -0.00113 -0.00041 -0.00066
O8 -0.00661 -0.00055 0.00129
O9 -0.00002 0.00048 -0.00211
O10 -0.00641 -0.01936 -0.00218
O11 -0.01532 -0.00088 -0.00563
O12 -0.00561 0.00054 -0.00289
O13 -0.00282 0.00297 0.00029
O14 0.00120 -0.00103 0.00007
O15 0.00002 -0.00108 -0.00015
O16 0.00071 -0.01234 0.01566
O17 0.00068 -0.00061 0.00367
O18 0.00010 -0.00161 -0.00189
O19 0.29259 0.13674 -0.05792
O20 -0.00542 0.00036 -0.00010
O21 -0.00242 0.00093 0.00067
O22 -0.00283 -0.00291 0.00013
O23 -0.00115 -0.00395 -0.00091
O24 -0.00302 -0.00134 0.00288
O25 0.00124 0.00122 0.00219
O26 -0.00493 0.00145 0.00216
O27 -0.00286 -0.00001 0.00228
O28 0.02082 -0.00540 0.00237
O29 0.00046 -0.00056 0.00210
O30 0.00258 0.00032 0.00044
O31 0.00280 0.00203 0.00209
O32 -0.00042 0.00040 0.00155
O33 0.00101 0.00157 -0.00220
O34 0.01594 -0.02107 0.00048
O35 -0.00044 0.00051 -0.00108
O36 -0.00423 0.00052 0.00033
O37 0.00673 0.00174 -0.00580
O38 -0.00008 -0.00028 0.00053
Zn1 0.00340 -0.00097 -0.00617
Zn2 -0.00007 0.00020 -0.00061
Sb1 0.00164 0.00250 0.00128
Sb2 -0.00246 0.01073 -0.00527
Sb3 0.00385 0.00089 0.00117
Sb4 0.00827 -0.00587 0.00548
Sb5 0.00156 0.00114 -0.00090
Sb6 0.01200 0.00488 0.00501
Sb7 -0.00181 0.00143 -0.00340
Sb8 0.00410 -0.00103 0.00206
Sb9 -0.00399 -0.00023 0.00306
Sb10 -0.00342 -0.00147 0.00396
Sb11 -0.00112 0.00052 0.00065
Sb12 -0.20473 -0.07732 -0.04028
Sb13 0.00256 0.00011 -0.00224
Sb14 0.00005 0.00062 -0.00178
Sb15 0.00842 -0.00238 -0.00070
Sb16 0.00059 -0.00141 -0.00078
Sb17 -0.00357 0.01289 -0.00559
Sb18 0.00851 0.00323 -0.00062
Sb19 0.00136 -0.00110 -0.00609
Sb20 0.00233 0.00016 -0.00198
Sb21 0.00267 0.00162 -0.00293
Sb22 -0.00552 -0.00073 0.00160
Sb23 -0.00710 -0.00605 -0.00050
Sb24 -0.10373 -0.01464 0.09345

O19 moved by 0.00132 0.01494 0.00000; energy -184165.932801
O1 -0.00038 -0.00016 0.00148
O2 0.00076 -0.00037 -0.00253
O3 -0.00015 0.00056 -0.00142
O4 0.00300 0.00148 -0.00714
O5 -0.00133 0.00021 -0.00104
O6 0.00249 0.00409 0.00227
O7 0.00043 0.00192 -0.00044
O8 -0.00059 0.00033 -0.00096
O9 0.00015 0.00139 -0.00178
O10 0.01008 0.01060 -0.00558
O11 0.00717 -0.00380 0.00247
O12 0.00131 -0.00114 -0.00004
O13 -0.00272 -0.00026 -0.00119
O14 0.00044 -0.00036 0.00192
O15 -0.00044 -0.00097 -0.00092
O16 0.00426 0.00869 -0.00841
O17 0.00156 0.00061 0.00126
O18 -0.00063 -0.00219 -0.00054
O19 -0.15703 -0.12623 0.03347
O20 0.00066 0.00021 0.00204
O21 0.00012 -0.00057 0.00061
O22 0.00501 0.00202 -0.00081
O23 -0.00013 0.00378 -0.00125
O24 0.00018 0.00136 -0.00113
O25 0.00043 0.00284 -0.00034
O26 0.00009 0.00017 0.00049
O27 0.00049 0.00003 -0.00070
O28 -0.00337 0.00876 -0.01741
O29 -0.00101 -0.00084 0.00012
O30 0.00095 -0.00098 0.00149
O31 0.00163 -0.00054 0.00298
O32 -0.00121 -0.00186 0.00140
O33 -0.00082 -0.00094 0.00119
O34 0.01037 0.02214 0.00054
O35 -0.00016 0.00037 0.00007
O36 -0.00033 0.00135 -0.00118
O37 -0.00144 -0.00406 0.00744
O38 0.00030 -0.00137 0.00238
Zn1 -0.00010 0.00018 0.00460
Zn2 -0.00038 0.00131 -0.00077
Sb1 -0.00391 -0.00013 0.00457
Sb2 0.00009 -0.01172 -0.00055
Sb3 0.00208 0.00103 0.00095
Sb4 -0.00208 0.00430 -0.00113
Sb5 0.00195 -0.00013 0.00025
Sb6 -0.00503 -0.00054 -0.00371
Sb7 -0.00224 -0.00035 -0.00096
Sb8 0.00272 -0.00241 0.00206
Sb9 0.00010 0.00448 0.00013
Sb10 -0.00086 -0.00394 -0.00117
Sb11 -0.00078 0.00084 -0.00068
Sb12 0.09591 0.06434 0.02023
Sb13 -0.00172 -0.00255 0.00070
Sb14 0.00209 -0.00079 0.00077
Sb15 -0.00124 0.00163 -0.00319
Sb16 -0.00037 0.00174 -0.00137
Sb17 -0.00375 -0.01199 0.01174
Sb18 -0.00258 -0.00206 -0.00258
Sb19 0.00053 -0.00098 0.00142
Sb20 0.00147 -0.00236 -0.00311
Sb21 0.00072 -0.00227 0.00221
Sb22 -0.00160 -0.00051 -0.00536
Sb23 0.00579 0.00758 0.00262
Sb24 0.03306 0.02900 -0.03649

O19 moved by -0.00132 -0.01494 0.00000; energy -184165.932808
O1 0.00143 0.00123 0.00130
O2 -0.00156 0.00065 -0.00174
O3 -0.00025 0.00114 0.00136
O4 0.00074 -0.00322 0.00223
O5 -0.00286 -0.00088 -0.00023
O6 -0.00264 -0.00523 -0.00027
O7 -0.00011 -0.00133 -0.00076
O8 -0.00232 -0.00015 0.00072
O9 -0.00154 -0.00033 -0.00306
O10 -0.01119 -0.01074 0.00687
O11 -0.00669 0.00102 -0.00302
O12 -0.00251 0.00113 -0.00168
O13 0.00080 0.00021 -0.00421
O14 0.00128 -0.00167 -0.00157
O15 0.00011 -0.00058 0.00154
O16 -0.00603 -0.00774 0.00766
O17 0.00121 -0.00020 0.00318
O18 -0.00071 0.00012 -0.00243
O19 0.16094 0.12727 -0.03154
O20 -0.00221 -0.00036 -0.00088
O21 -0.00046 0.00081 0.00075
O22 -0.00310 -0.00301 0.00029
O23 -0.00043 -0.00322 -0.00011
O24 -0.00315 -0.00081 0.00230
O25 0.00104 0.00183 0.00127
O26 -0.00213 0.00133 0.00131
O27 -0.00163 -0.00029 0.00131
O28 0.00422 -0.00781 0.01823
O29 -0.00038 -0.00125 0.00124
O30 0.00203 0.00011 -0.00020
O31 0.00233 0.00118 0.00144
O32 0.00102 0.00070 0.00092
O33 0.00053 0.00142 -0.00074
O34 -0.00782 -0.02465 -0.00165
O35 -0.00034 0.00076 -0.00060
O36 -0.00123 -0.00045 0.00012
O37 0.00135 0.00340 -0.00532
O38 -0.00028 -0.00006 0.00003
Zn1 0.00271 -0.00082 -0.00367
Zn2 0.00008 0.00002 -0.00026
Sb1 0.00010 0.00304 0.00135
Sb2 0.00101 0.00997 -0.00392
Sb3 0.00062 0.00114 0.00139
Sb4 0.00324 -0.00330 0.00354
Sb5 0.00205 0.00094 -0.00175
Sb6 0.00803 0.00192 0.00426
Sb7 -0.00232 0.00090 -0.00285
Sb8 0.00041 0.00041 -0.00041
Sb9 -0.00256 -0.00339 0.00182
Sb10 0.00019 0.00104 0.00853
Sb11 -0.00047 0.00063 0.00128
Sb12 -0.09928 -0.06327 -0.01980
Sb13 0.00136 -0.00130 -0.00200
Sb14 0.00085 0.00149 -0.00161
Sb15 0.00209 -0.00103 -0.00189
Sb16 -0.00007 -0.00044 0.00019
Sb17 -0.00092 0.01105 -0.00797
Sb18 0.00502 0.00271 0.00058
Sb19 0.00122 -0.00110 -0.00314
Sb20 0.00013 0.00377 -0.00044
Sb21 0.00168 0.00192 -0.00173
Sb22 -0.00359 -0.00098 0.00210
Sb23 -0.00644 -0.00677 -0.00196
Sb24 -0.03259 -0.02890 0.03427

O19 moved by 0.00378 0.00517 0.01356; energy -184165.932545
O1 0.00441 0.00099 0.00102
O2 -0.00012 -0.00022 -0.00201
O3 -0.00326 0.00071 0.00283
O4 0.00237 -0.00085 -0.00322
O5 -0.00142 -0.00030 -0.00101
O6 -0.00091 -0.00021 0.00043
O7 -0.00014 0.00165 -0.00135
O8 -0.00052 0.00019 -0.00134
O9 0.00087 0.00061 -0.00141
O10 0.00493 0.00042 -0.00943
O11 0.00790 -0.00009 -0.00237
O12 0.00015 0.00001 -0.00110
O13 -0.00552 0.00230 0.00059
O14 0.00036 0.00020 0.00312
O15 0.00029 -0.00003 0.00667
O16 -0.00977 -0.00215 -0.00634
O17 0.00170 -0.00052 0.00328
O18 -0.00018 0.00023 0.00018
O19 -0.06213 -0.04918 -0.15658
O20 -0.00008 0.00012 0.00049
O21 -0.00013 0.00091 0.00168
O22 0.00204 0.00031 -0.00202
O23 -0.00009 0.00142 -0.00099
O24 -0.00241 0.00000 0.00070
O25 0.00137 0.00173 0.00131
O26 -0.00143 -0.00057 0.00206
O27 -0.00104 0.00020 0.00090
O28 0.00034 -0.00607 0.00528
O29 0.00045 -0.00097 0.00198
O30 0.00097 -0.00049 0.00247
O31 0.00121 0.00062 0.00215
O32 0.00088 -0.00013 0.00225
O33 0.00069 -0.00072 -0.00092
O34 0.00369 0.00892 -0.00402
O35 -0.00054 0.00154 0.00083
O36 -0.00040 0.00067 -0.00157
O37 0.00314 0.00340 0.01256
O38 0.00024 -0.00018 0.00442
Zn1 0.00192 0.00062 0.00112
Zn2 -0.00061 -0.00007 -0.00225
Sb1 -0.00283 0.00074 0.00397
Sb2 0.00353 -0.00077 -0.00008
Sb3 0.00428 0.00025 0.00125
Sb4 -0.00215 0.00236 0.00142
Sb5 0.00348 0.00023 -0.00415
Sb6 -0.00026 -0.00232 0.00155
Sb7 -0.00371 0.00132 -0.00363
Sb8 0.00123 -0.00022 0.00351
Sb9 -0.00364 -0.00122 -0.00827
Sb10 -0.00067 -0.00778 -0.00177
Sb11 -0.00186 0.00019 -0.00300
Sb12 0.11686 0.06135 0.04919
Sb13 0.00016 -0.00089 -0.00121
Sb14 0.00026 0.00084 -0.00034
Sb15 0.00077 0.00042 -0.00364
Sb16 0.00024 -0.00030 -0.00159
Sb17 -0.00294 -0.00166 0.00844
Sb18 -0.00034 -0.00066 -0.00040
Sb19 0.00036 -0.00077 -0.00323
Sb20 0.00144 0.00061 -0.00007
Sb21 0.00183 -0.00128 -0.00095
Sb22 -0.00093 -0.00473 -0.00544
Sb23 -0.00440 0.00235 -0.00201
Sb24 -0.05998 -0.01307 0.11004

O19 moved by -0.00378 -0.00517 -0.01356; energy -184165.932547
O1 -0.00333 0.00010 0.00174
O2 -0.00067 0.00050 -0.00228
O3 0.00282 0.00100 -0.00288
O4 0.00138 -0.00089 -0.00173
O5 -0.00275 -0.00037 -0.00027
O6 0.00075 -0.00094 0.00157
O7 0.00046 -0.00106 0.00013
O8 -0.00237 -0.00001 0.00111
O9 -0.00226 0.00044 -0.00344
O10 -0.00637 -0.00070 0.01092
O11 -0.00737 -0.00264 0.00183
O12 -0.00135 -0.00002 -0.00062
O13 0.00354 -0.00232 -0.00596
O14 0.00137 -0.00221 -0.00277
O15 -0.00062 -0.00151 -0.00595
O16 0.00824 0.00311 0.00556
O17 0.00108 0.00092 0.00117
O18 -0.00116 -0.00229 -0.00312
O19 0.06307 0.04874 0.15767
O20 -0.00146 -0.00027 0.00070
O21 -0.00020 -0.00067 -0.00032
O22 -0.00009 -0.00129 0.00148
O23 -0.00047 -0.00087 -0.00035
O24 -0.00059 0.00055 0.00051
O25 0.00010 0.00294 -0.00040
O26 -0.00060 0.00208 -0.00027
O27 -0.00009 -0.00047 -0.00030
O28 0.00058 0.00708 -0.00419
O29 -0.00184 -0.00111 -0.00062
O30 0.00201 -0.00039 -0.00118
O31 0.00276 0.00002 0.00231
O32 -0.00108 -0.00101 0.00006
O33 -0.00098 0.00120 0.00140
O34 -0.00085 -0.01091 0.00309
O35 0.00003 -0.00040 -0.00135
O36 -0.00117 0.00024 0.00049
O37 -0.00337 -0.00426 -0.01097
O38 -0.00022 -0.00126 -0.00204
Zn1 0.00070 -0.00125 -0.00016
Zn2 0.00031 0.00140 0.00122
Sb1 -0.00100 0.00217 0.00197
Sb2 -0.00243 -0.00096 -0.00443
Sb3 -0.00156 0.00192 0.00111
Sb4 0.00330 -0.00135 0.00101
Sb5 0.00054 0.00058 0.00262
Sb6 0.00329 0.00368 -0.00096
Sb7 -0.00087 -0.00076 -0.00018
Sb8 0.00187 -0.00177 -0.00188
Sb9 0.00117 0.00225 0.01010
Sb10 0.00002 0.00481 0.00914
Sb11 0.00059 0.00126 0.00360
Sb12 -0.11970 -0.06101 -0.04710
Sb13 -0.00052 -0.00297 -0.00010
Sb14 0.00267 -0.00012 -0.00047
Sb15 0.00005 0.00018 -0.00143
Sb16 -0.00069 0.00162 0.00037
Sb17 -0.00177 0.00067 -0.00455
Sb18 0.00276 0.00131 -0.00162
Sb19 0.00138 -0.00132 0.00151
Sb20 0.00019 0.00078 -0.00350
Sb21 0.00057 0.00092 0.00144
Sb22 -0.00431 0.00335 0.00214
Sb23 0.00376 -0.00167 0.00266
Sb24 0.06275 0.01518 -0.11329

O20 moved by 0.01500 0.00000 0.00001; energy -184165.932096
O1 0.00075 0.00087 0.00263
O2 -0.00106 0.00060 -0.00146
O3 -0.00018 0.00105 -0.00085
O4 0.00245 -0.00085 0.00036
O5 -0.00759 0.00109 -0.00242
O6 0.01156 0.01475 0.00021
O7 -0.00082 -0.00316 0.00192
O8 -0.00619 -0.00022 0.00069
O9 0.00073 -0.00086 -0.00106
O10 -0.00052 0.00193 0.00000
O11 -0.00060 -0.00122 -0.00048
O12 -0.00174 -0.00028 -0.00015
O13 -0.00112 0.00016 -0.00172
O14 0.00111 -0.00126 0.00043
O15 0.00124 -0.00073 0.00000
O16 -0.00029 0.00203 0.00027
O17 0.00093 0.00109 0.00230
O18 0.00024 -0.00128 -0.00088
O19 0.00413 0.00041 -0.00090
O20 -0.23358 0.03746 0.00272
O21 -0.00887 -0.00527 -0.00357
O22 0.01228 -0.01038 0.02916
O23 0.00029 -0.01960 0.00169
O24 -0.00286 0.00168 0.00225
O25 0.00090 0.00317 0.00135
O26 -0.00217 0.00362 -0.00079
O27 -0.00121 -0.00052 0.00181
O28 0.00203 0.00087 0.00084
O29 -0.00040 -0.00225 0.00098
O30 0.00935 -0.00318 0.00603
O31 0.07794 -0.01683 0.02230
O32 -0.00002 -0.00091 0.00002
O33 0.00058 -0.00230 -0.00297
O34 0.01270 0.00186 -0.00012
O35 0.00272 -0.00027 -0.00746
O36 -0.00622 -0.00426 0.02231
O37 0.00310 -0.00505 -0.00085
O38 0.00298 -0.00318 0.00592
Zn1 0.00199 -0.00118 -0.00082
Zn2 -0.00168 -0.00068 0.00023
Sb1 0.00508 0.00229 -0.00513
Sb2 -0.00850 -0.00753 -0.00623
Sb3 0.00224 0.00253 -0.00128
Sb4 0.00222 0.00036 0.00136
Sb5 0.00072 0.00225 0.00184
Sb6 0.00529 -0.00130 0.00028
Sb7 -0.00266 -0.00114 -0.00411
Sb8 0.00529 0.00832 -0.00275
Sb9 -0.00227 0.00056 0.00146
Sb10 -0.00180 -0.00118 0.00241
Sb11 -0.00284 0.00231 -0.00442
Sb12 -0.00522 -0.00308 0.00078
Sb13 0.00291 -0.00470 -0.00062
Sb14 0.00000 0.00131 -0.00068
Sb15 0.00504 -0.00070 0.00283
Sb16 0.02731 0.00493 0.00721
Sb17 -0.01333 -0.00459 -0.00093
Sb18 0.04837 0.02152 -0.01060
Sb19 0.00190 -0.00065 -0.00174
Sb20 0.08283 -0.01880 -0.04895
Sb21 0.00179 0.00101 -0.00124
Sb22 -0.02177 0.00487 -0.01173
Sb23 -0.00376 0.00279 0.00113
Sb24 -0.00174 0.00165 0.00116

O20 moved by -0.01500 0.00000 -0.00001; energy -184165.932104
O1 0.00032 0.00021 0.00020
O2 0.00027 -0.00032 -0.00278
O3 -0.00023 0.00065 0.00077
O4 0.00130 -0.00088 -0.00526
O5 0.00336 -0.00174 0.00113
O6 -0.01176 -0.01584 0.00193
O7 0.00113 0.00371 -0.00308
O8 0.00323 0.00040 -0.00093
O9 -0.00212 0.00191 -0.00379
O10 -0.00091 -0.00231 0.00151
O11 0.00106 -0.00152 -0.00005
O12 0.00054 0.00028 -0.00154
O13 -0.00081 -0.00019 -0.00367
O14 0.00062 -0.00075 -0.00010
O15 -0.00155 -0.00083 0.00061
O16 -0.00123 -0.00095 -0.00109
O17 0.00185 -0.00065 0.00215
O18 -0.00158 -0.00079 -0.00211
O19 -0.00514 -0.00165 0.00093
O20 0.23490 -0.03769 -0.00759
O21 0.00843 0.00521 0.00505
O22 -0.01025 0.00925 -0.02930
O23 -0.00078 0.01975 -0.00298
O24 -0.00009 -0.00112 -0.00108
O25 0.00058 0.00154 -0.00041
O26 0.00015 -0.00206 0.00255
O27 0.00008 0.00024 -0.00119
O28 -0.00121 0.00009 0.00020
O29 -0.00098 0.00016 0.00038
O30 -0.00596 0.00217 -0.00487
O31 -0.07681 0.01828 -0.01848
O32 -0.00022 -0.00025 0.00229
O33 -0.00092 0.00272 0.00339
O34 -0.00964 -0.00380 -0.00077
O35 -0.00314 0.00138 0.00671
O36 0.00440 0.00509 -0.02335
O37 -0.00321 0.00440 0.00295
O38 -0.00289 0.00180 -0.00359
Zn1 0.00064 0.00054 0.00175
Zn2 0.00139 0.00197 -0.00123
Sb1 -0.00885 0.00063 0.01104
Sb2 0.00948 0.00577 0.00172
Sb3 0.00048 -0.00035 0.00357
Sb4 -0.00107 0.00064 0.00103
Sb5 0.00328 -0.00139 -0.00328
Sb6 -0.00226 0.00266 0.00027
Sb7 -0.00193 0.00166 0.00024
Sb8 -0.00209 -0.01021 0.00431
Sb9 -0.00020 0.00050 0.00051
Sb10 0.00112 -0.00172 0.00499
Sb11 0.00153 -0.00084 0.00499
Sb12 0.00685 0.00552 0.00049
Sb13 -0.00330 0.00077 -0.00064
Sb14 0.00291 -0.00060 -0.00014
Sb15 -0.00405 0.00138 -0.00780
Sb16 -0.02871 -0.00298 -0.00975
Sb17 0.00859 0.00362 0.00471
Sb18 -0.04128 -0.02149 0.01042
Sb19 -0.00018 -0.00142 0.00003
Sb20 -0.08528 0.02041 0.05086
Sb21 0.00063 -0.00134 0.00170
Sb22 0.01654 -0.00647 0.00879
Sb23 0.00313 -0.00199 -0.00040
Sb24 0.00182 -0.00116 -0.00297

O20 moved by 0.00132 0.01494 0.00000; energy -184165.933456
O1 0.00066 0.00062 0.00193
O2 -0.00031 0.00001 -0.00179
O3 -0.00035 0.00081 0.00040
O4 0.00138 -0.00075 -0.00268
O5 -0.00021 -0.00124 -0.00016
O6 0.00953 -0.00291 -0.00740
O7 0.00000 0.00143 -0.00093
O8 -0.00076 0.00163 0.00001
O9 -0.00067 0.00068 -0.00265
O10 -0.00064 0.00120 0.00120
O11 0.00037 -0.00073 0.00032
O12 -0.00042 0.00047 -0.00076
O13 -0.00136 0.00001 -0.00271
O14 0.00089 -0.00093 -0.00039
O15 -0.00036 -0.00107 0.00086
O16 -0.00077 0.00029 0.00020
O17 0.00366 0.00197 0.00474
O18 -0.00066 -0.00109 -0.00147
O19 -0.00057 -0.00022 0.00015
O20 0.01565 -0.05481 0.03640
O21 -0.00262 0.00913 -0.01431
O22 -0.00061 -0.00111 0.00160
O23 -0.00905 0.00329 -0.00429
O24 -0.00120 0.00025 0.00033
O25 0.00130 0.00289 0.00008
O26 -0.00200 0.01004 -0.00199
O27 -0.00096 0.00087 -0.00119
O28 0.00057 0.00165 0.00087
O29 -0.00059 -0.00101 0.00070
O30 0.00378 -0.00129 0.00010
O31 -0.01039 -0.00507 0.00053
O32 0.00213 -0.00037 -0.00053
O33 0.00207 0.00308 0.00073
O34 0.00092 -0.00086 0.00015
O35 -0.00080 -0.00119 -0.00015
O36 -0.00819 0.00001 -0.02899
O37 0.00032 -0.00003 0.00113
O38 0.00066 -0.00031 -0.00014
Zn1 0.00158 -0.00037 0.00012
Zn2 -0.00074 0.00171 0.00056
Sb1 -0.00131 0.00024 0.00756
Sb2 -0.00056 -0.00323 -0.00381
Sb3 0.00165 0.00063 0.00142
Sb4 -0.00013 0.00006 -0.00009
Sb5 0.00259 0.00112 -0.00198
Sb6 0.00111 -0.00093 0.00066
Sb7 -0.00313 0.00069 -0.00254
Sb8 0.00084 -0.00581 0.00110
Sb9 -0.00113 0.00048 0.00033
Sb10 -0.00017 -0.00130 0.00398
Sb11 -0.00108 0.00078 0.00069
Sb12 0.00088 0.00056 -0.00006
Sb13 -0.00467 -0.00674 -0.00266
Sb14 0.00138 0.00013 -0.00055
Sb15 -0.00392 -0.00849 0.00028
Sb16 0.00032 0.01972 0.00207
Sb17 -0.00188 0.00024 0.00104
Sb18 0.01789 0.01422 0.00105
Sb19 0.00131 -0.00336 0.00055
Sb20 -0.00918 0.03036 0.00869
Sb21 0.00118 -0.00127 0.00136
Sb22 -0.00208 -0.00267 0.00128
Sb23 -0.00158 -0.00059 0.00024
Sb24 0.00044 -0.00154 -0.00123

O20 moved by -0.00132 -0.01494 0.00000; energy -184165.933460
O1 0.00039 0.00046 0.00085
O2 -0.00048 0.00028 -0.00250
O3 -0.00005 0.00090 -0.00047
O4 0.00237 -0.00098 -0.00231
O5 -0.00396 0.00057 -0.00115
O6 -0.00985 0.00173 0.00954
O7 0.00032 -0.00082 -0.00028
O8 -0.00216 -0.00142 -0.00021
O9 -0.00073 0.00037 -0.00220
O10 -0.00081 -0.00157 0.00031
O11 0.00008 -0.00201 -0.00084
O12 -0.00078 -0.00048 -0.00094
O13 -0.00056 -0.00004 -0.00269
O14 0.00085 -0.00110 0.00070
O15 0.00003 -0.00048 -0.00025
O16 -0.00074 0.00078 -0.00107
O17 -0.00096 -0.00154 -0.00039
O18 -0.00069 -0.00098 -0.00152
O19 -0.00053 -0.00105 -0.00011
O20 -0.01778 0.05487 -0.03447
O21 0.00225 -0.00865 0.01528
O22 0.00250 0.00017 -0.00226
O23 0.00867 -0.00283 0.00299
O24 -0.00180 0.00033 0.00088
O25 0.00014 0.00179 0.00081
O26 -0.00008 -0.00852 0.00370
O27 -0.00016 -0.00113 0.00177
O28 0.00024 -0.00069 0.00018
O29 -0.00083 -0.00110 0.00063
O30 -0.00072 0.00036 0.00122
O31 0.01449 0.00553 0.00400
O32 -0.00225 -0.00081 0.00279
O33 -0.00230 -0.00256 -0.00027
O34 0.00200 -0.00112 -0.00112
O35 0.00031 0.00232 -0.00039
O36 0.00665 0.00104 0.02801
O37 -0.00039 -0.00072 0.00101
O38 -0.00061 -0.00114 0.00255
Zn1 0.00102 -0.00027 0.00085
Zn2 0.00041 -0.00036 -0.00156
Sb1 -0.00251 0.00268 -0.00154
Sb2 0.00164 0.00143 -0.00072
Sb3 0.00106 0.00153 0.00092
Sb4 0.00127 0.00096 0.00248
Sb5 0.00139 -0.00034 0.00051
Sb6 0.00193 0.00228 -0.00013
Sb7 -0.00141 -0.00017 -0.00125
Sb8 0.00226 0.00379 0.00047
Sb9 -0.00131 0.00058 0.00164
Sb10 -0.00050 -0.00160 0.00346
Sb11 -0.00017 0.00070 -0.00011
Sb12 0.00086 0.00201 0.00137
Sb13 0.00443 0.00284 0.00139
Sb14 0.00158 0.00058 -0.00023
Sb15 0.00465 0.00905 -0.00523
Sb16 -0.00063 -0.01842 -0.00301
Sb17 -0.00280 -0.00119 0.00284
Sb18 -0.01582 -0.01367 -0.00319
Sb19 0.00049 0.00129 -0.00219
Sb20 0.01146 -0.02909 -0.01301
Sb21 0.00119 0.00091 -0.00081
Sb22 -0.00319 0.00122 -0.00459
Sb23 0.00089 0.00142 0.00045
Sb24 -0.00029 0.00206 -0.00061

O20 moved by 0.00378 0.00517 0.01356; energy -184165.932409
O1 0.00070 0.00100 0.00547
O2 -0.00092 0.00090 0.00151
O3 -0.00070 0.00174 0.00239
O4 0.00219 -0.00096 0.00222
O5 -0.00642 -0.00144 0.00703
O6 -0.00356 -0.01343 -0.00878
O7 0.00108 -0.00764 0.00360
O8 -0.00268 -0.00093 -0.00117
O9 0.00051 -0.00222 -0.00064
O10 -0.00140 -0.00163 0.00009
O11 0.00024 -0.00110 -0.00035
O12 0.00018 0.00112 0.00170
O13 -0.00147 -0.00017 -0.00137
O14 0.00090 -0.00184 0.00200
O15 0.00012 -0.00027 0.00281
O16 -0.00106 0.00237 0.00075
O17 0.00290 0.00258 0.00398
O18 0.00014 -0.00129 -0.00009
O19 0.00107 0.00101 -0.00090
O20 -0.04050 0.02107 -0.21039
O21 -0.00691 -0.01466 -0.00315
O22 0.00725 -0.00353 0.01135
O23 -0.00471 -0.01004 -0.00379
O24 0.00185 -0.00031 -0.00303
O25 0.00205 0.00529 0.00331
O26 -0.00124 0.00557 -0.00087
O27 -0.00078 -0.00112 0.00370
O28 -0.00046 -0.00074 -0.00104
O29 0.00054 -0.00362 0.00344
O30 0.02785 -0.01075 0.00296
O31 0.03217 -0.00749 -0.00209
O32 -0.00146 -0.00221 -0.00033
O33 -0.00053 -0.00195 -0.00267
O34 0.00212 0.00198 -0.00105
O35 -0.00544 0.00285 0.00173
O36 0.01448 -0.01634 0.06131
O37 0.00180 -0.00409 -0.00220
O38 0.00443 -0.00182 0.00368
Zn1 0.00140 -0.00199 -0.00200
Zn2 0.00054 0.00246 -0.00124
Sb1 -0.00410 0.00443 -0.01321
Sb2 0.00280 0.00205 0.00334
Sb3 0.00138 0.00363 -0.00453
Sb4 0.00015 -0.00209 -0.00309
Sb5 0.00367 -0.00307 -0.00242
Sb6 0.00159 0.00295 -0.00066
Sb7 -0.00365 -0.00312 -0.00781
Sb8 0.00197 0.00437 0.00112
Sb9 -0.00095 -0.00003 -0.00219
Sb10 -0.00057 -0.00073 0.00136
Sb11 -0.00554 0.00418 -0.00882
Sb12 -0.00043 -0.00351 0.00158
Sb13 -0.00421 -0.00707 0.00205
Sb14 0.00220 0.00158 -0.00649
Sb15 0.00751 0.00456 0.00657
Sb16 -0.00082 0.02085 0.05095
Sb17 -0.00437 -0.00231 -0.00283
Sb18 0.02345 0.01207 0.01917
Sb19 -0.00002 -0.00022 -0.00335
Sb20 -0.03407 0.02083 0.08617
Sb21 0.00196 0.00184 -0.00322
Sb22 -0.01407 -0.00081 0.00325
Sb23 -0.00036 0.00298 0.00234
Sb24 0.00023 0.00020 0.00282

O20 moved by -0.00378 -0.00517 -0.01356; energy -184165.932395
O1 0.00035 0.00008 -0.00272
O2 0.00014 -0.00063 -0.00582
O3 0.00030 -0.00005 -0.00248
O4 0.00158 -0.00078 -0.00723
O5 0.00220 0.00078 -0.00831
O6 0.00361 0.01235 0.01074
O7 -0.00073 0.00820 -0.00480
O8 -0.00020 0.00113 0.00094
O9 -0.00193 0.00327 -0.00422
O10 -0.00004 0.00128 0.00142
O11 0.00020 -0.00162 -0.00020
O12 -0.00140 -0.00114 -0.00345
O13 -0.00043 0.00013 -0.00405
O14 0.00085 -0.00017 -0.00170
O15 -0.00046 -0.00129 -0.00221
O16 -0.00046 -0.00132 -0.00164
O17 -0.00015 -0.00218 0.00044
O18 -0.00149 -0.00077 -0.00291
O19 -0.00218 -0.00228 0.00094
O20 0.04206 -0.02121 0.21179
O21 0.00668 0.01507 0.00464
O22 -0.00538 0.00268 -0.01219
O23 0.00405 0.01068 0.00243
O24 -0.00488 0.00089 0.00426
O25 -0.00060 -0.00065 -0.00242
O26 -0.00078 -0.00412 0.00267
O27 -0.00033 0.00085 -0.00310
O28 0.00128 0.00172 0.00210
O29 -0.00195 0.00153 -0.00210
O30 -0.02513 0.00997 -0.00163
O31 -0.02828 0.00824 0.00680
O32 0.00131 0.00106 0.00264
O33 0.00025 0.00245 0.00315
O34 0.00076 -0.00396 0.00009
O35 0.00504 -0.00175 -0.00238
O36 -0.01570 0.01623 -0.06072
O37 -0.00190 0.00339 0.00436
O38 -0.00442 0.00039 -0.00126
Zn1 0.00120 0.00138 0.00299
Zn2 -0.00088 -0.00116 0.00023
Sb1 0.00019 -0.00157 0.01912
Sb2 -0.00176 -0.00390 -0.00793
Sb3 0.00131 -0.00146 0.00695
Sb4 0.00100 0.00309 0.00553
Sb5 0.00031 0.00393 0.00094
Sb6 0.00147 -0.00161 0.00125
Sb7 -0.00086 0.00371 0.00407
Sb8 0.00109 -0.00646 0.00054
Sb9 -0.00150 0.00108 0.00417
Sb10 -0.00011 -0.00218 0.00610
Sb11 0.00432 -0.00273 0.00944
Sb12 0.00220 0.00609 -0.00026
Sb13 0.00392 0.00315 -0.00339
Sb14 0.00076 -0.00086 0.00571
Sb15 -0.00676 -0.00392 -0.01171
Sb16 -0.00168 -0.01832 -0.05688
Sb17 -0.00024 0.00138 0.00674
Sb18 -0.01916 -0.01204 -0.02037
Sb19 0.00179 -0.00187 0.00167
Sb20 0.03271 -0.01951 -0.08765
Sb21 0.00041 -0.00222 0.00375
Sb22 0.00883 -0.00064 -0.00658
Sb23 -0.00029 -0.00219 -0.00168
Sb24 -0.00011 0.00031 -0.00467

O21 moved by 0.01500 0.00000 0.00001; energy -184165.932774
O1 0.00094 0.00045 0.00325
O2 -0.00090 0.00032 -0.00058
O3 -0.00037 0.00115 -0.00112
O4 0.00173 -0.00028 -0.00499
O5 -0.00222 -0.00016 -0.00080
O6 0.00035 0.00156 0.00029
O7 -0.00012 0.00028 0.00038
O8 -0.00276 0.00308 0.00151
O9 0.00131 -0.00063 -0.00162
O10 -0.00041 -0.00077 0.00025
O11 -0.00086 -0.00124 0.00091
O12 -0.00054 0.00011 0.00019
O13 -0.00170 -0.00013 -0.00227
O14 0.00149 -0.00068 -0.00384
O15 0.00131 -0.00072 -0.00037
O16 -0.00032 0.00001 -0.00024
O17 -0.00142 0.00034 0.00110
O18 0.00028 -0.00111 -0.00117
O19 0.00171 -0.00054 -0.00060
O20 -0.00942 -0.00169 -0.00394
O21 -0.14439 -0.14290 -0.07023
O22 0.00080 -0.00030 -0.00018
O23 -0.00073 0.00210 -0.00103
O24 -0.00254 0.00107 0.00005
O25 0.00174 0.00154 0.00346
O26 -0.00609 0.01913 -0.00275
O27 -0.00412 -0.00104 0.00110
O28 0.00545 0.00035 0.00398
O29 0.00005 -0.00128 0.00090
O30 0.01938 0.00891 0.00660
O31 0.01126 0.00605 -0.00626
O32 0.03690 0.01622 0.00645
O33 0.00763 0.00868 0.00149
O34 0.00264 -0.00185 -0.00175
O35 0.00089 -0.00647 -0.00136
O36 -0.00264 0.00138 -0.00139
O37 0.00464 -0.00574 0.00136
O38 0.00641 -0.00320 0.00196
Zn1 0.00208 -0.00090 0.00031
Zn2 -0.00927 0.00622 0.00699
Sb1 -0.00086 0.00120 0.00301
Sb2 -0.00160 -0.00348 -0.00212
Sb3 0.00263 0.00120 -0.00053
Sb4 0.00057 0.00103 -0.00135
Sb5 0.00139 0.00057 0.00139
Sb6 0.00318 -0.00043 -0.00138
Sb7 -0.00212 -0.00019 -0.00412
Sb8 0.00138 -0.00516 -0.00265
Sb9 -0.00201 0.00071 0.00137
Sb10 -0.00168 -0.00070 0.00469
Sb11 -0.00662 0.00328 -0.00543
Sb12 -0.00137 0.00292 -0.00017
Sb13 0.00176 -0.01117 0.00113
Sb14 -0.00020 0.00026 -0.00070
Sb15 0.05295 0.02133 0.05437
Sb16 0.05308 0.08104 0.01107
Sb17 -0.00317 -0.00059 0.00331
Sb18 0.00445 0.00014 -0.00143
Sb19 0.00346 0.00395 -0.00517
Sb20 0.00484 -0.00243 0.00497
Sb21 0.00391 -0.00360 0.00629
Sb22 -0.01486 0.00374 0.00071
Sb23 -0.01539 -0.00369 -0.00382
Sb24 -0.00184 0.00271 0.00045

O21 moved by -0.01500 0.00000 -0.00001; energy -184165.932788
O1 0.00012 0.00063 -0.00046
O2 0.00011 -0.00004 -0.00370
O3 -0.00004 0.00056 0.00106
O4 0.00202 -0.00145 0.00002
O5 -0.00194 -0.00051 -0.00048
O6 -0.00047 -0.00269 0.00171
O7 0.00044 0.00031 -0.00159
O8 -0.00014 -0.00290 -0.00175
O9 -0.00273 0.00170 -0.00324
O10 -0.00102 0.00042 0.00127
O11 0.00133 -0.00149 -0.00144
O12 -0.00065 -0.00012 -0.00190
O13 -0.00022 0.00009 -0.00314
O14 0.00024 -0.00134 0.00414
O15 -0.00164 -0.00084 0.00099
O16 -0.00120 0.00106 -0.00061
O17 0.00420 0.00009 0.00332
O18 -0.00164 -0.00096 -0.00182
O19 -0.00280 -0.00072 0.00065
O20 0.00787 0.00167 0.00499
O21 0.14234 0.14348 0.06870
O22 0.00114 -0.00069 -0.00036
O23 0.00016 -0.00153 -0.00032
O24 -0.00044 -0.00050 0.00115
O25 -0.00028 0.00317 -0.00258
O26 0.00399 -0.01755 0.00451
O27 0.00301 0.00073 -0.00047
O28 -0.00463 0.00063 -0.00290
O29 -0.00143 -0.00080 0.00045
O30 -0.01686 -0.01011 -0.00551
O31 -0.00737 -0.00566 0.01073
O32 -0.03592 -0.01686 -0.00393
O33 -0.00802 -0.00820 -0.00096
O34 0.00028 -0.00010 0.00080
O35 -0.00138 0.00752 0.00082
O36 0.00106 -0.00047 0.00028
O37 -0.00468 0.00501 0.00080
O38 -0.00642 0.00177 0.00042
Zn1 0.00053 0.00026 0.00064
Zn2 0.00894 -0.00484 -0.00794
Sb1 -0.00296 0.00171 0.00293
Sb2 0.00267 0.00170 -0.00240
Sb3 0.00007 0.00097 0.00286
Sb4 0.00057 -0.00002 0.00376
Sb5 0.00261 0.00023 -0.00287
Sb6 -0.00017 0.00180 0.00194
Sb7 -0.00244 0.00072 0.00031
Sb8 0.00174 0.00316 0.00428
Sb9 -0.00044 0.00035 0.00058
Sb10 0.00102 -0.00219 0.00274
Sb11 0.00540 -0.00184 0.00610
Sb12 0.00313 -0.00040 0.00146
Sb13 -0.00216 0.00729 -0.00245
Sb14 0.00315 0.00045 -0.00010
Sb15 -0.05045 -0.01833 -0.05644
Sb16 -0.05385 -0.08252 -0.01238
Sb17 -0.00153 -0.00038 0.00053
Sb18 -0.00195 0.00049 -0.00058
Sb19 -0.00180 -0.00603 0.00350
Sb20 -0.00330 0.00385 -0.00849
Sb21 -0.00147 0.00324 -0.00575
Sb22 0.00965 -0.00518 -0.00403
Sb23 0.01468 0.00440 0.00437
Sb24 0.00195 -0.00221 -0.00229

O21 moved by 0.00132 0.01494 0.00000; energy -184165.931463
O1 0.00037 0.00099 0.00400
O2 -0.00077 0.00078 -0.00044
O3 -0.00028 0.00156 0.00129
O4 0.00212 0.00026 -0.00657
O5 -0.00192 -0.00014 -0.00192
O6 0.00246 0.00392 0.00050
O7 -0.00005 0.00009 0.00025
O8 -0.00226 0.00358 0.00140
O9 0.00034 -0.00118 -0.00197
O10 -0.00050 0.00178 0.00125
O11 0.00013 -0.00121 0.00196
O12 -0.00023 0.00023 0.00040
O13 -0.00165 -0.00015 -0.00204
O14 0.00155 -0.00297 -0.00170
O15 0.00023 -0.00026 0.00146
O16 -0.00021 -0.00041 0.00013
O17 0.00103 0.00459 0.00052
O18 -0.00009 -0.00155 -0.00088
O19 -0.00116 -0.00123 0.00129
O20 -0.00670 0.00903 -0.01810
O21 -0.15210 -0.30441 -0.05189
O22 -0.00004 0.00008 -0.00196
O23 -0.00129 0.00355 -0.00167
O24 -0.00294 0.00359 0.00146
O25 0.00006 0.00875 -0.00285
O26 0.00179 0.05350 0.00575
O27 -0.00192 0.00284 -0.00578
O28 0.00255 0.00149 0.00276
O29 -0.00201 -0.00390 -0.00123
O30 0.01550 -0.00474 0.00571
O31 0.01552 -0.00407 -0.01237
O32 0.02386 0.00221 -0.00240
O33 0.00879 0.00901 0.00088
O34 0.00292 -0.00250 -0.00212
O35 -0.00430 0.00444 0.00112
O36 -0.00402 0.00209 -0.00619
O37 0.00377 -0.00645 0.00053
O38 0.00473 -0.00360 0.00246
Zn1 0.00140 -0.00190 -0.00011
Zn2 -0.00019 0.00805 0.00170
Sb1 -0.00057 0.00129 0.00684
Sb2 -0.00189 -0.00561 -0.00305
Sb3 0.00212 0.00187 -0.00077
Sb4 0.00047 0.00137 -0.00193
Sb5 0.00280 -0.00352 -0.00194
Sb6 0.00240 -0.00105 -0.00159
Sb7 -0.00261 -0.00586 -0.00539
Sb8 0.00134 -0.00689 -0.00259
Sb9 -0.00090 0.00088 -0.00041
Sb10 -0.00115 -0.00059 0.00407
Sb11 -0.00465 0.00440 -0.00547
Sb12 -0.00052 0.00484 0.00010
Sb13 0.00167 -0.02111 0.00055
Sb14 0.00140 0.00076 0.00088
Sb15 0.02693 0.02738 0.04563
Sb16 0.07878 0.22547 0.01831
Sb17 -0.00304 -0.00038 0.00424
Sb18 0.01073 -0.00213 0.00332
Sb19 0.00890 -0.00680 0.00993
Sb20 0.00010 -0.00211 0.01034
Sb21 -0.00202 -0.00309 0.00928
Sb22 -0.01530 0.00546 -0.00135
Sb23 -0.01040 -0.00111 -0.00122
Sb24 0.00087 0.00080 -0.00242

O21 moved by -0.00132 -0.01494 0.00000; energy -184165.931377
O1 0.00068 0.00009 -0.00126
O2 -0.00001 -0.00049 -0.00387
O3 -0.00012 0.00014 -0.00135
O4 0.00163 -0.00199 0.00163
O5 -0.00226 -0.00054 0.00066
O6 -0.00264 -0.00511 0.00152
O7 0.00037 0.00048 -0.00147
O8 -0.00062 -0.00346 -0.00163
O9 -0.00176 0.00224 -0.00288
O10 -0.00094 -0.00219 0.00027
O11 0.00033 -0.00151 -0.00254
O12 -0.00096 -0.00023 -0.00212
O13 -0.00027 0.00012 -0.00337
O14 0.00016 0.00092 0.00208
O15 -0.00058 -0.00129 -0.00085
O16 -0.00132 0.00151 -0.00100
O17 0.00170 -0.00424 0.00387
O18 -0.00127 -0.00051 -0.00211
O19 0.00009 -0.00001 -0.00127
O20 0.00525 -0.00939 0.01966
O21 0.15867 0.32053 0.05039
O22 0.00200 -0.00108 0.00145
O23 0.00074 -0.00305 0.00034
O24 -0.00013 -0.00306 -0.00022
O25 0.00137 -0.00411 0.00374
O26 -0.00356 -0.05083 -0.00357
O27 0.00079 -0.00316 0.00634
O28 -0.00179 -0.00055 -0.00175
O29 0.00060 0.00181 0.00258
O30 -0.01274 0.00397 -0.00451
O31 -0.01175 0.00481 0.01703
O32 -0.02406 -0.00358 0.00472
O33 -0.00928 -0.00871 -0.00041
O34 -0.00001 0.00057 0.00118
O35 0.00384 -0.00331 -0.00167
O36 0.00250 -0.00121 0.00519
O37 -0.00388 0.00579 0.00160
O38 -0.00478 0.00219 -0.00007
Zn1 0.00120 0.00127 0.00107
Zn2 0.00004 -0.00680 -0.00280
Sb1 -0.00326 0.00163 -0.00093
Sb2 0.00303 0.00389 -0.00152
Sb3 0.00056 0.00029 0.00311
Sb4 0.00068 -0.00039 0.00439
Sb5 0.00119 0.00434 0.00044
Sb6 0.00060 0.00245 0.00216
Sb7 -0.00188 0.00645 0.00170
Sb8 0.00176 0.00498 0.00427
Sb9 -0.00154 0.00016 0.00238
Sb10 0.00050 -0.00232 0.00334
Sb11 0.00344 -0.00296 0.00614
Sb12 0.00227 -0.00236 0.00123
Sb13 -0.00204 0.01763 -0.00192
Sb14 0.00157 -0.00003 -0.00170
Sb15 -0.02349 -0.02492 -0.04784
Sb16 -0.08868 -0.24290 -0.02038
Sb17 -0.00166 -0.00060 -0.00041
Sb18 -0.00840 0.00280 -0.00537
Sb19 -0.00715 0.00483 -0.01161
Sb20 0.00152 0.00352 -0.01397
Sb21 0.00440 0.00281 -0.00875
Sb22 0.01021 -0.00699 -0.00193
Sb23 0.00991 0.00190 0.00189
Sb24 -0.00076 -0.00029 0.00061

O21 moved by 0.00378 0.00517 0.01356; energy -184165.932141
O1 0.00011 0.00072 0.00522
O2 -0.00058 0.00065 0.00104
O3 -0.00053 0.00138 0.00089
O4 0.00145 -0.00127 -0.00236
O5 -0.00256 -0.00011 -0.00028
O6 0.00034 0.00120 0.00055
O7 0.00016 -0.00044 0.00171
O8 -0.00306 0.00550 0.00214
O9 0.00026 -0.00085 -0.00146
O10 -0.00073 0.00195 0.00139
O11 -0.00010 -0.00130 0.00337
O12 0.00061 0.00077 0.00220
O13 -0.00148 0.00018 -0.00121
O14 -0.00074 -0.00216 0.00234
O15 0.00049 -0.00048 0.00125
O16 -0.00011 -0.00124 0.00171
O17 -0.00059 0.00155 -0.00048
O18 -0.00033 -0.00075 -0.00079
O19 -0.00024 -0.00088 0.00135
O20 -0.00866 -0.01031 -0.00482
O21 -0.15157 -0.18252 -0.14379
O22 0.00090 -0.00033 0.00070
O23 -0.00067 0.00248 -0.00163
O24 -0.00149 0.00189 -0.00072
O25 0.00161 0.00412 0.00168
O26 -0.00417 0.03525 -0.00562
O27 -0.00111 -0.00636 0.00402
O28 0.00332 0.00154 0.00175
O29 -0.00035 -0.00243 0.00001
O30 0.01958 0.00354 0.00382
O31 0.00897 -0.00739 -0.01227
O32 0.01706 0.00093 -0.01095
O33 0.01721 0.01464 -0.00202
O34 0.00310 -0.00314 -0.00131
O35 -0.00331 0.00352 -0.00110
O36 -0.00214 0.00147 -0.00006
O37 0.00305 -0.00646 -0.00027
O38 0.00484 -0.00333 0.00069
Zn1 0.00161 -0.00089 -0.00085
Zn2 0.00506 0.00500 0.00370
Sb1 -0.00136 0.00164 0.00113
Sb2 -0.00154 -0.00426 -0.00100
Sb3 0.00109 0.00066 -0.00427
Sb4 -0.00011 0.00137 -0.00501
Sb5 0.00268 -0.00244 -0.00102
Sb6 0.00291 -0.00112 -0.00360
Sb7 -0.00251 -0.00247 -0.00605
Sb8 0.00118 -0.00836 -0.00541
Sb9 -0.00077 0.00046 -0.00078
Sb10 -0.00042 -0.00209 0.00157
Sb11 -0.00578 0.00342 -0.00550
Sb12 -0.00174 0.00540 -0.00085
Sb13 0.00180 -0.01904 0.00294
Sb14 0.00047 0.00053 -0.00106
Sb15 0.06814 0.04540 0.12609
Sb16 0.04288 0.11157 0.03894
Sb17 -0.00294 0.00044 0.00113
Sb18 0.00356 0.00030 -0.00138
Sb19 0.00093 0.00479 0.00312
Sb20 0.00483 -0.00095 0.00251
Sb21 0.00574 0.00344 0.00341
Sb22 -0.01313 0.00393 0.00396
Sb23 -0.01221 0.00152 0.00258
Sb24 0.00108 0.00023 -0.00100

O21 moved by -0.00378 -0.00517 -0.01356; energy -184165.932176
O1 0.00093 0.00036 -0.00240
O2 -0.00021 -0.00037 -0.00530
O3 0.00013 0.00033 -0.00093
O4 0.00231 -0.00046 -0.00259
O5 -0.00161 -0.00056 -0.00100
O6 -0.00047 -0.00230 0.00144
O7 0.00016 0.00105 -0.00292
O8 0.00014 -0.00527 -0.00233
O9 -0.00165 0.00191 -0.00338
O10 -0.00071 -0.00232 0.00013
O11 0.00054 -0.00143 -0.00390
O12 -0.00182 -0.00078 -0.00391
O13 -0.00043 -0.00021 -0.00419
O14 0.00249 0.00015 -0.00205
O15 -0.00082 -0.00107 -0.00062
O16 -0.00140 0.00230 -0.00255
O17 0.00330 -0.00114 0.00486
O18 -0.00102 -0.00132 -0.00219
O19 -0.00081 -0.00037 -0.00131
O20 0.00710 0.01022 0.00587
O21 0.14498 0.17875 0.13665
O22 0.00104 -0.00066 -0.00123
O23 0.00010 -0.00189 0.00027
O24 -0.00154 -0.00134 0.00192
O25 -0.00014 0.00055 -0.00073
O26 0.00212 -0.03313 0.00734
O27 0.00000 0.00614 -0.00344
O28 -0.00250 -0.00057 -0.00070
O29 -0.00105 0.00035 0.00135
O30 -0.01678 -0.00458 -0.00244
O31 -0.00490 0.00817 0.01665
O32 -0.01702 -0.00217 0.01298
O33 -0.01732 -0.01400 0.00246
O34 -0.00016 0.00116 0.00035
O35 0.00277 -0.00235 0.00060
O36 0.00054 -0.00055 -0.00105
O37 -0.00311 0.00570 0.00239
O38 -0.00482 0.00187 0.00171
Zn1 0.00099 0.00025 0.00180
Zn2 -0.00532 -0.00363 -0.00474
Sb1 -0.00245 0.00126 0.00481
Sb2 0.00261 0.00245 -0.00354
Sb3 0.00160 0.00151 0.00663
Sb4 0.00127 -0.00035 0.00736
Sb5 0.00132 0.00321 -0.00048
Sb6 0.00014 0.00247 0.00413
Sb7 -0.00200 0.00302 0.00226
Sb8 0.00192 0.00629 0.00700
Sb9 -0.00167 0.00060 0.00272
Sb10 -0.00027 -0.00081 0.00586
Sb11 0.00452 -0.00195 0.00609
Sb12 0.00343 -0.00284 0.00215
Sb13 -0.00216 0.01520 -0.00427
Sb14 0.00247 0.00017 0.00025
Sb15 -0.05981 -0.03844 -0.12293
Sb16 -0.04477 -0.11353 -0.03927
Sb17 -0.00177 -0.00140 0.00271
Sb18 -0.00105 0.00034 -0.00061
Sb19 0.00082 -0.00682 -0.00487
Sb20 -0.00321 0.00233 -0.00596
Sb21 -0.00330 -0.00376 -0.00293
Sb22 0.00780 -0.00535 -0.00728
Sb23 0.01150 -0.00071 -0.00191
Sb24 -0.00098 0.00030 -0.00079

O22 moved by 0.01500 0.00000 0.00001; energy -184165.931909
O1 0.00290 0.00027 0.00113
O2 -0.00247 -0.00043 -0.00249
O3 0.00051 0.00185 0.00351
O4 -0.00514 -0.00262 0.01485
O5 0.02478 0.00063 -0.00440
O6 0.00622 0.00246 0.00137
O7 0.00141 0.01306 -0.00665
O8 0.00053 0.00073 -0.00048
O9 0.00307 0.00048 -0.00096
O10 0.00126 0.00004 0.00177
O11 0.00194 -0.00139 0.00025
O12 -0.00040 0.00047 -0.00136
O13 -0.00595 0.00008 -0.00157
O14 0.00038 -0.00249 0.00120
O15 -0.00007 -0.00086 0.00251
O16 -0.01148 0.01936 -0.00118
O17 0.00132 0.00048 0.00287
O18 0.00046 -0.00212 0.00020
O19 0.00327 0.00312 -0.00129
O20 0.01076 -0.00263 0.00540
O21 -0.00033 -0.00090 0.00103
O22 -0.26252 -0.07750 -0.08567
O23 0.00016 0.01039 0.00585
O24 0.00152 -0.00018 -0.00057
O25 0.00397 0.00180 -0.00197
O26 -0.00092 0.00032 0.00203
O27 -0.00571 0.00062 -0.00401
O28 -0.00040 0.00030 0.00003
O29 0.00132 -0.00135 0.00039
O30 0.00359 -0.00102 0.00122
O31 0.00674 -0.00045 0.00485
O32 -0.00055 -0.00146 0.00306
O33 -0.00135 0.00313 0.00332
O34 0.00630 0.01813 -0.01610
O35 -0.00069 0.00202 0.00346
O36 0.05662 -0.01351 0.01192
O37 0.00045 0.00066 -0.00276
O38 0.00030 -0.00083 0.00133
Zn1 0.00572 -0.00299 -0.00475
Zn2 0.00011 0.00199 -0.00216
Sb1 -0.02262 -0.00879 0.01792
Sb2 -0.00313 0.00069 -0.00197
Sb3 0.00605 -0.00470 0.00331
Sb4 -0.00044 0.00310 0.00292
Sb5 0.00302 -0.00119 -0.00477
Sb6 -0.00251 -0.00088 -0.00022
Sb7 -0.00273 0.00154 -0.00132
Sb8 0.00155 -0.01000 -0.00067
Sb9 -0.00435 -0.00031 -0.00154
Sb10 0.00217 0.00166 0.00079
Sb11 -0.00309 0.00117 -0.00081
Sb12 0.00552 -0.01266 0.00864
Sb13 -0.00261 -0.00292 -0.00206
Sb14 -0.01125 0.00147 0.00401
Sb15 0.00065 0.00183 -0.00390
Sb16 -0.00342 0.00258 -0.00425
Sb17 0.19976 0.05300 0.06372
Sb18 0.00792 -0.00301 -0.00459
Sb19 0.00038 -0.00129 0.00058
Sb20 -0.01923 0.00586 -0.00830
Sb21 0.00616 0.00515 -0.00574
Sb22 -0.00467 0.00037 0.00195
Sb23 0.00229 -0.00114 0.00009
Sb24 -0.00304 -0.00124 0.00101

O22 moved by -0.01500 0.00000 -0.00001; energy -184165.931932
O1 -0.00183 0.00081 0.00165
O2 0.00167 0.00072 -0.00179
O3 -0.00092 -0.00014 -0.00352
O4 0.00876 0.00087 -0.01962
O5 -0.02891 -0.00130 0.00312
O6 -0.00642 -0.00365 0.00059
O7 -0.00106 -0.01254 0.00551
O8 -0.00336 -0.00055 0.00024
O9 -0.00446 0.00053 -0.00387
O10 -0.00269 -0.00041 -0.00025
O11 -0.00147 -0.00133 -0.00079
O12 -0.00079 -0.00047 -0.00037
O13 0.00401 -0.00012 -0.00384
O14 0.00135 0.00045 -0.00086
O15 -0.00028 -0.00069 -0.00185
O16 0.00965 -0.01806 0.00026
O17 0.00146 -0.00006 0.00160
O18 -0.00182 0.00007 -0.00318
O19 -0.00434 -0.00434 0.00132
O20 -0.01179 0.00250 -0.00426
O21 0.00001 0.00112 0.00033
O22 0.25386 0.06930 0.08027
O23 -0.00060 -0.00971 -0.00724
O24 -0.00447 0.00073 0.00174
O25 -0.00246 0.00290 0.00290
O26 -0.00108 0.00118 -0.00022
O27 0.00457 -0.00089 0.00462
O28 0.00119 0.00066 0.00101
O29 -0.00268 -0.00079 0.00098
O30 -0.00060 0.00014 0.00008
O31 -0.00272 0.00105 -0.00045
O32 0.00036 0.00028 -0.00073
O33 0.00103 -0.00261 -0.00281
O34 -0.00327 -0.01973 0.01488
O35 0.00018 -0.00085 -0.00391
O36 -0.06045 0.01473 -0.01351
O37 -0.00054 -0.00135 0.00485
O38 -0.00029 -0.00061 0.00109
Zn1 -0.00309 0.00234 0.00569
Zn2 -0.00041 -0.00063 0.00111
Sb1 0.01797 0.01175 -0.01155
Sb2 0.00423 -0.00244 -0.00255
Sb3 -0.00335 0.00684 -0.00094
Sb4 0.00158 -0.00212 -0.00049
Sb5 0.00100 0.00195 0.00321
Sb6 0.00550 0.00225 0.00080
Sb7 -0.00184 -0.00101 -0.00249
Sb8 0.00148 0.00791 0.00228
Sb9 0.00190 0.00133 0.00345
Sb10 -0.00279 -0.00456 0.00666
Sb11 0.00184 0.00033 0.00140
Sb12 -0.00369 0.01515 -0.00729
Sb13 0.00220 -0.00096 0.00073
Sb14 0.01402 -0.00069 -0.00491
Sb15 0.00014 -0.00118 -0.00119
Sb16 0.00292 -0.00122 0.00297
Sb17 -0.18979 -0.04777 -0.05371
Sb18 -0.00679 0.00379 0.00128
Sb19 0.00134 -0.00080 -0.00230
Sb20 0.02085 -0.00450 0.00505
Sb21 -0.00376 -0.00546 0.00621
Sb22 -0.00052 -0.00182 -0.00521
Sb23 -0.00288 0.00193 0.00057
Sb24 0.00315 0.00172 -0.00282

O22 moved by 0.00132 0.01494 0.00000; energy -184165.933099
O1 0.00098 0.00095 0.00148
O2 -0.00099 0.00066 -0.00181
O3 0.00025 0.00091 0.00075
O4 0.00152 -0.00384 0.00083
O5 -0.00168 -0.00046 -0.00084
O6 -0.00073 -0.00190 0.00055
O7 0.00761 0.00534 -0.00869
O8 0.00255 -0.00003 0.00026
O9 -0.00240 -0.00020 -0.00400
O10 -0.00025 0.00068 0.00135
O11 0.00055 -0.00003 -0.00013
O12 0.00034 0.00178 -0.00085
O13 -0.00160 0.00098 -0.00278
O14 0.00109 -0.00171 -0.00149
O15 0.00002 -0.00074 0.00044
O16 0.01028 0.01266 0.00497
O17 0.00138 0.00028 0.00277
O18 -0.00135 0.00139 -0.00254
O19 0.00219 0.00201 -0.00076
O20 -0.00948 -0.00007 0.00025
O21 0.00001 0.00058 0.00061
O22 -0.09637 -0.09238 -0.01533
O23 0.00465 -0.00409 0.01164
O24 -0.00255 0.00054 0.00123
O25 0.00064 0.00213 0.00034
O26 -0.00110 0.00173 0.00083
O27 -0.00078 -0.00054 0.00038
O28 -0.00026 0.00165 0.00063
O29 -0.00093 -0.00135 0.00033
O30 0.00146 -0.00003 -0.00042
O31 0.00151 0.00060 0.00186
O32 0.00020 0.00059 0.00142
O33 -0.00034 0.00374 0.00590
O34 0.01229 0.00777 -0.00582
O35 -0.00029 -0.00023 -0.00243
O36 0.00877 -0.00692 0.00206
O37 0.00021 0.00105 -0.00085
O38 -0.00001 -0.00018 -0.00002
Zn1 0.00269 -0.00055 -0.00375
Zn2 -0.00021 -0.00012 0.00038
Sb1 -0.01421 0.01278 0.01218
Sb2 0.00254 -0.00057 -0.00199
Sb3 0.00266 -0.00285 0.00306
Sb4 0.00060 -0.00172 0.00139
Sb5 0.00175 0.00217 -0.00123
Sb6 -0.00068 -0.00048 0.00038
Sb7 -0.00240 0.00057 -0.00209
Sb8 -0.00413 -0.00748 -0.00739
Sb9 -0.00248 -0.00148 0.00016
Sb10 0.00116 -0.00261 0.00778
Sb11 -0.00037 0.00037 0.00196
Sb12 0.00091 -0.00885 0.00653
Sb13 -0.00041 -0.00213 -0.00174
Sb14 0.00147 0.00135 -0.00032
Sb15 -0.00030 -0.00220 -0.00245
Sb16 0.00059 -0.00006 0.00167
Sb17 0.07400 0.05125 0.02429
Sb18 0.00036 0.03150 -0.02569
Sb19 0.00117 -0.00114 -0.00072
Sb20 -0.00106 0.00250 -0.00564
Sb21 0.00158 0.00162 -0.00005
Sb22 -0.00289 -0.00133 0.00140
Sb23 0.00131 -0.00188 -0.00033
Sb24 -0.00106 -0.00207 0.00001

O22 moved by -0.00132 -0.01494 0.00000; energy -184165.933110
O1 0.00007 0.00013 0.00132
O2 0.00020 -0.00040 -0.00246
O3 -0.00065 0.00079 -0.00080
O4 0.00225 0.00212 -0.00580
O5 -0.00237 -0.00020 -0.00045
O6 0.00059 0.00077 0.00146
O7 -0.00745 -0.00487 0.00763
O8 -0.00554 0.00023 -0.00049
O9 0.00102 0.00130 -0.00084
O10 -0.00120 -0.00104 0.00016
O11 -0.00010 -0.00270 -0.00041
O12 -0.00155 -0.00180 -0.00085
O13 -0.00032 -0.00101 -0.00262
O14 0.00064 -0.00029 0.00184
O15 -0.00035 -0.00081 0.00020
O16 -0.01146 -0.01130 -0.00560
O17 0.00138 0.00012 0.00166
O18 0.00002 -0.00350 -0.00043
O19 -0.00327 -0.00326 0.00079
O20 0.00807 -0.00007 0.00097
O21 -0.00034 -0.00037 0.00073
O22 0.09527 0.09193 0.01390
O23 -0.00525 0.00458 -0.01316
O24 -0.00043 0.00002 -0.00005
O25 0.00081 0.00253 0.00054
O26 -0.00092 -0.00022 0.00094
O27 -0.00035 0.00028 0.00020
O28 0.00108 -0.00069 0.00041
O29 -0.00047 -0.00072 0.00101
O30 0.00152 -0.00085 0.00171
O31 0.00248 0.00002 0.00259
O32 -0.00038 -0.00177 0.00086
O33 0.00004 -0.00333 -0.00558
O34 -0.00906 -0.00963 0.00474
O35 -0.00021 0.00137 0.00192
O36 -0.01016 0.00785 -0.00310
O37 -0.00029 -0.00177 0.00296
O38 0.00004 -0.00125 0.00242
Zn1 -0.00007 -0.00006 0.00466
Zn2 -0.00010 0.00146 -0.00141
Sb1 0.01038 -0.01005 -0.00630
Sb2 -0.00149 -0.00122 -0.00252
Sb3 0.00004 0.00503 -0.00073
Sb4 0.00054 0.00276 0.00101
Sb5 0.00225 -0.00138 -0.00027
Sb6 0.00372 0.00183 0.00016
Sb7 -0.00216 0.00000 -0.00171
Sb8 0.00735 0.00547 0.00917
Sb9 0.00003 0.00255 0.00178
Sb10 -0.00187 -0.00031 -0.00041
Sb11 -0.00088 0.00108 -0.00135
Sb12 0.00081 0.01136 -0.00517
Sb13 0.00005 -0.00176 0.00046
Sb14 0.00147 -0.00066 -0.00044
Sb15 0.00114 0.00284 -0.00260
Sb16 -0.00105 0.00141 -0.00291
Sb17 -0.07623 -0.05245 -0.01950
Sb18 0.00183 -0.03124 0.02347
Sb19 0.00058 -0.00095 -0.00095
Sb20 0.00260 -0.00106 0.00207
Sb21 0.00081 -0.00200 0.00057
Sb22 -0.00231 -0.00012 -0.00467
Sb23 -0.00197 0.00270 0.00104
Sb24 0.00116 0.00258 -0.00182

O22 moved by 0.00378 0.00517 0.01356; energy -184165.932446
O1 0.00153 0.00096 0.00141
O2 -0.00199 0.00180 -0.00175
O3 0.00113 0.00212 0.00492
O4 0.00548 -0.00035 0.02104
O5 -0.01351 -0.00196 -0.00289
O6 0.00282 0.00116 -0.00124
O7 0.00035 -0.00183 -0.00459
O8 0.00444 0.00047 -0.00174
O9 0.00054 -0.00252 -0.00081
O10 -0.00100 0.00089 -0.00047
O11 -0.00034 0.00015 -0.00160
O12 -0.00065 0.00096 -0.00241
O13 -0.00314 -0.00038 -0.00294
O14 0.00136 -0.00366 0.00067
O15 -0.00104 -0.00065 0.00345
O16 0.00139 0.01985 -0.00292
O17 0.00273 0.00142 0.00583
O18 0.00003 -0.00197 -0.00026
O19 0.00089 0.00064 -0.00201
O20 0.02509 -0.00125 0.00616
O21 -0.00007 -0.00151 0.00226
O22 -0.16660 -0.05713 -0.13990
O23 0.00710 0.01340 0.01154
O24 -0.00193 0.00105 0.00167
O25 0.00226 0.00410 0.00367
O26 -0.00036 -0.00012 0.00401
O27 -0.00228 -0.00067 0.00240
O28 -0.00049 0.00169 0.00080
O29 0.00063 -0.00315 0.00280
O30 0.00366 -0.00193 0.00316
O31 0.00720 -0.00118 0.00429
O32 -0.00018 -0.00196 0.00462
O33 -0.00151 0.00385 0.00518
O34 -0.00478 0.00029 -0.01192
O35 -0.00080 0.00276 0.00566
O36 0.02943 -0.00717 -0.00433
O37 0.00053 -0.00027 -0.00075
O38 0.00002 -0.00154 0.00396
Zn1 0.00275 -0.00517 -0.00475
Zn2 0.00000 0.00280 -0.00381
Sb1 0.00859 0.01259 0.02968
Sb2 0.00229 -0.00196 -0.00065
Sb3 0.00271 0.00182 0.00123
Sb4 0.00224 -0.00226 0.00421
Sb5 0.00366 -0.00200 -0.00785
Sb6 -0.00053 0.00001 0.00469
Sb7 -0.00267 -0.00162 -0.00458
Sb8 -0.00401 -0.01408 0.00265
Sb9 -0.00276 -0.00056 -0.00150
Sb10 0.00115 0.00132 0.00326
Sb11 -0.00208 0.00340 -0.00345
Sb12 0.00230 -0.00486 0.01323
Sb13 -0.00261 -0.00398 -0.00453
Sb14 -0.00120 0.00219 -0.00649
Sb15 -0.00044 0.00313 -0.00593
Sb16 -0.00500 0.00404 -0.00787
Sb17 0.12561 0.04116 0.07203
Sb18 -0.01838 -0.00878 0.01867
Sb19 0.00009 -0.00149 -0.00567
Sb20 -0.01165 0.00212 0.00288
Sb21 0.00385 0.00632 -0.00791
Sb22 -0.00361 0.00123 -0.00298
Sb23 0.00221 -0.00119 -0.00225
Sb24 -0.00044 -0.00056 0.00071

O22 moved by -0.00378 -0.00517 -0.01356; energy -184165.932457
O1 -0.00047 0.00011 0.00137
O2 0.00121 -0.00153 -0.00253
O3 -0.00152 -0.00041 -0.00500
O4 -0.00150 -0.00126 -0.02528
O5 0.00944 0.00130 0.00164
O6 -0.00297 -0.00230 0.00325
O7 0.00003 0.00255 0.00332
O8 -0.00739 -0.00028 0.00153
O9 -0.00196 0.00360 -0.00406
O10 -0.00043 -0.00127 0.00200
O11 0.00080 -0.00288 0.00108
O12 -0.00054 -0.00096 0.00072
O13 0.00122 0.00036 -0.00245
O14 0.00039 0.00161 -0.00038
O15 0.00071 -0.00090 -0.00283
O16 -0.00273 -0.01858 0.00208
O17 0.00001 -0.00101 -0.00142
O18 -0.00138 -0.00009 -0.00273
O19 -0.00196 -0.00190 0.00204
O20 -0.02667 0.00107 -0.00500
O21 -0.00028 0.00172 -0.00092
O22 0.16378 0.05230 0.14081
O23 -0.00794 -0.01306 -0.01351
O24 -0.00106 -0.00050 -0.00048
O25 -0.00081 0.00057 -0.00280
O26 -0.00168 0.00165 -0.00224
O27 0.00111 0.00041 -0.00186
O28 0.00131 -0.00074 0.00025
O29 -0.00204 0.00107 -0.00147
O30 -0.00070 0.00106 -0.00188
O31 -0.00324 0.00181 0.00016
O32 0.00001 0.00079 -0.00232
O33 0.00123 -0.00340 -0.00477
O34 0.00763 -0.00230 0.01100
O35 0.00030 -0.00162 -0.00619
O36 -0.03134 0.00818 0.00346
O37 -0.00060 -0.00046 0.00288
O38 0.00001 0.00010 -0.00158
Zn1 -0.00012 0.00450 0.00571
Zn2 -0.00032 -0.00145 0.00281
Sb1 -0.01299 -0.00974 -0.02354
Sb2 -0.00123 0.00019 -0.00387
Sb3 0.00002 0.00029 0.00113
Sb4 -0.00111 0.00328 -0.00182
Sb5 0.00033 0.00278 0.00640
Sb6 0.00356 0.00135 -0.00419
Sb7 -0.00188 0.00219 0.00081
Sb8 0.00718 0.01221 -0.00107
Sb9 0.00031 0.00162 0.00347
Sb10 -0.00184 -0.00425 0.00420
Sb11 0.00085 -0.00196 0.00409
Sb12 -0.00062 0.00749 -0.01192
Sb13 0.00228 0.00011 0.00326
Sb14 0.00414 -0.00148 0.00573
Sb15 0.00128 -0.00254 0.00091
Sb16 0.00457 -0.00271 0.00666
Sb17 -0.12316 -0.03971 -0.06707
Sb18 0.01921 0.01049 -0.02374
Sb19 0.00169 -0.00060 0.00403
Sb20 0.01324 -0.00071 -0.00640
Sb21 -0.00139 -0.00659 0.00843
Sb22 -0.00160 -0.00269 -0.00030
Sb23 -0.00288 0.00201 0.00296
Sb24 0.00056 0.00107 -0.00254

O23 moved by 0.01500 0.00000 0.00001; energy -184165.933507
O1 0.00080 0.00058 0.00174
O2 -0.00059 -0.00005 -0.00180
O3 -0.00019 0.00133 -0.00131
O4 0.00151 -0.00110 -0.00128
O5 -0.00203 -0.00032 -0.00151
O6 0.00384 0.00159 0.00192
O7 -0.00059 0.00189 0.00041
O8 0.00137 0.01162 -0.01218
O9 -0.00028 0.00062 -0.00238
O10 0.00101 -0.00151 0.00162
O11 0.00103 -0.00005 -0.00065
O12 -0.00171 -0.00046 -0.00063
O13 -0.00081 0.00016 -0.00199
O14 0.00083 -0.00080 0.00040
O15 0.00024 -0.00075 0.00067
O16 -0.00069 0.00108 -0.00017
O17 0.00402 0.00195 0.00578
O18 -0.00040 -0.00109 -0.00143
O19 0.00032 -0.00055 -0.00004
O20 -0.00026 -0.00894 -0.00100
O21 -0.00061 -0.00086 0.00074
O22 0.00131 0.00446 0.00609
O23 -0.04629 0.00745 0.00480
O24 0.00456 -0.00014 -0.00195
O25 0.00153 0.00253 0.00076
O26 -0.00120 0.00320 0.00047
O27 -0.00096 0.00025 0.00027
O28 0.00096 -0.00055 0.00077
O29 -0.00034 -0.00088 0.00090
O30 0.00245 -0.00060 0.00065
O31 0.00358 0.00050 0.00301
O32 -0.00064 -0.00060 0.00135
O33 -0.00187 0.00075 0.00002
O34 0.00178 -0.00122 -0.00080
O35 -0.00072 0.00099 -0.00022
O36 0.00129 -0.01091 -0.01020
O37 0.00013 -0.00046 0.00075
O38 0.00022 -0.00067 0.00093
Zn1 0.00198 -0.00019 0.00006
Zn2 -0.00009 0.00052 -0.00045
Sb1 0.00162 -0.00004 0.00586
Sb2 -0.00501 0.00080 -0.00137
Sb3 0.00191 0.00091 0.00038
Sb4 0.00127 0.00062 0.00159
Sb5 0.00214 -0.00072 0.00022
Sb6 -0.00153 0.00086 0.00298
Sb7 -0.00343 0.00108 -0.00285
Sb8 0.02191 -0.00846 0.00565
Sb9 -0.00222 0.00040 0.00105
Sb10 -0.00097 -0.00163 0.00322
Sb11 -0.00104 0.00068 0.00035
Sb12 -0.00036 0.00136 0.00070
Sb13 -0.00372 -0.00614 -0.00187
Sb14 0.00074 0.00034 -0.00040
Sb15 0.00191 -0.00038 -0.00192
Sb16 -0.00177 0.00158 -0.00270
Sb17 -0.00485 -0.00150 0.00059
Sb18 0.02535 0.00197 -0.00098
Sb19 -0.00016 -0.00201 -0.00106
Sb20 -0.00360 0.00014 -0.00176
Sb21 0.00194 -0.00029 -0.00033
Sb22 -0.00399 -0.00105 -0.00115
Sb23 0.00047 0.00191 0.00073
Sb24 -0.00109 0.00076 -0.00112

O23 moved by -0.01500 0.00000 -0.00001; energy -184165.933516
O1 0.00025 0.00050 0.00103
O2 -0.00019 0.00034 -0.00250
O3 -0.00021 0.00038 0.00124
O4 0.00224 -0.00063 -0.00367
O5 -0.00214 -0.00035 0.00023
O6 -0.00393 -0.00271 0.00010
O7 0.00092 -0.00132 -0.00163
O8 -0.00440 -0.01168 0.01206
O9 -0.00113 0.00044 -0.00248
O10 -0.00243 0.00109 -0.00009
O11 -0.00057 -0.00269 0.00013
O12 0.00054 0.00046 -0.00109
O13 -0.00111 -0.00020 -0.00344
O14 0.00091 -0.00123 -0.00008
O15 -0.00058 -0.00080 -0.00004
O16 -0.00084 0.00001 -0.00070
O17 -0.00129 -0.00157 -0.00141
O18 -0.00096 -0.00098 -0.00157
O19 -0.00142 -0.00070 0.00008
O20 -0.00132 0.00895 0.00216
O21 0.00029 0.00110 0.00061
O22 0.00055 -0.00542 -0.00657
O23 0.04572 -0.00651 -0.00478
O24 -0.00755 0.00068 0.00313
O25 -0.00008 0.00214 0.00014
O26 -0.00081 -0.00172 0.00132
O27 -0.00016 -0.00052 0.00032
O28 -0.00017 0.00148 0.00027
O29 -0.00107 -0.00121 0.00045
O30 0.00051 -0.00027 0.00064
O31 0.00038 0.00014 0.00143
O32 0.00047 -0.00056 0.00096
O33 0.00155 -0.00026 0.00053
O34 0.00112 -0.00071 -0.00016
O35 0.00021 0.00016 -0.00032
O36 -0.00284 0.01192 0.00926
O37 -0.00022 -0.00024 0.00139
O38 -0.00020 -0.00076 0.00146
Zn1 0.00062 -0.00044 0.00090
Zn2 -0.00022 0.00081 -0.00057
Sb1 -0.00544 0.00296 0.00009
Sb2 0.00603 -0.00253 -0.00315
Sb3 0.00077 0.00126 0.00199
Sb4 -0.00014 0.00038 0.00082
Sb5 0.00186 0.00152 -0.00167
Sb6 0.00452 0.00050 -0.00243
Sb7 -0.00111 -0.00055 -0.00092
Sb8 -0.01873 0.00755 -0.00508
Sb9 -0.00022 0.00066 0.00092
Sb10 0.00032 -0.00125 0.00422
Sb11 -0.00020 0.00079 0.00028
Sb12 0.00213 0.00114 0.00062
Sb13 0.00333 0.00232 0.00054
Sb14 0.00222 0.00038 -0.00041
Sb15 -0.00114 0.00098 -0.00315
Sb16 0.00134 -0.00027 0.00151
Sb17 0.00017 0.00052 0.00324
Sb18 -0.02267 -0.00284 -0.00167
Sb19 0.00192 -0.00005 -0.00062
Sb20 0.00520 0.00123 -0.00183
Sb21 0.00043 -0.00005 0.00083
Sb22 -0.00120 -0.00043 -0.00213
Sb23 -0.00105 -0.00111 -0.00007
Sb24 0.00122 -0.00024 -0.00072

O23 moved by 0.00132 0.01494 0.00000; energy -184165.931018
O1 0.00069 0.00145 0.00109
O2 -0.00047 0.00114 -0.00173
O3 -0.00017 0.00060 -0.00026
O4 0.00206 -0.00118 0.00113
O5 -0.00571 -0.00122 0.00270
O6 -0.00336 -0.00656 -0.00030
O7 0.00201 -0.00815 -0.00395
O8 0.02921 0.00420 -0.00930
O9 -0.00132 -0.00071 -0.00320
O10 0.00144 -0.00072 0.00165
O11 0.00088 0.00413 -0.00160
O12 0.00239 0.00408 -0.00493
O13 -0.00322 -0.00017 -0.00759
O14 0.00080 -0.00149 -0.00107
O15 0.00002 -0.00111 0.00014
O16 -0.00117 0.00290 -0.00080
O17 0.00313 0.00153 0.00504
O18 -0.00094 -0.00031 -0.00191
O19 0.00373 0.00252 -0.00108
O20 -0.02042 0.00399 -0.00735
O21 0.00160 0.00317 0.00138
O22 0.01103 -0.00532 0.01410
O23 0.00379 -0.38198 0.00845
O24 0.00053 -0.00026 -0.00004
O25 0.00126 0.00252 0.00148
O26 -0.00052 0.00299 0.00102
O27 -0.00071 -0.00040 0.00163
O28 -0.00463 0.00170 0.00072
O29 -0.00063 -0.00154 0.00164
O30 0.00026 0.00089 -0.00128
O31 -0.00279 0.00143 -0.00107
O32 0.00215 0.00496 0.00425
O33 -0.00269 0.03284 0.01551
O34 0.00372 0.00293 0.00017
O35 0.00038 0.00060 -0.00551
O36 -0.01474 -0.00464 0.01781
O37 -0.00126 0.00430 0.00008
O38 -0.00028 0.00094 0.00005
Zn1 0.00165 -0.00117 -0.00052
Zn2 -0.00061 -0.00233 0.00003
Sb1 -0.00117 0.00875 -0.01015
Sb2 0.00295 0.00499 -0.00075
Sb3 0.00017 0.00243 0.00599
Sb4 0.00076 -0.00684 0.00153
Sb5 0.00141 0.00565 0.00242
Sb6 -0.00937 0.00132 0.01014
Sb7 -0.00296 0.00076 -0.00222
Sb8 -0.01202 0.11605 -0.08512
Sb9 -0.00166 -0.00075 0.00136
Sb10 0.00290 0.00072 0.00597
Sb11 -0.00030 0.00090 0.00210
Sb12 -0.00208 -0.00760 0.00182
Sb13 -0.00446 -0.00182 -0.00560
Sb14 0.00203 0.00155 -0.00297
Sb15 -0.00801 -0.01221 -0.00421
Sb16 0.00453 -0.00329 0.00916
Sb17 -0.00909 -0.00284 -0.00195
Sb18 0.00581 0.24135 0.05985
Sb19 0.00064 -0.00192 -0.00233
Sb20 0.01347 0.00246 -0.00270
Sb21 0.00102 0.00097 -0.00188
Sb22 -0.00170 -0.00457 0.00083
Sb23 0.00962 -0.00852 -0.00900
Sb24 0.00039 -0.00409 0.00111

O23 moved by -0.00132 -0.01494 0.00000; energy -184165.931050
O1 0.00035 -0.00037 0.00171
O2 -0.00031 -0.00085 -0.00252
O3 -0.00023 0.00107 0.00027
O4 0.00169 -0.00054 -0.00607
O5 0.00152 0.00055 -0.00395
O6 0.00316 0.00537 0.00229
O7 -0.00168 0.00872 0.00275
O8 -0.03233 -0.00412 0.00922
O9 -0.00009 0.00176 -0.00165
O10 -0.00292 0.00038 -0.00015
O11 -0.00043 -0.00686 0.00107
O12 -0.00358 -0.00408 0.00323
O13 0.00129 0.00013 0.00215
O14 0.00093 -0.00053 0.00138
O15 -0.00039 -0.00046 0.00051
O16 -0.00033 -0.00183 -0.00004
O17 -0.00034 -0.00110 -0.00056
O18 -0.00041 -0.00176 -0.00108
O19 -0.00477 -0.00376 0.00112
O20 0.01868 -0.00402 0.00850
O21 -0.00194 -0.00294 -0.00005
O22 -0.00905 0.00425 -0.01458
O23 -0.00210 0.37446 -0.02488
O24 -0.00350 0.00083 0.00124
O25 0.00020 0.00216 -0.00057
O26 -0.00152 -0.00138 0.00071
O27 -0.00041 0.00014 -0.00103
O28 0.00545 -0.00071 0.00034
O29 -0.00077 -0.00055 -0.00029
O30 0.00269 -0.00175 0.00256
O31 0.00668 -0.00080 0.00550
O32 -0.00234 -0.00615 -0.00202
O33 0.00237 -0.03327 -0.01501
O34 -0.00077 -0.00491 -0.00113
O35 -0.00089 0.00055 0.00488
O36 0.01305 0.00529 -0.01876
O37 0.00119 -0.00503 0.00205
O38 0.00030 -0.00237 0.00234
Zn1 0.00095 0.00053 0.00146
Zn2 0.00030 0.00367 -0.00103
Sb1 -0.00268 -0.00583 0.01606
Sb2 -0.00181 -0.00680 -0.00374
Sb3 0.00250 -0.00026 -0.00364
Sb4 0.00039 0.00781 0.00084
Sb5 0.00260 -0.00469 -0.00395
Sb6 0.01236 0.00004 -0.00958
Sb7 -0.00160 -0.00020 -0.00159
Sb8 0.01479 -0.12746 0.09472
Sb9 -0.00076 0.00182 0.00058
Sb10 -0.00355 -0.00360 0.00147
Sb11 -0.00094 0.00057 -0.00148
Sb12 0.00368 0.01010 -0.00054
Sb13 0.00409 -0.00211 0.00431
Sb14 0.00092 -0.00085 0.00215
Sb15 0.00892 0.01278 -0.00075
Sb16 -0.00494 0.00461 -0.01030
Sb17 0.00441 0.00189 0.00581
Sb18 -0.00475 -0.22201 -0.05508
Sb19 0.00110 -0.00019 0.00065
Sb20 -0.01180 -0.00099 -0.00091
Sb21 0.00137 -0.00133 0.00239
Sb22 -0.00348 0.00312 -0.00410
Sb23 -0.01031 0.00930 0.00972
Sb24 -0.00027 0.00457 -0.00293

O23 moved by 0.00378 0.00517 0.01356; energy -184165.932620
O1 -0.00071 0.00067 0.00286
O2 -0.00037 0.00018 -0.00034
O3 0.00044 -0.00107 0.00692
O4 0.00208 -0.00079 0.00122
O5 -0.00530 -0.00034 0.00134
O6 -0.00146 -0.00233 -0.00022
O7 0.00016 -0.00177 -0.00036
O8 -0.00145 0.00376 -0.00638
O9 -0.00041 0.00030 -0.00188
O10 -0.00124 0.00022 0.00005
O11 -0.00014 -0.00071 -0.00068
O12 -0.00163 -0.00037 0.00013
O13 -0.00030 -0.00017 -0.00121
O14 0.00093 -0.00089 0.00140
O15 -0.00309 -0.00259 0.00379
O16 -0.00052 0.00256 0.00076
O17 0.00447 0.00260 0.00643
O18 -0.00047 -0.00240 -0.00071
O19 0.00134 -0.00005 -0.00056
O20 -0.00533 -0.00416 -0.00487
O21 0.00003 0.00008 0.00042
O22 0.01059 0.00987 0.01316
O23 -0.00442 -0.11766 -0.13595
O24 0.00498 0.00035 -0.00167
O25 0.00145 0.00303 0.00157
O26 -0.00142 0.00397 0.00012
O27 -0.00038 0.00021 0.00172
O28 -0.00070 0.00139 -0.00091
O29 -0.00014 -0.00117 0.00167
O30 0.00173 -0.00044 0.00030
O31 0.00091 0.00040 -0.00024
O32 0.00037 0.00007 0.00145
O33 -0.00126 0.01655 -0.00893
O34 0.00260 -0.00058 -0.00092
O35 -0.00044 -0.00315 0.00030
O36 -0.01017 0.00769 0.00815
O37 -0.00034 0.00065 -0.00025
O38 -0.00067 -0.00078 0.00133
Zn1 0.00027 -0.00179 -0.00203
Zn2 0.00041 0.00228 -0.00091
Sb1 0.00052 0.00371 -0.00419
Sb2 0.00138 0.00068 0.00115
Sb3 0.00117 0.00177 -0.00069
Sb4 0.00155 0.00027 -0.00023
Sb5 0.00491 0.00704 -0.00714
Sb6 0.00217 0.00116 0.00101
Sb7 -0.00253 0.00073 -0.00395
Sb8 0.00685 -0.05127 0.06938
Sb9 0.00066 0.00139 -0.00226
Sb10 -0.00136 -0.00115 0.00207
Sb11 -0.00039 0.00126 -0.00029
Sb12 -0.00093 0.00002 0.00134
Sb13 -0.00563 -0.00735 -0.00119
Sb14 0.00170 -0.00006 -0.00267
Sb15 -0.00070 -0.00224 -0.00147
Sb16 -0.00108 0.00115 0.00189
Sb17 -0.00889 -0.00290 -0.00053
Sb18 0.00412 0.13954 0.06407
Sb19 -0.00018 -0.00282 -0.00214
Sb20 0.00519 0.00042 0.00234
Sb21 0.00120 -0.00021 -0.00189
Sb22 -0.00197 -0.00087 -0.00010
Sb23 0.00194 -0.00301 -0.00153
Sb24 -0.00010 -0.00092 0.00093

O23 moved by -0.00378 -0.00517 -0.01356; energy -184165.932648
O1 0.00178 0.00042 -0.00009
O2 -0.00042 0.00011 -0.00396
O3 -0.00087 0.00281 -0.00707
O4 0.00168 -0.00095 -0.00612
O5 0.00111 -0.00034 -0.00260
O6 0.00131 0.00116 0.00222
O7 0.00017 0.00230 -0.00089
O8 -0.00125 -0.00350 0.00612
O9 -0.00100 0.00074 -0.00298
O10 -0.00018 -0.00059 0.00148
O11 0.00060 -0.00197 0.00013
O12 0.00045 0.00039 -0.00188
O13 -0.00164 0.00013 -0.00424
O14 0.00081 -0.00115 -0.00109
O15 0.00280 0.00107 -0.00319
O16 -0.00100 -0.00144 -0.00163
O17 -0.00171 -0.00221 -0.00204
O18 -0.00088 0.00035 -0.00229
O19 -0.00241 -0.00119 0.00059
O20 0.00375 0.00400 0.00605
O21 -0.00035 0.00016 0.00094
O22 -0.00836 -0.01047 -0.01313
O23 0.00511 0.11145 0.13447
O24 -0.00809 0.00021 0.00291
O25 0.00001 0.00164 -0.00066
O26 -0.00058 -0.00246 0.00167
O27 -0.00075 -0.00049 -0.00113
O28 0.00149 -0.00043 0.00197
O29 -0.00126 -0.00093 -0.00032
O30 0.00122 -0.00043 0.00099
O31 0.00304 0.00023 0.00467
O32 -0.00054 -0.00123 0.00087
O33 0.00094 -0.01631 0.00939
O34 0.00031 -0.00135 -0.00007
O35 -0.00007 0.00431 -0.00085
O36 0.00841 -0.00667 -0.00914
O37 0.00026 -0.00136 0.00238
O38 0.00069 -0.00065 0.00108
Zn1 0.00235 0.00116 0.00299
Zn2 -0.00072 -0.00096 -0.00011
Sb1 -0.00429 -0.00076 0.01008
Sb2 -0.00027 -0.00245 -0.00571
Sb3 0.00152 0.00040 0.00308
Sb4 -0.00041 0.00068 0.00266
Sb5 -0.00091 -0.00630 0.00562
Sb6 0.00076 0.00021 -0.00037
Sb7 -0.00203 -0.00019 0.00017
Sb8 -0.00409 0.04874 -0.06864
Sb9 -0.00313 -0.00036 0.00424
Sb10 0.00072 -0.00173 0.00538
Sb11 -0.00085 0.00021 0.00092
Sb12 0.00266 0.00245 0.00000
Sb13 0.00522 0.00354 -0.00014
Sb14 0.00125 0.00079 0.00185
Sb15 0.00149 0.00281 -0.00360
Sb16 0.00065 0.00014 -0.00309
Sb17 0.00410 0.00189 0.00439
Sb18 -0.00265 -0.13193 -0.06551
Sb19 0.00193 0.00074 0.00044
Sb20 -0.00356 0.00101 -0.00588
Sb21 0.00119 -0.00011 0.00238
Sb22 -0.00322 -0.00060 -0.00318
Sb23 -0.00256 0.00380 0.00219
Sb24 0.00021 0.00141 -0.00276

O24 moved by 0.01500 0.00000 0.00001; energy -184165.931580
O1 0.00108 0.00068 -0.00140
O2 -0.00171 0.00161 -0.00503
O3 -0.00004 0.00142 -0.00272
O4 0.00363 -0.00097 -0.00819
O5 -0.00143 -0.00068 -0.00189
O6 -0.01882 -0.00499 0.00607
O7 -0.00022 0.00053 -0.00154
O8 -0.00274 0.00002 0.00478
O9 -0.00197 -0.00016 -0.00360
O10 -0.01505 0.01456 -0.00597
O11 -0.00266 0.00163 -0.00266
O12 -0.00202 0.00105 -0.00206
O13 -0.00044 0.00033 -0.00365
O14 0.00140 -0.00282 -0.00301
O15 0.00225 0.00137 -0.00530
O16 0.00045 -0.00081 -0.00229
O17 -0.00257 -0.00651 -0.02489
O18 -0.00099 0.00067 -0.00265
O19 0.00100 0.00092 -0.00200
O20 -0.00217 0.00034 0.00454
O21 -0.00124 -0.00123 0.00149
O22 0.00396 -0.00182 -0.00107
O23 0.00578 0.00177 0.00430
O24 -0.30482 0.03291 0.14025
O25 -0.00342 0.00177 -0.00164
O26 0.00161 -0.02898 0.00506
O27 -0.00182 -0.00188 -0.00026
O28 0.01241 0.01585 0.00131
O29 -0.00291 -0.00243 -0.00180
O30 -0.00202 -0.00019 0.00198
O31 -0.00038 -0.00012 0.00511
O32 0.00472 -0.00052 0.00019
O33 0.00517 -0.00051 0.00212
O34 0.00277 -0.00361 -0.00138
O35 0.00004 0.00354 -0.00037
O36 -0.00205 0.00025 -0.00065
O37 0.00143 0.00065 0.00327
O38 0.00058 -0.00135 0.00305
Zn1 0.00045 -0.00028 0.00441
Zn2 -0.00163 -0.00022 0.00033
Sb1 -0.00288 0.00151 0.00517
Sb2 0.10643 -0.03440 -0.09418
Sb3 0.00161 0.00102 0.00308
Sb4 0.00159 -0.00089 0.00477
Sb5 0.00091 -0.00440 0.00451
Sb6 0.01186 -0.00075 0.00414
Sb7 0.00657 -0.00541 0.00201
Sb8 -0.00356 -0.00048 -0.00287
Sb9 -0.00135 -0.00039 0.00529
Sb10 -0.00051 -0.00252 0.00775
Sb11 0.00043 0.00087 0.00073
Sb12 -0.00180 0.00153 0.00104
Sb13 0.20403 0.00433 -0.02673
Sb14 0.00283 0.00140 0.00184
Sb15 -0.00594 0.01084 -0.00965
Sb16 0.00548 -0.00117 -0.00530
Sb17 -0.00579 0.00250 0.00832
Sb18 -0.00241 -0.00031 -0.00503
Sb19 0.01243 0.00580 0.00214
Sb20 0.00558 0.00653 -0.00321
Sb21 -0.00099 0.00398 0.00662
Sb22 -0.00090 0.00195 -0.00615
Sb23 -0.01191 -0.00339 -0.00639
Sb24 0.00265 -0.00995 -0.00018

O24 moved by -0.01500 0.00000 -0.00001; energy -184165.931703
O1 -0.00001 0.00040 0.00419
O2 0.00088 -0.00130 0.00074
O3 -0.00035 0.00029 0.00265
O4 0.00013 -0.00077 0.00320
O5 -0.00274 0.00000 0.00060
O6 0.01862 0.00367 -0.00433
O7 0.00053 0.00006 0.00033
O8 -0.00018 0.00017 -0.00497
O9 0.00058 0.00121 -0.00125
O10 0.01368 -0.01485 0.00722
O11 0.00309 -0.00434 0.00212
O12 0.00080 -0.00105 0.00034
O13 -0.00148 -0.00036 -0.00176
O14 0.00034 0.00077 0.00331
O15 -0.00255 -0.00289 0.00585
O16 -0.00197 0.00190 0.00142
O17 0.00532 0.00677 0.02864
O18 -0.00036 -0.00273 -0.00035
O19 -0.00204 -0.00216 0.00203
O20 0.00060 -0.00051 -0.00334
O21 0.00086 0.00140 -0.00015
O22 -0.00202 0.00083 0.00055
O23 -0.00632 -0.00119 -0.00564
O24 0.28623 -0.03146 -0.14016
O25 0.00484 0.00289 0.00252
O26 -0.00349 0.03002 -0.00325
O27 0.00061 0.00158 0.00089
O28 -0.01174 -0.01508 -0.00010
O29 0.00154 0.00035 0.00319
O30 0.00498 -0.00067 -0.00068
O31 0.00433 0.00070 -0.00064
O32 -0.00486 -0.00065 0.00210
O33 -0.00544 0.00098 -0.00163
O34 0.00017 0.00165 0.00042
O35 -0.00054 -0.00238 -0.00016
O36 0.00046 0.00066 -0.00043
O37 -0.00149 -0.00139 -0.00113
O38 -0.00054 -0.00009 -0.00065
Zn1 0.00215 -0.00036 -0.00341
Zn2 0.00131 0.00156 -0.00134
Sb1 -0.00093 0.00140 0.00078
Sb2 -0.10772 0.03395 0.09509
Sb3 0.00110 0.00114 -0.00073
Sb4 -0.00043 0.00189 -0.00233
Sb5 0.00297 0.00513 -0.00589
Sb6 -0.00870 0.00207 -0.00353
Sb7 -0.01104 0.00587 -0.00583
Sb8 0.00667 -0.00155 0.00445
Sb9 -0.00111 0.00143 -0.00330
Sb10 -0.00018 -0.00037 -0.00030
Sb11 -0.00169 0.00058 -0.00011
Sb12 0.00352 0.00100 0.00027
Sb13 -0.18655 -0.00947 0.02210
Sb14 0.00010 -0.00066 -0.00265
Sb15 0.00671 -0.01014 0.00454
Sb16 -0.00583 0.00253 0.00405
Sb17 0.00110 -0.00352 -0.00449
Sb18 0.00485 0.00096 0.00299
Sb19 -0.01053 -0.00782 -0.00392
Sb20 -0.00386 -0.00499 -0.00037
Sb21 0.00337 -0.00426 -0.00604
Sb22 -0.00434 -0.00338 0.00285
Sb23 0.01122 0.00422 0.00707
Sb24 -0.00262 0.01034 -0.00166

O24 moved by 0.00132 0.01494 0.00000; energy -184165.933495
O1 0.00008 0.00037 -0.00003
O2 0.00063 -0.00063 -0.00304
O3 -0.00048 0.00073 -0.00046
O4 0.00117 -0.00148 -0.00040
O5 -0.00227 -0.00043 0.00073
O6 0.00172 0.00504 0.01504
O7 0.00014 0.00025 -0.00048
O8 -0.00244 -0.00044 0.00015
O9 0.00015 0.00124 -0.00184
O10 0.00474 -0.00296 -0.01105
O11 -0.00046 -0.00127 -0.00107
O12 -0.00069 0.00035 -0.00082
O13 -0.00080 0.00010 -0.00272
O14 0.00044 -0.00007 0.00047
O15 0.00001 -0.00071 -0.00047
O16 -0.00099 0.00106 -0.00048
O17 -0.00330 -0.00268 0.00705
O18 -0.00064 -0.00067 -0.00151
O19 0.00120 0.00045 -0.00126
O20 0.00051 -0.00021 -0.00005
O21 0.00054 0.00327 0.00108
O22 0.00079 -0.00031 0.00053
O23 -0.00016 -0.00010 0.00014
O24 0.00489 -0.04885 -0.03610
O25 0.00098 -0.00045 0.00181
O26 -0.01542 0.00445 0.00194
O27 -0.00577 0.00027 0.00468
O28 0.00797 0.00326 -0.00343
O29 0.00357 0.00106 0.00564
O30 0.00104 0.00104 -0.00036
O31 0.00229 0.00436 0.00161
O32 -0.00095 0.00061 0.00134
O33 0.00082 -0.00033 -0.00063
O34 0.00108 -0.00010 0.00000
O35 0.00032 0.00094 -0.00055
O36 0.00010 0.00032 0.00051
O37 0.00009 0.00230 0.00153
O38 -0.00020 0.00036 -0.00018
Zn1 0.00133 0.00033 0.00011
Zn2 0.00002 -0.00044 -0.00043
Sb1 -0.00203 0.00183 0.00093
Sb2 -0.02209 0.02928 0.03032
Sb3 0.00110 0.00049 0.00102
Sb4 0.00060 -0.00026 0.00163
Sb5 0.00208 0.00043 0.00036
Sb6 0.00334 0.00213 0.00112
Sb7 -0.00268 0.00513 -0.00121
Sb8 0.00181 0.00082 0.00068
Sb9 -0.00086 0.00027 0.00155
Sb10 -0.00042 -0.00171 0.00328
Sb11 -0.00127 -0.00169 0.00099
Sb12 0.00011 -0.00043 0.00086
Sb13 0.02263 0.01695 -0.00346
Sb14 0.00046 0.00140 -0.00232
Sb15 0.00094 -0.00411 -0.00034
Sb16 -0.00238 -0.00366 0.00073
Sb17 -0.00154 -0.00117 0.00029
Sb18 0.00080 0.00001 -0.00143
Sb19 0.00088 0.00033 -0.01125
Sb20 -0.00299 -0.00416 -0.00284
Sb21 0.00373 0.00002 -0.00089
Sb22 -0.00062 -0.00468 0.00012
Sb23 -0.00240 -0.00127 -0.00078
Sb24 -0.00126 -0.00598 0.00365

O24 moved by -0.00132 -0.01494 0.00000; energy -184165.933485
O1 0.00096 0.00070 0.00281
O2 -0.00141 0.00091 -0.00124
O3 0.00007 0.00096 0.00041
O4 0.00259 -0.00024 -0.00455
O5 -0.00191 -0.00024 -0.00201
O6 -0.00191 -0.00630 -0.01286
O7 0.00018 0.00034 -0.00073
O8 -0.00046 0.00063 -0.00039
O9 -0.00158 -0.00018 -0.00303
O10 -0.00617 0.00266 0.01266
O11 0.00091 -0.00145 0.00054
O12 -0.00051 -0.00036 -0.00089
O13 -0.00112 -0.00013 -0.00268
O14 0.00130 -0.00195 -0.00014
O15 -0.00036 -0.00085 0.00112
O16 -0.00053 0.00001 -0.00037
O17 0.00611 0.00315 -0.00258
O18 -0.00072 -0.00141 -0.00148
O19 -0.00230 -0.00170 0.00131
O20 -0.00203 0.00004 0.00124
O21 -0.00084 -0.00302 0.00029
O22 0.00117 -0.00068 -0.00106
O23 -0.00041 0.00065 -0.00151
O24 -0.00706 0.05046 0.03803
O25 0.00049 0.00515 -0.00090
O26 0.01361 -0.00302 -0.00024
O27 0.00474 -0.00053 -0.00415
O28 -0.00731 -0.00234 0.00452
O29 -0.00504 -0.00317 -0.00436
O30 0.00191 -0.00193 0.00164
O31 0.00169 -0.00364 0.00286
O32 0.00078 -0.00177 0.00096
O33 -0.00113 0.00083 0.00110
O34 0.00185 -0.00186 -0.00094
O35 -0.00081 0.00017 0.00002
O36 -0.00166 0.00058 -0.00158
O37 -0.00019 -0.00298 0.00060
O38 0.00021 -0.00178 0.00257
Zn1 0.00128 -0.00097 0.00084
Zn2 -0.00033 0.00178 -0.00059
Sb1 -0.00179 0.00108 0.00502
Sb2 0.02362 -0.03176 -0.03576
Sb3 0.00159 0.00168 0.00134
Sb4 0.00054 0.00127 0.00078
Sb5 0.00190 0.00041 -0.00187
Sb6 -0.00030 -0.00077 -0.00054
Sb7 -0.00191 -0.00455 -0.00261
Sb8 0.00131 -0.00285 0.00095
Sb9 -0.00158 0.00079 0.00039
Sb10 -0.00025 -0.00119 0.00415
Sb11 0.00005 0.00318 -0.00036
Sb12 0.00164 0.00296 0.00045
Sb13 -0.02433 -0.02096 0.00224
Sb14 0.00251 -0.00071 0.00152
Sb15 -0.00013 0.00468 -0.00472
Sb16 0.00189 0.00497 -0.00192
Sb17 -0.00316 0.00020 0.00355
Sb18 0.00161 0.00066 -0.00060
Sb19 0.00083 -0.00256 0.00962
Sb20 0.00460 0.00560 -0.00080
Sb21 -0.00137 -0.00040 0.00138
Sb22 -0.00453 0.00318 -0.00339
Sb23 0.00178 0.00205 0.00147
Sb24 0.00141 0.00647 -0.00555

O24 moved by 0.00378 0.00517 0.01356; energy -184165.932480
O1 0.00224 0.00045 0.00616
O2 -0.00201 0.00015 0.00417
O3 -0.00075 0.00071 -0.00032
O4 0.00038 -0.00092 0.00098
O5 -0.00246 0.00010 0.00206
O6 0.00648 0.01939 0.02468
O7 0.00069 0.00017 0.00063
O8 0.00043 -0.00016 -0.00176
O9 0.00098 0.00140 -0.00100
O10 0.00012 -0.01191 0.01259
O11 0.00220 -0.00470 0.00129
O12 0.00084 -0.00124 0.00080
O13 -0.00111 -0.00013 -0.00206
O14 0.00012 0.00066 0.00171
O15 0.00134 -0.00063 -0.00013
O16 -0.00150 0.00119 0.00101
O17 -0.02071 0.00287 0.02113
O18 -0.00043 -0.00156 -0.00093
O19 -0.00167 -0.00129 0.00032
O20 0.00088 -0.00042 -0.00271
O21 -0.00064 0.00171 -0.00050
O22 0.00052 -0.00005 0.00094
O23 -0.00121 0.00008 -0.00082
O24 0.06580 -0.05529 -0.20138
O25 0.00173 0.00278 0.00247
O26 -0.00798 0.00544 -0.00199
O27 -0.00675 0.00123 0.00564
O28 0.00031 -0.00142 -0.00515
O29 0.00467 0.00138 0.00636
O30 0.00178 0.00076 -0.00118
O31 0.00121 0.00207 -0.00148
O32 -0.00103 -0.00034 0.00061
O33 -0.00019 -0.00051 -0.00125
O34 0.00083 -0.00017 -0.00002
O35 -0.00034 0.00050 -0.00091
O36 0.00102 0.00062 0.00110
O37 -0.00068 -0.00090 -0.00012
O38 0.00015 -0.00025 0.00002
Zn1 0.00320 -0.00019 -0.00166
Zn2 -0.00004 0.00031 -0.00017
Sb1 -0.00207 0.00130 -0.00090
Sb2 -0.07754 0.03997 0.13947
Sb3 0.00120 0.00107 -0.00082
Sb4 -0.00069 0.00216 -0.00372
Sb5 0.00181 0.00040 0.00127
Sb6 -0.00597 0.00450 -0.00509
Sb7 -0.00459 0.00246 -0.01246
Sb8 0.00163 0.00007 0.00119
Sb9 -0.00214 0.00109 0.00019
Sb10 -0.00046 -0.00136 0.00114
Sb11 -0.00224 -0.00102 0.00021
Sb12 0.00170 0.00105 0.00044
Sb13 0.03873 0.00324 0.01517
Sb14 -0.00084 0.00015 -0.00412
Sb15 0.00145 -0.00171 0.00028
Sb16 -0.00040 -0.00050 0.00364
Sb17 -0.00071 -0.00153 -0.00145
Sb18 0.00095 -0.00037 -0.00088
Sb19 0.00106 -0.00652 -0.01177
Sb20 -0.00600 -0.00876 0.00142
Sb21 0.00558 -0.00224 -0.00112
Sb22 -0.00176 -0.00121 0.00186
Sb23 0.00013 0.00075 0.00270
Sb24 0.00272 0.00511 0.00418

O24 moved by -0.00378 -0.00517 -0.01356; energy -184165.932496
O1 -0.00122 0.00063 -0.00338
O2 0.00125 0.00013 -0.00848
O3 0.00035 0.00099 0.00030
O4 0.00337 -0.00081 -0.00590
O5 -0.00172 -0.00077 -0.00332
O6 -0.00647 -0.01998 -0.02185
O7 -0.00037 0.00040 -0.00184
O8 -0.00329 0.00034 0.00149
O9 -0.00239 -0.00036 -0.00386
O10 -0.00160 0.01133 -0.01090
O11 -0.00174 0.00196 -0.00182
O12 -0.00203 0.00123 -0.00250
O13 -0.00081 0.00009 -0.00334
O14 0.00162 -0.00269 -0.00137
O15 -0.00170 -0.00094 0.00083
O16 -0.00002 -0.00010 -0.00187
O17 0.02397 -0.00251 -0.01713
O18 -0.00093 -0.00052 -0.00205
O19 0.00059 0.00003 -0.00029
O20 -0.00239 0.00025 0.00383
O21 0.00033 -0.00149 0.00185
O22 0.00142 -0.00094 -0.00147
O23 0.00061 0.00045 -0.00058
O24 -0.06144 0.05462 0.19569
O25 -0.00025 0.00189 -0.00157
O26 0.00597 -0.00368 0.00380
O27 0.00574 -0.00150 -0.00512
O28 0.00048 0.00234 0.00617
O29 -0.00614 -0.00349 -0.00506
O30 0.00120 -0.00165 0.00247
O31 0.00274 -0.00144 0.00587
O32 0.00083 -0.00081 0.00170
O33 -0.00014 0.00100 0.00169
O34 0.00209 -0.00176 -0.00094
O35 -0.00017 0.00060 0.00039
O36 -0.00255 0.00029 -0.00218
O37 0.00059 0.00018 0.00224
O38 -0.00014 -0.00119 0.00239
Zn1 -0.00061 -0.00045 0.00260
Zn2 -0.00026 0.00104 -0.00086
Sb1 -0.00176 0.00161 0.00683
Sb2 0.07212 -0.04047 -0.13737
Sb3 0.00149 0.00111 0.00316
Sb4 0.00184 -0.00116 0.00612
Sb5 0.00218 0.00046 -0.00285
Sb6 0.00893 -0.00309 0.00563
Sb7 -0.00002 -0.00189 0.00870
Sb8 0.00150 -0.00208 0.00048
Sb9 -0.00029 -0.00002 0.00172
Sb10 -0.00021 -0.00153 0.00627
Sb11 0.00101 0.00251 0.00039
Sb12 0.00005 0.00146 0.00089
Sb13 -0.04043 -0.00737 -0.01677
Sb14 0.00382 0.00055 0.00329
Sb15 -0.00060 0.00221 -0.00527
Sb16 -0.00007 0.00186 -0.00480
Sb17 -0.00396 0.00053 0.00526
Sb18 0.00147 0.00105 -0.00110
Sb19 0.00057 0.00438 0.01016
Sb20 0.00754 0.01007 -0.00487
Sb21 -0.00322 0.00189 0.00156
Sb22 -0.00342 -0.00025 -0.00514
Sb23 -0.00072 0.00004 -0.00201
Sb24 -0.00261 -0.00458 -0.00595

O25 moved by 0.01500 0.00000 0.00001; energy -184165.932815
O1 -0.00505 -0.00563 0.00300
O2 0.00392 0.00704 -0.00860
O3 0.00280 0.00106 -0.00043
O4 0.00534 -0.00088 -0.00487
O5 -0.01187 0.00193 0.00608
O6 -0.00024 0.00005 0.00234
O7 -0.00039 -0.00009 -0.00086
O8 -0.00147 -0.00040 0.00229
O9 0.00005 0.02345 -0.00280
O10 -0.00072 -0.00037 0.00146
O11 -0.00028 -0.00071 0.00039
O12 -0.00142 0.00102 -0.00153
O13 0.00130 0.00090 -0.00318
O14 0.00361 -0.00326 -0.00220
O15 0.00458 -0.00672 -0.00121
O16 0.00024 -0.00026 -0.00068
O17 0.03754 0.01128 0.03418
O18 0.00049 -0.00057 -0.00115
O19 -0.00105 -0.00088 0.00095
O20 -0.00062 0.00050 0.00177
O21 0.00082 -0.00063 0.00163
O22 0.00417 -0.00086 0.00067
O23 0.00053 0.00074 -0.00027
O24 -0.00565 0.00089 0.00259
O25 -0.13960 -0.03612 -0.07228
O26 0.00049 -0.00280 0.00250
O27 0.01026 -0.00739 0.00204
O28 -0.00052 0.00025 0.00053
O29 -0.00084 0.01777 -0.00225
O30 -0.00094 0.00069 -0.00137
O31 0.00100 0.00058 0.00244
O32 0.00136 -0.00068 0.00038
O33 0.00080 0.00010 -0.00026
O34 0.00190 -0.00225 0.00051
O35 0.00081 -0.00036 -0.00105
O36 -0.00178 -0.00005 -0.00148
O37 -0.00032 -0.00008 0.00064
O38 0.00017 0.00011 -0.00162
Zn1 -0.00404 0.00079 0.00208
Zn2 -0.00143 0.00125 0.00019
Sb1 0.00560 0.00266 0.00456
Sb2 0.00196 -0.00140 -0.00450
Sb3 0.00026 0.00012 0.00213
Sb4 0.00538 -0.00106 0.00364
Sb5 -0.00227 0.00075 0.00250
Sb6 0.00279 -0.00028 -0.00159
Sb7 0.04246 0.04550 0.01394
Sb8 0.00067 -0.00092 0.00029
Sb9 -0.00157 0.00335 -0.00055
Sb10 -0.00744 -0.00389 0.00280
Sb11 0.00294 -0.00598 0.00587
Sb12 0.00043 0.00199 0.00049
Sb13 0.00080 -0.00088 -0.01157
Sb14 0.01874 -0.02386 -0.00190
Sb15 -0.00188 0.00158 -0.00329
Sb16 0.00109 0.00056 -0.00144
Sb17 -0.00531 0.00174 0.00046
Sb18 -0.00021 0.00008 -0.00219
Sb19 0.03963 -0.01977 0.03040
Sb20 0.00157 0.00038 -0.00410
Sb21 -0.00886 0.00049 0.00402
Sb22 -0.00088 -0.00149 -0.00087
Sb23 -0.00085 0.00024 0.00253
Sb24 0.00101 0.00062 -0.00221

O25 moved by -0.01500 0.00000 -0.00001; energy -184165.932794
O1 0.00625 0.00674 -0.00020
O2 -0.00476 -0.00658 0.00446
O3 -0.00322 0.00065 0.00036
O4 -0.00165 -0.00085 -0.00006
O5 0.00786 -0.00262 -0.00742
O6 0.00008 -0.00120 -0.00034
O7 0.00072 0.00066 -0.00033
O8 -0.00143 0.00057 -0.00250
O9 -0.00144 -0.02271 -0.00199
O10 -0.00072 -0.00001 0.00005
O11 0.00074 -0.00205 -0.00092
O12 0.00022 -0.00105 -0.00018
O13 -0.00324 -0.00095 -0.00222
O14 -0.00188 0.00122 0.00253
O15 -0.00503 0.00533 0.00187
O16 -0.00177 0.00136 -0.00018
O17 -0.03350 -0.01044 -0.02888
O18 -0.00184 -0.00151 -0.00184
O19 -0.00002 -0.00036 -0.00093
O20 -0.00094 -0.00064 -0.00064
O21 -0.00120 0.00086 -0.00032
O22 -0.00226 -0.00012 -0.00122
O23 -0.00108 -0.00018 -0.00107
O24 0.00262 -0.00034 -0.00143
O25 0.14090 0.04086 0.07202
O26 -0.00261 0.00424 -0.00077
O27 -0.01141 0.00693 -0.00130
O28 0.00134 0.00071 0.00051
O29 -0.00043 -0.02012 0.00359
O30 0.00395 -0.00158 0.00267
O31 0.00296 0.00005 0.00197
O32 -0.00156 -0.00049 0.00194
O33 -0.00112 0.00037 0.00072
O34 0.00102 0.00033 -0.00149
O35 -0.00134 0.00151 0.00053
O36 0.00022 0.00097 0.00039
O37 0.00026 -0.00066 0.00148
O38 -0.00014 -0.00155 0.00405
Zn1 0.00670 -0.00147 -0.00111
Zn2 0.00113 0.00009 -0.00122
Sb1 -0.00946 0.00024 0.00133
Sb2 -0.00088 -0.00036 0.00000
Sb3 0.00246 0.00207 0.00019
Sb4 -0.00426 0.00210 -0.00129
Sb5 0.00630 0.00003 -0.00402
Sb6 0.00024 0.00167 0.00214
Sb7 -0.04730 -0.04365 -0.01787
Sb8 0.00244 -0.00108 0.00133
Sb9 -0.00094 -0.00234 0.00254
Sb10 0.00680 0.00102 0.00464
Sb11 -0.00422 0.00746 -0.00531
Sb12 0.00131 0.00051 0.00083
Sb13 -0.00107 -0.00292 0.01024
Sb14 -0.01679 0.02438 0.00046
Sb15 0.00274 -0.00097 -0.00174
Sb16 -0.00151 0.00075 0.00030
Sb17 0.00067 -0.00276 0.00343
Sb18 0.00265 0.00054 0.00018
Sb19 -0.03786 0.01654 -0.03120
Sb20 0.00005 0.00101 0.00057
Sb21 0.01134 -0.00079 -0.00354
Sb22 -0.00436 0.00004 -0.00238
Sb23 0.00020 0.00057 -0.00186
Sb24 -0.00092 -0.00010 0.00043

O25 moved by 0.00132 0.01494 0.00000; energy -184165.931520
O1 -0.00704 0.01296 -0.01392
O2 0.01279 -0.00086 -0.02337
O3 -0.00054 0.00003 0.00075
O4 0.00281 -0.00392 -0.00082
O5 -0.00559 0.00074 0.00968
O6 -0.00017 -0.00037 0.00166
O7 -0.00016 0.00337 -0.00133
O8 -0.00069 0.00000 -0.00021
O9 0.00159 0.01330 -0.00059
O10 -0.00151 -0.00062 0.00020
O11 -0.00183 0.00280 -0.00382
O12 -0.00007 0.00456 -0.00155
O13 0.00113 0.00153 -0.00320
O14 -0.00017 0.00090 0.00096
O15 -0.00821 0.00249 0.00116
O16 0.00044 -0.00129 -0.00243
O17 0.01620 -0.00924 0.01663
O18 -0.00001 0.00383 -0.00125
O19 0.00053 -0.00024 -0.00104
O20 0.00006 0.00045 0.00357
O21 -0.00090 0.00659 0.00047
O22 0.00071 -0.00068 0.00200
O23 -0.00001 0.00048 0.00001
O24 -0.00242 -0.00243 0.00247
O25 -0.05379 -0.31209 0.02887
O26 -0.00828 -0.00369 -0.00346
O27 -0.01875 0.00373 0.00493
O28 0.00012 0.00015 -0.00121
O29 0.02061 0.06205 -0.00127
O30 -0.00002 0.00776 -0.00003
O31 0.00112 0.00113 0.00284
O32 0.00033 0.00008 0.00053
O33 0.00010 -0.00027 -0.00139
O34 0.00183 -0.00220 -0.00001
O35 -0.00003 0.00233 0.00054
O36 -0.00036 -0.00020 0.00256
O37 -0.00001 0.00110 0.00028
O38 0.00161 0.00174 -0.00215
Zn1 -0.00579 0.00515 0.00179
Zn2 -0.00087 -0.00146 0.00020
Sb1 0.00381 0.00070 -0.00352
Sb2 0.00159 -0.00060 -0.00357
Sb3 -0.00117 -0.00607 0.00112
Sb4 0.00143 -0.00378 0.01602
Sb5 0.00478 0.00135 -0.00436
Sb6 0.00233 -0.00328 0.00068
Sb7 0.04806 0.16998 0.03308
Sb8 0.00065 -0.00064 0.00137
Sb9 0.00951 -0.00142 0.00416
Sb10 -0.00375 -0.00546 0.00190
Sb11 -0.00400 -0.02065 -0.00016
Sb12 -0.00009 0.00095 0.00211
Sb13 -0.00071 0.00367 -0.00678
Sb14 -0.01055 -0.00339 -0.01238
Sb15 0.00106 -0.00154 -0.00079
Sb16 -0.00040 -0.00550 -0.00400
Sb17 -0.00288 0.00272 0.00065
Sb18 0.00043 0.00091 -0.00318
Sb19 -0.00099 0.07025 -0.04241
Sb20 0.00052 0.00163 -0.00413
Sb21 0.00804 0.00416 0.00058
Sb22 -0.00105 -0.00444 -0.00167
Sb23 -0.00196 0.00019 0.00322
Sb24 0.00057 0.00054 0.00297

O25 moved by -0.00132 -0.01494 0.00000; energy -184165.931495
O1 0.00794 -0.01145 0.01623
O2 -0.01329 0.00118 0.01877
O3 0.00012 0.00164 -0.00079
O4 0.00096 0.00216 -0.00411
O5 0.00132 -0.00134 -0.01095
O6 0.00002 -0.00079 0.00034
O7 0.00048 -0.00269 0.00009
O8 -0.00220 0.00019 -0.00005
O9 -0.00308 -0.01189 -0.00432
O10 0.00005 0.00025 0.00129
O11 0.00226 -0.00547 0.00322
O12 -0.00112 -0.00451 -0.00018
O13 -0.00302 -0.00154 -0.00221
O14 0.00191 -0.00290 -0.00063
O15 0.00769 -0.00397 -0.00046
O16 -0.00194 0.00233 0.00155
O17 -0.01340 0.00936 -0.01220
O18 -0.00138 -0.00583 -0.00176
O19 -0.00160 -0.00101 0.00106
O20 -0.00159 -0.00061 -0.00237
O21 0.00055 -0.00628 0.00087
O22 0.00124 -0.00031 -0.00247
O23 -0.00055 0.00008 -0.00136
O24 -0.00057 0.00297 -0.00127
O25 0.04780 0.30795 -0.03310
O26 0.00619 0.00518 0.00520
O27 0.01763 -0.00404 -0.00422
O28 0.00068 0.00082 0.00223
O29 -0.02266 -0.06665 0.00284
O30 0.00302 -0.00860 0.00140
O31 0.00285 -0.00050 0.00163
O32 -0.00051 -0.00123 0.00177
O33 -0.00040 0.00075 0.00183
O34 0.00111 0.00022 -0.00093
O35 -0.00048 -0.00119 -0.00105
O36 -0.00119 0.00110 -0.00357
O37 -0.00008 -0.00178 0.00186
O38 -0.00164 -0.00318 0.00460
Zn1 0.00832 -0.00569 -0.00084
Zn2 0.00059 0.00278 -0.00122
Sb1 -0.00759 0.00215 0.00938
Sb2 -0.00050 -0.00117 -0.00093
Sb3 0.00382 0.00815 0.00127
Sb4 -0.00031 0.00476 -0.01344
Sb5 -0.00076 -0.00050 0.00281
Sb6 0.00070 0.00458 -0.00009
Sb7 -0.04658 -0.15479 -0.03483
Sb8 0.00245 -0.00137 0.00026
Sb9 -0.01180 0.00248 -0.00220
Sb10 0.00303 0.00249 0.00552
Sb11 0.00297 0.02204 0.00086
Sb12 0.00183 0.00158 -0.00078
Sb13 0.00034 -0.00752 0.00548
Sb14 0.01310 0.00325 0.01131
Sb15 -0.00023 0.00212 -0.00424
Sb16 -0.00012 0.00673 0.00273
Sb17 -0.00183 -0.00363 0.00316
Sb18 0.00198 -0.00025 0.00111
Sb19 0.00523 -0.07543 0.04437
Sb20 0.00109 -0.00019 0.00054
Sb21 -0.00558 -0.00452 -0.00006
Sb22 -0.00413 0.00294 -0.00168
Sb23 0.00131 0.00058 -0.00252
Sb24 -0.00045 -0.00004 -0.00475

O25 moved by 0.00378 0.00517 0.01356; energy -184165.932644
O1 -0.00295 -0.01173 0.00185
O2 0.00287 -0.00663 -0.01494
O3 0.00116 0.00072 -0.00199
O4 0.00398 -0.00097 -0.00571
O5 -0.00346 0.00689 0.01350
O6 0.00084 0.00068 0.00337
O7 -0.00036 0.00570 -0.00156
O8 -0.00154 -0.00003 0.00250
O9 0.00041 0.02200 -0.00232
O10 -0.00009 -0.00010 0.00242
O11 0.00044 -0.00055 0.00127
O12 -0.00079 0.00074 -0.00103
O13 0.00044 0.00104 -0.00317
O14 0.00230 -0.00223 -0.00184
O15 -0.00122 -0.00091 -0.00300
O16 0.00004 -0.00098 -0.00051
O17 0.03123 0.00510 0.02104
O18 0.00026 0.00068 -0.00190
O19 -0.00185 -0.00114 0.00137
O20 0.00034 -0.00017 0.00466
O21 0.00253 -0.00105 0.00249
O22 -0.00060 -0.00054 0.00451
O23 0.00027 0.00135 0.00034
O24 -0.00460 0.00087 0.00371
O25 -0.11389 -0.07992 -0.11817
O26 0.00396 -0.00117 0.00424
O27 0.00328 0.00138 -0.01080
O28 -0.00036 0.00051 0.00126
O29 0.00466 0.02938 -0.00826
O30 -0.00184 0.00124 -0.00126
O31 0.00141 0.00048 0.00426
O32 0.00113 -0.00072 0.00039
O33 0.00077 0.00075 0.00111
O34 0.00165 -0.00274 0.00113
O35 0.00060 0.00038 -0.00048
O36 0.00022 -0.00026 0.00505
O37 -0.00061 -0.00004 0.00163
O38 0.00055 0.00061 -0.00238
Zn1 -0.00177 0.00147 0.00242
Zn2 -0.00133 0.00055 0.00096
Sb1 0.00853 -0.00464 -0.00382
Sb2 0.00174 -0.00228 -0.00659
Sb3 0.00088 -0.00148 0.00347
Sb4 0.00453 0.00096 0.00098
Sb5 0.00156 0.00050 0.00087
Sb6 0.00156 -0.00106 -0.00288
Sb7 0.04111 0.09857 0.04648
Sb8 0.00103 -0.00211 -0.00114
Sb9 -0.00264 0.00229 0.00390
Sb10 -0.00618 -0.00432 0.00289
Sb11 0.00287 -0.01001 0.00652
Sb12 0.00109 0.00272 -0.00042
Sb13 -0.00060 -0.00216 -0.00989
Sb14 -0.00399 -0.02504 0.00239
Sb15 -0.00309 0.00164 -0.00460
Sb16 0.00064 0.00100 -0.00367
Sb17 -0.00293 0.00266 0.00077
Sb18 0.00007 0.00070 -0.00560
Sb19 0.03033 -0.03063 0.07213
Sb20 -0.00075 0.00169 -0.00762
Sb21 -0.00509 0.00108 0.00486
Sb22 -0.00020 -0.00181 -0.00224
Sb23 0.00050 0.00067 0.00119
Sb24 0.00093 0.00038 -0.00420

O25 moved by -0.00378 -0.00517 -0.01356; energy -184165.932603
O1 0.00399 0.01291 0.00087
O2 -0.00367 0.00680 0.01073
O3 -0.00156 0.00099 0.00194
O4 -0.00026 -0.00076 0.00081
O5 -0.00085 -0.00782 -0.01525
O6 -0.00100 -0.00183 -0.00138
O7 0.00069 -0.00517 0.00037
O8 -0.00136 0.00021 -0.00274
O9 -0.00182 -0.02111 -0.00253
O10 -0.00135 -0.00029 -0.00091
O11 0.00002 -0.00220 -0.00181
O12 -0.00039 -0.00077 -0.00067
O13 -0.00237 -0.00108 -0.00223
O14 -0.00059 0.00022 0.00218
O15 0.00093 -0.00066 0.00363
O16 -0.00157 0.00208 -0.00034
O17 -0.02751 -0.00456 -0.01648
O18 -0.00161 -0.00276 -0.00108
O19 0.00078 -0.00011 -0.00135
O20 -0.00189 0.00002 -0.00353
O21 -0.00288 0.00129 -0.00116
O22 0.00257 -0.00045 -0.00508
O23 -0.00083 -0.00081 -0.00169
O24 0.00163 -0.00032 -0.00249
O25 0.11366 0.08376 0.11963
O26 -0.00609 0.00266 -0.00253
O27 -0.00452 -0.00156 0.01140
O28 0.00116 0.00044 -0.00023
O29 -0.00613 -0.03183 0.00977
O30 0.00483 -0.00212 0.00257
O31 0.00254 0.00015 0.00015
O32 -0.00131 -0.00044 0.00191
O33 -0.00108 -0.00027 -0.00067
O34 0.00128 0.00081 -0.00210
O35 -0.00111 0.00075 -0.00005
O36 -0.00179 0.00118 -0.00617
O37 0.00053 -0.00067 0.00049
O38 -0.00054 -0.00205 0.00480
Zn1 0.00443 -0.00214 -0.00148
Zn2 0.00103 0.00078 -0.00199
Sb1 -0.01247 0.00760 0.00979
Sb2 -0.00064 0.00052 0.00208
Sb3 0.00181 0.00368 -0.00115
Sb4 -0.00344 0.00004 0.00136
Sb5 0.00241 0.00029 -0.00236
Sb6 0.00146 0.00246 0.00346
Sb7 -0.04452 -0.09432 -0.05094
Sb8 0.00208 0.00013 0.00277
Sb9 0.00018 -0.00125 -0.00198
Sb10 0.00553 0.00144 0.00453
Sb11 -0.00411 0.01147 -0.00593
Sb12 0.00066 -0.00022 0.00174
Sb13 0.00026 -0.00166 0.00859
Sb14 0.00612 0.02551 -0.00369
Sb15 0.00393 -0.00105 -0.00042
Sb16 -0.00109 0.00030 0.00250
Sb17 -0.00175 -0.00366 0.00308
Sb18 0.00235 -0.00006 0.00361
Sb19 -0.02781 0.02654 -0.07300
Sb20 0.00238 -0.00030 0.00413
Sb21 0.00762 -0.00137 -0.00439
Sb22 -0.00501 0.00035 -0.00102
Sb23 -0.00114 0.00013 -0.00051
Sb24 -0.00082 0.00013 0.00241

O26 moved by 0.01500 0.00000 0.00001; energy -184165.933197
O1 0.00099 0.00010 0.00333
O2 -0.00100 -0.00038 0.00035
O3 0.00016 0.00109 -0.00063
O4 0.00128 0.00072 -0.00794
O5 -0.00287 -0.00051 0.00085
O6 -0.00115 -0.00155 0.00055
O7 -0.00025 0.00065 0.00036
O8 -0.00494 0.00098 0.00258
O9 0.00209 0.00189 -0.00127
O10 -0.00083 0.00027 -0.00045
O11 -0.00072 -0.00153 -0.00018
O12 -0.00098 -0.00035 -0.00048
O13 -0.00086 -0.00010 -0.00275
O14 0.00067 -0.00348 -0.00220
O15 0.00086 -0.00100 -0.00003
O16 -0.00037 0.00083 -0.00022
O17 0.00204 -0.00974 0.01112
O18 0.00015 -0.00144 -0.00130
O19 0.00335 0.00013 -0.00180
O20 -0.00193 -0.00094 0.00096
O21 -0.00521 0.00324 -0.00263
O22 0.00105 -0.00059 0.00048
O23 -0.00048 0.00081 -0.00130
O24 0.00100 -0.01436 -0.00219
O25 0.00229 -0.00499 0.00835
O26 -0.08682 0.07253 -0.05464
O27 -0.00659 0.00050 0.00242
O28 0.00476 0.00062 0.00137
O29 0.00840 0.00620 0.01201
O30 0.00103 0.00097 -0.00030
O31 0.00129 0.00046 0.00238
O32 0.01055 -0.00744 -0.00055
O33 0.01625 -0.00034 0.00876
O34 0.00189 -0.00106 -0.00059
O35 0.00003 -0.00066 -0.00074
O36 -0.00130 0.00049 0.00063
O37 0.00317 -0.00140 0.00193
O38 0.00226 -0.00120 -0.00073
Zn1 0.00253 -0.00148 -0.00017
Zn2 -0.00069 0.00326 0.00227
Sb1 -0.00027 0.00108 0.00101
Sb2 -0.00193 -0.00065 0.00210
Sb3 0.00208 0.00126 0.00071
Sb4 0.00090 0.00079 -0.00101
Sb5 0.00027 0.00053 0.00066
Sb6 0.00383 0.00113 0.00030
Sb7 -0.00304 0.00501 -0.00389
Sb8 0.00250 -0.00505 -0.00383
Sb9 -0.00244 0.00084 0.00120
Sb10 -0.00217 -0.00134 0.00459
Sb11 -0.00325 -0.00342 0.00144
Sb12 -0.00164 0.00091 -0.00048
Sb13 0.01995 0.00777 0.00159
Sb14 -0.00273 0.00127 -0.00367
Sb15 0.04115 -0.05254 0.03484
Sb16 0.00233 0.00197 0.00000
Sb17 -0.00354 -0.00049 0.00340
Sb18 0.00121 0.00100 -0.00239
Sb19 0.00520 -0.00306 -0.01968
Sb20 0.00239 0.00120 -0.00288
Sb21 0.00937 0.00053 0.00432
Sb22 -0.00407 0.00003 -0.00090
Sb23 -0.01343 -0.00077 0.00310
Sb24 -0.00381 0.00078 0.00181

O26 moved by -0.01500 0.00000 -0.00001; energy -184165.933225
O1 0.00007 0.00098 -0.00054
O2 0.00022 0.00066 -0.00463
O3 -0.00057 0.00062 0.00058
O4 0.00247 -0.00244 0.00299
O5 -0.00129 -0.00016 -0.00215
O6 0.00102 0.00040 0.00144
O7 0.00057 -0.00006 -0.00156
O8 0.00197 -0.00082 -0.00286
O9 -0.00353 -0.00085 -0.00360
O10 -0.00060 -0.00063 0.00197
O11 0.00119 -0.00120 -0.00034
O12 -0.00022 0.00035 -0.00123
O13 -0.00107 0.00007 -0.00265
O14 0.00107 0.00145 0.00254
O15 -0.00121 -0.00055 0.00068
O16 -0.00115 0.00024 -0.00063
O17 0.00090 0.01020 -0.00670
O18 -0.00151 -0.00063 -0.00170
O19 -0.00449 -0.00140 0.00188
O20 0.00039 0.00077 0.00018
O21 0.00487 -0.00305 0.00392
O22 0.00089 -0.00040 -0.00102
O23 -0.00009 -0.00023 -0.00007
O24 -0.00411 0.01524 0.00338
O25 -0.00080 0.00982 -0.00754
O26 0.08524 -0.06767 0.05574
O27 0.00551 -0.00076 -0.00181
O28 -0.00392 0.00036 -0.00033
O29 -0.00995 -0.00844 -0.01086
O30 0.00198 -0.00188 0.00161
O31 0.00269 0.00016 0.00204
O32 -0.01067 0.00600 0.00293
O33 -0.01607 0.00084 -0.00798
O34 0.00104 -0.00090 -0.00036
O35 -0.00055 0.00180 0.00021
O36 -0.00026 0.00042 -0.00172
O37 -0.00326 0.00066 0.00019
O38 -0.00224 -0.00025 0.00314
Zn1 0.00008 0.00085 0.00112
Zn2 0.00040 -0.00192 -0.00329
Sb1 -0.00357 0.00182 0.00493
Sb2 0.00298 -0.00113 -0.00659
Sb3 0.00062 0.00091 0.00163
Sb4 0.00023 0.00022 0.00342
Sb5 0.00376 0.00027 -0.00218
Sb6 -0.00083 0.00022 0.00026
Sb7 -0.00158 -0.00446 0.00004
Sb8 0.00067 0.00298 0.00539
Sb9 -0.00001 0.00021 0.00075
Sb10 0.00151 -0.00155 0.00284
Sb11 0.00202 0.00495 -0.00084
Sb12 0.00341 0.00164 0.00179
Sb13 -0.02066 -0.01323 -0.00297
Sb14 0.00571 -0.00059 0.00289
Sb15 -0.04057 0.05139 -0.03912
Sb16 -0.00283 -0.00064 -0.00117
Sb17 -0.00116 -0.00047 0.00044
Sb18 0.00124 -0.00037 0.00039
Sb19 -0.00377 0.00094 0.01808
Sb20 -0.00079 0.00022 -0.00065
Sb21 -0.00694 -0.00091 -0.00387
Sb22 -0.00114 -0.00147 -0.00238
Sb23 0.01280 0.00164 -0.00239
Sb24 0.00394 -0.00030 -0.00366

O26 moved by 0.00132 0.01494 0.00000; energy -184165.930867
O1 0.00016 -0.00007 -0.00319
O2 -0.00081 0.00118 -0.00767
O3 0.00007 0.00105 -0.00091
O4 0.00224 -0.00231 0.00088
O5 -0.00178 -0.00016 -0.00082
O6 0.00107 0.00345 0.00490
O7 0.00045 0.00083 -0.00095
O8 0.00132 -0.00092 0.00522
O9 -0.00120 0.00026 -0.00230
O10 -0.00026 -0.00516 0.00261
O11 0.00038 -0.00300 -0.00228
O12 -0.00052 -0.00030 -0.00128
O13 -0.00087 -0.00009 -0.00303
O14 0.00108 -0.00171 0.00135
O15 -0.00026 0.00020 -0.00229
O16 -0.00123 0.00169 -0.00240
O17 -0.01698 0.01083 -0.02928
O18 -0.00091 -0.00011 -0.00172
O19 -0.00086 -0.00107 -0.00123
O20 0.00197 0.00889 0.00177
O21 0.01759 0.05024 0.01359
O22 0.00056 0.00051 -0.00143
O23 0.00215 0.00227 0.00139
O24 -0.03094 0.00537 0.01122
O25 -0.00268 -0.00254 0.00163
O26 0.05947 -0.40812 0.07531
O27 0.00184 -0.00281 0.00074
O28 -0.00217 -0.00377 -0.00134
O29 -0.00168 -0.00092 0.00035
O30 -0.00156 0.00144 0.00182
O31 0.00294 0.00164 0.00136
O32 -0.02187 0.00149 0.01552
O33 -0.00100 -0.00688 -0.00124
O34 0.00054 0.00068 -0.00086
O35 0.00001 0.00517 0.00025
O36 -0.00006 0.00114 -0.00093
O37 -0.00208 0.00101 0.00120
O38 -0.00313 0.00067 0.00306
Zn1 -0.00058 0.00074 0.00338
Zn2 0.00082 -0.00527 -0.00627
Sb1 -0.00271 0.00127 0.00327
Sb2 0.00674 -0.00011 -0.01579
Sb3 0.00083 0.00028 0.00151
Sb4 0.00100 0.00049 0.00657
Sb5 0.00010 -0.00278 0.00174
Sb6 0.00167 0.00312 -0.00156
Sb7 0.00880 -0.00486 0.00845
Sb8 -0.00095 0.00253 0.00302
Sb9 -0.00074 -0.00006 0.00319
Sb10 0.00031 -0.00185 0.00333
Sb11 0.00045 0.00044 -0.00056
Sb12 0.00251 -0.00099 0.00245
Sb13 0.01757 0.22339 0.00011
Sb14 0.00260 0.00126 0.00005
Sb15 -0.04357 0.11662 -0.07973
Sb16 -0.00621 -0.01349 -0.00426
Sb17 -0.00114 -0.00160 0.00142
Sb18 -0.00098 -0.00523 -0.00051
Sb19 0.00519 0.01481 -0.00199
Sb20 -0.00089 -0.00478 -0.00151
Sb21 -0.00157 0.00482 -0.00624
Sb22 -0.00058 -0.00370 -0.00322
Sb23 0.01030 0.00809 0.00387
Sb24 0.00004 0.00677 0.00022

O26 moved by -0.00132 -0.01494 0.00000; energy -184165.930904
O1 0.00089 0.00114 0.00593
O2 0.00003 -0.00087 0.00331
O3 -0.00046 0.00065 0.00082
O4 0.00152 0.00052 -0.00569
O5 -0.00241 -0.00051 -0.00043
O6 -0.00121 -0.00458 -0.00285
O7 -0.00012 -0.00023 -0.00026
O8 -0.00421 0.00106 -0.00541
O9 -0.00018 0.00082 -0.00254
O10 -0.00116 0.00473 -0.00108
O11 0.00007 0.00028 0.00173
O12 -0.00068 0.00031 -0.00043
O13 -0.00103 0.00007 -0.00237
O14 0.00066 -0.00022 -0.00099
O15 -0.00007 -0.00175 0.00288
O16 -0.00030 -0.00062 0.00155
O17 0.01939 -0.01010 0.03290
O18 -0.00045 -0.00194 -0.00128
O19 -0.00020 -0.00017 0.00125
O20 -0.00348 -0.00901 -0.00051
O21 -0.01805 -0.05140 -0.01244
O22 0.00140 -0.00150 0.00092
O23 -0.00272 -0.00175 -0.00273
O24 0.02738 -0.00469 -0.00986
O25 0.00406 0.00702 -0.00065
O26 -0.06515 0.39853 -0.07775
O27 -0.00297 0.00253 -0.00014
O28 0.00293 0.00469 0.00235
O29 0.00041 -0.00106 0.00119
O30 0.00447 -0.00229 -0.00056
O31 0.00099 -0.00099 0.00310
O32 0.02185 -0.00269 -0.01326
O33 0.00058 0.00737 0.00159
O34 0.00238 -0.00262 -0.00008
O35 -0.00048 -0.00401 -0.00079
O36 -0.00149 -0.00024 -0.00011
O37 0.00200 -0.00169 0.00093
O38 0.00316 -0.00209 -0.00069
Zn1 0.00316 -0.00133 -0.00239
Zn2 -0.00114 0.00656 0.00528
Sb1 -0.00111 0.00165 0.00262
Sb2 -0.00564 -0.00160 0.01113
Sb3 0.00185 0.00187 0.00084
Sb4 0.00016 0.00050 -0.00414
Sb5 0.00382 0.00359 -0.00317
Sb6 0.00135 -0.00174 0.00211
Sb7 -0.01318 0.00538 -0.01210
Sb8 0.00405 -0.00449 -0.00137
Sb9 -0.00170 0.00110 -0.00120
Sb10 -0.00098 -0.00107 0.00407
Sb11 -0.00170 0.00093 0.00120
Sb12 -0.00077 0.00350 -0.00114
Sb13 -0.01835 -0.20650 -0.00182
Sb14 0.00034 -0.00050 -0.00091
Sb15 0.04944 -0.12442 0.08033
Sb16 0.00582 0.01448 0.00303
Sb17 -0.00354 0.00063 0.00236
Sb18 0.00334 0.00590 -0.00157
Sb19 -0.00352 -0.01673 -0.00008
Sb20 0.00250 0.00616 -0.00211
Sb21 0.00388 -0.00519 0.00664
Sb22 -0.00458 0.00219 -0.00005
Sb23 -0.01089 -0.00732 -0.00317
Sb24 0.00003 -0.00625 -0.00198

O26 moved by 0.00378 0.00517 0.01356; energy -184165.933156
O1 0.00071 0.00005 0.00374
O2 -0.00021 -0.00074 0.00018
O3 -0.00066 0.00048 -0.00087
O4 0.00212 -0.00356 0.00620
O5 -0.00318 -0.00010 0.00143
O6 -0.00029 0.00032 0.00193
O7 0.00043 0.00108 0.00120
O8 0.00170 0.00481 0.01315
O9 0.00057 0.00220 -0.00096
O10 -0.00164 -0.00070 0.00148
O11 0.00058 -0.00314 0.00069
O12 0.00014 -0.00061 0.00100
O13 -0.00016 0.00046 -0.00190
O14 0.00079 0.00382 0.00214
O15 0.00112 -0.00049 -0.00117
O16 -0.00080 -0.00084 0.00167
O17 0.00395 -0.02191 0.00727
O18 -0.00067 -0.00055 -0.00118
O19 -0.00094 -0.00088 0.00076
O20 -0.00159 0.00039 0.00065
O21 0.00157 0.02274 -0.00285
O22 0.00186 -0.00030 0.00237
O23 0.00013 0.00128 -0.00085
O24 -0.00722 -0.00059 -0.00056
O25 0.00138 -0.00496 0.00708
O26 -0.04794 -0.04963 -0.07149
O27 -0.00067 -0.00030 0.00334
O28 0.00128 -0.00004 -0.00115
O29 0.00645 0.00513 0.00943
O30 -0.00001 0.00131 -0.00057
O31 0.00158 0.00051 0.00130
O32 -0.00043 0.00417 -0.00664
O33 0.01076 -0.00246 0.00104
O34 0.00201 -0.00208 0.00050
O35 -0.00012 0.00082 -0.00110
O36 -0.00063 0.00071 0.00177
O37 -0.00025 -0.00111 0.00010
O38 0.00017 -0.00036 -0.00041
Zn1 0.00153 0.00162 -0.00026
Zn2 0.00017 -0.00033 0.00114
Sb1 -0.00172 0.00080 -0.00120
Sb2 0.00210 -0.00211 -0.00411
Sb3 0.00041 0.00021 -0.00072
Sb4 0.00010 0.00178 -0.00239
Sb5 0.00129 0.00011 0.00242
Sb6 0.00454 0.00187 -0.00457
Sb7 -0.00335 0.00450 -0.00310
Sb8 -0.00204 -0.00304 -0.00077
Sb9 -0.00122 0.00068 0.00111
Sb10 -0.00060 -0.00282 0.00107
Sb11 -0.00190 -0.00333 0.00141
Sb12 0.00029 0.00277 -0.00058
Sb13 0.01163 0.07645 0.01651
Sb14 -0.00045 0.00101 -0.00345
Sb15 0.02429 -0.03665 0.04437
Sb16 0.00043 -0.00167 0.00019
Sb17 -0.00172 0.00030 -0.00249
Sb18 0.00040 0.00015 -0.00345
Sb19 -0.00399 0.00239 -0.01537
Sb20 0.00158 0.00018 -0.00325
Sb21 0.00087 -0.00263 -0.00753
Sb22 -0.00251 -0.00102 0.00006
Sb23 -0.00381 0.00234 0.00612
Sb24 0.00180 0.00153 0.00012

O26 moved by -0.00378 -0.00517 -0.01356; energy -184165.933122
O1 0.00034 0.00103 -0.00097
O2 -0.00058 0.00103 -0.00448
O3 0.00026 0.00123 0.00083
O4 0.00161 0.00187 -0.01125
O5 -0.00099 -0.00058 -0.00273
O6 0.00014 -0.00147 0.00005
O7 -0.00010 -0.00050 -0.00241
O8 -0.00447 -0.00447 -0.01292
O9 -0.00199 -0.00116 -0.00390
O10 0.00017 0.00033 0.00002
O11 -0.00013 0.00039 -0.00124
O12 -0.00134 0.00059 -0.00271
O13 -0.00176 -0.00050 -0.00351
O14 0.00094 -0.00590 -0.00180
O15 -0.00147 -0.00106 0.00181
O16 -0.00072 0.00193 -0.00255
O17 -0.00128 0.02255 -0.00309
O18 -0.00069 -0.00153 -0.00180
O19 -0.00013 -0.00037 -0.00074
O20 0.00006 -0.00054 0.00051
O21 -0.00198 -0.02286 0.00416
O22 0.00009 -0.00068 -0.00294
O23 -0.00070 -0.00069 -0.00053
O24 0.00431 0.00116 0.00175
O25 0.00008 0.00974 -0.00627
O26 0.04678 0.05067 0.07543
O27 -0.00051 0.00000 -0.00293
O28 -0.00047 0.00101 0.00220
O29 -0.00794 -0.00733 -0.00819
O30 0.00300 -0.00220 0.00189
O31 0.00238 0.00011 0.00313
O32 0.00017 -0.00532 0.00906
O33 -0.01090 0.00288 -0.00061
O34 0.00091 0.00014 -0.00147
O35 -0.00039 0.00033 0.00058
O36 -0.00093 0.00020 -0.00288
O37 0.00016 0.00039 0.00203
O38 -0.00017 -0.00107 0.00285
Zn1 0.00107 -0.00227 0.00122
Zn2 -0.00047 0.00165 -0.00221
Sb1 -0.00210 0.00210 0.00720
Sb2 -0.00104 0.00032 -0.00035
Sb3 0.00229 0.00198 0.00307
Sb4 0.00105 -0.00076 0.00483
Sb5 0.00271 0.00069 -0.00395
Sb6 -0.00145 -0.00048 0.00512
Sb7 -0.00121 -0.00397 -0.00071
Sb8 0.00508 0.00103 0.00244
Sb9 -0.00123 0.00038 0.00084
Sb10 -0.00006 -0.00006 0.00637
Sb11 0.00067 0.00484 -0.00084
Sb12 0.00146 -0.00026 0.00191
Sb13 -0.01245 -0.07946 -0.01895
Sb14 0.00342 -0.00030 0.00266
Sb15 -0.02374 0.03697 -0.05041
Sb16 -0.00092 0.00293 -0.00138
Sb17 -0.00299 -0.00128 0.00638
Sb18 0.00203 0.00047 0.00147
Sb19 0.00567 -0.00452 0.01375
Sb20 0.00003 0.00122 -0.00027
Sb21 0.00150 0.00231 0.00811
Sb22 -0.00268 -0.00044 -0.00335
Sb23 0.00327 -0.00148 -0.00544
Sb24 -0.00169 -0.00099 -0.00194

O27 moved by 0.01500 0.00000 0.00001; energy -184165.931129
O1 0.00220 -0.00059 0.00299
O2 -0.00329 0.00069 0.00014
O3 0.00155 0.00264 0.00037
O4 0.01021 0.01420 -0.03346
O5 -0.00356 -0.00088 0.00124
O6 0.00011 -0.00121 -0.00021
O7 -0.00219 0.00201 0.00071
O8 -0.00186 0.00026 -0.00024
O9 0.00818 0.00389 0.00011
O10 -0.00036 -0.00027 -0.00009
O11 0.00019 -0.00180 -0.00052
O12 -0.00131 -0.00065 -0.00102
O13 -0.00478 -0.00134 -0.00328
O14 0.02054 -0.02345 -0.01126
O15 0.00258 -0.00153 -0.00038
O16 -0.00065 0.00389 -0.00456
O17 -0.00900 -0.00165 0.00344
O18 0.00297 -0.00475 -0.00119
O19 0.00177 0.00024 -0.00148
O20 -0.00142 -0.00043 0.00065
O21 -0.00374 -0.00090 0.00141
O22 -0.00421 -0.00026 -0.00080
O23 -0.00068 0.00016 -0.00031
O24 -0.00270 -0.00491 -0.00402
O25 0.01151 -0.01678 0.00913
O26 -0.00706 0.00371 0.00135
O27 -0.36551 0.00844 0.06602
O28 0.00358 0.00094 -0.00036
O29 0.03051 0.00373 0.00454
O30 0.00287 0.00186 -0.00067
O31 0.00197 0.00042 0.00198
O32 0.00112 -0.00187 0.00705
O33 0.00018 0.00067 -0.00002
O34 0.00067 0.00146 -0.00348
O35 -0.00048 0.00081 0.00068
O36 -0.00040 0.00071 0.00300
O37 0.00163 -0.00105 0.00068
O38 0.00428 -0.00038 0.00072
Zn1 0.00535 -0.00899 0.00059
Zn2 -0.00357 0.00473 -0.00675
Sb1 0.00452 0.00001 -0.00538
Sb2 -0.00147 0.00031 0.00166
Sb3 0.00878 0.00145 0.00131
Sb4 0.00105 0.00127 0.00056
Sb5 0.00050 -0.00107 -0.00052
Sb6 0.00137 0.00080 0.00039
Sb7 0.00294 0.01098 -0.00351
Sb8 0.00205 -0.00096 0.00069
Sb9 -0.00517 0.00235 0.00143
Sb10 -0.00652 0.00343 0.01541
Sb11 -0.00967 -0.00936 -0.00226
Sb12 -0.00006 -0.00092 0.00256
Sb13 0.00513 -0.00283 0.00002
Sb14 -0.01371 0.00112 -0.01076
Sb15 0.00421 -0.00071 -0.00440
Sb16 0.00227 0.00040 0.00052
Sb17 -0.00399 -0.00269 0.01732
Sb18 0.00360 0.00036 -0.00129
Sb19 0.10366 -0.03312 -0.08723
Sb20 -0.00017 0.00127 -0.00208
Sb21 0.21775 0.04850 0.04168
Sb22 -0.00508 -0.00052 0.00008
Sb23 -0.00775 -0.00147 -0.00219
Sb24 -0.00142 -0.00043 0.00326

O27 moved by -0.01500 0.00000 -0.00001; energy -184165.931213
O1 -0.00111 0.00167 -0.00021
O2 0.00250 -0.00040 -0.00441
O3 -0.00194 -0.00092 -0.00042
O4 -0.00620 -0.01564 0.02805
O5 -0.00051 0.00022 -0.00259
O6 -0.00025 0.00005 0.00219
O7 0.00253 -0.00139 -0.00187
O8 -0.00104 -0.00007 -0.00001
O9 -0.00957 -0.00287 -0.00502
O10 -0.00108 -0.00010 0.00159
O11 0.00028 -0.00093 -0.00001
O12 0.00014 0.00066 -0.00065
O13 0.00277 0.00127 -0.00212
O14 -0.01810 0.02084 0.01139
O15 -0.00291 -0.00002 0.00101
O16 -0.00087 -0.00276 0.00365
O17 0.01175 0.00189 0.00085
O18 -0.00428 0.00261 -0.00181
O19 -0.00283 -0.00148 0.00150
O20 -0.00013 0.00027 0.00053
O21 0.00338 0.00119 -0.00015
O22 0.00608 -0.00073 0.00026
O23 0.00012 0.00040 -0.00103
O24 -0.00028 0.00543 0.00517
O25 -0.01016 0.02167 -0.00810
O26 0.00503 -0.00219 0.00042
O27 0.35092 -0.01645 -0.07375
O28 -0.00275 0.00003 0.00140
O29 -0.03287 -0.00585 -0.00305
O30 0.00013 -0.00274 0.00199
O31 0.00201 0.00021 0.00246
O32 -0.00132 0.00072 -0.00472
O33 -0.00049 -0.00019 0.00049
O34 0.00224 -0.00338 0.00249
O35 -0.00004 0.00033 -0.00119
O36 -0.00113 0.00021 -0.00396
O37 -0.00171 0.00033 0.00145
O38 -0.00424 -0.00108 0.00172
Zn1 -0.00268 0.00830 0.00036
Zn2 0.00325 -0.00337 0.00563
Sb1 -0.00844 0.00281 0.01127
Sb2 0.00253 -0.00207 -0.00613
Sb3 -0.00600 0.00066 0.00095
Sb4 0.00007 -0.00026 0.00186
Sb5 0.00349 0.00185 -0.00100
Sb6 0.00163 0.00058 0.00017
Sb7 -0.00758 -0.01038 -0.00031
Sb8 0.00108 -0.00105 0.00093
Sb9 0.00269 -0.00128 0.00053
Sb10 0.00585 -0.00627 -0.00783
Sb11 0.00838 0.01090 0.00286
Sb12 0.00180 0.00342 -0.00122
Sb13 -0.00545 -0.00106 -0.00128
Sb14 0.01656 -0.00048 0.01001
Sb15 -0.00334 0.00132 -0.00064
Sb16 -0.00274 0.00089 -0.00171
Sb17 -0.00069 0.00170 -0.01331
Sb18 -0.00112 0.00029 -0.00076
Sb19 -0.10681 0.03457 0.09166
Sb20 0.00175 0.00016 -0.00149
Sb21 -0.19674 -0.04435 -0.03850
Sb22 -0.00015 -0.00093 -0.00338
Sb23 0.00708 0.00227 0.00280
Sb24 0.00152 0.00093 -0.00506

O27 moved by 0.00132 0.01494 0.00000; energy -184165.933072
O1 0.00024 0.00084 -0.00057
O2 0.00004 0.00236 -0.00395
O3 0.00009 0.00167 -0.00017
O4 0.00750 0.00043 -0.00799
O5 -0.00288 -0.00111 -0.00031
O6 0.00013 -0.00032 0.00129
O7 0.00160 -0.00052 0.00551
O8 -0.00140 -0.00041 0.00141
O9 -0.00124 -0.00129 -0.00217
O10 -0.00018 -0.00031 0.00173
O11 0.00095 -0.00064 0.00013
O12 0.00272 0.00311 0.00471
O13 -0.00478 -0.00089 -0.00123
O14 -0.01688 0.00071 0.00168
O15 -0.00077 -0.00024 -0.00013
O16 -0.00064 0.00113 -0.00110
O17 0.00096 0.02001 0.01787
O18 -0.00128 0.00078 -0.00136
O19 -0.00046 -0.00038 0.00022
O20 -0.00120 0.00092 -0.00077
O21 -0.00134 0.00310 -0.00702
O22 0.00127 -0.00095 -0.00092
O23 0.00007 -0.00003 -0.00025
O24 -0.00335 0.00036 0.00197
O25 -0.00551 0.00514 0.00314
O26 -0.00092 -0.00172 0.00163
O27 -0.01962 -0.10288 -0.05983
O28 0.00057 0.00025 0.00104
O29 0.00711 -0.00500 -0.00192
O30 0.00235 0.00030 -0.00035
O31 0.00231 0.00052 0.00128
O32 -0.00045 -0.00243 0.00317
O33 -0.00056 0.00013 0.00102
O34 0.00115 0.00010 -0.00136
O35 -0.00051 0.00176 -0.00053
O36 -0.00173 0.00012 -0.00281
O37 0.00022 -0.00084 0.00095
O38 0.00016 -0.00071 0.00004
Zn1 0.00077 -0.00297 0.00133
Zn2 0.00110 0.00047 0.00156
Sb1 -0.00192 0.01034 -0.00158
Sb2 0.00069 -0.00073 -0.00322
Sb3 0.00220 -0.00373 -0.00839
Sb4 -0.00042 -0.00246 0.00229
Sb5 0.00208 -0.00070 -0.00091
Sb6 -0.00029 0.00122 -0.00176
Sb7 0.00014 -0.00469 0.00249
Sb8 0.00162 -0.00070 -0.00113
Sb9 -0.00106 -0.00108 0.00168
Sb10 0.00221 -0.00149 0.00136
Sb11 -0.00299 -0.00031 0.00028
Sb12 0.00098 0.00043 0.00076
Sb13 -0.00128 -0.00023 -0.00712
Sb14 0.00155 0.00435 -0.00101
Sb15 0.00259 0.00351 -0.00207
Sb16 -0.00121 -0.00340 0.00141
Sb17 -0.00237 -0.00131 0.00472
Sb18 0.00134 -0.00010 -0.00021
Sb19 -0.03748 0.04299 0.04521
Sb20 0.00115 -0.00005 -0.00105
Sb21 0.07076 0.03702 0.01358
Sb22 -0.00310 -0.00076 -0.00044
Sb23 -0.00045 0.00081 -0.00041
Sb24 -0.00034 0.00048 -0.00145

O27 moved by -0.00132 -0.01494 0.00000; energy -184165.933071
O1 0.00080 0.00023 0.00335
O2 -0.00084 -0.00212 -0.00033
O3 -0.00050 0.00002 0.00012
O4 -0.00364 -0.00220 0.00309
O5 -0.00129 0.00045 -0.00096
O6 -0.00029 -0.00083 0.00071
O7 -0.00129 0.00110 -0.00680
O8 -0.00149 0.00060 -0.00164
O9 -0.00016 0.00236 -0.00268
O10 -0.00127 -0.00007 -0.00022
O11 -0.00051 -0.00209 -0.00068
O12 -0.00399 -0.00317 -0.00654
O13 0.00293 0.00088 -0.00419
O14 0.01886 -0.00287 -0.00144
O15 0.00042 -0.00132 0.00076
O16 -0.00088 -0.00006 0.00025
O17 0.00182 -0.01892 -0.01302
O18 -0.00007 -0.00285 -0.00163
O19 -0.00062 -0.00087 -0.00019
O20 -0.00033 -0.00108 0.00196
O21 0.00104 -0.00287 0.00846
O22 0.00068 -0.00004 0.00041
O23 -0.00063 0.00059 -0.00110
O24 0.00032 0.00017 -0.00077
O25 0.00684 -0.00050 -0.00215
O26 -0.00110 0.00321 0.00014
O27 0.01867 0.10394 0.05971
O28 0.00023 0.00071 -0.00002
O29 -0.00860 0.00297 0.00327
O30 0.00059 -0.00118 0.00166
O31 0.00163 0.00011 0.00317
O32 0.00029 0.00129 -0.00089
O33 0.00027 0.00035 -0.00059
O34 0.00178 -0.00206 0.00041
O35 0.00001 -0.00064 0.00000
O36 0.00018 0.00079 0.00178
O37 -0.00030 0.00014 0.00118
O38 -0.00014 -0.00072 0.00236
Zn1 0.00181 0.00238 -0.00037
Zn2 -0.00142 0.00087 -0.00258
Sb1 -0.00193 -0.00752 0.00747
Sb2 0.00040 -0.00103 -0.00128
Sb3 0.00046 0.00587 0.01088
Sb4 0.00159 0.00350 0.00012
Sb5 0.00191 0.00152 -0.00059
Sb6 0.00335 0.00013 0.00233
Sb7 -0.00461 0.00528 -0.00626
Sb8 0.00147 -0.00130 0.00277
Sb9 -0.00137 0.00215 0.00027
Sb10 -0.00290 -0.00142 0.00605
Sb11 0.00178 0.00175 0.00033
Sb12 0.00076 0.00210 0.00055
Sb13 0.00092 -0.00358 0.00577
Sb14 0.00139 -0.00365 0.00018
Sb15 -0.00180 -0.00292 -0.00297
Sb16 0.00077 0.00473 -0.00264
Sb17 -0.00231 0.00034 -0.00092
Sb18 0.00108 0.00074 -0.00183
Sb19 0.03851 -0.04586 -0.04651
Sb20 0.00046 0.00146 -0.00252
Sb21 -0.06792 -0.03832 -0.01318
Sb22 -0.00208 -0.00072 -0.00285
Sb23 -0.00020 -0.00002 0.00113
Sb24 0.00047 0.00003 -0.00035

O27 moved by 0.00378 0.00517 0.01356; energy -184165.932572
O1 0.00089 0.00090 -0.00155
O2 0.00038 0.00145 -0.00495
O3 -0.00024 0.00150 -0.00124
O4 -0.01109 -0.00377 -0.00989
O5 0.00321 -0.00009 -0.00371
O6 0.00139 0.00070 0.00256
O7 0.00231 0.00444 0.00872
O8 -0.00134 0.00039 0.00228
O9 -0.00067 -0.00033 -0.00311
O10 0.00065 0.00006 0.00287
O11 0.00229 -0.00197 0.00129
O12 0.00226 0.00169 0.00307
O13 -0.00516 -0.00073 -0.00164
O14 -0.01228 -0.00121 -0.00408
O15 -0.00016 -0.00040 -0.00113
O16 -0.00082 -0.00012 -0.00004
O17 0.00028 0.01588 0.00827
O18 -0.00122 0.00035 -0.00177
O19 -0.00179 -0.00110 0.00114
O20 0.00029 -0.00127 0.00369
O21 -0.00067 -0.00467 0.00381
O22 -0.00393 -0.00018 0.00244
O23 -0.00027 0.00135 0.00051
O24 -0.00292 0.00321 0.00401
O25 0.00254 0.00305 -0.00977
O26 -0.00039 0.00082 0.00385
O27 -0.02209 -0.09398 -0.14779
O28 0.00047 0.00060 0.00343
O29 0.01019 -0.00465 -0.00719
O30 0.00126 -0.00066 -0.00032
O31 0.00228 0.00016 0.00348
O32 -0.00043 -0.00217 0.00247
O33 -0.00033 0.00156 0.00318
O34 0.00115 -0.00158 0.00011
O35 -0.00028 0.00147 -0.00036
O36 0.00297 0.00087 0.01188
O37 0.00007 -0.00165 0.00220
O38 0.00048 -0.00092 -0.00033
Zn1 0.00229 -0.00072 0.00232
Zn2 -0.00023 0.00146 0.00148
Sb1 -0.00957 0.00010 -0.01323
Sb2 0.00085 -0.00236 -0.00566
Sb3 0.00344 -0.00843 -0.00441
Sb4 -0.00209 0.00069 0.00292
Sb5 0.00192 -0.00125 0.00031
Sb6 -0.00144 0.00068 -0.00299
Sb7 -0.00055 -0.00370 0.00410
Sb8 0.00195 -0.00313 -0.00356
Sb9 -0.00146 -0.00052 0.00220
Sb10 0.00253 -0.00091 0.00426
Sb11 -0.00235 -0.00064 0.00154
Sb12 0.00182 0.00228 -0.00070
Sb13 -0.00181 -0.00388 -0.00569
Sb14 -0.00041 0.00323 0.00207
Sb15 -0.00112 0.00197 -0.00514
Sb16 0.00098 0.00246 -0.00054
Sb17 -0.00100 0.00064 0.00277
Sb18 0.00312 0.00074 -0.00572
Sb19 -0.07557 0.05254 0.11556
Sb20 -0.00298 0.00160 -0.00498
Sb21 0.11484 0.03530 0.04548
Sb22 -0.00264 -0.00003 -0.00140
Sb23 0.00082 0.00182 -0.00260
Sb24 -0.00065 0.00099 -0.00483

O27 moved by -0.00378 -0.00517 -0.01356; energy -184165.932575
O1 0.00015 0.00018 0.00435
O2 -0.00117 -0.00118 0.00071
O3 -0.00017 0.00019 0.00118
O4 0.01481 0.00212 0.00503
O5 -0.00743 -0.00059 0.00248
O6 -0.00157 -0.00186 -0.00057
O7 -0.00206 -0.00399 -0.01028
O8 -0.00156 -0.00020 -0.00252
O9 -0.00075 0.00139 -0.00173
O10 -0.00212 -0.00044 -0.00138
O11 -0.00186 -0.00074 -0.00184
O12 -0.00350 -0.00171 -0.00482
O13 0.00331 0.00071 -0.00376
O14 0.01399 -0.00082 0.00457
O15 -0.00018 -0.00116 0.00176
O16 -0.00069 0.00120 -0.00081
O17 0.00242 -0.01511 -0.00383
O18 -0.00014 -0.00241 -0.00122
O19 0.00071 -0.00014 -0.00111
O20 -0.00184 0.00112 -0.00255
O21 0.00032 0.00485 -0.00248
O22 0.00595 -0.00082 -0.00298
O23 -0.00029 -0.00080 -0.00188
O24 -0.00007 -0.00268 -0.00286
O25 -0.00100 0.00157 0.01069
O26 -0.00160 0.00077 -0.00189
O27 0.02294 0.09179 0.14717
O28 0.00032 0.00037 -0.00241
O29 -0.01174 0.00251 0.00852
O30 0.00170 -0.00020 0.00160
O31 0.00167 0.00047 0.00094
O32 0.00025 0.00103 -0.00023
O33 0.00004 -0.00110 -0.00276
O34 0.00178 -0.00038 -0.00105
O35 -0.00022 -0.00035 -0.00017
O36 -0.00459 0.00001 -0.01316
O37 -0.00016 0.00094 -0.00008
O38 -0.00047 -0.00051 0.00274
Zn1 0.00030 0.00013 -0.00139
Zn2 -0.00005 -0.00014 -0.00249
Sb1 0.00585 0.00287 0.01943
Sb2 0.00024 0.00059 0.00118
Sb3 -0.00080 0.01068 0.00682
Sb4 0.00326 0.00029 -0.00054
Sb5 0.00207 0.00207 -0.00181
Sb6 0.00451 0.00069 0.00357
Sb7 -0.00395 0.00434 -0.00791
Sb8 0.00115 0.00115 0.00524
Sb9 -0.00097 0.00157 -0.00026
Sb10 -0.00321 -0.00202 0.00310
Sb11 0.00113 0.00210 -0.00094
Sb12 -0.00009 0.00024 0.00202
Sb13 0.00147 -0.00002 0.00443
Sb14 0.00336 -0.00255 -0.00293
Sb15 0.00190 -0.00131 0.00012
Sb16 -0.00141 -0.00118 -0.00063
Sb17 -0.00372 -0.00160 0.00099
Sb18 -0.00074 -0.00011 0.00374
Sb19 0.07285 -0.05306 -0.11496
Sb20 0.00465 -0.00021 0.00145
Sb21 -0.10979 -0.03561 -0.04610
Sb22 -0.00255 -0.00144 -0.00187
Sb23 -0.00145 -0.00101 0.00332
Sb24 0.00078 -0.00049 0.00304

O28 moved by 0.01500 0.00000 0.00001; energy -184165.932590
O1 -0.00024 0.00006 0.00336
O2 0.00003 0.00004 -0.00061
O3 -0.00036 0.00055 0.00199
O4 0.00177 -0.00130 -0.00016
O5 -0.00335 0.00016 0.00116
O6 0.00473 0.00232 0.00270
O7 0.00202 -0.00001 -0.00209
O8 0.01044 0.00004 -0.00381
O9 -0.00068 0.00077 -0.00125
O10 0.03082 0.00887 0.02845
O11 0.00962 -0.00104 0.01065
O12 0.00455 -0.00009 0.00128
O13 -0.00096 0.00040 -0.00269
O14 0.00105 -0.00074 0.00241
O15 -0.00084 -0.00072 0.00197
O16 -0.00171 0.00037 -0.00050
O17 0.00260 -0.00038 0.00141
O18 -0.00089 -0.00083 -0.00070
O19 -0.02107 -0.00254 0.00632
O20 0.00084 -0.00006 -0.00083
O21 0.00487 0.00184 0.00181
O22 0.00019 -0.00110 -0.00080
O23 0.00028 -0.00480 -0.00009
O24 0.01062 0.00699 -0.00541
O25 -0.00020 0.00214 -0.00005
O26 0.00331 -0.00219 0.00175
O27 0.00260 -0.00024 -0.00046
O28 -0.16970 0.03666 -0.08570
O29 -0.00306 -0.00159 0.00166
O30 -0.00038 -0.00017 0.00077
O31 0.00035 -0.00173 -0.00138
O32 0.01695 0.01049 -0.00455
O33 0.03424 0.00403 -0.00183
O34 0.00059 -0.00106 -0.00106
O35 0.00025 0.00071 -0.00003
O36 0.00159 -0.00031 -0.00089
O37 -0.00652 0.01975 0.00141
O38 -0.00178 0.00402 0.00303
Zn1 0.00044 0.00004 -0.00007
Zn2 -0.00099 -0.00163 -0.00320
Sb1 -0.00208 0.00228 0.00253
Sb2 0.00039 -0.02120 -0.00381
Sb3 -0.00007 -0.00043 0.00002
Sb4 -0.00324 0.00399 -0.00325
Sb5 0.00239 0.00186 -0.00317
Sb6 -0.01464 -0.00146 -0.00297
Sb7 -0.00173 0.00045 -0.00237
Sb8 -0.01037 0.00874 0.01232
Sb9 0.00039 0.00082 -0.00160
Sb10 0.00011 -0.00215 0.00162
Sb11 0.00108 -0.00027 -0.00325
Sb12 0.00715 0.00167 0.00776
Sb13 -0.00834 0.00153 0.00048
Sb14 0.00320 0.00070 -0.00369
Sb15 -0.01632 -0.00371 -0.00036
Sb16 -0.00167 -0.00046 0.00183
Sb17 -0.00100 0.00010 0.00022
Sb18 0.00013 0.00278 0.00087
Sb19 0.00238 0.00057 0.00231
Sb20 -0.00295 0.00075 -0.00067
Sb21 -0.00161 0.00005 -0.00322
Sb22 0.00292 -0.00556 -0.00076
Sb23 0.01368 -0.01084 0.02007
Sb24 0.09820 -0.05796 0.02508

O28 moved by -0.01500 0.00000 -0.00001; energy -184165.932589
O1 0.00129 0.00101 -0.00057
O2 -0.00081 0.00024 -0.00366
O3 -0.00004 0.00115 -0.00205
O4 0.00199 -0.00044 -0.00479
O5 -0.00083 -0.00083 -0.00244
O6 -0.00509 -0.00353 -0.00079
O7 -0.00168 0.00061 0.00090
O8 -0.01341 0.00015 0.00359
O9 -0.00073 0.00029 -0.00360
O10 -0.03149 -0.00898 -0.02598
O11 -0.00917 -0.00173 -0.01119
O12 -0.00573 0.00005 -0.00298
O13 -0.00094 -0.00043 -0.00271
O14 0.00069 -0.00128 -0.00208
O15 0.00050 -0.00083 -0.00135
O16 0.00021 0.00069 -0.00035
O17 0.00016 0.00078 0.00302
O18 -0.00047 -0.00124 -0.00229
O19 0.01982 0.00146 -0.00633
O20 -0.00240 -0.00010 0.00201
O21 -0.00521 -0.00163 -0.00050
O22 0.00178 0.00011 0.00028
O23 -0.00085 0.00542 -0.00125
O24 -0.01354 -0.00621 0.00654
O25 0.00166 0.00254 0.00096
O26 -0.00538 0.00371 0.00000
O27 -0.00373 -0.00002 0.00105
O28 0.16820 -0.03023 0.08513
O29 0.00166 -0.00050 -0.00032
O30 0.00334 -0.00072 0.00054
O31 0.00359 0.00234 0.00582
O32 -0.01700 -0.01162 0.00677
O33 -0.03570 -0.00374 0.00221
O34 0.00236 -0.00091 0.00010
O35 -0.00075 0.00043 -0.00049
O36 -0.00317 0.00122 -0.00018
O37 0.00658 -0.02040 0.00076
O38 0.00180 -0.00548 -0.00062
Zn1 0.00216 -0.00067 0.00102
Zn2 0.00068 0.00297 0.00217
Sb1 -0.00175 0.00061 0.00340
Sb2 0.00127 0.01945 -0.00059
Sb3 0.00276 0.00260 0.00230
Sb4 0.00440 -0.00298 0.00565
Sb5 0.00160 -0.00107 0.00168
Sb6 0.01759 0.00290 0.00350
Sb7 -0.00282 0.00011 -0.00144
Sb8 0.01357 -0.01084 -0.01085
Sb9 -0.00283 0.00024 0.00356
Sb10 -0.00078 -0.00075 0.00581
Sb11 -0.00232 0.00174 0.00385
Sb12 -0.00550 0.00086 -0.00645
Sb13 0.00800 -0.00541 -0.00176
Sb14 -0.00024 0.00001 0.00288
Sb15 0.01716 0.00445 -0.00455
Sb16 0.00125 0.00179 -0.00303
Sb17 -0.00373 -0.00105 0.00364
Sb18 0.00228 -0.00217 -0.00291
Sb19 -0.00062 -0.00265 -0.00402
Sb20 0.00460 0.00076 -0.00290
Sb21 0.00400 -0.00040 0.00373
Sb22 -0.00807 0.00410 -0.00253
Sb23 -0.01646 0.01019 -0.02165
Sb24 -0.09370 0.05384 -0.02374

O28 moved by 0.00132 0.01494 0.00000; energy -184165.932819
O1 0.00011 0.00073 0.00017
O2 -0.00046 0.00010 -0.00270
O3 0.00016 0.00098 -0.00064
O4 0.00148 -0.00059 -0.00118
O5 -0.00281 0.00009 0.00039
O6 0.02335 0.01027 0.01038
O7 0.00050 0.00016 0.00018
O8 -0.00202 -0.00130 -0.00087
O9 -0.00041 0.00037 -0.00171
O10 0.01973 -0.00665 0.01714
O11 -0.00568 -0.00521 -0.00817
O12 -0.00088 -0.00228 -0.00087
O13 -0.00079 -0.00061 -0.00271
O14 0.00089 -0.00118 0.00112
O15 -0.00005 -0.00041 -0.00059
O16 -0.00154 0.00408 -0.00268
O17 0.00095 -0.00097 0.00000
O18 -0.00049 -0.00155 -0.00130
O19 0.00354 0.00699 -0.01122
O20 -0.00023 0.00107 -0.00144
O21 0.00016 0.00133 0.00160
O22 0.00072 0.00064 0.00064
O23 -0.00126 0.00112 0.00018
O24 0.01514 0.00230 -0.00691
O25 0.00042 0.00199 0.00063
O26 -0.00049 -0.00378 0.00198
O27 0.00017 -0.00041 0.00035
O28 0.01774 -0.14050 0.00661
O29 -0.00121 -0.00155 0.00081
O30 -0.00066 -0.00043 0.00199
O31 -0.00010 0.00361 -0.00018
O32 0.00466 0.00208 0.00103
O33 0.00431 -0.00676 -0.00426
O34 -0.00002 0.00570 -0.00170
O35 0.00005 0.00112 -0.00042
O36 0.00059 0.00173 0.00039
O37 0.00562 0.04666 0.01642
O38 -0.00030 0.00028 0.00247
Zn1 0.00086 -0.00049 0.00114
Zn2 -0.00067 -0.00041 -0.00178
Sb1 -0.00169 0.00132 0.00167
Sb2 -0.03712 -0.01057 -0.01376
Sb3 0.00097 0.00157 0.00053
Sb4 0.00296 -0.00105 0.00300
Sb5 0.00233 -0.00092 0.00048
Sb6 -0.00414 0.00823 -0.00494
Sb7 -0.00140 -0.00072 0.00011
Sb8 0.00662 0.00355 0.00234
Sb9 -0.00111 0.00091 0.00281
Sb10 -0.00029 -0.00029 0.00246
Sb11 -0.00043 0.00127 -0.00185
Sb12 -0.00536 -0.00733 0.00660
Sb13 -0.00755 0.00318 0.00255
Sb14 0.00206 0.00033 -0.00177
Sb15 -0.00090 0.00178 -0.00362
Sb16 0.00120 -0.00190 0.00054
Sb17 -0.00086 -0.00513 -0.00012
Sb18 0.00132 -0.00250 -0.00049
Sb19 0.00094 0.00167 0.00089
Sb20 -0.00178 -0.01166 0.00006
Sb21 0.00020 0.00058 -0.00114
Sb22 0.00324 -0.00896 -0.00599
Sb23 0.00408 0.02883 0.01224
Sb24 -0.04436 0.07953 -0.01690

O28 moved by -0.00132 -0.01494 0.00000; energy -184165.932788
O1 0.00094 0.00035 0.00260
O2 -0.00033 0.00018 -0.00159
O3 -0.00056 0.00073 0.00057
O4 0.00226 -0.00115 -0.00370
O5 -0.00139 -0.00075 -0.00164
O6 -0.02306 -0.01130 -0.00819
O7 -0.00017 0.00042 -0.00139
O8 -0.00085 0.00147 0.00062
O9 -0.00100 0.00070 -0.00313
O10 -0.02110 0.00617 -0.01548
O11 0.00611 0.00244 0.00759
O12 -0.00032 0.00227 -0.00084
O13 -0.00113 0.00058 -0.00269
O14 0.00084 -0.00083 -0.00077
O15 -0.00030 -0.00114 0.00120
O16 0.00000 -0.00297 0.00183
O17 0.00181 0.00134 0.00441
O18 -0.00086 -0.00052 -0.00168
O19 -0.00445 -0.00820 0.01131
O20 -0.00129 -0.00120 0.00259
O21 -0.00044 -0.00104 -0.00023
O22 0.00121 -0.00163 -0.00114
O23 0.00067 -0.00057 -0.00149
O24 -0.01781 -0.00174 0.00796
O25 0.00104 0.00266 0.00029
O26 -0.00151 0.00523 -0.00019
O27 -0.00129 0.00014 0.00028
O28 -0.01901 0.14473 -0.00613
O29 -0.00020 -0.00053 0.00058
O30 0.00367 -0.00040 -0.00075
O31 0.00411 -0.00293 0.00460
O32 -0.00459 -0.00304 0.00117
O33 -0.00439 0.00724 0.00467
O34 0.00292 -0.00758 0.00079
O35 -0.00056 0.00002 -0.00011
O36 -0.00213 -0.00081 -0.00143
O37 -0.00611 -0.04900 -0.01469
O38 0.00029 -0.00163 -0.00013
Zn1 0.00175 -0.00014 -0.00019
Zn2 0.00038 0.00170 0.00073
Sb1 -0.00212 0.00161 0.00422
Sb2 0.03774 0.00942 0.00918
Sb3 0.00172 0.00060 0.00181
Sb4 -0.00179 0.00203 -0.00058
Sb5 0.00169 0.00173 -0.00196
Sb6 0.00713 -0.00681 0.00548
Sb7 -0.00316 0.00128 -0.00388
Sb8 -0.00348 -0.00541 -0.00068
Sb9 -0.00133 0.00015 -0.00084
Sb10 -0.00037 -0.00260 0.00495
Sb11 -0.00080 0.00016 0.00248
Sb12 0.00706 0.00973 -0.00533
Sb13 0.00710 -0.00695 -0.00381
Sb14 0.00091 0.00038 0.00090
Sb15 0.00158 -0.00117 -0.00142
Sb16 -0.00169 0.00316 -0.00171
Sb17 -0.00379 0.00411 0.00386
Sb18 0.00112 0.00313 -0.00154
Sb19 0.00083 -0.00370 -0.00260
Sb20 0.00334 0.01296 -0.00363
Sb21 0.00217 -0.00091 0.00157
Sb22 -0.00851 0.00737 0.00285
Sb23 -0.00625 -0.02881 -0.01268
Sb24 0.04775 -0.08071 0.01711

O28 moved by 0.00378 0.00517 0.01356; energy -184165.932773
O1 -0.00006 0.00026 0.00332
O2 -0.00036 -0.00022 -0.00006
O3 -0.00040 0.00054 0.00221
O4 0.00116 -0.00183 0.00219
O5 -0.00448 0.00057 0.00210
O6 0.01446 0.00734 0.00635
O7 0.00127 0.00106 0.00065
O8 0.00126 -0.00080 -0.00398
O9 0.00027 0.00143 -0.00012
O10 0.04349 0.00713 0.03221
O11 0.00345 -0.00466 0.00231
O12 0.00269 -0.00211 0.00173
O13 -0.00070 0.00030 -0.00166
O14 0.00062 0.00011 0.00403
O15 -0.00055 -0.00073 0.00246
O16 -0.00198 0.00063 0.00049
O17 0.00116 -0.00259 0.00083
O18 -0.00054 -0.00131 -0.00028
O19 -0.00513 -0.01452 0.00875
O20 0.00006 0.00061 -0.00218
O21 0.00414 0.00267 0.00093
O22 0.00027 -0.00009 0.00026
O23 -0.00026 -0.00039 -0.00182
O24 0.00746 -0.00128 -0.00773
O25 0.00043 0.00063 0.00174
O26 0.00089 -0.00319 0.00025
O27 -0.00041 0.00029 0.00306
O28 -0.10653 -0.02704 -0.11997
O29 -0.00113 -0.00080 0.00341
O30 -0.00036 0.00031 0.00087
O31 0.00015 0.00066 -0.00202
O32 0.02420 0.01491 -0.00737
O33 0.01250 -0.00420 -0.01294
O34 0.00057 -0.00036 -0.00166
O35 0.00024 0.00095 -0.00028
O36 0.00119 0.00087 0.00022
O37 -0.00094 0.03037 0.00060
O38 -0.00217 0.00504 0.00298
Zn1 0.00074 0.00024 -0.00083
Zn2 -0.00088 -0.00277 -0.00431
Sb1 -0.00118 0.00100 0.00038
Sb2 -0.02100 -0.01958 0.00304
Sb3 0.00019 0.00004 -0.00181
Sb4 -0.00064 0.00292 -0.00211
Sb5 0.00247 0.00182 -0.00264
Sb6 -0.01374 0.00402 -0.00842
Sb7 -0.00143 0.00163 -0.00315
Sb8 0.00413 0.00349 0.01048
Sb9 -0.00038 0.00101 -0.00216
Sb10 -0.00090 -0.00249 -0.00118
Sb11 0.00068 -0.00107 -0.00444
Sb12 0.00823 0.00524 0.00759
Sb13 -0.00636 0.00135 0.00340
Sb14 0.00277 0.00029 -0.00567
Sb15 -0.01123 0.00231 0.00300
Sb16 -0.00101 -0.00203 0.00233
Sb17 -0.00072 -0.00060 -0.00215
Sb18 0.00154 -0.00073 0.00066
Sb19 0.00255 0.00180 -0.00126
Sb20 -0.00318 -0.00537 0.00043
Sb21 -0.00014 0.00029 -0.00490
Sb22 0.00373 -0.00806 -0.00112
Sb23 0.01013 0.00509 0.06151
Sb24 0.02970 -0.00042 0.03141

O28 moved by -0.00378 -0.00517 -0.01356; energy -184165.932731
O1 0.00112 0.00082 -0.00056
O2 -0.00043 0.00049 -0.00423
O3 0.00000 0.00116 -0.00231
O4 0.00260 0.00011 -0.00718
O5 0.00032 -0.00125 -0.00340
O6 -0.01461 -0.00846 -0.00433
O7 -0.00094 -0.00047 -0.00186
O8 -0.00415 0.00099 0.00376
O9 -0.00168 -0.00038 -0.00474
O10 -0.04355 -0.00725 -0.02978
O11 -0.00314 0.00181 -0.00303
O12 -0.00391 0.00205 -0.00346
O13 -0.00122 -0.00035 -0.00376
O14 0.00112 -0.00215 -0.00372
O15 0.00021 -0.00082 -0.00186
O16 0.00046 0.00047 -0.00138
O17 0.00161 0.00303 0.00362
O18 -0.00081 -0.00076 -0.00271
O19 0.00426 0.01319 -0.00881
O20 -0.00161 -0.00076 0.00337
O21 -0.00452 -0.00245 0.00042
O22 0.00169 -0.00089 -0.00080
O23 -0.00030 0.00097 0.00047
O24 -0.01057 0.00173 0.00895
O25 0.00103 0.00406 -0.00083
O26 -0.00292 0.00472 0.00156
O27 -0.00073 -0.00057 -0.00249
O28 0.10987 0.03170 0.12326
O29 -0.00026 -0.00129 -0.00205
O30 0.00335 -0.00119 0.00042
O31 0.00382 0.00002 0.00649
O32 -0.02466 -0.01630 0.00975
O33 -0.01293 0.00475 0.01370
O34 0.00235 -0.00155 0.00072
O35 -0.00075 0.00020 -0.00024
O36 -0.00277 0.00005 -0.00130
O37 0.00082 -0.03158 0.00171
O38 0.00220 -0.00652 -0.00059
Zn1 0.00187 -0.00088 0.00180
Zn2 0.00058 0.00413 0.00330
Sb1 -0.00265 0.00190 0.00557
Sb2 0.02221 0.01811 -0.00733
Sb3 0.00251 0.00215 0.00417
Sb4 0.00184 -0.00195 0.00457
Sb5 0.00152 -0.00105 0.00117
Sb6 0.01668 -0.00252 0.00893
Sb7 -0.00314 -0.00109 -0.00063
Sb8 -0.00110 -0.00552 -0.00887
Sb9 -0.00207 0.00005 0.00416
Sb10 0.00023 -0.00039 0.00863
Sb11 -0.00194 0.00255 0.00507
Sb12 -0.00660 -0.00287 -0.00630
Sb13 0.00606 -0.00526 -0.00472
Sb14 0.00014 0.00042 0.00491
Sb15 0.01214 -0.00171 -0.00809
Sb16 0.00058 0.00335 -0.00356
Sb17 -0.00398 -0.00040 0.00601
Sb18 0.00088 0.00137 -0.00270
Sb19 -0.00079 -0.00391 -0.00047
Sb20 0.00483 0.00676 -0.00400
Sb21 0.00257 -0.00063 0.00545
Sb22 -0.00897 0.00659 -0.00214
Sb23 -0.01502 -0.00667 -0.06507
Sb24 -0.02880 0.00012 -0.03268

O29 moved by 0.01500 0.00000 0.00001; energy -184165.932398
O1 -0.00244 0.00162 -0.00100
O2 0.00005 0.00066 -0.00489
O3 0.00130 0.00134 -0.00156
O4 0.00456 0.00019 -0.00710
O5 -0.01711 0.00337 0.00139
O6 0.00023 0.00007 0.00244
O7 0.00070 -0.00002 -0.00204
O8 -0.00141 0.00014 0.00159
O9 0.04530 0.02168 0.03184
O10 -0.00075 -0.00025 0.00206
O11 0.00020 -0.00067 0.00037
O12 -0.00050 0.00043 -0.00126
O13 0.00533 0.00322 -0.00481
O14 0.00528 -0.00477 -0.00390
O15 -0.00101 -0.00057 -0.00157
O16 0.00011 0.00003 -0.00061
O17 0.00966 0.01244 -0.00043
O18 -0.00101 -0.00028 -0.00229
O19 -0.00170 -0.00084 0.00169
O20 -0.00049 0.00002 0.00185
O21 0.00057 -0.00126 0.00138
O22 0.00297 -0.00090 0.00081
O23 0.00009 0.00032 -0.00017
O24 -0.00372 0.00482 0.00548
O25 0.00047 0.02417 -0.00183
O26 0.00817 -0.00111 0.00701
O27 0.03165 0.00506 0.00172
O28 -0.00196 0.00018 0.00082
O29 -0.19372 -0.04697 -0.11379
O30 -0.00270 -0.00738 0.00369
O31 0.00066 0.00032 0.00308
O32 0.00224 -0.00086 0.00027
O33 0.00188 0.00017 -0.00117
O34 0.00183 -0.00213 0.00063
O35 0.00075 0.00109 -0.00093
O36 -0.00122 0.00000 -0.00030
O37 -0.00052 -0.00013 0.00088
O38 0.00443 0.00851 -0.00477
Zn1 -0.00069 -0.00088 0.00182
Zn2 -0.00344 0.00109 0.00077
Sb1 0.00174 -0.00027 0.00912
Sb2 0.00262 -0.00161 -0.00648
Sb3 -0.00212 0.00430 0.00329
Sb4 0.00141 -0.00010 0.00184
Sb5 0.00117 0.00001 0.00085
Sb6 0.00224 -0.00036 -0.00180
Sb7 -0.00023 -0.00630 0.00305
Sb8 0.00106 -0.00071 0.00025
Sb9 0.00054 0.00059 0.00368
Sb10 -0.01538 -0.01120 0.00408
Sb11 0.03541 0.02227 0.01519
Sb12 0.00072 0.00205 0.00011
Sb13 -0.00325 -0.00534 -0.00549
Sb14 0.07590 -0.03714 0.03863
Sb15 -0.00327 0.00373 -0.00442
Sb16 -0.00027 0.00139 -0.00204
Sb17 -0.00448 0.00130 0.00246
Sb18 0.00001 0.00045 -0.00226
Sb19 0.01638 0.00424 0.02224
Sb20 0.00094 0.00053 -0.00356
Sb21 -0.01074 0.00182 0.00478
Sb22 0.00267 -0.00215 0.00081
Sb23 0.00120 0.00001 0.00271
Sb24 0.00165 0.00055 -0.00423

O29 moved by -0.01500 0.00000 -0.00001; energy -184165.932417
O1 0.00347 -0.00047 0.00378
O2 -0.00085 -0.00038 0.00061
O3 -0.00169 0.00037 0.00150
O4 -0.00079 -0.00188 0.00207
O5 0.01297 -0.00420 -0.00255
O6 -0.00038 -0.00121 -0.00043
O7 -0.00038 0.00061 0.00080
O8 -0.00151 0.00004 -0.00181
O9 -0.04808 -0.02119 -0.03802
O10 -0.00069 -0.00012 -0.00054
O11 0.00026 -0.00206 -0.00090
O12 -0.00072 -0.00044 -0.00046
O13 -0.00727 -0.00328 -0.00058
O14 -0.00352 0.00268 0.00421
O15 0.00067 -0.00097 0.00218
O16 -0.00162 0.00106 -0.00026
O17 -0.00687 -0.01193 0.00484
O18 -0.00018 -0.00182 -0.00061
O19 0.00062 -0.00042 -0.00165
O20 -0.00106 -0.00017 -0.00068
O21 -0.00091 0.00148 -0.00003
O22 -0.00103 -0.00009 -0.00134
O23 -0.00064 0.00024 -0.00118
O24 0.00074 -0.00423 -0.00427
O25 0.00087 -0.01930 0.00270
O26 -0.01019 0.00262 -0.00521
O27 -0.03173 -0.00510 -0.00102
O28 0.00276 0.00078 0.00024
O29 0.19260 0.04157 0.11688
O30 0.00553 0.00648 -0.00241
O31 0.00328 0.00032 0.00135
O32 -0.00241 -0.00031 0.00202
O33 -0.00219 0.00032 0.00163
O34 0.00110 0.00018 -0.00159
O35 -0.00125 0.00005 0.00040
O36 -0.00036 0.00090 -0.00078
O37 0.00045 -0.00061 0.00123
O38 -0.00438 -0.01014 0.00711
Zn1 0.00329 0.00022 -0.00086
Zn2 0.00308 0.00027 -0.00180
Sb1 -0.00547 0.00315 -0.00312
Sb2 -0.00154 -0.00017 0.00196
Sb3 0.00486 -0.00210 -0.00091
Sb4 -0.00025 0.00110 0.00055
Sb5 0.00282 0.00078 -0.00234
Sb6 0.00078 0.00173 0.00232
Sb7 -0.00431 0.00679 -0.00683
Sb8 0.00206 -0.00130 0.00138
Sb9 -0.00300 0.00040 -0.00172
Sb10 0.01479 0.00848 0.00335
Sb11 -0.03669 -0.02158 -0.01460
Sb12 0.00102 0.00047 0.00121
Sb13 0.00285 0.00144 0.00417
Sb14 -0.07475 0.04075 -0.04211
Sb15 0.00407 -0.00312 -0.00064
Sb16 -0.00013 -0.00005 0.00086
Sb17 -0.00023 -0.00229 0.00142
Sb18 0.00242 0.00018 0.00024
Sb19 -0.01286 -0.00471 -0.02187
Sb20 0.00068 0.00087 -0.00002
Sb21 0.01307 -0.00219 -0.00429
Sb22 -0.00785 0.00065 -0.00401
Sb23 -0.00184 0.00083 -0.00201
Sb24 -0.00153 -0.00003 0.00239

O29 moved by 0.00132 0.01494 0.00000; energy -184165.931696
O1 -0.00127 0.00689 0.00040
O2 0.00102 0.00211 -0.00564
O3 0.00043 0.00206 0.00077
O4 0.00119 -0.00143 -0.00279
O5 0.00481 -0.00208 -0.01232
O6 -0.00011 -0.00052 0.00104
O7 0.00067 -0.00427 0.00081
O8 -0.00248 0.00012 0.00191
O9 0.02484 -0.00281 0.01667
O10 -0.00028 0.00003 0.00206
O11 0.00020 -0.00020 0.00021
O12 -0.00081 0.00170 0.00130
O13 0.00134 0.00119 -0.00196
O14 0.00396 -0.00483 -0.00193
O15 -0.00034 0.00262 0.00002
O16 -0.00050 0.00125 -0.00130
O17 0.00727 0.00860 0.00230
O18 0.01284 0.00711 0.00664
O19 -0.00112 -0.00039 0.00027
O20 -0.00193 0.00008 -0.00184
O21 -0.00032 -0.00282 0.00036
O22 0.00087 -0.00082 -0.00230
O23 -0.00008 -0.00023 -0.00061
O24 -0.00306 0.00286 0.00321
O25 0.02000 0.06814 0.00482
O26 0.00701 0.00003 0.00644
O27 0.00688 -0.00410 -0.00318
O28 -0.00035 0.00000 0.00113
O29 -0.05942 -0.28187 0.00121
O30 -0.00559 0.01366 -0.01231
O31 -0.00218 0.00110 -0.00297
O32 0.00168 -0.00311 -0.00053
O33 0.00054 0.00009 0.00051
O34 0.00138 0.00032 -0.00276
O35 0.00082 0.00320 -0.00097
O36 -0.00091 0.00107 -0.00346
O37 0.00049 -0.00407 -0.00155
O38 0.01284 0.00219 -0.01581
Zn1 0.00006 -0.00151 0.00105
Zn2 -0.00711 0.00130 0.00084
Sb1 -0.00896 0.00571 0.00787
Sb2 0.00191 -0.00124 -0.00433
Sb3 0.00364 0.00216 -0.00224
Sb4 0.00172 -0.00321 0.00166
Sb5 0.00166 -0.00237 -0.00185
Sb6 0.00165 0.00067 -0.00373
Sb7 -0.00353 -0.01694 0.00151
Sb8 0.00176 -0.00051 -0.00014
Sb9 -0.00190 -0.00942 -0.00036
Sb10 -0.00805 -0.00123 0.00255
Sb11 0.01257 0.10282 0.02253
Sb12 0.00076 0.00054 0.00202
Sb13 -0.00195 -0.00558 -0.00423
Sb14 -0.03510 0.07822 -0.03493
Sb15 -0.00206 0.00404 -0.00304
Sb16 0.00847 -0.00034 0.00357
Sb17 -0.00234 -0.00191 0.00297
Sb18 0.00126 -0.00035 0.00125
Sb19 0.00636 0.02997 0.01348
Sb20 0.00265 -0.00089 0.00298
Sb21 -0.00359 0.00391 0.00085
Sb22 -0.00034 -0.00259 0.01208
Sb23 -0.00118 0.00510 0.00212
Sb24 0.00129 0.00073 -0.00236

O29 moved by -0.00132 -0.01494 0.00000; energy -184165.931697
O1 0.00229 -0.00582 0.00230
O2 -0.00175 -0.00184 0.00131
O3 -0.00086 -0.00037 -0.00084
O4 0.00256 -0.00031 -0.00212
O5 -0.00904 0.00130 0.01116
O6 -0.00006 -0.00065 0.00095
O7 -0.00037 0.00491 -0.00203
O8 -0.00041 0.00006 -0.00217
O9 -0.02637 0.00422 -0.02162
O10 -0.00118 -0.00040 -0.00057
O11 0.00024 -0.00252 -0.00077
O12 -0.00038 -0.00170 -0.00305
O13 -0.00322 -0.00122 -0.00348
O14 -0.00225 0.00285 0.00227
O15 -0.00005 -0.00420 0.00062
O16 -0.00101 -0.00019 0.00045
O17 -0.00457 -0.00846 0.00227
O18 -0.01432 -0.00922 -0.00971
O19 0.00006 -0.00085 -0.00025
O20 0.00041 -0.00024 0.00306
O21 0.00003 0.00309 0.00101
O22 0.00108 -0.00017 0.00179
O23 -0.00048 0.00078 -0.00073
O24 0.00010 -0.00240 -0.00208
O25 -0.01770 -0.06104 -0.00392
O26 -0.00918 0.00152 -0.00475
O27 -0.00826 0.00381 0.00376
O28 0.00115 0.00097 -0.00012
O29 0.06299 0.28567 0.00328
O30 0.00870 -0.01496 0.01395
O31 0.00619 -0.00048 0.00752
O32 -0.00187 0.00201 0.00285
O33 -0.00084 0.00039 -0.00008
O34 0.00155 -0.00228 0.00183
O35 -0.00134 -0.00210 0.00045
O36 -0.00065 -0.00018 0.00243
O37 -0.00059 0.00341 0.00371
O38 -0.01314 -0.00372 0.01851
Zn1 0.00253 0.00091 -0.00011
Zn2 0.00689 0.00002 -0.00185
Sb1 0.00526 -0.00278 -0.00202
Sb2 -0.00084 -0.00051 -0.00014
Sb3 -0.00100 -0.00006 0.00465
Sb4 -0.00059 0.00423 0.00082
Sb5 0.00236 0.00322 0.00034
Sb6 0.00138 0.00067 0.00434
Sb7 -0.00117 0.01764 -0.00537
Sb8 0.00134 -0.00148 0.00177
Sb9 -0.00046 0.01049 0.00236
Sb10 0.00734 -0.00171 0.00485
Sb11 -0.01778 -0.11219 -0.02399
Sb12 0.00098 0.00198 -0.00071
Sb13 0.00163 0.00178 0.00297
Sb14 0.03520 -0.07562 0.03134
Sb15 0.00289 -0.00352 -0.00200
Sb16 -0.00904 0.00166 -0.00484
Sb17 -0.00234 0.00095 0.00087
Sb18 0.00115 0.00101 -0.00330
Sb19 -0.00268 -0.03090 -0.01387
Sb20 -0.00106 0.00233 -0.00661
Sb21 0.00604 -0.00430 -0.00038
Sb22 -0.00487 0.00111 -0.01553
Sb23 0.00054 -0.00439 -0.00142
Sb24 -0.00118 -0.00025 0.00058

O29 moved by 0.00378 0.00517 0.01356; energy -184165.932188
O1 -0.00239 0.00429 -0.00082
O2 0.00006 0.00174 -0.00588
O3 0.00150 0.00188 -0.00203
O4 0.00311 -0.00066 -0.00621
O5 -0.00577 -0.01153 0.01436
O6 0.00119 0.00075 0.00345
O7 -0.00126 0.00047 0.00058
O8 -0.00274 0.00038 0.00348
O9 0.05073 0.01864 0.02621
O10 0.00053 0.00014 0.00377
O11 0.00097 -0.00044 0.00156
O12 -0.00034 0.00122 0.00054
O13 0.00445 0.00319 -0.00379
O14 0.00554 -0.00495 -0.00479
O15 -0.00018 0.00064 -0.00245
O16 0.00002 -0.00021 -0.00008
O17 0.01357 0.01975 -0.00333
O18 0.00655 0.00395 0.00186
O19 -0.00230 -0.00099 0.00229
O20 -0.00084 0.00001 0.00271
O21 0.00014 -0.00297 0.00066
O22 0.00112 -0.00098 0.00159
O23 0.00007 0.00097 0.00007
O24 -0.00481 0.00696 0.00715
O25 0.00461 0.02803 -0.00630
O26 0.01423 -0.00122 0.01066
O27 0.01259 -0.00307 -0.00850
O28 0.00051 0.00027 0.00327
O29 -0.16891 -0.10146 -0.16065
O30 -0.00175 -0.00992 0.00053
O31 0.00099 0.00043 0.00325
O32 0.00050 -0.00335 -0.00028
O33 -0.00014 0.00136 0.00441
O34 0.00172 -0.00191 0.00050
O35 0.00064 0.00113 -0.00106
O36 -0.00178 -0.00017 0.00174
O37 0.00013 -0.00226 0.00082
O38 0.00357 -0.00502 -0.01264
Zn1 -0.00039 -0.00091 0.00230
Zn2 -0.00342 0.00115 0.00243
Sb1 0.00842 0.00342 0.00257
Sb2 0.00222 -0.00258 -0.00843
Sb3 0.00154 0.00102 0.00142
Sb4 0.00161 -0.00079 0.00101
Sb5 0.00045 -0.00078 0.00167
Sb6 0.00141 -0.00092 -0.00573
Sb7 0.00245 -0.01177 0.00502
Sb8 0.00157 -0.00274 -0.00302
Sb9 -0.00133 -0.00429 0.00307
Sb10 -0.01620 -0.00909 0.00264
Sb11 0.02188 0.05877 0.04149
Sb12 0.00105 0.00237 -0.00073
Sb13 -0.00402 -0.00802 -0.00704
Sb14 0.03961 -0.00787 0.04570
Sb15 -0.00322 0.00638 -0.00513
Sb16 0.00132 0.00155 -0.00143
Sb17 -0.00347 0.00111 0.00187
Sb18 0.00080 0.00027 -0.00332
Sb19 0.01793 0.02024 0.05289
Sb20 0.00017 0.00047 -0.00639
Sb21 -0.00897 0.00352 0.00547
Sb22 0.00158 -0.00112 0.00275
Sb23 0.00002 0.00445 -0.00113
Sb24 0.00115 0.00106 -0.00665

O29 moved by -0.00378 -0.00517 -0.01356; energy -184165.932192
O1 0.00339 -0.00317 0.00356
O2 -0.00084 -0.00144 0.00156
O3 -0.00188 -0.00017 0.00194
O4 0.00068 -0.00105 0.00121
O5 0.00144 0.01110 -0.01576
O6 -0.00133 -0.00189 -0.00143
O7 0.00158 0.00013 -0.00181
O8 -0.00017 -0.00019 -0.00368
O9 -0.05386 -0.01800 -0.03176
O10 -0.00196 -0.00051 -0.00224
O11 -0.00051 -0.00229 -0.00209
O12 -0.00086 -0.00122 -0.00225
O13 -0.00638 -0.00325 -0.00160
O14 -0.00382 0.00288 0.00513
O15 -0.00017 -0.00219 0.00305
O16 -0.00153 0.00128 -0.00078
O17 -0.01060 -0.01905 0.00770
O18 -0.00781 -0.00609 -0.00481
O19 0.00120 -0.00027 -0.00224
O20 -0.00070 -0.00016 -0.00153
O21 -0.00047 0.00317 0.00069
O22 0.00084 0.00000 -0.00210
O23 -0.00063 -0.00041 -0.00142
O24 0.00179 -0.00634 -0.00590
O25 -0.00307 -0.02302 0.00699
O26 -0.01611 0.00272 -0.00877
O27 -0.01354 0.00274 0.00890
O28 0.00029 0.00069 -0.00223
O29 0.16734 0.09786 0.16122
O30 0.00468 0.00895 0.00079
O31 0.00294 0.00020 0.00120
O32 -0.00067 0.00216 0.00257
O33 -0.00016 -0.00086 -0.00392
O34 0.00121 -0.00006 -0.00145
O35 -0.00113 0.00001 0.00053
O36 0.00021 0.00107 -0.00280
O37 -0.00020 0.00154 0.00131
O38 -0.00347 0.00376 0.01494
Zn1 0.00297 0.00027 -0.00133
Zn2 0.00304 0.00021 -0.00345
Sb1 -0.01213 -0.00051 0.00335
Sb2 -0.00113 0.00080 0.00388
Sb3 0.00119 0.00115 0.00093
Sb4 -0.00046 0.00179 0.00139
Sb5 0.00353 0.00157 -0.00314
Sb6 0.00161 0.00228 0.00625
Sb7 -0.00697 0.01228 -0.00879
Sb8 0.00154 0.00072 0.00463
Sb9 -0.00110 0.00534 -0.00107
Sb10 0.01558 0.00636 0.00479
Sb11 -0.02436 -0.06075 -0.04084
Sb12 0.00069 0.00017 0.00204
Sb13 0.00360 0.00409 0.00567
Sb14 -0.03789 0.01037 -0.04743
Sb15 0.00400 -0.00573 0.00007
Sb16 -0.00173 -0.00022 0.00023
Sb17 -0.00125 -0.00208 0.00199
Sb18 0.00162 0.00037 0.00127
Sb19 -0.01236 -0.01966 -0.05168
Sb20 0.00145 0.00094 0.00281
Sb21 0.01124 -0.00390 -0.00496
Sb22 -0.00671 -0.00036 -0.00596
Sb23 -0.00068 -0.00361 0.00181
Sb24 -0.00100 -0.00055 0.00478

O30 moved by 0.01500 0.00000 0.00001; energy -184165.932221
O1 -0.00043 0.00172 0.00057
O2 -0.00054 0.00023 -0.00261
O3 0.00090 0.00070 -0.00112
O4 0.00265 -0.00098 -0.00350
O5 -0.00398 -0.00112 0.00174
O6 -0.00265 -0.00444 0.00178
O7 0.00015 0.00064 -0.00111
O8 -0.00184 0.00004 0.00222
O9 0.00475 -0.00836 0.00136
O10 -0.00174 -0.00024 0.00090
O11 -0.00044 -0.00076 -0.00020
O12 -0.00138 -0.00024 -0.00149
O13 0.00088 0.00071 -0.00285
O14 0.00432 -0.00314 0.00091
O15 0.00022 0.00026 -0.00074
O16 -0.00029 0.00095 -0.00261
O17 -0.00025 -0.00068 0.00032
O18 0.00194 0.00161 0.00095
O19 -0.00163 -0.00107 -0.00008
O20 0.00689 0.00151 0.02728
O21 0.01824 0.01280 0.01109
O22 0.00308 -0.00072 0.00166
O23 0.00069 -0.00103 -0.00016
O24 -0.00502 0.00015 0.00195
O25 -0.00173 0.00102 -0.00206
O26 -0.00150 -0.00223 0.00048
O27 0.00080 0.00064 -0.00062
O28 -0.00145 -0.00152 -0.00024
O29 -0.00478 -0.00795 0.00091
O30 -0.21877 0.00415 0.02555
O31 -0.00827 -0.00588 0.02261
O32 0.00867 -0.00164 -0.00282
O33 0.00335 -0.00004 -0.00211
O34 0.00144 -0.00059 -0.00694
O35 0.01142 0.00095 -0.00201
O36 0.00186 -0.00111 0.00406
O37 0.00317 -0.01492 -0.00683
O38 0.06590 -0.00400 0.01506
Zn1 0.00052 0.00007 0.00173
Zn2 -0.01505 -0.00112 0.00251
Sb1 -0.00136 0.00179 0.00113
Sb2 0.00596 -0.00069 -0.00316
Sb3 0.00146 0.00088 0.00263
Sb4 0.00100 -0.00040 0.00036
Sb5 -0.00135 0.00127 0.00096
Sb6 0.00298 0.00048 -0.00208
Sb7 0.00107 0.00038 0.00140
Sb8 0.00052 0.00043 0.00029
Sb9 -0.00133 -0.00190 0.00150
Sb10 -0.00416 -0.00253 0.00168
Sb11 0.00967 0.01001 -0.01632
Sb12 -0.00049 0.00203 0.00510
Sb13 0.00307 0.00533 -0.00077
Sb14 0.00440 0.00586 -0.00153
Sb15 -0.01021 -0.00684 -0.00811
Sb16 0.02138 -0.02351 -0.02053
Sb17 -0.00384 -0.00216 0.00359
Sb18 -0.00844 0.00230 -0.00465
Sb19 0.00598 -0.00417 0.00433
Sb20 0.00363 0.00395 -0.00864
Sb21 -0.00257 0.00152 0.00241
Sb22 0.10384 0.03198 -0.04648
Sb23 -0.00571 0.00863 0.00140
Sb24 0.00441 0.00097 -0.00006

O30 moved by -0.01500 0.00000 -0.00001; energy -184165.932152
O1 0.00148 -0.00060 0.00223
O2 -0.00027 0.00005 -0.00165
O3 -0.00129 0.00100 0.00103
O4 0.00111 -0.00074 -0.00147
O5 -0.00024 0.00043 -0.00297
O6 0.00250 0.00328 0.00023
O7 0.00015 -0.00002 -0.00011
O8 -0.00110 0.00016 -0.00240
O9 -0.00592 0.00916 -0.00617
O10 0.00031 -0.00014 0.00064
O11 0.00089 -0.00195 -0.00032
O12 0.00014 0.00022 -0.00023
O13 -0.00272 -0.00073 -0.00258
O14 -0.00260 0.00115 -0.00067
O15 -0.00054 -0.00182 0.00132
O16 -0.00123 0.00013 0.00175
O17 0.00295 0.00108 0.00407
O18 -0.00314 -0.00364 -0.00391
O19 0.00056 -0.00018 0.00012
O20 -0.00840 -0.00165 -0.02585
O21 -0.01800 -0.01235 -0.00945
O22 -0.00111 -0.00028 -0.00216
O23 -0.00125 0.00158 -0.00118
O24 0.00199 0.00040 -0.00074
O25 0.00315 0.00364 0.00295
O26 -0.00056 0.00374 0.00127
O27 -0.00194 -0.00088 0.00121
O28 0.00227 0.00249 0.00130
O29 0.00345 0.00567 0.00054
O30 0.22663 -0.00163 -0.03091
O31 0.01186 0.00664 -0.01836
O32 -0.00880 0.00054 0.00516
O33 -0.00362 0.00056 0.00257
O34 0.00149 -0.00137 0.00598
O35 -0.01190 0.00013 0.00149
O36 -0.00343 0.00201 -0.00509
O37 -0.00325 0.01419 0.00898
O38 -0.06851 0.00301 -0.01325
Zn1 0.00209 -0.00070 -0.00077
Zn2 0.01483 0.00249 -0.00351
Sb1 -0.00242 0.00111 0.00479
Sb2 -0.00487 -0.00108 -0.00138
Sb3 0.00131 0.00129 -0.00024
Sb4 0.00016 0.00139 0.00201
Sb5 0.00530 -0.00044 -0.00240
Sb6 0.00007 0.00086 0.00256
Sb7 -0.00556 0.00018 -0.00517
Sb8 0.00260 -0.00244 0.00129
Sb9 -0.00114 0.00291 0.00049
Sb10 0.00336 -0.00038 0.00575
Sb11 -0.01207 -0.00819 0.01621
Sb12 0.00222 0.00051 -0.00379
Sb13 -0.00338 -0.00906 -0.00051
Sb14 -0.00143 -0.00504 0.00069
Sb15 0.01094 0.00734 0.00297
Sb16 -0.01826 0.02288 0.02069
Sb17 -0.00088 0.00119 0.00026
Sb18 0.01084 -0.00164 0.00257
Sb19 -0.00407 0.00207 -0.00595
Sb20 -0.00196 -0.00254 0.00513
Sb21 0.00494 -0.00190 -0.00187
Sb22 -0.11444 -0.03584 0.04929
Sb23 0.00498 -0.00784 -0.00075
Sb24 -0.00429 -0.00045 -0.00175

O30 moved by 0.00132 0.01494 0.00000; energy -184165.933262
O1 0.00135 -0.00012 0.00271
O2 -0.00120 0.00036 -0.00052
O3 -0.00048 0.00102 0.00109
O4 0.00208 -0.00033 -0.00372
O5 -0.00064 0.00031 -0.00345
O6 0.00030 0.00063 0.00097
O7 0.00012 0.00074 -0.00122
O8 -0.00122 0.00048 -0.00052
O9 -0.00197 0.00104 -0.00365
O10 -0.00130 0.00103 0.00043
O11 0.00031 -0.00159 -0.00003
O12 -0.00089 -0.00052 -0.00158
O13 -0.00082 -0.00021 -0.00311
O14 0.00065 -0.00099 0.00007
O15 -0.00022 -0.00095 0.00156
O16 -0.00030 -0.00011 -0.00093
O17 0.00220 0.00563 0.00158
O18 -0.00261 -0.00226 -0.00268
O19 -0.00139 -0.00114 0.00035
O20 -0.00278 -0.00053 -0.00755
O21 0.01094 -0.00395 0.00542
O22 0.00059 -0.00005 -0.00177
O23 -0.00036 0.00150 -0.00110
O24 -0.00156 0.00174 0.00143
O25 0.00162 0.01030 -0.00135
O26 0.00038 0.00224 0.00174
O27 0.00187 0.00047 -0.00089
O28 0.00051 0.00027 0.00122
O29 -0.00804 0.01345 -0.01364
O30 -0.01535 -0.07817 0.05930
O31 -0.00295 -0.00145 -0.01112
O32 0.00063 -0.00048 0.00164
O33 -0.00024 0.00098 0.00123
O34 0.00175 -0.00169 -0.00460
O35 -0.00313 0.00121 0.00119
O36 -0.00194 0.00183 -0.00354
O37 -0.00741 -0.00904 0.00759
O38 -0.01401 -0.00764 0.00152
Zn1 0.00144 -0.00093 0.00052
Zn2 0.00174 0.00258 -0.00189
Sb1 -0.00309 0.00088 0.00594
Sb2 0.00130 -0.00332 -0.00240
Sb3 0.00148 0.00177 0.00221
Sb4 0.00031 0.00141 0.00117
Sb5 0.00255 -0.00202 -0.00269
Sb6 0.00175 0.00052 0.00135
Sb7 -0.00284 -0.00207 -0.00418
Sb8 0.00140 -0.00233 0.00103
Sb9 -0.00111 0.00180 0.00003
Sb10 0.00064 -0.00159 0.00458
Sb11 0.01472 0.00959 0.01965
Sb12 0.00058 0.00399 -0.00005
Sb13 -0.00130 -0.00567 -0.00111
Sb14 0.00446 -0.00362 0.00388
Sb15 -0.00043 -0.00114 -0.00405
Sb16 -0.02114 0.03684 -0.00757
Sb17 -0.00267 -0.00144 0.00447
Sb18 0.00261 -0.00138 0.00077
Sb19 -0.00644 -0.01352 0.00192
Sb20 0.00169 -0.00193 0.00182
Sb21 -0.00014 -0.00129 0.00041
Sb22 0.04641 0.05065 -0.04465
Sb23 0.00093 -0.00118 -0.00225
Sb24 0.00067 -0.00062 -0.00298

O30 moved by -0.00132 -0.01494 0.00000; energy -184165.933276
O1 -0.00032 0.00123 0.00004
O2 0.00044 -0.00008 -0.00381
O3 0.00008 0.00068 -0.00115
O4 0.00167 -0.00140 -0.00124
O5 -0.00353 -0.00098 0.00214
O6 -0.00045 -0.00175 0.00102
O7 0.00020 -0.00016 0.00000
O8 -0.00169 -0.00029 0.00029
O9 0.00063 -0.00014 -0.00117
O10 -0.00014 -0.00139 0.00109
O11 0.00015 -0.00112 -0.00050
O12 -0.00031 0.00052 -0.00014
O13 -0.00109 0.00018 -0.00229
O14 0.00111 -0.00105 0.00025
O15 -0.00013 -0.00059 -0.00093
O16 -0.00121 0.00118 0.00006
O17 0.00065 -0.00518 0.00288
O18 0.00130 0.00021 -0.00028
O19 0.00030 -0.00011 -0.00031
O20 0.00118 0.00036 0.00865
O21 -0.01120 0.00422 -0.00402
O22 0.00137 -0.00094 0.00122
O23 -0.00020 -0.00094 -0.00025
O24 -0.00143 -0.00115 -0.00021
O25 -0.00021 -0.00563 0.00218
O26 -0.00237 -0.00072 0.00006
O27 -0.00295 -0.00074 0.00146
O28 0.00029 0.00070 -0.00017
O29 0.00648 -0.01519 0.01466
O30 0.01824 0.07615 -0.05884
O31 0.00690 0.00232 0.01557
O32 -0.00080 -0.00070 0.00065
O33 -0.00006 -0.00049 -0.00077
O34 0.00118 -0.00027 0.00364
O35 0.00263 -0.00007 -0.00172
O36 0.00036 -0.00092 0.00244
O37 0.00733 0.00837 -0.00540
O38 0.01423 0.00615 0.00092
Zn1 0.00116 0.00030 0.00044
Zn2 -0.00210 -0.00124 0.00088
Sb1 -0.00074 0.00204 0.00003
Sb2 -0.00022 0.00154 -0.00213
Sb3 0.00123 0.00041 0.00015
Sb4 0.00084 -0.00042 0.00125
Sb5 0.00145 0.00281 0.00118
Sb6 0.00127 0.00083 -0.00080
Sb7 -0.00174 0.00252 0.00040
Sb8 0.00171 0.00032 0.00059
Sb9 -0.00132 -0.00078 0.00192
Sb10 -0.00134 -0.00131 0.00285
Sb11 -0.01595 -0.00788 -0.01899
Sb12 0.00116 -0.00146 0.00137
Sb13 0.00091 0.00178 -0.00023
Sb14 -0.00142 0.00439 -0.00464
Sb15 0.00123 0.00177 -0.00098
Sb16 0.02130 -0.03545 0.00660
Sb17 -0.00203 0.00046 -0.00062
Sb18 -0.00016 0.00201 -0.00277
Sb19 0.00808 0.01130 -0.00353
Sb20 -0.00006 0.00334 -0.00530
Sb21 0.00248 0.00096 0.00009
Sb22 -0.05232 -0.05164 0.04212
Sb23 -0.00153 0.00200 0.00292
Sb24 -0.00055 0.00112 0.00113

O30 moved by 0.00378 0.00517 0.01356; energy -184165.932872
O1 0.00021 0.00280 0.00303
O2 -0.00145 0.00090 -0.00010
O3 0.00056 0.00134 -0.00172
O4 0.00187 -0.00151 -0.00151
O5 -0.00468 -0.00156 0.00341
O6 -0.00098 -0.00635 0.00357
O7 -0.00036 -0.00194 0.00138
O8 -0.00352 0.00027 0.00239
O9 0.01443 -0.01938 0.00279
O10 0.00102 0.00094 0.00393
O11 0.00138 -0.00070 0.00197
O12 -0.00067 0.00157 0.00222
O13 -0.00089 0.00074 -0.00114
O14 0.00282 -0.00231 -0.00156
O15 0.00110 -0.00047 -0.00215
O16 -0.00046 -0.00034 0.00224
O17 -0.00137 0.00214 -0.00058
O18 0.00738 0.00314 0.00182
O19 -0.00090 -0.00016 0.00159
O20 0.00516 -0.00084 0.00476
O21 0.01322 0.00558 0.00458
O22 0.00182 -0.00140 0.00238
O23 -0.00009 -0.00132 -0.00040
O24 -0.00108 -0.00026 -0.00059
O25 -0.00131 0.00431 -0.00192
O26 -0.00149 0.00178 -0.00033
O27 -0.00062 -0.00056 -0.00062
O28 0.00012 0.00118 0.00031
O29 -0.00136 -0.00968 -0.00040
O30 -0.02745 0.02540 -0.14812
O31 0.01644 -0.02965 0.06624
O32 0.00295 -0.00060 -0.00184
O33 0.00000 0.00157 0.00074
O34 0.00040 -0.00165 0.00257
O35 0.00261 -0.00025 -0.00240
O36 0.00326 -0.00234 0.00355
O37 -0.00856 0.00482 0.00705
O38 0.02573 -0.00310 -0.00657
Zn1 0.00179 -0.00064 -0.00014
Zn2 -0.00563 -0.00027 0.00331
Sb1 -0.00031 0.00353 -0.00124
Sb2 0.00197 0.00230 -0.00211
Sb3 0.00541 0.00133 -0.00192
Sb4 0.00050 -0.00178 -0.00275
Sb5 0.00053 0.00170 0.00271
Sb6 0.00021 0.00036 -0.00652
Sb7 0.00030 -0.00124 -0.00129
Sb8 0.00265 -0.00070 -0.00166
Sb9 -0.00266 -0.00353 0.00159
Sb10 -0.00624 -0.00206 0.00137
Sb11 -0.01826 0.02231 0.01756
Sb12 0.00142 0.00143 -0.00395
Sb13 0.00004 -0.00044 0.00149
Sb14 0.00543 0.00799 -0.00233
Sb15 -0.00408 -0.00507 -0.00584
Sb16 -0.00981 0.00530 0.01520
Sb17 -0.00240 0.00139 -0.00169
Sb18 -0.00203 0.00244 -0.00347
Sb19 0.00468 -0.00236 0.00720
Sb20 -0.01018 0.00870 -0.01754
Sb21 -0.00046 0.00129 0.00240
Sb22 -0.00975 -0.00699 0.04978
Sb23 0.00220 -0.00293 0.00458
Sb24 -0.00060 -0.00422 -0.00530

O30 moved by -0.00378 -0.00517 -0.01356; energy -184165.932846
O1 0.00084 -0.00173 -0.00022
O2 0.00067 -0.00062 -0.00418
O3 -0.00098 0.00036 0.00171
O4 0.00188 -0.00021 -0.00344
O5 0.00054 0.00089 -0.00472
O6 0.00081 0.00515 -0.00155
O7 0.00069 0.00257 -0.00263
O8 0.00067 -0.00009 -0.00268
O9 -0.01613 0.02078 -0.00772
O10 -0.00251 -0.00131 -0.00247
O11 -0.00093 -0.00204 -0.00252
O12 -0.00053 -0.00161 -0.00398
O13 -0.00098 -0.00079 -0.00430
O14 -0.00109 0.00029 0.00193
O15 -0.00146 -0.00107 0.00283
O16 -0.00105 0.00142 -0.00312
O17 0.00420 -0.00172 0.00506
O18 -0.00883 -0.00529 -0.00482
O19 -0.00020 -0.00110 -0.00157
O20 -0.00671 0.00067 -0.00395
O21 -0.01341 -0.00545 -0.00328
O22 0.00013 0.00042 -0.00295
O23 -0.00047 0.00190 -0.00097
O24 -0.00189 0.00082 0.00178
O25 0.00279 0.00035 0.00285
O26 -0.00051 -0.00022 0.00212
O27 -0.00049 0.00030 0.00123
O28 0.00066 -0.00024 0.00072
O29 -0.00003 0.00775 0.00182
O30 0.03153 -0.02524 0.14900
O31 -0.01223 0.02939 -0.06010
O32 -0.00313 -0.00056 0.00416
O33 -0.00030 -0.00110 -0.00030
O34 0.00252 -0.00030 -0.00363
O35 -0.00320 0.00143 0.00191
O36 -0.00480 0.00326 -0.00471
O37 0.00836 -0.00569 -0.00490
O38 -0.02593 0.00182 0.00925
Zn1 0.00081 0.00000 0.00109
Zn2 0.00533 0.00166 -0.00436
Sb1 -0.00356 -0.00065 0.00722
Sb2 -0.00083 -0.00409 -0.00236
Sb3 -0.00279 0.00085 0.00430
Sb4 0.00064 0.00282 0.00517
Sb5 0.00350 -0.00097 -0.00429
Sb6 0.00282 0.00104 0.00721
Sb7 -0.00489 0.00177 -0.00253
Sb8 0.00044 -0.00131 0.00333
Sb9 0.00024 0.00463 0.00033
Sb10 0.00562 -0.00083 0.00606
Sb11 0.01631 -0.02077 -0.01896
Sb12 0.00032 0.00112 0.00532
Sb13 -0.00046 -0.00354 -0.00280
Sb14 -0.00252 -0.00735 0.00153
Sb15 0.00492 0.00573 0.00082
Sb16 0.01039 -0.00419 -0.01568
Sb17 -0.00230 -0.00240 0.00559
Sb18 0.00449 -0.00185 0.00152
Sb19 -0.00301 0.00028 -0.00897
Sb20 0.01163 -0.00727 0.01402
Sb21 0.00285 -0.00166 -0.00193
Sb22 0.00362 0.00526 -0.05291
Sb23 -0.00286 0.00379 -0.00392
Sb24 0.00077 0.00473 0.00351

O31 moved by 0.01500 0.00000 0.00001; energy -184165.932108
O1 -0.00037 0.00109 0.00172
O2 -0.00055 0.00040 -0.00100
O3 0.00064 0.00069 0.00012
O4 0.00255 -0.00067 -0.00242
O5 -0.00365 -0.00166 0.00375
O6 -0.00940 -0.00697 -0.00245
O7 0.00030 -0.00094 -0.00032
O8 -0.00197 -0.00006 0.00066
O9 0.00045 -0.00333 0.00117
O10 -0.00250 -0.00129 -0.00053
O11 -0.00078 -0.00075 -0.00090
O12 -0.00087 0.00033 -0.00070
O13 0.00017 0.00007 -0.00269
O14 0.00242 -0.00178 0.00024
O15 0.00082 0.00062 0.00200
O16 -0.00034 0.00123 -0.00309
O17 -0.00002 -0.00029 0.00127
O18 0.00031 -0.00028 -0.00008
O19 -0.00134 -0.00089 -0.00050
O20 0.07801 -0.01985 0.02019
O21 0.00917 0.01294 0.00078
O22 0.00569 -0.00143 0.00458
O23 0.00133 -0.00466 -0.00042
O24 -0.00384 0.00081 0.00022
O25 -0.00025 0.00156 0.00040
O26 -0.00171 0.00181 0.00024
O27 -0.00058 0.00021 0.00051
O28 -0.00118 -0.00147 -0.00029
O29 -0.00201 -0.00512 0.00151
O30 -0.00840 -0.00448 0.02088
O31 -0.23538 0.03643 -0.00879
O32 0.00625 -0.00095 -0.00033
O33 0.00294 -0.00057 -0.00253
O34 0.00929 -0.00012 -0.00932
O35 0.00898 0.00027 -0.00034
O36 0.00630 -0.00252 0.00561
O37 0.00577 -0.01826 -0.00116
O38 0.00244 -0.01621 0.02869
Zn1 0.00058 -0.00039 0.00105
Zn2 -0.00944 0.00111 -0.00072
Sb1 -0.00290 0.00271 -0.00141
Sb2 0.00593 -0.00286 0.00112
Sb3 0.00095 0.00169 0.00098
Sb4 0.00076 -0.00108 -0.00036
Sb5 -0.00148 -0.00024 -0.00072
Sb6 0.00315 0.00131 -0.00039
Sb7 0.00024 -0.00051 -0.00207
Sb8 0.00097 0.00232 0.00068
Sb9 -0.00099 -0.00025 -0.00010
Sb10 -0.00243 -0.00166 0.00274
Sb11 0.00351 0.00310 -0.01050
Sb12 -0.00164 0.00270 0.00551
Sb13 0.00229 0.00088 0.00015
Sb14 0.00397 0.00323 -0.00347
Sb15 -0.00833 -0.00676 -0.00497
Sb16 0.07531 -0.01607 -0.04500
Sb17 -0.00418 -0.00414 0.00484
Sb18 -0.01919 0.00678 -0.01175
Sb19 0.00444 -0.00022 0.00041
Sb20 0.02938 0.00597 0.00724
Sb21 -0.00057 0.00012 0.00106
Sb22 0.05224 0.02633 -0.00249
Sb23 -0.00569 0.00839 -0.00085
Sb24 0.00444 0.00358 0.00231

O31 moved by -0.01500 0.00000 -0.00001; energy -184165.932058
O1 0.00144 -0.00001 0.00105
O2 -0.00025 -0.00012 -0.00332
O3 -0.00104 0.00102 -0.00020
O4 0.00119 -0.00107 -0.00251
O5 -0.00055 0.00103 -0.00513
O6 0.00936 0.00614 0.00429
O7 0.00000 0.00155 -0.00089
O8 -0.00098 0.00026 -0.00087
O9 -0.00185 0.00439 -0.00604
O10 0.00110 0.00092 0.00206
O11 0.00124 -0.00198 0.00037
O12 -0.00034 -0.00036 -0.00102
O13 -0.00210 -0.00010 -0.00271
O14 -0.00069 -0.00024 0.00007
O15 -0.00116 -0.00219 -0.00142
O16 -0.00118 -0.00015 0.00231
O17 0.00279 0.00071 0.00317
O18 -0.00166 -0.00179 -0.00292
O19 0.00031 -0.00034 0.00054
O20 -0.07674 0.01888 -0.01838
O21 -0.00946 -0.01276 0.00044
O22 -0.00378 0.00039 -0.00502
O23 -0.00188 0.00514 -0.00089
O24 0.00086 -0.00021 0.00100
O25 0.00171 0.00312 0.00050
O26 -0.00032 -0.00026 0.00153
O27 -0.00055 -0.00048 0.00008
O28 0.00206 0.00248 0.00137
O29 0.00061 0.00306 -0.00018
O30 0.01173 0.00365 -0.01956
O31 0.23760 -0.03534 0.01944
O32 -0.00647 -0.00019 0.00262
O33 -0.00327 0.00108 0.00301
O34 -0.00656 -0.00182 0.00863
O35 -0.00960 0.00088 -0.00022
O36 -0.00824 0.00356 -0.00656
O37 -0.00609 0.01792 0.00327
O38 -0.00245 0.01497 -0.02661
Zn1 0.00204 -0.00025 -0.00011
Zn2 0.00919 0.00021 -0.00026
Sb1 -0.00084 0.00018 0.00740
Sb2 -0.00507 0.00104 -0.00572
Sb3 0.00176 0.00047 0.00138
Sb4 0.00040 0.00213 0.00282
Sb5 0.00551 0.00106 -0.00074
Sb6 -0.00010 0.00000 0.00094
Sb7 -0.00482 0.00107 -0.00171
Sb8 0.00219 -0.00432 0.00090
Sb9 -0.00147 0.00131 0.00209
Sb10 0.00175 -0.00124 0.00470
Sb11 -0.00479 -0.00164 0.01112
Sb12 0.00337 -0.00024 -0.00429
Sb13 -0.00261 -0.00479 -0.00146
Sb14 -0.00105 -0.00253 0.00272
Sb15 0.00922 0.00736 -0.00008
Sb16 -0.07204 0.01713 0.03888
Sb17 -0.00055 0.00322 -0.00107
Sb18 0.02161 -0.00598 0.00941
Sb19 -0.00270 -0.00188 -0.00210
Sb20 -0.02678 -0.00526 -0.00944
Sb21 0.00297 -0.00048 -0.00056
Sb22 -0.06263 -0.02749 -0.00356
Sb23 0.00508 -0.00769 0.00158
Sb24 -0.00444 -0.00311 -0.00416

O31 moved by 0.00132 0.01494 0.00000; energy -184165.933476
O1 0.00052 0.00041 0.00185
O2 -0.00026 0.00025 -0.00174
O3 -0.00042 0.00100 0.00076
O4 0.00192 -0.00079 -0.00279
O5 -0.00180 -0.00075 -0.00042
O6 -0.00326 0.00908 -0.01475
O7 0.00026 -0.00005 -0.00037
O8 -0.00163 0.00057 -0.00034
O9 -0.00191 0.00159 -0.00251
O10 -0.00110 0.00661 0.00237
O11 0.00131 -0.00085 0.00138
O12 -0.00052 0.00043 -0.00072
O13 -0.00118 -0.00003 -0.00258
O14 0.00096 -0.00121 0.00014
O15 -0.00037 -0.00061 0.00128
O16 -0.00062 -0.00014 0.00008
O17 0.00198 0.00119 0.00286
O18 -0.00130 -0.00140 -0.00151
O19 -0.00234 -0.00137 0.00106
O20 -0.01148 -0.00546 -0.00013
O21 0.00656 -0.00371 -0.00768
O22 0.00063 -0.00021 -0.00142
O23 0.00004 0.00096 -0.00103
O24 -0.00209 0.00430 0.00106
O25 0.00091 0.00306 0.00025
O26 -0.00092 0.00215 0.00051
O27 -0.00045 0.00009 0.00004
O28 -0.00181 0.00376 0.00003
O29 -0.00082 -0.00063 0.00057
O30 -0.00563 -0.00220 -0.02787
O31 0.01692 -0.05302 0.03323
O32 0.00033 -0.00057 0.00074
O33 -0.00077 0.00097 0.00096
O34 0.00102 -0.00288 -0.00020
O35 -0.00140 0.00107 0.00013
O36 0.00136 -0.00049 -0.00081
O37 -0.00935 0.00221 -0.00249
O38 -0.00141 -0.00349 0.00723
Zn1 0.00129 -0.00059 0.00009
Zn2 -0.00106 0.00221 -0.00058
Sb1 -0.00238 0.00167 0.00318
Sb2 -0.00557 -0.01062 -0.00076
Sb3 0.00121 0.00126 0.00090
Sb4 -0.00004 0.00061 0.00055
Sb5 0.00221 -0.00097 -0.00183
Sb6 0.00169 -0.00223 0.00096
Sb7 -0.00295 -0.00034 -0.00308
Sb8 0.00180 -0.00202 0.00056
Sb9 -0.00089 0.00078 0.00005
Sb10 -0.00003 -0.00138 0.00377
Sb11 0.00551 -0.00153 0.00261
Sb12 0.00234 0.00262 -0.00064
Sb13 0.00232 -0.00539 -0.00184
Sb14 0.00154 -0.00001 -0.00029
Sb15 -0.00146 -0.00169 -0.00379
Sb16 -0.01010 0.03123 0.01294
Sb17 -0.00228 0.00025 0.00214
Sb18 0.00134 -0.00153 0.00154
Sb19 0.00029 -0.00300 -0.00039
Sb20 0.00093 0.02090 -0.00169
Sb21 0.00103 -0.00065 0.00080
Sb22 0.01727 0.01718 0.00153
Sb23 0.00077 -0.00171 0.00182
Sb24 0.00331 -0.00496 -0.00577

O31 moved by -0.00132 -0.01494 0.00000; energy -184165.933463
O1 0.00052 0.00067 0.00094
O2 -0.00052 0.00003 -0.00254
O3 0.00002 0.00071 -0.00081
O4 0.00182 -0.00095 -0.00216
O5 -0.00238 0.00008 -0.00086
O6 0.00319 -0.01052 0.01714
O7 0.00006 0.00065 -0.00083
O8 -0.00126 -0.00038 0.00010
O9 0.00051 -0.00055 -0.00232
O10 -0.00033 -0.00690 -0.00079
O11 -0.00083 -0.00191 -0.00188
O12 -0.00065 -0.00045 -0.00097
O13 -0.00074 -0.00001 -0.00282
O14 0.00079 -0.00083 0.00019
O15 0.00003 -0.00093 -0.00064
O16 -0.00090 0.00120 -0.00092
O17 0.00078 -0.00078 0.00156
O18 -0.00005 -0.00067 -0.00146
O19 0.00121 0.00009 -0.00100
O20 0.00981 0.00545 0.00121
O21 -0.00676 0.00394 0.00889
O22 0.00129 -0.00077 0.00088
O23 -0.00060 -0.00037 -0.00032
O24 -0.00086 -0.00386 0.00011
O25 0.00055 0.00162 0.00065
O26 -0.00109 -0.00063 0.00126
O27 -0.00066 -0.00036 0.00054
O28 0.00253 -0.00279 0.00098
O29 -0.00059 -0.00148 0.00077
O30 0.00859 0.00118 0.02909
O31 -0.01274 0.05331 -0.02961
O32 -0.00051 -0.00061 0.00154
O33 0.00045 -0.00048 -0.00050
O34 0.00190 0.00092 -0.00075
O35 0.00088 0.00008 -0.00065
O36 -0.00301 0.00144 -0.00029
O37 0.00907 -0.00281 0.00460
O38 0.00146 0.00198 -0.00471
Zn1 0.00132 -0.00005 0.00085
Zn2 0.00073 -0.00085 -0.00044
Sb1 -0.00143 0.00124 0.00279
Sb2 0.00674 0.00892 -0.00378
Sb3 0.00149 0.00090 0.00142
Sb4 0.00117 0.00042 0.00184
Sb5 0.00179 0.00174 0.00032
Sb6 0.00127 0.00363 -0.00046
Sb7 -0.00160 0.00087 -0.00071
Sb8 0.00131 -0.00001 0.00106
Sb9 -0.00155 0.00027 0.00189
Sb10 -0.00064 -0.00152 0.00364
Sb11 -0.00675 0.00300 -0.00208
Sb12 -0.00057 -0.00007 0.00194
Sb13 -0.00278 0.00152 0.00059
Sb14 0.00142 0.00073 -0.00051
Sb15 0.00225 0.00232 -0.00125
Sb16 0.00913 -0.02970 -0.01345
Sb17 -0.00240 -0.00121 0.00168
Sb18 0.00116 0.00215 -0.00354
Sb19 0.00147 0.00093 -0.00125
Sb20 0.00055 -0.01941 -0.00212
Sb21 0.00135 0.00031 -0.00029
Sb22 -0.02194 -0.01847 -0.00454
Sb23 -0.00137 0.00253 -0.00108
Sb24 -0.00310 0.00545 0.00387

O31 moved by 0.00378 0.00517 0.01356; energy -184165.932377
O1 -0.00063 0.00133 0.00448
O2 -0.00033 0.00091 0.00243
O3 -0.00035 0.00153 0.00273
O4 0.00180 -0.00126 0.00100
O5 -0.00330 -0.00354 0.00912
O6 -0.00887 -0.01732 -0.00275
O7 0.00115 -0.00474 0.00236
O8 -0.00114 -0.00068 -0.00091
O9 0.00226 -0.00599 0.00154
O10 -0.00213 0.00072 0.00136
O11 0.00069 -0.00059 0.00027
O12 0.00092 0.00246 0.00233
O13 -0.00104 0.00008 -0.00137
O14 0.00168 -0.00221 0.00184
O15 -0.00002 0.00055 0.00352
O16 -0.00103 0.00191 0.00079
O17 0.00081 0.00068 0.00176
O18 0.00125 0.00000 0.00079
O19 -0.00122 -0.00024 -0.00012
O20 0.03111 -0.00952 -0.00389
O21 -0.00356 -0.01107 -0.00965
O22 0.00430 -0.00115 0.00200
O23 0.00091 -0.00363 -0.00224
O24 0.00038 0.00100 -0.00344
O25 0.00080 0.00295 0.00218
O26 -0.00097 0.00066 -0.00004
O27 -0.00074 -0.00082 0.00192
O28 -0.00399 -0.00070 -0.00247
O29 -0.00026 -0.00662 0.00348
O30 0.01516 -0.01523 0.05768
O31 -0.05886 0.01967 -0.21219
O32 0.00028 -0.00286 -0.00053
O33 -0.00023 -0.00157 -0.00254
O34 -0.00463 0.00010 0.00174
O35 -0.00253 0.00419 -0.00042
O36 0.02408 -0.01093 0.00396
O37 -0.00297 -0.00996 -0.00688
O38 0.00435 -0.00930 0.01718
Zn1 0.00061 -0.00123 -0.00138
Zn2 -0.00398 0.00290 -0.00180
Sb1 -0.00548 0.00526 -0.00699
Sb2 0.00728 0.00286 0.00650
Sb3 0.00083 0.00195 -0.00390
Sb4 -0.00042 -0.00378 -0.00484
Sb5 0.00193 -0.00434 -0.00320
Sb6 -0.00019 0.00328 -0.00208
Sb7 -0.00166 -0.00241 -0.00631
Sb8 0.00130 0.00238 0.00186
Sb9 0.00002 -0.00101 -0.00280
Sb10 -0.00170 -0.00120 0.00095
Sb11 -0.00903 0.00745 -0.01674
Sb12 0.00165 -0.00186 0.00330
Sb13 -0.00060 -0.00379 0.00244
Sb14 0.00451 0.00394 -0.00748
Sb15 0.00144 0.00195 0.00325
Sb16 -0.02069 0.01957 0.08147
Sb17 -0.00128 -0.00036 -0.00204
Sb18 -0.01065 0.00107 0.00283
Sb19 0.00234 0.00170 -0.00114
Sb20 0.00489 0.02375 0.05087
Sb21 0.00081 0.00203 -0.00167
Sb22 0.03002 0.01722 0.02841
Sb23 -0.00026 0.00581 0.00301
Sb24 0.00515 -0.00199 0.00049

O31 moved by -0.00378 -0.00517 -0.01356; energy -184165.932297
O1 0.00168 -0.00025 -0.00166
O2 -0.00046 -0.00063 -0.00667
O3 -0.00005 0.00018 -0.00275
O4 0.00195 -0.00047 -0.00591
O5 -0.00088 0.00283 -0.01031
O6 0.00859 0.01597 0.00460
O7 -0.00082 0.00530 -0.00356
O8 -0.00174 0.00085 0.00066
O9 -0.00368 0.00704 -0.00636
O10 0.00066 -0.00111 0.00016
O11 -0.00024 -0.00213 -0.00082
O12 -0.00211 -0.00244 -0.00402
O13 -0.00087 -0.00012 -0.00403
O14 0.00006 0.00018 -0.00148
O15 -0.00031 -0.00209 -0.00285
O16 -0.00049 -0.00082 -0.00163
O17 0.00196 -0.00027 0.00269
O18 -0.00261 -0.00208 -0.00377
O19 0.00016 -0.00100 0.00014
O20 -0.03260 0.00924 0.00476
O21 0.00307 0.01123 0.01100
O22 -0.00236 0.00015 -0.00254
O23 -0.00145 0.00416 0.00088
O24 -0.00335 -0.00046 0.00460
O25 0.00068 0.00174 -0.00125
O26 -0.00103 0.00084 0.00181
O27 -0.00037 0.00055 -0.00131
O28 0.00474 0.00166 0.00348
O29 -0.00116 0.00456 -0.00213
O30 -0.01247 0.01528 -0.05807
O31 0.06082 -0.01883 0.21730
O32 -0.00047 0.00168 0.00282
O33 -0.00007 0.00203 0.00296
O34 0.00742 -0.00204 -0.00262
O35 0.00201 -0.00302 -0.00010
O36 -0.02540 0.01172 -0.00504
O37 0.00303 0.00916 0.00901
O38 -0.00437 0.00770 -0.01454
Zn1 0.00199 0.00059 0.00231
Zn2 0.00364 -0.00155 0.00076
Sb1 0.00162 -0.00231 0.01289
Sb2 -0.00616 -0.00464 -0.01094
Sb3 0.00185 0.00022 0.00622
Sb4 0.00154 0.00471 0.00719
Sb5 0.00206 0.00510 0.00167
Sb6 0.00320 -0.00190 0.00264
Sb7 -0.00288 0.00296 0.00248
Sb8 0.00180 -0.00436 -0.00021
Sb9 -0.00245 0.00206 0.00471
Sb10 0.00102 -0.00170 0.00645
Sb11 0.00801 -0.00599 0.01732
Sb12 0.00009 0.00433 -0.00194
Sb13 0.00022 -0.00010 -0.00372
Sb14 -0.00153 -0.00321 0.00662
Sb15 -0.00059 -0.00127 -0.00821
Sb16 0.02304 -0.01820 -0.08473
Sb17 -0.00338 -0.00060 0.00585
Sb18 0.01313 -0.00046 -0.00481
Sb19 -0.00061 -0.00379 -0.00058
Sb20 -0.00111 -0.02347 -0.04986
Sb21 0.00158 -0.00236 0.00213
Sb22 -0.03815 -0.01801 -0.03314
Sb23 -0.00037 -0.00492 -0.00232
Sb24 -0.00499 0.00250 -0.00227

O32 moved by 0.01500 0.00000 0.00001; energy -184165.932190
O1 0.00143 0.00026 0.00129
O2 -0.00036 -0.00018 -0.00238
O3 -0.00069 0.00089 -0.00062
O4 0.00164 -0.00240 0.00391
O5 -0.00059 -0.00025 -0.00169
O6 0.00228 0.00102 0.00146
O7 0.00016 0.00056 -0.00020
O8 -0.00354 -0.00288 -0.00201
O9 -0.00147 0.00091 -0.00330
O10 0.00316 0.00156 0.00357
O11 0.00230 -0.00253 -0.00136
O12 -0.00050 -0.00063 -0.00105
O13 -0.00075 0.00011 -0.00255
O14 -0.00055 -0.00015 0.00363
O15 -0.00035 -0.00108 0.00037
O16 -0.00069 -0.00091 0.00153
O17 0.00405 -0.00061 0.00430
O18 -0.00115 -0.00099 -0.00208
O19 -0.00020 -0.00178 0.00146
O20 -0.00065 0.00212 -0.00179
O21 0.03565 0.02072 0.00143
O22 0.00052 -0.00016 -0.00036
O23 -0.00083 0.00258 -0.00090
O24 0.00329 -0.00101 -0.00127
O25 0.00219 0.00264 0.00128
O26 0.00951 -0.02201 0.00635
O27 0.00071 -0.00061 -0.00025
O28 0.01740 0.00364 0.02167
O29 0.00162 0.00054 0.00007
O30 0.01019 -0.00050 0.00157
O31 0.00833 0.00015 0.00093
O32 -0.22129 0.00020 0.09533
O33 -0.01054 0.00783 0.01061
O34 0.00141 -0.00239 0.00126
O35 -0.00280 0.00694 0.00027
O36 -0.00096 0.00070 -0.00126
O37 0.02235 -0.00553 0.01077
O38 0.01980 -0.01207 -0.01484
Zn1 0.00174 0.00078 -0.00015
Zn2 0.01195 0.00176 -0.00173
Sb1 -0.00301 0.00080 0.00306
Sb2 -0.00527 -0.00526 -0.00214
Sb3 0.00091 0.00119 0.00091
Sb4 0.00081 0.00087 0.00342
Sb5 0.00280 -0.00149 -0.00092
Sb6 -0.00087 0.00254 0.00115
Sb7 -0.00439 0.00054 -0.00277
Sb8 0.00492 -0.00321 -0.00258
Sb9 -0.00177 0.00047 0.00080
Sb10 0.00105 -0.00241 0.00274
Sb11 -0.00323 -0.00024 0.00382
Sb12 0.00258 0.00301 -0.00557
Sb13 -0.00148 0.00781 -0.00079
Sb14 0.00067 -0.00049 0.00242
Sb15 0.11764 -0.00275 -0.08911
Sb16 -0.01002 -0.01296 -0.00045
Sb17 -0.00114 0.00061 -0.00102
Sb18 0.00373 -0.00157 0.00038
Sb19 -0.00812 -0.00104 -0.00467
Sb20 -0.00143 -0.00077 -0.00008
Sb21 0.00037 -0.00006 -0.00633
Sb22 -0.01240 0.00923 -0.00062
Sb23 0.01548 0.00497 -0.02827
Sb24 -0.01160 0.00297 -0.00667

O32 moved by -0.01500 0.00000 -0.00001; energy -184165.932167
O1 -0.00039 0.00082 0.00149
O2 -0.00042 0.00046 -0.00190
O3 0.00029 0.00081 0.00058
O4 0.00210 0.00064 -0.00876
O5 -0.00357 -0.00043 0.00042
O6 -0.00243 -0.00217 0.00056
O7 0.00017 0.00003 -0.00101
O8 0.00065 0.00306 0.00178
O9 0.00004 0.00015 -0.00156
O10 -0.00460 -0.00191 -0.00203
O11 -0.00183 -0.00019 0.00084
O12 -0.00068 0.00062 -0.00066
O13 -0.00114 -0.00013 -0.00285
O14 0.00231 -0.00190 -0.00309
O15 -0.00002 -0.00048 0.00027
O16 -0.00083 0.00197 -0.00236
O17 -0.00126 0.00102 0.00010
O18 -0.00023 -0.00107 -0.00091
O19 -0.00089 0.00052 -0.00139
O20 -0.00085 -0.00227 0.00300
O21 -0.03717 -0.02094 -0.00011
O22 0.00143 -0.00082 -0.00016
O23 0.00028 -0.00202 -0.00045
O24 -0.00628 0.00158 0.00247
O25 -0.00073 0.00205 -0.00039
O26 -0.01170 0.02375 -0.00453
O27 -0.00174 0.00036 0.00082
O28 -0.01653 -0.00263 -0.02052
O29 -0.00303 -0.00262 0.00127
O30 -0.00728 -0.00039 -0.00033
O31 -0.00439 0.00044 0.00353
O32 0.22629 -0.00533 -0.10146
O33 0.01020 -0.00745 -0.01032
O34 0.00151 0.00042 -0.00218
O35 0.00232 -0.00552 -0.00076
O36 -0.00059 0.00020 0.00020
O37 -0.02178 0.00472 -0.00831
O38 -0.01960 0.01032 0.01686
Zn1 0.00085 -0.00139 0.00109
Zn2 -0.01208 -0.00016 0.00085
Sb1 -0.00083 0.00212 0.00287
Sb2 0.00635 0.00349 -0.00239
Sb3 0.00174 0.00097 0.00144
Sb4 0.00033 0.00014 -0.00102
Sb5 0.00123 0.00223 -0.00061
Sb6 0.00388 -0.00118 -0.00060
Sb7 -0.00017 0.00001 -0.00101
Sb8 -0.00182 0.00123 0.00422
Sb9 -0.00065 0.00058 0.00114
Sb10 -0.00168 -0.00053 0.00464
Sb11 0.00205 0.00166 -0.00321
Sb12 -0.00079 -0.00047 0.00683
Sb13 0.00109 -0.01169 -0.00049
Sb14 0.00230 0.00121 -0.00321
Sb15 -0.12439 0.00530 0.09187
Sb16 0.00953 0.01437 -0.00077
Sb17 -0.00354 -0.00155 0.00480
Sb18 -0.00134 0.00219 -0.00239
Sb19 0.00983 -0.00106 0.00306
Sb20 0.00302 0.00220 -0.00352
Sb21 0.00194 -0.00028 0.00684
Sb22 0.00725 -0.01060 -0.00259
Sb23 -0.01349 -0.00190 0.02918
Sb24 0.01171 -0.00256 0.00478

O32 moved by 0.00132 0.01494 0.00000; energy -184165.932740
O1 -0.00009 0.00069 0.00168
O2 -0.00053 0.00042 -0.00198
O3 0.00027 0.00198 0.00205
O4 0.00216 -0.00006 -0.00849
O5 -0.00177 -0.00041 -0.00110
O6 0.00162 0.00101 0.00153
O7 -0.00018 0.00034 0.00136
O8 -0.00492 -0.00107 0.00046
O9 -0.00080 -0.00129 -0.00184
O10 0.00177 0.00030 0.00283
O11 0.00103 -0.00216 -0.00007
O12 -0.00043 -0.00034 0.00003
O13 -0.00033 0.00024 -0.00155
O14 0.00197 -0.00486 0.00899
O15 -0.00134 -0.00029 0.00194
O16 -0.00054 0.00096 -0.00035
O17 0.00071 0.00135 0.00220
O18 -0.00089 -0.00076 -0.00047
O19 -0.00147 -0.00193 0.00135
O20 -0.00110 0.00038 -0.00144
O21 0.01945 0.00350 -0.00267
O22 0.00007 0.00079 -0.00201
O23 -0.00035 0.00606 -0.00210
O24 -0.00099 0.00134 0.00022
O25 0.00076 0.00303 0.00015
O26 -0.00681 0.00134 0.00748
O27 -0.00175 -0.00192 -0.00049
O28 0.01294 0.00236 0.01594
O29 -0.00076 -0.00344 -0.00137
O30 0.00118 -0.00023 0.00093
O31 0.00217 0.00036 -0.00031
O32 -0.01842 -0.14705 -0.08776
O33 0.00395 0.03371 0.03634
O34 0.00150 -0.00130 -0.00107
O35 0.00058 0.02314 0.00256
O36 -0.00061 0.00147 -0.00191
O37 -0.00344 -0.00898 0.00036
O38 -0.01662 0.00127 0.01057
Zn1 0.00099 -0.00193 0.00009
Zn2 0.00771 0.03524 0.02498
Sb1 -0.00158 0.00099 0.00385
Sb2 -0.00274 -0.00496 -0.00342
Sb3 0.00048 0.00166 -0.00085
Sb4 0.00072 0.00083 0.00109
Sb5 0.00416 -0.00592 -0.00415
Sb6 0.00140 0.00161 -0.00156
Sb7 -0.00154 -0.00142 -0.00159
Sb8 0.00612 -0.00748 -0.00606
Sb9 -0.00066 -0.00036 -0.00089
Sb10 0.00021 -0.00201 0.00088
Sb11 0.00148 0.00415 -0.00371
Sb12 0.00192 0.00290 0.00057
Sb13 -0.00066 -0.00543 0.00036
Sb14 0.00146 0.00139 0.00120
Sb15 -0.01031 0.03384 0.01319
Sb16 -0.00445 -0.00554 0.00060
Sb17 -0.00263 -0.00080 0.00346
Sb18 0.00179 -0.00441 0.00201
Sb19 -0.00051 -0.00002 0.00025
Sb20 0.00026 -0.00090 0.00023
Sb21 0.00106 0.00986 0.00086
Sb22 0.00265 -0.00007 0.00339
Sb23 0.00910 0.03302 -0.01310
Sb24 -0.00445 0.00581 -0.00372

O32 moved by -0.00132 -0.01494 0.00000; energy -184165.932754
O1 0.00116 0.00039 0.00109
O2 -0.00026 -0.00014 -0.00231
O3 -0.00068 -0.00028 -0.00214
O4 0.00159 -0.00167 0.00355
O5 -0.00241 -0.00026 -0.00018
O6 -0.00177 -0.00215 0.00047
O7 0.00049 0.00025 -0.00254
O8 0.00194 0.00122 -0.00069
O9 -0.00061 0.00235 -0.00301
O10 -0.00321 -0.00069 -0.00132
O11 -0.00057 -0.00058 -0.00050
O12 -0.00078 0.00032 -0.00175
O13 -0.00159 -0.00027 -0.00384
O14 -0.00023 0.00281 -0.00869
O15 0.00101 -0.00126 -0.00133
O16 -0.00098 0.00012 -0.00051
O17 0.00207 -0.00094 0.00225
O18 -0.00047 -0.00130 -0.00251
O19 0.00040 0.00068 -0.00132
O20 -0.00046 -0.00050 0.00260
O21 -0.01992 -0.00305 0.00404
O22 0.00189 -0.00178 0.00151
O23 -0.00021 -0.00547 0.00074
O24 -0.00197 -0.00079 0.00097
O25 0.00070 0.00165 0.00076
O26 0.00471 0.00002 -0.00561
O27 0.00061 0.00165 0.00108
O28 -0.01207 -0.00136 -0.01482
O29 -0.00063 0.00135 0.00272
O30 0.00181 -0.00063 0.00036
O31 0.00180 0.00028 0.00475
O32 0.01552 0.14698 0.09309
O33 -0.00400 -0.03232 -0.03480
O34 0.00143 -0.00064 0.00012
O35 -0.00113 -0.02236 -0.00313
O36 -0.00097 -0.00056 0.00085
O37 0.00329 0.00822 0.00182
O38 0.01671 -0.00271 -0.00824
Zn1 0.00163 0.00131 0.00087
Zn2 -0.00811 -0.03629 -0.02934
Sb1 -0.00224 0.00191 0.00206
Sb2 0.00380 0.00319 -0.00109
Sb3 0.00222 0.00052 0.00318
Sb4 0.00043 0.00018 0.00135
Sb5 -0.00018 0.00669 0.00269
Sb6 0.00165 -0.00021 0.00212
Sb7 -0.00303 0.00197 -0.00221
Sb8 -0.00293 0.00547 0.00769
Sb9 -0.00180 0.00141 0.00286
Sb10 -0.00088 -0.00089 0.00652
Sb11 -0.00271 -0.00267 0.00431
Sb12 -0.00018 -0.00040 0.00075
Sb13 0.00030 0.00163 -0.00165
Sb14 0.00149 -0.00068 -0.00200
Sb15 0.01198 -0.03379 -0.01915
Sb16 0.00401 0.00681 -0.00179
Sb17 -0.00208 -0.00018 0.00036
Sb18 0.00066 0.00505 -0.00407
Sb19 0.00220 -0.00207 -0.00196
Sb20 0.00136 0.00229 -0.00378
Sb21 0.00128 -0.01018 -0.00048
Sb22 -0.00790 -0.00142 -0.00667
Sb23 -0.00773 -0.03093 0.01398
Sb24 0.00454 -0.00529 0.00191

O32 moved by 0.00378 0.00517 0.01356; energy -184165.932310
O1 -0.00090 0.00079 0.00321
O2 0.00025 0.00008 -0.00064
O3 -0.00048 0.00095 0.00145
O4 0.00128 -0.00376 0.00967
O5 -0.00290 -0.00023 0.00028
O6 0.00016 0.00002 0.00127
O7 0.00008 0.00038 0.00231
O8 -0.00508 0.00194 0.00228
O9 -0.00177 -0.00067 -0.00150
O10 -0.00056 0.00162 0.00209
O11 0.00024 -0.00141 0.00284
O12 0.00029 0.00035 0.00155
O13 0.00096 0.00113 -0.00082
O14 0.00260 -0.00364 0.01728
O15 -0.00128 -0.00033 0.00166
O16 -0.00015 -0.00194 0.00307
O17 0.00252 -0.00104 -0.00102
O18 -0.00152 0.00030 -0.00065
O19 -0.00114 -0.00107 0.00188
O20 -0.00189 -0.00085 -0.00130
O21 0.01933 0.00221 -0.01218
O22 0.00227 0.00013 0.00205
O23 -0.00025 0.00566 -0.00206
O24 -0.00112 0.00060 -0.00035
O25 0.00036 0.00214 0.00016
O26 -0.00217 0.00905 -0.00807
O27 0.00460 0.00051 -0.00073
O28 0.00333 0.00219 0.00314
O29 -0.00100 -0.00298 -0.00079
O30 -0.00029 0.00039 -0.00133
O31 0.00211 0.00005 -0.00016
O32 0.03410 -0.13934 -0.18464
O33 0.00579 0.04498 0.03701
O34 0.00249 -0.00354 0.00096
O35 0.00032 0.01587 0.00040
O36 -0.00084 0.00084 0.00066
O37 0.01202 -0.00568 0.00129
O38 -0.02277 0.00612 0.00857
Zn1 0.00017 0.00162 -0.00107
Zn2 0.00828 0.04135 0.03687
Sb1 -0.00238 0.00105 0.00067
Sb2 -0.00056 -0.00317 -0.00237
Sb3 -0.00141 0.00067 -0.00236
Sb4 -0.00032 0.00133 -0.00320
Sb5 0.00355 -0.00246 -0.00223
Sb6 0.00281 -0.00032 -0.00355
Sb7 -0.00169 0.00002 -0.00242
Sb8 0.00402 -0.00886 -0.00916
Sb9 0.00058 -0.00066 -0.00151
Sb10 0.00184 -0.00491 -0.00241
Sb11 0.00290 0.00286 -0.00321
Sb12 -0.00083 0.00498 -0.00458
Sb13 0.00074 -0.00618 0.00306
Sb14 0.00309 0.00155 -0.00062
Sb15 -0.06221 0.02396 0.09599
Sb16 -0.00187 -0.00320 0.00176
Sb17 -0.00212 0.00149 -0.00415
Sb18 0.00169 -0.00089 -0.00106
Sb19 -0.00016 0.00064 0.00313
Sb20 0.00153 0.00105 -0.00164
Sb21 -0.00658 0.00337 -0.00696
Sb22 0.00003 0.00302 0.00814
Sb23 0.00070 0.01098 0.01770
Sb24 -0.00077 -0.00119 -0.00370

O32 moved by -0.00378 -0.00517 -0.01356; energy -184165.932267
O1 0.00196 0.00028 -0.00043
O2 -0.00105 0.00020 -0.00364
O3 0.00008 0.00076 -0.00151
O4 0.00249 0.00205 -0.01471
O5 -0.00129 -0.00044 -0.00155
O6 -0.00033 -0.00118 0.00072
O7 0.00023 0.00022 -0.00350
O8 0.00209 -0.00178 -0.00251
O9 0.00039 0.00174 -0.00334
O10 -0.00091 -0.00202 -0.00062
O11 0.00021 -0.00133 -0.00340
O12 -0.00151 -0.00037 -0.00327
O13 -0.00289 -0.00118 -0.00459
O14 -0.00091 0.00167 -0.01739
O15 0.00095 -0.00122 -0.00103
O16 -0.00137 0.00302 -0.00393
O17 0.00022 0.00146 0.00549
O18 0.00018 -0.00239 -0.00232
O19 0.00010 -0.00017 -0.00187
O20 0.00034 0.00070 0.00247
O21 -0.01978 -0.00197 0.01356
O22 -0.00032 -0.00111 -0.00259
O23 -0.00031 -0.00500 0.00070
O24 -0.00185 -0.00006 0.00154
O25 0.00110 0.00253 0.00076
O26 0.00025 -0.00769 0.00989
O27 -0.00576 -0.00078 0.00136
O28 -0.00261 -0.00127 -0.00227
O29 -0.00040 0.00091 0.00218
O30 0.00328 -0.00126 0.00264
O31 0.00184 0.00057 0.00459
O32 -0.03319 0.14115 0.18954
O33 -0.00588 -0.04291 -0.03554
O34 0.00044 0.00160 -0.00194
O35 -0.00082 -0.01487 -0.00095
O36 -0.00073 0.00007 -0.00173
O37 -0.01198 0.00492 0.00079
O38 0.02302 -0.00766 -0.00620
Zn1 0.00244 -0.00227 0.00202
Zn2 -0.00858 -0.04508 -0.04191
Sb1 -0.00142 0.00184 0.00526
Sb2 0.00166 0.00143 -0.00211
Sb3 0.00414 0.00152 0.00470
Sb4 0.00148 -0.00032 0.00563
Sb5 0.00045 0.00322 0.00073
Sb6 0.00025 0.00171 0.00412
Sb7 -0.00287 0.00053 -0.00138
Sb8 -0.00084 0.00684 0.01073
Sb9 -0.00303 0.00173 0.00347
Sb10 -0.00258 0.00207 0.00985
Sb11 -0.00414 -0.00140 0.00378
Sb12 0.00253 -0.00245 0.00591
Sb13 -0.00108 0.00240 -0.00437
Sb14 -0.00015 -0.00085 -0.00021
Sb15 0.06021 -0.02328 -0.10035
Sb16 0.00142 0.00448 -0.00296
Sb17 -0.00259 -0.00247 0.00802
Sb18 0.00074 0.00149 -0.00095
Sb19 0.00191 -0.00273 -0.00488
Sb20 0.00010 0.00035 -0.00192
Sb21 0.00909 -0.00385 0.00766
Sb22 -0.00520 -0.00451 -0.01142
Sb23 -0.00016 -0.00929 -0.01675
Sb24 0.00091 0.00166 0.00192

O33 moved by 0.01500 0.00000 0.00001; energy -184165.932628
O1 0.00116 0.00045 0.00133
O2 -0.00063 0.00008 -0.00236
O3 -0.00031 0.00098 0.00012
O4 0.00163 -0.00137 -0.00135
O5 -0.00111 -0.00053 -0.00149
O6 0.00278 0.00010 0.00152
O7 -0.00036 0.00089 0.00046
O8 0.01456 -0.00976 -0.02386
O9 -0.00066 0.00014 -0.00325
O10 0.00339 0.00133 0.00449
O11 0.00197 0.00006 0.00075
O12 -0.00139 -0.00015 -0.00093
O13 -0.00096 0.00016 -0.00242
O14 0.00067 -0.00078 0.00076
O15 -0.00023 -0.00088 0.00053
O16 -0.00013 -0.00144 0.00190
O17 0.00340 0.00070 0.00435
O18 -0.00059 -0.00093 -0.00174
O19 -0.00173 -0.00121 0.00151
O20 0.00000 0.00203 -0.00085
O21 0.00760 0.00844 0.01430
O22 -0.00024 -0.00062 -0.00142
O23 -0.00198 -0.00231 -0.00047
O24 0.00382 0.00080 -0.00111
O25 0.00169 0.00251 0.00113
O26 0.01492 -0.00146 0.00908
O27 -0.00022 -0.00058 0.00015
O28 0.03593 0.00179 0.00438
O29 0.00133 -0.00054 -0.00010
O30 0.00496 -0.00084 -0.00002
O31 0.00509 -0.00058 0.00161
O32 -0.01050 0.00436 0.00868
O33 -0.16431 0.03452 0.08551
O34 0.00185 -0.00266 0.00025
O35 -0.00101 0.00165 0.00014
O36 -0.00060 0.00047 -0.00157
O37 0.00359 -0.01219 0.00493
O38 -0.00024 -0.00431 -0.00032
Zn1 0.00190 -0.00033 -0.00033
Zn2 0.00182 0.00029 -0.00170
Sb1 -0.00219 0.00090 0.00380
Sb2 -0.00574 -0.00732 -0.00383
Sb3 0.00172 0.00146 0.00084
Sb4 0.00092 0.00043 0.00276
Sb5 0.00289 -0.00035 -0.00132
Sb6 -0.00336 -0.00198 0.00230
Sb7 -0.00354 0.00043 -0.00248
Sb8 0.02393 0.00851 0.01080
Sb9 -0.00193 0.00020 0.00067
Sb10 -0.00027 -0.00160 0.00358
Sb11 -0.00195 0.00191 0.00245
Sb12 0.00144 0.00334 -0.00287
Sb13 -0.00713 0.00553 -0.00406
Sb14 0.00068 0.00007 0.00167
Sb15 -0.00677 -0.01534 -0.02462
Sb16 -0.00581 -0.00384 0.00054
Sb17 -0.00149 0.00102 0.00119
Sb18 0.00228 -0.00076 0.00104
Sb19 -0.00518 -0.00183 -0.00414
Sb20 -0.00175 0.00023 -0.00049
Sb21 0.00202 -0.00001 -0.00178
Sb22 -0.00561 0.00510 0.00107
Sb23 0.09907 -0.02045 -0.07989
Sb24 -0.00912 0.00598 -0.00988

O33 moved by -0.01500 0.00000 -0.00001; energy -184165.932651
O1 -0.00011 0.00063 0.00144
O2 -0.00015 0.00021 -0.00193
O3 -0.00010 0.00072 -0.00017
O4 0.00212 -0.00035 -0.00363
O5 -0.00303 -0.00015 0.00021
O6 -0.00291 -0.00123 0.00050
O7 0.00076 -0.00036 -0.00185
O8 -0.01787 0.01029 0.02411
O9 -0.00077 0.00091 -0.00162
O10 -0.00477 -0.00167 -0.00289
O11 -0.00148 -0.00279 -0.00125
O12 0.00025 0.00018 -0.00078
O13 -0.00100 -0.00019 -0.00304
O14 0.00107 -0.00126 -0.00046
O15 -0.00012 -0.00067 0.00010
O16 -0.00140 0.00251 -0.00277
O17 -0.00063 -0.00026 0.00006
O18 -0.00078 -0.00113 -0.00126
O19 0.00057 -0.00006 -0.00142
O20 -0.00150 -0.00223 0.00206
O21 -0.00803 -0.00831 -0.01314
O22 0.00215 -0.00045 0.00087
O23 0.00144 0.00246 -0.00079
O24 -0.00680 -0.00022 0.00230
O25 -0.00023 0.00218 -0.00025
O26 -0.01741 0.00300 -0.00757
O27 -0.00089 0.00031 0.00040
O28 -0.03401 -0.00074 -0.00332
O29 -0.00274 -0.00157 0.00140
O30 -0.00201 -0.00004 0.00129
O31 -0.00113 0.00120 0.00285
O32 0.01024 -0.00550 -0.00627
O33 0.16040 -0.03015 -0.07839
O34 0.00104 0.00071 -0.00118
O35 0.00051 -0.00054 -0.00066
O36 -0.00091 0.00041 0.00050
O37 -0.00359 0.01132 -0.00282
O38 0.00024 0.00286 0.00269
Zn1 0.00070 -0.00031 0.00129
Zn2 -0.00213 0.00106 0.00069
Sb1 -0.00168 0.00210 0.00216
Sb2 0.00680 0.00544 -0.00074
Sb3 0.00096 0.00065 0.00157
Sb4 0.00019 0.00057 -0.00038
Sb5 0.00112 0.00118 -0.00020
Sb6 0.00625 0.00335 -0.00172
Sb7 -0.00101 0.00010 -0.00129
Sb8 -0.02135 -0.01129 -0.01021
Sb9 -0.00049 0.00085 0.00128
Sb10 -0.00033 -0.00128 0.00389
Sb11 0.00071 -0.00043 -0.00180
Sb12 0.00037 -0.00077 0.00411
Sb13 0.00673 -0.00949 0.00274
Sb14 0.00228 0.00063 -0.00244
Sb15 0.00711 0.01558 0.01978
Sb16 0.00538 0.00522 -0.00175
Sb17 -0.00316 -0.00197 0.00266
Sb18 0.00006 0.00157 -0.00308
Sb19 0.00695 -0.00026 0.00257
Sb20 0.00332 0.00120 -0.00312
Sb21 0.00035 -0.00034 0.00231
Sb22 0.00043 -0.00652 -0.00431
Sb23 -0.09521 0.01857 0.07468
Sb24 0.00923 -0.00541 0.00791

O33 moved by 0.00132 0.01494 0.00000; energy -184165.932707
O1 0.00052 0.00026 0.00189
O2 -0.00045 -0.00030 -0.00174
O3 -0.00032 0.00117 -0.00100
O4 0.00208 -0.00087 -0.00059
O5 -0.00390 0.00029 0.00034
O6 -0.00039 0.00071 0.00083
O7 -0.00199 0.00278 0.00636
O8 -0.01926 -0.00081 0.00684
O9 -0.00022 0.00061 -0.00110
O10 -0.00241 -0.00162 -0.00065
O11 0.00005 -0.00433 -0.00154
O12 -0.00190 -0.00208 0.00080
O13 0.00098 -0.00019 -0.00034
O14 0.00104 -0.00082 0.00405
O15 0.00041 -0.00015 -0.00005
O16 -0.00221 0.00432 -0.00412
O17 0.00081 -0.00154 0.00125
O18 -0.00042 -0.00120 -0.00092
O19 -0.00195 -0.00173 -0.00015
O20 -0.00323 0.00315 -0.00244
O21 0.00889 0.00894 0.01216
O22 0.00375 0.00278 0.00160
O23 0.00007 0.03350 0.00487
O24 -0.00178 -0.00020 0.00002
O25 0.00068 0.00184 0.00131
O26 -0.00010 -0.00650 0.00156
O27 -0.00011 -0.00032 0.00170
O28 0.00723 -0.00681 -0.00239
O29 -0.00060 -0.00114 0.00193
O30 0.00147 0.00030 0.00185
O31 0.00142 0.00104 0.00010
O32 0.00647 0.03175 0.03523
O33 0.01826 -0.15602 -0.14692
O34 0.00055 0.00162 -0.00100
O35 -0.00036 0.00499 -0.00036
O36 -0.00320 0.00231 0.00050
O37 -0.00439 0.00414 0.00412
O38 -0.00267 0.00034 0.00351
Zn1 0.00088 0.00024 0.00123
Zn2 0.00090 -0.00540 -0.00696
Sb1 -0.00084 -0.00203 0.00077
Sb2 -0.00021 -0.00131 -0.00154
Sb3 0.00094 0.00294 -0.00282
Sb4 0.00089 0.00264 0.00159
Sb5 0.00174 -0.00226 0.00078
Sb6 0.00788 0.00362 -0.00345
Sb7 -0.00213 0.00036 -0.00276
Sb8 0.01424 0.06182 0.07326
Sb9 -0.00123 0.00081 0.00115
Sb10 -0.00204 -0.00279 0.00070
Sb11 -0.00046 0.00074 -0.00297
Sb12 0.00400 0.00109 0.00273
Sb13 0.00489 0.00039 0.00416
Sb14 0.00181 0.00046 -0.00218
Sb15 -0.01657 0.00459 -0.01364
Sb16 -0.00255 -0.00618 0.00126
Sb17 -0.00436 -0.00350 0.00078
Sb18 0.00452 -0.01049 -0.00177
Sb19 0.00071 0.00086 -0.00258
Sb20 0.00246 -0.00188 0.00111
Sb21 -0.00012 0.00178 -0.00348
Sb22 -0.00152 -0.00481 -0.00251
Sb23 -0.01777 0.03399 0.02963
Sb24 0.00117 0.00404 -0.00003

O33 moved by -0.00132 -0.01494 0.00000; energy -184165.932710
O1 0.00053 0.00082 0.00090
O2 -0.00034 0.00058 -0.00253
O3 -0.00008 0.00054 0.00092
O4 0.00167 -0.00087 -0.00434
O5 -0.00030 -0.00096 -0.00159
O6 0.00020 -0.00188 0.00116
O7 0.00232 -0.00221 -0.00757
O8 0.01613 0.00101 -0.00694
O9 -0.00118 0.00045 -0.00374
O10 0.00091 0.00123 0.00213
O11 0.00038 0.00159 0.00101
O12 0.00070 0.00207 -0.00250
O13 -0.00290 0.00016 -0.00507
O14 0.00069 -0.00120 -0.00375
O15 -0.00074 -0.00140 0.00068
O16 0.00070 -0.00326 0.00330
O17 0.00193 0.00193 0.00318
O18 -0.00093 -0.00087 -0.00207
O19 0.00092 0.00050 0.00015
O20 0.00164 -0.00330 0.00360
O21 -0.00931 -0.00878 -0.01094
O22 -0.00177 -0.00377 -0.00209
O23 -0.00062 -0.03210 -0.00591
O24 -0.00124 0.00074 0.00118
O25 0.00078 0.00281 -0.00039
O26 -0.00179 0.00804 0.00025
O27 -0.00103 0.00005 -0.00108
O28 -0.00668 0.00765 0.00335
O29 -0.00082 -0.00094 -0.00053
O30 0.00146 -0.00116 -0.00057
O31 0.00251 -0.00041 0.00433
O32 -0.00689 -0.03381 -0.03400
O33 -0.01758 0.15449 0.14322
O34 0.00240 -0.00357 0.00003
O35 -0.00014 -0.00388 -0.00018
O36 0.00161 -0.00140 -0.00152
O37 0.00440 -0.00481 -0.00217
O38 0.00272 -0.00171 -0.00110
Zn1 0.00174 -0.00087 -0.00029
Zn2 -0.00124 0.00675 0.00597
Sb1 -0.00297 0.00496 0.00511
Sb2 0.00134 -0.00038 -0.00294
Sb3 0.00176 -0.00078 0.00515
Sb4 0.00026 -0.00163 0.00080
Sb5 0.00223 0.00308 -0.00225
Sb6 -0.00482 -0.00225 0.00398
Sb7 -0.00241 0.00020 -0.00105
Sb8 -0.01130 -0.06147 -0.06672
Sb9 -0.00122 0.00024 0.00081
Sb10 0.00136 -0.00011 0.00672
Sb11 -0.00077 0.00069 0.00356
Sb12 -0.00230 0.00140 -0.00135
Sb13 -0.00520 -0.00419 -0.00542
Sb14 0.00115 0.00026 0.00131
Sb15 0.01696 -0.00451 0.00865
Sb16 0.00216 0.00751 -0.00245
Sb17 -0.00036 0.00253 0.00305
Sb18 -0.00211 0.01115 -0.00031
Sb19 0.00109 -0.00293 0.00087
Sb20 -0.00080 0.00330 -0.00468
Sb21 0.00251 -0.00215 0.00398
Sb22 -0.00364 0.00329 -0.00075
Sb23 0.01723 -0.03289 -0.02887
Sb24 -0.00096 -0.00362 -0.00169

O33 moved by 0.00378 0.00517 0.01356; energy -184165.931622
O1 -0.00035 0.00030 0.00358
O2 -0.00085 -0.00057 0.00004
O3 0.00007 0.00066 0.00157
O4 0.00182 -0.00194 0.00284
O5 -0.00654 0.00077 0.00205
O6 -0.00114 0.00049 0.00010
O7 -0.00442 0.00495 0.01290
O8 -0.02913 -0.00002 0.00622
O9 0.00087 0.00130 0.00068
O10 -0.00394 -0.00159 -0.00210
O11 -0.00067 -0.00505 -0.00167
O12 -0.00261 -0.00297 0.00163
O13 0.00233 -0.00023 0.00168
O14 0.00127 0.00001 0.00611
O15 -0.00024 -0.00078 0.00215
O16 -0.00008 0.00083 0.00129
O17 0.00100 -0.00236 0.00217
O18 0.00012 -0.00202 0.00016
O19 0.00090 -0.00046 -0.00175
O20 -0.00435 0.00225 -0.00318
O21 0.00585 0.00557 0.00505
O22 0.00447 0.00562 0.00246
O23 -0.00075 0.02522 -0.01329
O24 0.00129 -0.00071 -0.00157
O25 0.00048 0.00078 0.00246
O26 0.01037 -0.00421 0.00244
O27 -0.00056 0.00046 0.00351
O28 0.00860 -0.00568 -0.01103
O29 -0.00148 -0.00058 0.00532
O30 0.00014 0.00083 0.00162
O31 -0.00004 0.00126 -0.00106
O32 0.00930 0.04251 0.03591
O33 0.04341 -0.18804 -0.27197
O34 0.00417 -0.00166 -0.00214
O35 0.00009 0.00404 -0.00081
O36 -0.00388 0.00322 0.00032
O37 -0.00448 0.01175 -0.01092
O38 -0.00391 0.00503 0.00552
Zn1 0.00086 0.00025 -0.00120
Zn2 -0.00061 -0.00646 -0.00884
Sb1 0.00177 -0.00496 -0.00113
Sb2 0.00001 -0.00033 0.00121
Sb3 0.00088 0.00452 -0.00617
Sb4 0.00184 0.00334 -0.00057
Sb5 0.00191 0.00051 -0.00122
Sb6 0.01186 0.00465 -0.00597
Sb7 -0.00154 0.00168 -0.00461
Sb8 0.02298 0.09562 0.15546
Sb9 -0.00093 0.00140 -0.00089
Sb10 -0.00454 -0.00355 -0.00252
Sb11 0.00066 -0.00101 -0.00624
Sb12 -0.00342 -0.00043 0.00643
Sb13 -0.00083 0.00484 0.00478
Sb14 0.00200 0.00075 -0.00658
Sb15 -0.02137 -0.00670 0.00474
Sb16 -0.00090 -0.00438 0.00204
Sb17 -0.00595 -0.00165 -0.00132
Sb18 0.00546 -0.01262 -0.00052
Sb19 0.00276 0.00117 -0.00509
Sb20 0.00327 -0.00174 0.00183
Sb21 -0.00124 0.00140 -0.00758
Sb22 0.00106 -0.00776 -0.00039
Sb23 -0.04596 0.02867 0.09206
Sb24 0.00282 0.00379 0.00402

O33 moved by -0.00378 -0.00517 -0.01356; energy -184165.931664
O1 0.00140 0.00077 -0.00078
O2 0.00006 0.00084 -0.00430
O3 -0.00048 0.00104 -0.00163
O4 0.00193 0.00022 -0.00778
O5 0.00232 -0.00143 -0.00330
O6 0.00096 -0.00162 0.00189
O7 0.00471 -0.00434 -0.01397
O8 0.02554 0.00028 -0.00628
O9 -0.00226 -0.00024 -0.00550
O10 0.00240 0.00118 0.00355
O11 0.00110 0.00225 0.00111
O12 0.00140 0.00292 -0.00331
O13 -0.00423 0.00017 -0.00707
O14 0.00046 -0.00202 -0.00579
O15 -0.00009 -0.00077 -0.00152
O16 -0.00146 0.00031 -0.00219
O17 0.00176 0.00276 0.00227
O18 -0.00146 -0.00007 -0.00313
O19 -0.00198 -0.00079 0.00176
O20 0.00276 -0.00235 0.00431
O21 -0.00613 -0.00524 -0.00354
O22 -0.00245 -0.00653 -0.00293
O23 0.00022 -0.02417 0.01169
O24 -0.00427 0.00126 0.00275
O25 0.00098 0.00389 -0.00154
O26 -0.01249 0.00571 -0.00063
O27 -0.00057 -0.00072 -0.00289
O28 -0.00803 0.00656 0.01192
O29 0.00008 -0.00150 -0.00394
O30 0.00283 -0.00169 -0.00031
O31 0.00397 -0.00061 0.00546
O32 -0.00964 -0.04527 -0.03465
O33 -0.04559 0.18179 0.26456
O34 -0.00124 -0.00026 0.00117
O35 -0.00060 -0.00294 0.00026
O36 0.00226 -0.00226 -0.00137
O37 0.00432 -0.01233 0.01305
O38 0.00396 -0.00642 -0.00310
Zn1 0.00174 -0.00088 0.00216
Zn2 0.00027 0.00780 0.00785
Sb1 -0.00556 0.00782 0.00699
Sb2 0.00111 -0.00136 -0.00566
Sb3 0.00180 -0.00232 0.00845
Sb4 -0.00070 -0.00230 0.00298
Sb5 0.00208 0.00031 -0.00026
Sb6 -0.00870 -0.00322 0.00640
Sb7 -0.00301 -0.00112 0.00080
Sb8 -0.02040 -0.08822 -0.14217
Sb9 -0.00151 -0.00033 0.00285
Sb10 0.00384 0.00066 0.00991
Sb11 -0.00190 0.00246 0.00680
Sb12 0.00518 0.00287 -0.00506
Sb13 0.00045 -0.00866 -0.00603
Sb14 0.00095 -0.00004 0.00573
Sb15 0.02183 0.00695 -0.01018
Sb16 0.00046 0.00563 -0.00320
Sb17 0.00121 0.00062 0.00515
Sb18 -0.00301 0.01309 -0.00154
Sb19 -0.00101 -0.00323 0.00337
Sb20 -0.00161 0.00311 -0.00535
Sb21 0.00365 -0.00177 0.00808
Sb22 -0.00624 0.00619 -0.00291
Sb23 0.04919 -0.02917 -0.09376
Sb24 -0.00260 -0.00330 -0.00572

O34 moved by 0.01500 0.00000 0.00001; energy -184165.933201
O1 0.00099 0.00028 0.00054
O2 0.00032 0.00017 -0.00286
O3 -0.00098 0.00081 -0.00102
O4 -0.00237 0.00145 0.00435
O5 -0.00020 -0.00061 -0.00049
O6 0.00017 -0.00298 0.00084
O7 0.00099 0.00068 -0.00166
O8 0.00054 -0.00006 -0.00031
O9 -0.00045 0.00027 -0.00225
O10 0.00024 -0.00116 0.00139
O11 0.00043 -0.00182 -0.00003
O12 0.00053 -0.00027 -0.00155
O13 -0.00260 -0.00178 -0.00344
O14 0.00070 -0.00146 -0.00005
O15 -0.00040 -0.00086 0.00024
O16 -0.00264 -0.00274 -0.02057
O17 0.00151 0.00037 0.00230
O18 -0.00049 -0.00194 -0.00114
O19 -0.01481 0.00978 0.00258
O20 0.01039 -0.00162 -0.00125
O21 0.00102 0.00149 0.00162
O22 0.00574 0.00969 -0.01231
O23 0.00006 0.00246 -0.00034
O24 -0.00019 -0.00023 -0.00028
O25 0.00117 0.00266 0.00041
O26 -0.00059 -0.00020 0.00175
O27 -0.00134 -0.00037 0.00026
O28 -0.00049 -0.00093 0.00031
O29 -0.00034 -0.00117 0.00090
O30 0.00143 -0.00015 -0.00063
O31 0.00996 -0.00083 -0.00630
O32 -0.00014 -0.00054 0.00228
O33 0.00026 -0.00073 0.00346
O34 -0.08896 0.06444 0.05143
O35 -0.00005 0.00039 0.00040
O36 0.00685 -0.00111 -0.00205
O37 -0.00268 0.00334 0.00018
O38 -0.00037 -0.00016 0.00031
Zn1 0.00003 -0.00234 0.00453
Zn2 0.00016 0.00089 -0.00092
Sb1 -0.00594 0.00204 0.00483
Sb2 0.00106 0.00354 -0.00069
Sb3 0.00136 0.00128 0.00244
Sb4 -0.00135 0.00021 0.00145
Sb5 0.00238 0.00034 -0.00083
Sb6 -0.00055 0.00190 0.00004
Sb7 -0.00245 0.00000 -0.00095
Sb8 -0.00060 0.00015 0.00036
Sb9 -0.00048 0.00086 0.00105
Sb10 0.00157 0.00015 0.00333
Sb11 -0.00085 0.00098 0.00082
Sb12 0.07475 -0.07906 -0.01929
Sb13 -0.00144 -0.00114 -0.00079
Sb14 -0.00029 0.00026 -0.00125
Sb15 -0.00165 -0.00004 -0.00507
Sb16 -0.00354 0.00029 0.00128
Sb17 0.02918 -0.00568 -0.00756
Sb18 -0.00649 -0.00341 -0.00099
Sb19 0.00071 -0.00135 -0.00108
Sb20 -0.01318 0.00858 0.00070
Sb21 0.00145 0.00128 -0.00090
Sb22 0.00123 -0.00293 0.00611
Sb23 0.00195 -0.00034 -0.00210
Sb24 -0.00029 -0.00104 -0.00157

O34 moved by -0.01500 0.00000 -0.00001; energy -184165.933160
O1 0.00006 0.00080 0.00225
O2 -0.00107 0.00011 -0.00142
O3 0.00056 0.00089 0.00094
O4 0.00621 -0.00318 -0.00945
O5 -0.00400 -0.00006 -0.00076
O6 -0.00034 0.00176 0.00116
O7 -0.00067 -0.00011 0.00046
O8 -0.00345 0.00024 0.00008
O9 -0.00097 0.00079 -0.00261
O10 -0.00169 0.00077 0.00014
O11 0.00003 -0.00091 -0.00050
O12 -0.00172 0.00027 -0.00015
O13 0.00071 0.00176 -0.00196
O14 0.00104 -0.00056 0.00037
O15 0.00006 -0.00069 0.00038
O16 0.00134 0.00390 0.01971
O17 0.00126 0.00004 0.00212
O18 -0.00087 -0.00011 -0.00186
O19 0.01381 -0.01102 -0.00247
O20 -0.01196 0.00144 0.00230
O21 -0.00134 -0.00124 -0.00028
O22 -0.00384 -0.01089 0.01193
O23 -0.00060 -0.00199 -0.00100
O24 -0.00279 0.00078 0.00146
O25 0.00028 0.00202 0.00049
O26 -0.00143 0.00172 0.00002
O27 0.00024 0.00011 0.00033
O28 0.00128 0.00187 0.00072
O29 -0.00107 -0.00092 0.00044
O30 0.00149 -0.00072 0.00191
O31 -0.00588 0.00146 0.01056
O32 -0.00004 -0.00062 0.00001
O33 -0.00055 0.00120 -0.00302
O34 0.09134 -0.06873 -0.05253
O35 -0.00044 0.00073 -0.00095
O36 -0.00835 0.00193 0.00108
O37 0.00260 -0.00407 0.00195
O38 0.00038 -0.00128 0.00209
Zn1 0.00257 0.00173 -0.00351
Zn2 -0.00047 0.00044 -0.00008
Sb1 0.00208 0.00087 0.00102
Sb2 0.00004 -0.00526 -0.00381
Sb3 0.00131 0.00090 -0.00010
Sb4 0.00248 0.00078 0.00091
Sb5 0.00161 0.00049 -0.00064
Sb6 0.00358 -0.00052 0.00050
Sb7 -0.00211 0.00056 -0.00284
Sb8 0.00371 -0.00213 0.00125
Sb9 -0.00195 0.00019 0.00091
Sb10 -0.00226 -0.00306 0.00412
Sb11 -0.00038 0.00047 -0.00019
Sb12 -0.07296 0.08405 0.02104
Sb13 0.00108 -0.00271 -0.00048
Sb14 0.00328 0.00045 0.00044
Sb15 0.00245 0.00063 0.00002
Sb16 0.00313 0.00099 -0.00240
Sb17 -0.03374 0.00479 0.01118
Sb18 0.00880 0.00410 -0.00111
Sb19 0.00104 -0.00073 -0.00060
Sb20 0.01466 -0.00701 -0.00421
Sb21 0.00092 -0.00167 0.00146
Sb22 -0.00636 0.00146 -0.00939
Sb23 -0.00259 0.00116 0.00279
Sb24 0.00045 0.00153 -0.00028

O34 moved by 0.00132 0.01494 0.00000; energy -184165.932069
O1 0.00007 0.00080 0.00306
O2 -0.00076 -0.00051 -0.00043
O3 -0.00045 0.00045 0.00097
O4 0.01332 -0.00519 -0.02185
O5 -0.00129 0.00004 -0.00076
O6 -0.00120 0.00113 0.00129
O7 0.00051 0.00347 -0.00087
O8 -0.00255 0.00066 -0.00015
O9 -0.00150 0.00250 -0.00336
O10 -0.00107 0.00679 0.00039
O11 0.00201 -0.00027 0.00076
O12 -0.00115 0.00114 0.00078
O13 0.00107 0.00320 -0.00118
O14 0.00079 0.00047 0.00073
O15 -0.00012 -0.00071 0.00110
O16 -0.00746 -0.01118 0.02494
O17 0.00139 -0.00026 0.00156
O18 -0.00142 0.00144 -0.00223
O19 0.01823 0.02222 -0.00257
O20 0.00305 -0.00033 0.00297
O21 -0.00093 -0.00124 -0.00082
O22 0.02015 0.00741 -0.00770
O23 -0.00051 0.00445 -0.00166
O24 -0.00396 0.00135 0.00167
O25 -0.00051 0.00128 -0.00073
O26 -0.00105 0.00233 -0.00087
O27 0.00178 0.00071 -0.00137
O28 0.00023 0.00699 -0.00138
O29 -0.00182 0.00034 -0.00054
O30 0.00185 -0.00118 -0.00002
O31 0.00349 -0.00176 0.00320
O32 -0.00150 -0.00079 -0.00111
O33 -0.00180 0.00290 -0.00083
O34 0.06352 -0.24610 -0.00639
O35 -0.00028 0.00091 0.00024
O36 0.00203 0.00017 -0.00022
O37 -0.00131 0.00938 -0.01445
O38 0.00012 -0.00159 0.00014
Zn1 0.00212 0.00420 -0.00451
Zn2 0.00004 0.00079 0.00052
Sb1 -0.00855 0.00039 0.00600
Sb2 0.00311 -0.00969 -0.00331
Sb3 0.00155 -0.00122 -0.00012
Sb4 0.00133 0.00146 -0.00131
Sb5 0.00194 0.00022 -0.00079
Sb6 0.00150 -0.00233 -0.00061
Sb7 -0.00238 0.00177 -0.00293
Sb8 0.00317 -0.00808 0.00058
Sb9 -0.00171 -0.00001 -0.00192
Sb10 -0.00298 -0.00659 0.00384
Sb11 -0.00003 -0.00112 0.00167
Sb12 -0.07607 0.17022 0.03022
Sb13 0.00101 -0.00325 0.00010
Sb14 0.00594 -0.00048 0.00314
Sb15 0.00200 0.00117 0.00069
Sb16 -0.00091 0.00181 -0.00204
Sb17 -0.01673 0.04654 -0.01612
Sb18 -0.00737 -0.00150 -0.00845
Sb19 0.00049 -0.00074 0.00180
Sb20 0.00291 0.00398 -0.00317
Sb21 0.00064 -0.00519 0.00584
Sb22 -0.00427 0.00870 0.00444
Sb23 0.00280 -0.00284 0.00415
Sb24 -0.01054 -0.00968 0.00993

O34 moved by -0.00132 -0.01494 0.00000; energy -184165.932152
O1 0.00098 0.00028 -0.00026
O2 -0.00001 0.00079 -0.00385
O3 0.00003 0.00125 -0.00104
O4 -0.00957 0.00343 0.01688
O5 -0.00290 -0.00071 -0.00053
O6 0.00111 -0.00229 0.00072
O7 -0.00018 -0.00289 -0.00033
O8 -0.00035 -0.00047 -0.00008
O9 0.00009 -0.00147 -0.00149
O10 -0.00031 -0.00716 0.00116
O11 -0.00153 -0.00247 -0.00127
O12 -0.00005 -0.00114 -0.00247
O13 -0.00296 -0.00321 -0.00422
O14 0.00095 -0.00250 -0.00042
O15 -0.00022 -0.00083 -0.00046
O16 0.00594 0.01203 -0.02592
O17 0.00138 0.00068 0.00286
O18 0.00006 -0.00349 -0.00076
O19 -0.01914 -0.02288 0.00273
O20 -0.00456 0.00018 -0.00178
O21 0.00059 0.00144 0.00215
O22 -0.01841 -0.00848 0.00744
O23 -0.00006 -0.00382 0.00030
O24 0.00105 -0.00079 -0.00054
O25 0.00197 0.00341 0.00164
O26 -0.00096 -0.00081 0.00264
O27 -0.00290 -0.00098 0.00196
O28 0.00054 -0.00606 0.00238
O29 0.00041 -0.00245 0.00189
O30 0.00107 0.00027 0.00134
O31 0.00041 0.00239 0.00129
O32 0.00130 -0.00038 0.00340
O33 0.00148 -0.00241 0.00130
O34 -0.05343 0.23182 0.00012
O35 -0.00022 0.00023 -0.00075
O36 -0.00362 0.00077 -0.00088
O37 0.00122 -0.00986 0.01617
O38 -0.00009 0.00011 0.00230
Zn1 0.00047 -0.00484 0.00552
Zn2 -0.00036 0.00056 -0.00154
Sb1 0.00476 0.00252 -0.00007
Sb2 -0.00211 0.00793 -0.00120
Sb3 0.00113 0.00339 0.00245
Sb4 -0.00018 -0.00044 0.00368
Sb5 0.00206 0.00057 -0.00071
Sb6 0.00149 0.00369 0.00113
Sb7 -0.00217 -0.00123 -0.00086
Sb8 -0.00005 0.00601 0.00106
Sb9 -0.00072 0.00106 0.00385
Sb10 0.00231 0.00370 0.00358
Sb11 -0.00121 0.00260 -0.00108
Sb12 0.07090 -0.15496 -0.02589
Sb13 -0.00140 -0.00063 -0.00138
Sb14 -0.00301 0.00121 -0.00396
Sb15 -0.00119 -0.00054 -0.00573
Sb16 0.00050 -0.00047 0.00082
Sb17 0.01177 -0.04844 0.02234
Sb18 0.00981 0.00209 0.00644
Sb19 0.00126 -0.00134 -0.00346
Sb20 -0.00130 -0.00268 -0.00038
Sb21 0.00174 0.00482 -0.00529
Sb22 -0.00091 -0.00995 -0.00783
Sb23 -0.00335 0.00364 -0.00346
Sb24 0.01058 0.01018 -0.01168

O34 moved by 0.00378 0.00517 0.01356; energy -184165.932715
O1 0.00131 0.00085 0.00207
O2 -0.00410 0.00117 0.00005
O3 0.00160 0.00167 0.00432
O4 -0.00330 -0.00258 0.01062
O5 -0.00167 -0.00045 -0.00122
O6 -0.00047 0.00023 -0.00043
O7 -0.00022 0.00031 -0.00110
O8 -0.00101 0.00023 -0.00073
O9 0.00138 -0.00084 -0.00022
O10 -0.00161 0.00212 -0.00094
O11 -0.00005 -0.00044 -0.00111
O12 -0.00105 0.00035 -0.00136
O13 -0.00354 -0.00007 -0.00186
O14 0.00121 -0.00210 0.00184
O15 0.00042 -0.00032 0.00319
O16 -0.02557 0.01812 0.04398
O17 0.00104 0.00055 0.00394
O18 0.00059 -0.00200 0.00026
O19 0.00181 0.01058 -0.00407
O20 0.00329 0.00005 0.00016
O21 -0.00131 -0.00143 0.00040
O22 -0.00527 0.00103 -0.01181
O23 -0.00056 0.00281 -0.00151
O24 -0.00288 0.00103 0.00128
O25 0.00129 0.00237 0.00126
O26 -0.00103 0.00074 0.00162
O27 -0.00261 -0.00046 0.00125
O28 -0.00037 0.00133 -0.00079
O29 -0.00001 -0.00275 0.00182
O30 -0.00416 -0.00380 0.00604
O31 -0.00382 0.00032 0.00474
O32 0.00097 -0.00131 0.00190
O33 0.00002 0.00042 -0.00103
O34 0.05014 -0.07611 -0.15318
O35 0.00008 0.00191 0.00119
O36 0.00028 0.00203 -0.00507
O37 0.00183 -0.01249 0.00680
O38 0.00179 -0.00521 0.00897
Zn1 0.00420 -0.00110 -0.00884
Zn2 -0.00224 0.00134 -0.00227
Sb1 0.00029 0.00202 0.00513
Sb2 0.00309 -0.00479 -0.00066
Sb3 0.00333 0.00018 0.00056
Sb4 0.00179 -0.00043 0.00288
Sb5 0.00141 -0.00107 -0.00455
Sb6 0.00156 -0.00003 0.00159
Sb7 -0.00131 -0.00018 -0.00468
Sb8 0.00131 -0.00140 0.00266
Sb9 -0.00398 -0.00020 -0.00174
Sb10 -0.00036 -0.00087 0.00108
Sb11 -0.00157 0.00238 -0.00599
Sb12 -0.02306 0.06776 0.04627
Sb13 0.00013 -0.00297 -0.00183
Sb14 -0.00151 0.00117 -0.00246
Sb15 0.00047 0.00174 -0.00229
Sb16 0.00392 0.00086 -0.00219
Sb17 0.00515 -0.01537 0.06525
Sb18 -0.00220 -0.00569 0.00412
Sb19 0.00167 -0.00049 -0.00251
Sb20 0.00319 0.00118 0.00422
Sb21 0.00240 0.00352 -0.00508
Sb22 0.00264 0.01071 -0.01639
Sb23 -0.00324 0.00370 0.00041
Sb24 -0.00149 0.00014 0.00600

O34 moved by -0.00378 -0.00517 -0.01356; energy -184165.932739
O1 -0.00026 0.00023 0.00069
O2 0.00329 -0.00089 -0.00432
O3 -0.00201 0.00003 -0.00438
O4 0.00714 0.00081 -0.01570
O5 -0.00251 -0.00022 -0.00005
O6 0.00033 -0.00139 0.00244
O7 0.00055 0.00028 -0.00013
O8 -0.00187 -0.00004 0.00050
O9 -0.00280 0.00191 -0.00466
O10 0.00018 -0.00254 0.00247
O11 0.00050 -0.00229 0.00057
O12 -0.00014 -0.00036 -0.00036
O13 0.00164 0.00004 -0.00356
O14 0.00052 0.00008 -0.00153
O15 -0.00077 -0.00124 -0.00259
O16 0.02309 -0.01646 -0.04350
O17 0.00174 -0.00015 0.00049
O18 -0.00195 -0.00006 -0.00326
O19 -0.00306 -0.01177 0.00409
O20 -0.00487 -0.00020 0.00102
O21 0.00100 0.00169 0.00096
O22 0.00728 -0.00191 0.01121
O23 0.00002 -0.00228 0.00018
O24 -0.00009 -0.00049 -0.00009
O25 0.00015 0.00229 -0.00036
O26 -0.00098 0.00076 0.00017
O27 0.00151 0.00020 -0.00067
O28 0.00118 -0.00040 0.00186
O29 -0.00140 0.00068 -0.00048
O30 0.00728 0.00302 -0.00484
O31 0.00784 0.00032 -0.00032
O32 -0.00115 0.00016 0.00041
O33 -0.00031 0.00005 0.00154
O34 -0.04456 0.07391 0.14898
O35 -0.00059 -0.00078 -0.00171
O36 -0.00188 -0.00114 0.00405
O37 -0.00188 0.01196 -0.00476
O38 -0.00182 0.00388 -0.00669
Zn1 -0.00160 0.00053 0.00973
Zn2 0.00196 -0.00001 0.00126
Sb1 -0.00416 0.00091 0.00080
Sb2 -0.00204 0.00308 -0.00385
Sb3 -0.00065 0.00198 0.00181
Sb4 -0.00064 0.00142 -0.00044
Sb5 0.00261 0.00189 0.00306
Sb6 0.00145 0.00141 -0.00104
Sb7 -0.00325 0.00075 0.00090
Sb8 0.00178 -0.00057 -0.00107
Sb9 0.00152 0.00124 0.00372
Sb10 -0.00030 -0.00203 0.00637
Sb11 0.00034 -0.00095 0.00669
Sb12 0.02377 -0.06369 -0.04551
Sb13 -0.00050 -0.00088 0.00053
Sb14 0.00449 -0.00047 0.00167
Sb15 0.00033 -0.00115 -0.00280
Sb16 -0.00441 0.00047 0.00098
Sb17 -0.01057 0.01218 -0.05852
Sb18 0.00464 0.00640 -0.00619
Sb19 0.00006 -0.00160 0.00083
Sb20 -0.00154 0.00019 -0.00784
Sb21 -0.00002 -0.00391 0.00564
Sb22 -0.00794 -0.01245 0.01325
Sb23 0.00265 -0.00293 0.00023
Sb24 0.00166 0.00044 -0.00792

O35 moved by 0.01500 0.00000 0.00001; energy -184165.933435
O1 0.00221 0.00071 0.00059
O2 -0.00025 0.00010 -0.00237
O3 -0.00481 0.00751 -0.00130
O4 0.00179 -0.00114 -0.00248
O5 -0.00154 -0.00028 -0.00127
O6 0.00075 0.00056 0.00091
O7 0.00015 0.00010 -0.00044
O8 -0.00139 0.00003 -0.00035
O9 -0.00071 0.00061 -0.00295
O10 -0.00055 -0.00020 0.00065
O11 0.00032 -0.00126 -0.00056
O12 -0.00038 0.00030 -0.00069
O13 -0.00156 0.00015 -0.00266
O14 0.00053 -0.00218 0.00305
O15 0.00416 -0.01193 -0.00853
O16 -0.00100 0.00029 -0.00067
O17 0.00201 0.00013 0.00312
O18 -0.00038 0.00040 -0.00280
O19 -0.00035 -0.00055 -0.00037
O20 0.00214 -0.00089 -0.00566
O21 0.00097 -0.00403 -0.00140
O22 0.00055 -0.00050 -0.00075
O23 -0.00073 0.00095 -0.00102
O24 -0.00120 0.00081 0.00022
O25 0.00180 0.00247 0.00105
O26 -0.00072 0.00097 0.00088
O27 -0.00077 -0.00037 0.00041
O28 0.00089 0.00074 0.00082
O29 0.00030 -0.00005 0.00100
O30 0.01309 -0.00431 0.00207
O31 0.01125 -0.00163 -0.00205
O32 -0.00265 0.00048 0.00207
O33 -0.00090 0.00020 0.00083
O34 0.00166 -0.00102 -0.00013
O35 -0.05572 0.01679 0.04322
O36 -0.00172 0.00053 -0.00144
O37 0.00019 0.00107 0.00165
O38 0.01358 0.00494 -0.00144
Zn1 0.00199 -0.00004 0.00065
Zn2 0.01175 0.03277 -0.02016
Sb1 -0.00210 0.00152 0.00348
Sb2 -0.00083 -0.00098 -0.00234
Sb3 0.00129 0.00109 0.00008
Sb4 0.00016 0.00049 0.00210
Sb5 0.03184 -0.04973 -0.01799
Sb6 0.00132 0.00044 0.00075
Sb7 -0.00612 0.00020 -0.00315
Sb8 0.00166 -0.00124 0.00090
Sb9 0.00001 -0.00056 0.00710
Sb10 0.00113 -0.00254 0.00400
Sb11 -0.00516 0.00043 0.00219
Sb12 0.00105 0.00119 0.00062
Sb13 -0.00064 -0.00504 -0.00007
Sb14 0.00077 0.00046 0.00018
Sb15 0.00385 0.00302 -0.00103
Sb16 -0.01475 0.01245 0.00454
Sb17 -0.00220 -0.00020 0.00215
Sb18 0.00581 0.00004 0.00209
Sb19 -0.00040 -0.00066 -0.00221
Sb20 -0.00010 -0.00039 0.00109
Sb21 0.00186 0.00044 0.00021
Sb22 -0.01263 -0.00377 -0.00510
Sb23 0.00020 -0.00037 -0.00064
Sb24 -0.00072 0.00043 -0.00068

O35 moved by -0.01500 0.00000 -0.00001; energy -184165.933434
O1 -0.00118 0.00038 0.00217
O2 -0.00052 0.00018 -0.00192
O3 0.00447 -0.00577 0.00138
O4 0.00196 -0.00058 -0.00245
O5 -0.00264 -0.00039 0.00000
O6 -0.00091 -0.00174 0.00110
O7 0.00017 0.00049 -0.00077
O8 -0.00150 0.00015 0.00012
O9 -0.00072 0.00045 -0.00191
O10 -0.00090 -0.00018 0.00087
O11 0.00014 -0.00148 0.00003
O12 -0.00081 -0.00031 -0.00102
O13 -0.00034 -0.00019 -0.00274
O14 0.00121 0.00011 -0.00266
O15 -0.00449 0.01016 0.00901
O16 -0.00052 0.00078 -0.00015
O17 0.00077 0.00027 0.00131
O18 -0.00099 -0.00248 -0.00018
O19 -0.00073 -0.00070 0.00041
O20 -0.00373 0.00074 0.00693
O21 -0.00130 0.00434 0.00277
O22 0.00141 -0.00049 0.00022
O23 0.00019 -0.00040 -0.00035
O24 -0.00178 -0.00027 0.00098
O25 -0.00035 0.00220 -0.00015
O26 -0.00130 0.00053 0.00090
O27 -0.00032 0.00011 0.00018
O28 -0.00011 0.00022 0.00021
O29 -0.00170 -0.00203 0.00034
O30 -0.01024 0.00354 -0.00086
O31 -0.00734 0.00231 0.00664
O32 0.00248 -0.00169 0.00020
O33 0.00061 0.00029 -0.00039
O34 0.00126 -0.00093 -0.00079
O35 0.05695 -0.01589 -0.04396
O36 0.00019 0.00037 0.00038
O37 -0.00031 -0.00172 0.00049
O38 -0.01354 -0.00629 0.00380
Zn1 0.00056 -0.00061 0.00027
Zn2 -0.01277 -0.03145 0.01921
Sb1 -0.00173 0.00139 0.00244
Sb2 0.00193 -0.00077 -0.00218
Sb3 0.00138 0.00108 0.00227
Sb4 0.00098 0.00052 0.00029
Sb5 -0.02881 0.05101 0.01661
Sb6 0.00170 0.00093 -0.00020
Sb7 0.00158 0.00037 -0.00060
Sb8 0.00144 -0.00077 0.00072
Sb9 -0.00235 0.00162 -0.00520
Sb10 -0.00179 -0.00036 0.00340
Sb11 0.00396 0.00102 -0.00150
Sb12 0.00071 0.00133 0.00068
Sb13 0.00026 0.00122 -0.00123
Sb14 0.00221 0.00024 -0.00100
Sb15 -0.00311 -0.00243 -0.00402
Sb16 0.01443 -0.01136 -0.00582
Sb17 -0.00249 -0.00077 0.00166
Sb18 -0.00343 0.00060 -0.00410
Sb19 0.00214 -0.00143 0.00054
Sb20 0.00169 0.00183 -0.00472
Sb21 0.00050 -0.00077 0.00030
Sb22 0.00746 0.00222 0.00181
Sb23 -0.00080 0.00115 0.00136
Sb24 0.00084 0.00006 -0.00115

O35 moved by 0.00132 0.01494 0.00000; energy -184165.930816
O1 -0.00498 0.00013 0.00357
O2 0.00021 0.00021 -0.00044
O3 0.00328 -0.00335 0.02375
O4 0.00210 0.00280 -0.00308
O5 -0.00320 0.00024 0.00015
O6 -0.00085 -0.00193 0.00072
O7 0.00006 0.00044 -0.00064
O8 -0.00122 0.00068 -0.00060
O9 -0.00042 0.00301 -0.00346
O10 -0.00060 0.00020 0.00072
O11 0.00027 -0.00218 0.00078
O12 -0.00100 -0.00116 -0.00139
O13 -0.00082 -0.00164 -0.00288
O14 0.00124 0.01100 -0.00779
O15 -0.01366 -0.01132 0.01648
O16 -0.00052 0.00147 0.00275
O17 0.00182 0.00249 0.00146
O18 0.00072 -0.00854 -0.00216
O19 -0.00047 -0.00083 0.00111
O20 -0.00131 -0.00184 0.00340
O21 -0.00711 0.00427 0.00396
O22 0.00235 -0.00141 0.00204
O23 0.00010 0.00034 -0.00492
O24 0.00147 0.00046 -0.00035
O25 -0.00010 0.00420 -0.00015
O26 -0.00221 0.00548 -0.00029
O27 -0.00035 0.00103 0.00079
O28 0.00059 0.00104 0.00073
O29 -0.00010 0.00164 0.00018
O30 0.00294 -0.00021 -0.00048
O31 0.00249 0.00065 0.00567
O32 0.00593 0.02187 0.00802
O33 0.00087 0.00458 0.00219
O34 0.00131 -0.00063 0.00094
O35 0.00661 -0.40686 -0.01868
O36 -0.00112 -0.00068 0.00130
O37 -0.00013 0.00274 0.00103
O38 0.01884 0.00661 -0.00464
Zn1 -0.00402 -0.00454 -0.00405
Zn2 0.02642 0.10870 -0.05842
Sb1 -0.00139 0.00087 0.00171
Sb2 0.00094 0.00002 -0.00040
Sb3 0.00193 0.00269 0.00318
Sb4 0.00124 0.00164 -0.00242
Sb5 -0.04404 0.27452 0.05492
Sb6 0.00122 0.00139 0.00046
Sb7 0.00224 -0.00078 -0.00086
Sb8 0.00133 -0.00294 0.00133
Sb9 0.00565 0.00832 -0.01158
Sb10 -0.00245 0.00180 0.00727
Sb11 -0.00320 0.00086 0.00822
Sb12 0.00040 0.00142 -0.00169
Sb13 -0.00458 -0.00468 0.00046
Sb14 0.00239 -0.00412 -0.00088
Sb15 0.00357 -0.00837 -0.00852
Sb16 0.01163 0.00405 -0.00305
Sb17 -0.00292 -0.00188 0.00061
Sb18 0.00064 0.00815 -0.00309
Sb19 0.00121 -0.00469 0.00023
Sb20 0.00115 0.00205 -0.00477
Sb21 0.00217 -0.00916 -0.00011
Sb22 -0.00782 -0.00096 -0.00718
Sb23 -0.00721 -0.00869 0.00065
Sb24 0.00045 -0.00068 -0.00186

O35 moved by -0.00132 -0.01494 0.00000; energy -184165.930759
O1 0.00606 0.00095 -0.00080
O2 -0.00100 0.00007 -0.00384
O3 -0.00376 0.00520 -0.02404
O4 0.00164 -0.00452 -0.00189
O5 -0.00095 -0.00092 -0.00145
O6 0.00071 0.00081 0.00128
O7 0.00026 0.00015 -0.00057
O8 -0.00168 -0.00049 0.00038
O9 -0.00099 -0.00198 -0.00139
O10 -0.00084 -0.00057 0.00080
O11 0.00018 -0.00054 -0.00131
O12 -0.00019 0.00116 -0.00032
O13 -0.00110 0.00161 -0.00252
O14 0.00057 -0.01300 0.00807
O15 0.01349 0.01005 -0.01594
O16 -0.00100 -0.00040 -0.00362
O17 0.00093 -0.00207 0.00298
O18 -0.00207 0.00649 -0.00082
O19 -0.00062 -0.00043 -0.00107
O20 -0.00018 0.00166 -0.00229
O21 0.00663 -0.00397 -0.00258
O22 -0.00043 0.00044 -0.00262
O23 -0.00065 0.00023 0.00358
O24 -0.00448 0.00011 0.00155
O25 0.00157 0.00049 0.00105
O26 0.00018 -0.00396 0.00208
O27 -0.00079 -0.00129 -0.00020
O28 0.00023 -0.00008 0.00033
O29 -0.00130 -0.00374 0.00116
O30 0.00007 -0.00072 0.00180
O31 0.00146 -0.00005 -0.00128
O32 -0.00601 -0.02272 -0.00563
O33 -0.00117 -0.00409 -0.00168
O34 0.00162 -0.00133 -0.00191
O35 -0.01619 0.41694 0.03180
O36 -0.00042 0.00161 -0.00241
O37 0.00008 -0.00355 0.00112
O38 -0.01870 -0.00799 0.00699
Zn1 0.00665 0.00392 0.00502
Zn2 -0.02375 -0.09750 0.05168
Sb1 -0.00244 0.00204 0.00426
Sb2 0.00014 -0.00182 -0.00413
Sb3 0.00077 -0.00052 -0.00084
Sb4 -0.00011 -0.00063 0.00484
Sb5 0.05377 -0.29356 -0.06409
Sb6 0.00180 -0.00004 0.00009
Sb7 -0.00682 0.00132 -0.00293
Sb8 0.00178 0.00090 0.00027
Sb9 -0.00811 -0.00731 0.01356
Sb10 0.00178 -0.00469 0.00013
Sb11 0.00198 0.00062 -0.00768
Sb12 0.00135 0.00112 0.00300
Sb13 0.00427 0.00075 -0.00177
Sb14 0.00054 0.00487 0.00008
Sb15 -0.00276 0.00896 0.00343
Sb16 -0.01204 -0.00254 0.00186
Sb17 -0.00177 0.00091 0.00326
Sb18 0.00178 -0.00759 0.00123
Sb19 0.00055 0.00261 -0.00190
Sb20 0.00045 -0.00066 0.00124
Sb21 0.00023 0.00887 0.00066
Sb22 0.00262 -0.00044 0.00395
Sb23 0.00653 0.00960 -0.00005
Sb24 -0.00033 0.00120 0.00003

O35 moved by 0.00378 0.00517 0.01356; energy -184165.932891
O1 -0.00437 0.00048 0.00298
O2 0.00045 0.00045 -0.00033
O3 0.00066 0.01763 0.01950
O4 0.00209 0.00124 -0.00100
O5 -0.00372 -0.00010 0.00092
O6 -0.00092 -0.00189 0.00085
O7 0.00032 -0.00118 0.00064
O8 -0.00258 0.00007 0.00037
O9 -0.00140 0.00097 -0.00269
O10 -0.00046 -0.00030 0.00127
O11 0.00035 -0.00215 0.00089
O12 -0.00041 -0.00044 0.00010
O13 0.00022 -0.00085 -0.00177
O14 0.00192 -0.00433 0.00184
O15 -0.01039 0.00060 0.00894
O16 -0.00047 0.00138 0.00352
O17 0.00117 0.00140 0.00042
O18 -0.00128 -0.00531 0.00013
O19 0.00027 -0.00044 0.00110
O20 -0.00676 -0.00019 0.00377
O21 -0.00329 0.00197 0.00024
O22 0.00473 -0.00311 0.00635
O23 -0.00020 -0.00430 0.00015
O24 -0.00048 0.00021 -0.00036
O25 -0.00003 0.00379 0.00007
O26 -0.00179 0.00296 -0.00044
O27 0.00032 -0.00010 0.00029
O28 0.00078 0.00057 0.00063
O29 -0.00087 -0.00050 0.00018
O30 0.00299 0.00025 -0.00170
O31 0.00417 0.00036 0.00216
O32 0.00188 0.00994 0.00328
O33 0.00040 0.00162 0.00043
O34 0.00207 -0.00047 0.00121
O35 0.02973 -0.16068 -0.08876
O36 -0.00395 -0.00161 0.00431
O37 -0.00004 0.00140 0.00098
O38 0.00329 0.00021 -0.00354
Zn1 -0.00392 -0.00397 -0.00387
Zn2 -0.00261 -0.00013 0.00589
Sb1 -0.00128 0.00198 -0.00113
Sb2 0.00034 0.00036 -0.00154
Sb3 -0.00058 0.00273 -0.00017
Sb4 0.00105 0.00077 -0.00260
Sb5 -0.02355 0.13769 0.06093
Sb6 0.00173 0.00175 -0.00112
Sb7 0.00117 -0.00123 -0.00070
Sb8 0.00234 0.00094 -0.00038
Sb9 0.00642 0.00354 -0.00859
Sb10 -0.00078 0.00064 0.00176
Sb11 0.00049 0.00159 0.00400
Sb12 -0.00048 0.00063 -0.00208
Sb13 -0.00051 -0.00278 0.00165
Sb14 0.00252 -0.00131 -0.00136
Sb15 0.00284 -0.00428 -0.00396
Sb16 0.00671 0.00270 0.00437
Sb17 -0.00418 -0.00210 -0.00162
Sb18 0.00247 0.00967 -0.01420
Sb19 0.00126 -0.00260 0.00069
Sb20 0.00379 0.00127 -0.00404
Sb21 0.00033 -0.00048 0.00255
Sb22 -0.00632 -0.00403 -0.00089
Sb23 -0.00350 -0.00267 0.00113
Sb24 -0.00012 -0.00024 -0.00168

O35 moved by -0.00378 -0.00517 -0.01356; energy -184165.932882
O1 0.00543 0.00061 -0.00018
O2 -0.00125 -0.00017 -0.00394
O3 -0.00108 -0.01645 -0.02004
O4 0.00165 -0.00301 -0.00392
O5 -0.00047 -0.00058 -0.00218
O6 0.00075 0.00073 0.00114
O7 0.00000 0.00176 -0.00184
O8 -0.00033 0.00012 -0.00061
O9 -0.00001 0.00008 -0.00215
O10 -0.00099 -0.00007 0.00024
O11 0.00010 -0.00057 -0.00143
O12 -0.00079 0.00044 -0.00180
O13 -0.00213 0.00082 -0.00363
O14 -0.00018 0.00221 -0.00144
O15 0.01014 -0.00219 -0.00826
O16 -0.00105 -0.00030 -0.00439
O17 0.00160 -0.00099 0.00402
O18 -0.00008 0.00325 -0.00311
O19 -0.00133 -0.00081 -0.00107
O20 0.00515 0.00003 -0.00256
O21 0.00294 -0.00174 0.00107
O22 -0.00272 0.00207 -0.00678
O23 -0.00036 0.00481 -0.00148
O24 -0.00248 0.00035 0.00154
O25 0.00149 0.00088 0.00085
O26 -0.00023 -0.00142 0.00221
O27 -0.00143 -0.00017 0.00032
O28 0.00001 0.00039 0.00039
O29 -0.00053 -0.00161 0.00118
O30 0.00000 -0.00112 0.00297
O31 -0.00019 0.00026 0.00224
O32 -0.00204 -0.01105 -0.00102
O33 -0.00070 -0.00113 0.00000
O34 0.00087 -0.00148 -0.00218
O35 -0.03216 0.16982 0.08844
O36 0.00231 0.00248 -0.00531
O37 -0.00005 -0.00212 0.00113
O38 -0.00338 -0.00170 0.00595
Zn1 0.00657 0.00336 0.00483
Zn2 0.00201 0.00055 -0.00622
Sb1 -0.00253 0.00094 0.00702
Sb2 0.00075 -0.00212 -0.00296
Sb3 0.00327 -0.00057 0.00250
Sb4 0.00009 0.00023 0.00500
Sb5 0.02989 -0.14334 -0.06297
Sb6 0.00130 -0.00039 0.00167
Sb7 -0.00573 0.00178 -0.00312
Sb8 0.00078 -0.00292 0.00201
Sb9 -0.00894 -0.00252 0.01052
Sb10 0.00011 -0.00356 0.00563
Sb11 -0.00170 -0.00012 -0.00343
Sb12 0.00220 0.00187 0.00340
Sb13 0.00012 -0.00113 -0.00294
Sb14 0.00044 0.00204 0.00053
Sb15 -0.00202 0.00487 -0.00107
Sb16 -0.00719 -0.00131 -0.00549
Sb17 -0.00055 0.00112 0.00545
Sb18 0.00001 -0.00884 0.01205
Sb19 0.00049 0.00052 -0.00238
Sb20 -0.00214 0.00014 0.00050
Sb21 0.00205 0.00019 -0.00205
Sb22 0.00110 0.00253 -0.00233
Sb23 0.00286 0.00349 -0.00042
Sb24 0.00024 0.00074 -0.00013

O36 moved by 0.01500 0.00000 0.00001; energy -184165.932097
O1 0.00061 0.00076 0.00135
O2 -0.00124 0.00105 -0.00250
O3 0.00036 0.00100 -0.00095
O4 0.00317 -0.00097 -0.00037
O5 0.00969 -0.00157 -0.02902
O6 0.01664 0.01203 0.00790
O7 -0.00129 -0.00536 0.00132
O8 -0.00622 0.00108 0.00096
O9 0.00120 0.00111 -0.00167
O10 -0.00037 0.00075 0.00012
O11 -0.00098 -0.00120 -0.00079
O12 -0.00250 -0.00071 -0.00157
O13 -0.00065 0.00017 -0.00243
O14 0.00135 -0.00141 0.00017
O15 0.00054 -0.00077 -0.00005
O16 -0.00155 0.00370 -0.00096
O17 0.00128 0.00069 0.00307
O18 0.00011 -0.00153 -0.00114
O19 0.00290 -0.00046 -0.00057
O20 -0.00602 -0.00706 0.02140
O21 -0.00201 -0.00298 0.00089
O22 0.06058 0.00373 0.01566
O23 0.00178 -0.01389 -0.00618
O24 -0.00273 0.00126 0.00251
O25 -0.00024 0.00284 0.00163
O26 -0.00153 0.00153 0.00090
O27 -0.00023 -0.00111 0.00465
O28 0.00277 0.00162 0.00160
O29 -0.00111 -0.00114 -0.00026
O30 0.00412 -0.00182 0.00487
O31 0.00921 0.00186 0.02684
O32 -0.00028 -0.00038 0.00106
O33 0.00000 -0.00218 -0.00228
O34 0.00903 0.00122 -0.00225
O35 -0.00121 0.00030 -0.00336
O36 -0.23418 0.00251 0.01866
O37 0.00141 -0.00146 0.00034
O38 0.00114 -0.00130 0.00265
Zn1 0.00152 -0.00147 -0.00072
Zn2 -0.00088 -0.00004 -0.00034
Sb1 0.03944 0.00360 0.03880
Sb2 -0.00644 -0.00731 -0.00670
Sb3 0.00157 0.00356 0.00047
Sb4 0.00331 0.00073 0.00415
Sb5 0.00108 0.00112 0.00093
Sb6 0.00417 -0.00352 0.00097
Sb7 -0.00210 -0.00078 -0.00317
Sb8 0.00523 0.00875 -0.00042
Sb9 -0.00251 0.00087 0.00193
Sb10 -0.00233 -0.00120 0.00273
Sb11 -0.00178 0.00092 -0.00128
Sb12 -0.00299 -0.00125 0.00211
Sb13 0.00188 -0.00352 -0.00202
Sb14 -0.00083 0.00057 0.00136
Sb15 0.00383 0.00123 -0.00156
Sb16 0.00309 0.00285 -0.00769
Sb17 -0.01095 -0.00886 0.00060
Sb18 0.09960 0.02475 -0.05567
Sb19 0.00268 -0.00104 -0.00296
Sb20 0.01592 -0.01688 -0.02779
Sb21 0.00029 0.00068 -0.00151
Sb22 -0.01090 0.00116 -0.00436
Sb23 -0.00326 0.00107 0.00048
Sb24 -0.00220 0.00210 -0.00059

O36 moved by -0.01500 0.00000 -0.00001; energy -184165.932132
O1 0.00048 0.00031 0.00142
O2 0.00046 -0.00080 -0.00181
O3 -0.00077 0.00071 0.00089
O4 0.00043 -0.00078 -0.00452
O5 -0.01404 0.00085 0.02827
O6 -0.01732 -0.01338 -0.00610
O7 0.00156 0.00632 -0.00262
O8 0.00334 -0.00086 -0.00118
O9 -0.00261 -0.00007 -0.00318
O10 -0.00105 -0.00115 0.00142
O11 0.00149 -0.00154 0.00029
O12 0.00133 0.00071 -0.00012
O13 -0.00134 -0.00020 -0.00295
O14 0.00037 -0.00060 0.00016
O15 -0.00087 -0.00078 0.00068
O16 -0.00002 -0.00257 0.00013
O17 0.00148 -0.00030 0.00133
O18 -0.00147 -0.00053 -0.00184
O19 -0.00398 -0.00076 0.00061
O20 0.00459 0.00692 -0.02030
O21 0.00169 0.00324 0.00044
O22 -0.05649 -0.00489 -0.01568
O23 -0.00235 0.01436 0.00475
O24 -0.00022 -0.00073 -0.00137
O25 0.00176 0.00182 -0.00076
O26 -0.00049 -0.00001 0.00086
O27 -0.00095 0.00088 -0.00427
O28 -0.00199 -0.00069 -0.00058
O29 -0.00026 -0.00096 0.00163
O30 -0.00116 0.00096 -0.00363
O31 -0.00531 -0.00123 -0.02266
O32 0.00009 -0.00077 0.00123
O33 -0.00030 0.00267 0.00275
O34 -0.00616 -0.00311 0.00125
O35 0.00070 0.00083 0.00283
O36 0.23037 -0.00453 -0.01385
O37 -0.00150 0.00076 0.00178
O38 -0.00112 -0.00013 -0.00029
Zn1 0.00114 0.00086 0.00166
Zn2 0.00058 0.00137 -0.00067
Sb1 -0.04386 -0.00087 -0.03253
Sb2 0.00756 0.00564 0.00225
Sb3 0.00117 -0.00155 0.00191
Sb4 -0.00224 0.00030 -0.00178
Sb5 0.00292 -0.00032 -0.00241
Sb6 -0.00124 0.00490 -0.00046
Sb7 -0.00248 0.00137 -0.00058
Sb8 -0.00204 -0.01081 0.00196
Sb9 0.00005 0.00017 0.00001
Sb10 0.00171 -0.00168 0.00468
Sb11 0.00053 0.00054 0.00192
Sb12 0.00477 0.00372 -0.00080
Sb13 -0.00226 -0.00033 0.00076
Sb14 0.00366 0.00014 -0.00212
Sb15 -0.00303 -0.00064 -0.00349
Sb16 -0.00353 -0.00155 0.00650
Sb17 0.00644 0.00780 0.00317
Sb18 -0.09283 -0.02246 0.04808
Sb19 -0.00099 -0.00102 0.00136
Sb20 -0.01724 0.01996 0.02332
Sb21 0.00220 -0.00102 0.00204
Sb22 0.00572 -0.00265 0.00114
Sb23 0.00265 -0.00027 0.00023
Sb24 0.00232 -0.00164 -0.00122

O36 moved by 0.00132 0.01494 0.00000; energy -184165.933331
O1 -0.00048 0.00108 0.00253
O2 0.00049 0.00078 -0.00010
O3 -0.00029 0.00060 -0.00014
O4 0.00244 -0.00093 -0.00246
O5 0.00406 -0.00318 -0.01026
O6 0.00984 -0.00437 0.00416
O7 -0.00517 0.00882 -0.01610
O8 -0.00014 0.00595 0.00091
O9 -0.00078 0.00145 -0.00292
O10 -0.00003 0.00060 0.00175
O11 -0.00042 0.00297 -0.00049
O12 -0.00002 0.00301 0.00007
O13 -0.00253 0.00036 -0.00246
O14 0.00080 -0.00110 -0.00057
O15 -0.00026 -0.00110 0.00014
O16 -0.00080 -0.00019 0.00017
O17 0.00168 0.00011 0.00277
O18 -0.00087 -0.00042 -0.00178
O19 -0.00031 0.00029 -0.00013
O20 -0.00592 -0.00088 -0.01421
O21 0.00059 0.00140 0.00094
O22 -0.00802 -0.00625 -0.00111
O23 -0.01144 -0.00496 0.01136
O24 -0.00181 0.00025 0.00105
O25 0.00013 0.00177 0.00013
O26 -0.00102 0.00151 0.00089
O27 -0.00029 -0.00057 0.00121
O28 -0.00015 0.00192 0.00077
O29 -0.00119 -0.00038 -0.00022
O30 0.00017 0.00095 -0.00220
O31 -0.00039 -0.00024 -0.00694
O32 0.00015 0.00043 0.00111
O33 -0.00010 0.00187 0.00229
O34 0.00062 -0.00096 0.00161
O35 -0.00026 -0.00061 -0.00237
O36 -0.01739 -0.06900 0.04619
O37 -0.00035 0.00102 0.00106
O38 -0.00017 -0.00003 -0.00038
Zn1 0.00110 -0.00026 0.00044
Zn2 -0.00017 -0.00014 0.00029
Sb1 0.00732 0.01831 0.02752
Sb2 0.00075 -0.00156 -0.00324
Sb3 0.00177 -0.00330 0.00126
Sb4 0.00104 -0.00080 0.00019
Sb5 0.00179 0.00252 -0.00065
Sb6 -0.00354 -0.00585 0.00186
Sb7 -0.00232 0.00106 -0.00204
Sb8 0.00705 -0.00986 -0.00327
Sb9 -0.00055 0.00018 0.00090
Sb10 0.00050 -0.00141 0.00450
Sb11 -0.00013 -0.00027 0.00266
Sb12 0.00082 -0.00057 -0.00037
Sb13 -0.00095 -0.00198 -0.00257
Sb14 0.00110 -0.00046 0.00118
Sb15 -0.00033 -0.00254 -0.00298
Sb16 0.00004 -0.00143 0.00338
Sb17 -0.00093 0.00142 0.00034
Sb18 0.04155 0.04138 -0.04113
Sb19 0.00148 -0.00132 -0.00053
Sb20 -0.01859 0.03090 -0.00402
Sb21 0.00069 -0.00006 0.00048
Sb22 -0.00035 -0.00255 0.00016
Sb23 0.00021 -0.00119 -0.00002
Sb24 0.00028 -0.00218 -0.00059

O36 moved by -0.00132 -0.01494 0.00000; energy -184165.933314
O1 0.00151 0.00000 0.00030
O2 -0.00127 -0.00053 -0.00414
O3 -0.00011 0.00110 0.00008
O4 0.00128 -0.00081 -0.00250
O5 -0.00819 0.00255 0.00893
O6 -0.01004 0.00317 -0.00219
O7 0.00558 -0.00837 0.01516
O8 -0.00279 -0.00593 -0.00119
O9 -0.00062 -0.00039 -0.00193
O10 -0.00143 -0.00097 -0.00025
O11 0.00084 -0.00570 -0.00007
O12 -0.00116 -0.00297 -0.00174
O13 0.00064 -0.00039 -0.00294
O14 0.00093 -0.00091 0.00090
O15 -0.00009 -0.00045 0.00049
O16 -0.00072 0.00126 -0.00102
O17 0.00108 0.00029 0.00166
O18 -0.00049 -0.00164 -0.00120
O19 -0.00078 -0.00155 0.00016
O20 0.00432 0.00056 0.01528
O21 -0.00093 -0.00119 0.00040
O22 0.00976 0.00526 0.00053
O23 0.01094 0.00546 -0.01284
O24 -0.00118 0.00031 0.00014
O25 0.00133 0.00289 0.00076
O26 -0.00100 0.00000 0.00087
O27 -0.00084 0.00032 -0.00067
O28 0.00095 -0.00096 0.00027
O29 -0.00021 -0.00170 0.00157
O30 0.00280 -0.00182 0.00350
O31 0.00437 0.00088 0.01142
O32 -0.00032 -0.00159 0.00118
O33 -0.00019 -0.00141 -0.00187
O34 0.00230 -0.00100 -0.00255
O35 -0.00025 0.00174 0.00184
O36 0.01664 0.07100 -0.04569
O37 0.00027 -0.00174 0.00106
O38 0.00020 -0.00140 0.00279
Zn1 0.00151 -0.00035 0.00052
Zn2 -0.00014 0.00147 -0.00130
Sb1 -0.01145 -0.01562 -0.02253
Sb2 0.00034 -0.00023 -0.00127
Sb3 0.00091 0.00545 0.00109
Sb4 0.00014 0.00189 0.00220
Sb5 0.00221 -0.00171 -0.00084
Sb6 0.00664 0.00726 -0.00133
Sb7 -0.00223 -0.00049 -0.00176
Sb8 -0.00406 0.00795 0.00498
Sb9 -0.00188 0.00089 0.00106
Sb10 -0.00118 -0.00150 0.00292
Sb11 -0.00111 0.00172 -0.00206
Sb12 0.00092 0.00310 0.00168
Sb13 0.00059 -0.00190 0.00130
Sb14 0.00183 0.00116 -0.00196
Sb15 0.00116 0.00316 -0.00205
Sb16 -0.00048 0.00275 -0.00462
Sb17 -0.00372 -0.00235 0.00350
Sb18 -0.03889 -0.04126 0.03875
Sb19 0.00026 -0.00075 -0.00113
Sb20 0.01968 -0.02953 0.00024
Sb21 0.00171 -0.00030 0.00004
Sb22 -0.00487 0.00109 -0.00345
Sb23 -0.00086 0.00200 0.00073
Sb24 -0.00015 0.00270 -0.00121

O36 moved by 0.00378 0.00517 0.01356; energy -184165.931829
O1 -0.00090 0.00142 0.00261
O2 -0.00062 0.00276 -0.00025
O3 0.00045 0.00123 0.00288
O4 0.00939 0.00007 -0.00140
O5 -0.02129 0.00043 0.01264
O6 0.01335 0.00601 0.00330
O7 0.00098 -0.02106 -0.00201
O8 0.00130 0.00437 -0.00245
O9 -0.00110 -0.00282 -0.00189
O10 -0.00174 0.00113 -0.00122
O11 -0.00214 0.00144 -0.00247
O12 -0.00218 0.00021 -0.00249
O13 0.00106 -0.00071 -0.00374
O14 0.00182 -0.00259 0.00098
O15 -0.00131 -0.00051 0.00235
O16 -0.00047 0.00248 -0.00339
O17 0.00353 0.00216 0.00644
O18 -0.00035 -0.00159 -0.00102
O19 -0.00048 -0.00081 -0.00078
O20 0.01675 -0.02912 0.06510
O21 -0.00107 -0.00520 0.00346
O22 0.02248 -0.00027 -0.00479
O23 -0.01239 0.01279 0.00671
O24 -0.00199 0.00145 0.00250
O25 -0.00055 0.00514 0.00540
O26 -0.00006 0.00072 0.00312
O27 0.00279 -0.00289 0.01425
O28 0.00042 0.00209 0.00138
O29 -0.00075 -0.00355 0.00341
O30 0.00574 -0.00335 0.00480
O31 0.00825 -0.00025 0.00791
O32 -0.00071 -0.00139 0.00297
O33 -0.00104 0.00128 0.00112
O34 0.00144 -0.00006 -0.00450
O35 -0.00128 0.00186 0.00272
O36 -0.04503 0.01753 -0.29434
O37 0.00054 -0.00118 0.00083
O38 0.00042 -0.00185 0.00483
Zn1 -0.00138 -0.00344 -0.00040
Zn2 -0.00003 0.00205 -0.00306
Sb1 0.04033 0.02067 0.15098
Sb2 -0.00152 -0.00605 -0.00473
Sb3 -0.00059 0.00883 -0.00168
Sb4 0.00411 -0.00189 0.00386
Sb5 0.00332 -0.00119 -0.00586
Sb6 0.00218 -0.00184 0.00764
Sb7 -0.00216 -0.00317 -0.00622
Sb8 0.00300 -0.01043 0.00911
Sb9 -0.00018 0.00034 0.00008
Sb10 -0.00121 -0.00052 0.00435
Sb11 -0.00110 0.00408 -0.00445
Sb12 0.00094 0.00108 0.00420
Sb13 -0.00238 -0.00548 -0.00583
Sb14 0.00635 0.00214 -0.00605
Sb15 0.00184 0.00365 -0.00375
Sb16 -0.01082 0.00731 -0.01643
Sb17 -0.00564 -0.00482 0.00741
Sb18 -0.00755 -0.00510 0.04738
Sb19 0.00212 -0.00261 -0.00910
Sb20 -0.01432 0.00553 0.00935
Sb21 -0.00347 0.00121 -0.00465
Sb22 -0.00588 0.00152 -0.00496
Sb23 0.00032 0.00001 -0.00226
Sb24 0.00047 0.00070 0.00008

O36 moved by -0.00378 -0.00517 -0.01356; energy -184165.931895
O1 0.00194 -0.00034 0.00017
O2 -0.00017 -0.00246 -0.00405
O3 -0.00084 0.00047 -0.00291
O4 -0.00556 -0.00178 -0.00357
O5 0.01664 -0.00112 -0.01351
O6 -0.01363 -0.00707 -0.00127
O7 -0.00062 0.02120 0.00080
O8 -0.00418 -0.00421 0.00219
O9 -0.00033 0.00382 -0.00295
O10 0.00028 -0.00151 0.00271
O11 0.00256 -0.00416 0.00191
O12 0.00095 -0.00026 0.00075
O13 -0.00293 0.00066 -0.00168
O14 -0.00007 0.00055 -0.00065
O15 0.00096 -0.00103 -0.00171
O16 -0.00104 -0.00138 0.00249
O17 -0.00074 -0.00173 -0.00197
O18 -0.00100 -0.00049 -0.00197
O19 -0.00061 -0.00047 0.00082
O20 -0.01861 0.02989 -0.06557
O21 0.00074 0.00547 -0.00212
O22 -0.02024 -0.00084 0.00405
O23 0.01205 -0.01212 -0.00818
O24 -0.00101 -0.00088 -0.00128
O25 0.00200 -0.00041 -0.00442
O26 -0.00195 0.00079 -0.00131
O27 -0.00385 0.00259 -0.01347
O28 0.00039 -0.00113 -0.00032
O29 -0.00066 0.00142 -0.00202
O30 -0.00279 0.00246 -0.00342
O31 -0.00431 0.00090 -0.00316
O32 0.00054 0.00021 -0.00065
O33 0.00074 -0.00078 -0.00066
O34 0.00150 -0.00189 0.00349
O35 0.00079 -0.00072 -0.00319
O36 0.03998 -0.01651 0.28325
O37 -0.00061 0.00045 0.00130
O38 -0.00040 0.00039 -0.00237
Zn1 0.00395 0.00278 0.00136
Zn2 -0.00028 -0.00069 0.00201
Sb1 -0.04105 -0.01884 -0.13287
Sb2 0.00258 0.00422 0.00020
Sb3 0.00325 -0.00655 0.00397
Sb4 -0.00292 0.00294 -0.00142
Sb5 0.00070 0.00196 0.00430
Sb6 0.00088 0.00319 -0.00701
Sb7 -0.00240 0.00367 0.00241
Sb8 0.00010 0.00832 -0.00740
Sb9 -0.00225 0.00072 0.00188
Sb10 0.00053 -0.00237 0.00309
Sb11 -0.00013 -0.00256 0.00501
Sb12 0.00080 0.00148 -0.00285
Sb13 0.00201 0.00160 0.00450
Sb14 -0.00335 -0.00142 0.00519
Sb15 -0.00106 -0.00303 -0.00134
Sb16 0.01051 -0.00599 0.01518
Sb17 0.00094 0.00380 -0.00349
Sb18 0.01120 0.00610 -0.04986
Sb19 -0.00036 0.00050 0.00731
Sb20 0.01531 -0.00399 -0.01345
Sb21 0.00578 -0.00156 0.00511
Sb22 0.00065 -0.00294 0.00161
Sb23 -0.00095 0.00080 0.00291
Sb24 -0.00034 -0.00016 -0.00191

O37 moved by 0.01500 0.00000 0.00001; energy -184165.933194
O1 0.00029 0.00005 0.00151
O2 0.00031 -0.00006 -0.00226
O3 -0.00064 0.00045 0.00028
O4 0.00202 0.00015 -0.00204
O5 -0.00222 -0.00009 -0.00008
O6 0.00062 0.00017 0.00148
O7 0.00082 0.00043 -0.00083
O8 0.00166 -0.00003 -0.00166
O9 -0.00165 0.00143 -0.00257
O10 -0.00202 0.01323 0.00584
O11 0.00480 -0.00220 0.00543
O12 0.00148 -0.00024 -0.00045
O13 -0.00089 -0.00048 -0.00306
O14 0.00071 -0.00069 0.00172
O15 -0.00085 -0.00101 0.00055
O16 -0.00439 0.00823 -0.00720
O17 0.00228 -0.00018 0.00192
O18 -0.00124 -0.00110 -0.00137
O19 -0.00730 -0.00143 0.00579
O20 0.00238 0.00000 0.00172
O21 0.00447 0.00352 0.00146
O22 0.00148 -0.00029 0.00015
O23 -0.00010 -0.00096 -0.00058
O24 -0.00004 0.00030 -0.00052
O25 0.00043 0.00240 -0.00012
O26 0.00221 -0.00155 0.00064
O27 0.00111 -0.00002 -0.00009
O28 -0.00616 0.00693 -0.00109
O29 -0.00119 -0.00047 0.00077
O30 0.00466 -0.00821 -0.00672
O31 0.00798 -0.00961 0.00096
O32 0.02167 -0.00585 0.01011
O33 0.00343 -0.00441 -0.00389
O34 -0.00118 -0.00199 0.00265
O35 0.00001 0.00042 -0.00028
O36 0.00068 0.00001 -0.00014
O37 -0.08827 0.06086 -0.02911
O38 -0.00402 0.00305 0.00422
Zn1 0.00017 0.00014 0.00213
Zn2 0.00037 -0.00264 -0.00383
Sb1 -0.00282 0.00127 0.00267
Sb2 0.00207 -0.00355 0.00082
Sb3 0.00019 0.00105 0.00133
Sb4 -0.00225 0.00278 -0.00036
Sb5 0.00277 0.00140 -0.00123
Sb6 -0.00313 -0.00016 -0.00094
Sb7 -0.00242 0.00071 -0.00130
Sb8 0.00037 0.00249 0.00448
Sb9 0.00000 0.00089 0.00031
Sb10 0.00064 -0.00166 0.00280
Sb11 0.00310 -0.00036 0.00250
Sb12 0.01845 -0.00495 0.00533
Sb13 -0.00223 -0.00077 -0.00010
Sb14 0.00243 -0.00011 -0.00101
Sb15 -0.01223 0.00118 0.00286
Sb16 -0.00737 -0.00064 0.00032
Sb17 -0.00117 -0.00369 -0.00051
Sb18 -0.00115 0.00022 -0.00121
Sb19 -0.00012 -0.00157 0.00105
Sb20 -0.00234 0.00180 -0.00580
Sb21 -0.00084 0.00003 -0.00198
Sb22 0.02125 -0.00792 -0.00091
Sb23 0.03699 -0.03039 0.02588
Sb24 0.00593 -0.01632 -0.01649

O37 moved by -0.01500 0.00000 -0.00001; energy -184165.933195
O1 0.00075 0.00102 0.00130
O2 -0.00110 0.00035 -0.00199
O3 0.00024 0.00125 -0.00032
O4 0.00174 -0.00188 -0.00293
O5 -0.00198 -0.00058 -0.00118
O6 -0.00079 -0.00132 0.00051
O7 -0.00050 0.00016 -0.00037
O8 -0.00455 0.00023 0.00142
O9 0.00026 -0.00038 -0.00227
O10 0.00055 -0.01332 -0.00424
O11 -0.00428 -0.00053 -0.00586
O12 -0.00266 0.00024 -0.00124
O13 -0.00102 0.00045 -0.00234
O14 0.00103 -0.00134 -0.00140
O15 0.00052 -0.00053 0.00010
O16 0.00288 -0.00719 0.00638
O17 0.00048 0.00061 0.00251
O18 -0.00011 -0.00098 -0.00160
O19 0.00620 0.00017 -0.00577
O20 -0.00392 -0.00015 -0.00056
O21 -0.00485 -0.00334 -0.00014
O22 0.00048 -0.00070 -0.00066
O23 -0.00045 0.00152 -0.00077
O24 -0.00296 0.00028 0.00170
O25 0.00102 0.00228 0.00102
O26 -0.00422 0.00312 0.00111
O27 -0.00223 -0.00025 0.00068
O28 0.00693 -0.00603 0.00215
O29 -0.00022 -0.00164 0.00058
O30 -0.00175 0.00715 0.00791
O31 -0.00388 0.00994 0.00344
O32 -0.02246 0.00481 -0.00822
O33 -0.00376 0.00505 0.00424
O34 0.00410 0.00009 -0.00370
O35 -0.00049 0.00068 -0.00025
O36 -0.00224 0.00089 -0.00093
O37 0.08832 -0.06381 0.03169
O38 0.00409 -0.00449 -0.00174
Zn1 0.00243 -0.00078 -0.00119
Zn2 -0.00072 0.00403 0.00286
Sb1 -0.00099 0.00164 0.00325
Sb2 -0.00092 0.00172 -0.00527
Sb3 0.00251 0.00112 0.00099
Sb4 0.00338 -0.00175 0.00271
Sb5 0.00121 -0.00060 -0.00029
Sb6 0.00612 0.00150 0.00147
Sb7 -0.00212 -0.00018 -0.00252
Sb8 0.00273 -0.00451 -0.00287
Sb9 -0.00243 0.00017 0.00162
Sb10 -0.00133 -0.00124 0.00462
Sb11 -0.00430 0.00185 -0.00196
Sb12 -0.01680 0.00758 -0.00389
Sb13 0.00187 -0.00315 -0.00118
Sb14 0.00054 0.00082 0.00018
Sb15 0.01305 -0.00059 -0.00792
Sb16 0.00699 0.00198 -0.00147
Sb17 -0.00356 0.00271 0.00438
Sb18 0.00356 0.00044 -0.00081
Sb19 0.00190 -0.00051 -0.00271
Sb20 0.00396 -0.00038 0.00222
Sb21 0.00323 -0.00039 0.00251
Sb22 -0.02636 0.00728 -0.00199
Sb23 -0.03776 0.03265 -0.02570
Sb24 -0.00538 0.01671 0.01463

O37 moved by 0.00132 0.01494 0.00000; energy -184165.931792
O1 0.00073 0.00067 0.00345
O2 -0.00085 0.00048 -0.00041
O3 0.00010 0.00157 -0.00054
O4 0.00296 -0.00069 -0.00568
O5 -0.00154 -0.00031 -0.00113
O6 0.00437 0.00412 0.00164
O7 0.00013 0.00051 0.00076
O8 -0.00409 0.00066 0.00111
O9 0.00083 -0.00231 -0.00101
O10 0.00054 0.00807 0.00473
O11 0.00301 -0.00204 0.00349
O12 0.00042 -0.00017 0.00080
O13 -0.00112 0.00014 -0.00180
O14 0.00163 -0.00225 -0.00006
O15 0.00157 0.00118 0.00253
O16 0.00060 -0.00151 -0.00029
O17 0.00005 0.00175 0.00098
O18 0.00016 -0.00053 -0.00028
O19 -0.00323 -0.00428 0.00664
O20 -0.00515 0.00069 -0.00241
O21 -0.00508 -0.00520 -0.00231
O22 0.00203 0.00085 -0.00090
O23 -0.00037 0.00484 -0.00131
O24 -0.00031 0.00281 -0.00136
O25 0.00099 0.00375 0.00013
O26 -0.00175 0.00197 -0.00021
O27 -0.00110 -0.00055 -0.00081
O28 0.02005 0.04801 0.01155
O29 -0.00051 -0.00475 -0.00004
O30 -0.01265 -0.00842 0.01259
O31 -0.01537 0.00349 -0.00495
O32 -0.00315 -0.00923 0.00070
O33 -0.01160 0.00540 0.01431
O34 0.00492 0.00814 -0.01802
O35 0.00115 0.00358 0.00013
O36 -0.00175 0.00189 -0.00164
O37 0.05484 -0.28048 -0.00510
O38 0.00355 -0.00672 0.01086
Zn1 0.00166 -0.00049 0.00052
Zn2 -0.00451 0.00353 0.00033
Sb1 -0.00208 0.00095 0.00394
Sb2 -0.00790 -0.01794 -0.00345
Sb3 0.00194 0.00133 -0.00114
Sb4 -0.00070 0.00235 -0.00139
Sb5 -0.00124 -0.00490 -0.00010
Sb6 -0.00006 -0.00014 -0.00275
Sb7 -0.00135 -0.00325 -0.00402
Sb8 0.00362 -0.00866 -0.00683
Sb9 -0.00186 0.00019 -0.00119
Sb10 -0.00156 -0.00164 0.00276
Sb11 -0.00262 0.00623 -0.01019
Sb12 -0.00168 0.01627 0.00528
Sb13 0.00115 -0.00497 0.00101
Sb14 0.00079 0.00213 0.00111
Sb15 0.00658 0.00538 0.00030
Sb16 0.01422 0.00207 -0.00056
Sb17 -0.00510 -0.00256 0.00793
Sb18 0.00122 -0.00331 0.00001
Sb19 0.00097 0.00046 0.00186
Sb20 0.00495 -0.00421 0.00682
Sb21 0.00194 0.00016 0.00334
Sb22 -0.00288 0.13347 0.03765
Sb23 -0.02615 0.09919 -0.05154
Sb24 -0.01437 0.00321 -0.01589

O37 moved by -0.00132 -0.01494 0.00000; energy -184165.931792
O1 0.00033 0.00041 -0.00071
O2 0.00008 -0.00021 -0.00392
O3 -0.00051 0.00013 0.00045
O4 0.00079 -0.00100 0.00072
O5 -0.00263 -0.00036 -0.00013
O6 -0.00446 -0.00527 0.00040
O7 0.00019 0.00008 -0.00197
O8 0.00116 -0.00048 -0.00132
O9 -0.00225 0.00338 -0.00385
O10 -0.00188 -0.00863 -0.00318
O11 -0.00260 -0.00071 -0.00408
O12 -0.00162 0.00015 -0.00253
O13 -0.00080 -0.00019 -0.00362
O14 0.00010 0.00023 0.00038
O15 -0.00194 -0.00275 -0.00196
O16 -0.00222 0.00282 -0.00073
O17 0.00273 -0.00136 0.00345
O18 -0.00152 -0.00155 -0.00272
O19 0.00211 0.00295 -0.00667
O20 0.00369 -0.00085 0.00360
O21 0.00480 0.00549 0.00367
O22 -0.00006 -0.00183 0.00040
O23 -0.00019 -0.00429 -0.00003
O24 -0.00260 -0.00229 0.00254
O25 0.00047 0.00092 0.00077
O26 -0.00027 -0.00050 0.00201
O27 -0.00002 0.00029 0.00140
O28 -0.01877 -0.04525 -0.01017
O29 -0.00089 0.00267 0.00139
O30 0.01579 0.00778 -0.01143
O31 0.01962 -0.00300 0.00943
O32 0.00315 0.00802 0.00171
O33 0.01119 -0.00479 -0.01382
O34 -0.00201 -0.01026 0.01749
O35 -0.00167 -0.00244 -0.00066
O36 0.00021 -0.00099 0.00059
O37 -0.05393 0.28196 0.01575
O38 -0.00356 0.00533 -0.00853
Zn1 0.00093 -0.00014 0.00048
Zn2 0.00422 -0.00223 -0.00136
Sb1 -0.00175 0.00196 0.00197
Sb2 0.00876 0.01619 -0.00122
Sb3 0.00074 0.00085 0.00350
Sb4 0.00185 -0.00136 0.00384
Sb5 0.00529 0.00570 -0.00136
Sb6 0.00309 0.00155 0.00329
Sb7 -0.00323 0.00383 0.00029
Sb8 -0.00050 0.00669 0.00840
Sb9 -0.00057 0.00086 0.00320
Sb10 0.00091 -0.00124 0.00468
Sb11 0.00140 -0.00479 0.01086
Sb12 0.00348 -0.01410 -0.00361
Sb13 -0.00155 0.00114 -0.00230
Sb14 0.00216 -0.00143 -0.00192
Sb15 -0.00581 -0.00476 -0.00534
Sb16 -0.01477 -0.00080 -0.00060
Sb17 0.00044 0.00148 -0.00417
Sb18 0.00118 0.00395 -0.00207
Sb19 0.00077 -0.00253 -0.00355
Sb20 -0.00338 0.00562 -0.01047
Sb21 0.00043 -0.00050 -0.00284
Sb22 -0.00038 -0.14504 -0.04620
Sb23 0.02167 -0.09223 0.04812
Sb24 0.01458 -0.00226 0.01420

O37 moved by 0.00378 0.00517 0.01356; energy -184165.932709
O1 0.00001 0.00091 0.00461
O2 -0.00130 0.00054 0.00089
O3 0.00034 0.00113 0.00335
O4 0.00062 -0.00336 0.00297
O5 -0.00400 -0.00020 0.00076
O6 0.00263 0.00207 0.00085
O7 0.00023 0.00007 0.00038
O8 -0.00083 0.00017 -0.00115
O9 0.00139 -0.00167 0.00023
O10 -0.00080 0.01321 0.00570
O11 0.00419 -0.00115 0.00428
O12 0.00020 0.00085 0.00151
O13 -0.00142 0.00122 -0.00079
O14 0.00171 -0.00179 0.00276
O15 0.00013 0.00028 0.00388
O16 0.00381 -0.01063 0.01223
O17 0.00078 0.00008 0.00174
O18 0.00052 -0.00032 0.00119
O19 0.00333 0.00327 0.01191
O20 -0.00332 0.00041 -0.00309
O21 -0.00058 -0.00149 -0.00139
O22 -0.00200 -0.00141 -0.00072
O23 -0.00056 0.00070 -0.00178
O24 0.00123 0.00141 -0.00216
O25 0.00038 0.00216 0.00116
O26 0.00024 0.00073 -0.00076
O27 -0.00072 -0.00032 0.00111
O28 0.00601 0.03238 -0.00216
O29 -0.00090 -0.00456 0.00117
O30 -0.00984 0.00155 0.00864
O31 -0.00474 -0.00377 -0.00677
O32 0.01230 -0.00611 0.00142
O33 0.00023 0.00349 -0.00983
O34 0.00126 -0.01191 0.00540
O35 0.00082 0.00148 -0.00031
O36 -0.00145 0.00091 -0.00091
O37 -0.02895 -0.08851 -0.12788
O38 0.00176 0.00655 0.02193
Zn1 0.00223 -0.00074 -0.00378
Zn2 -0.00541 0.00047 -0.00214
Sb1 0.00043 0.00198 0.00174
Sb2 -0.00288 -0.01088 0.00073
Sb3 0.00204 0.00011 -0.00227
Sb4 0.00004 0.00154 -0.00285
Sb5 0.00142 -0.00102 -0.00330
Sb6 -0.00227 -0.00140 -0.00231
Sb7 -0.00113 -0.00060 -0.00498
Sb8 0.00283 -0.00204 0.00238
Sb9 -0.00168 -0.00031 -0.00393
Sb10 -0.00221 -0.00256 -0.00018
Sb11 0.00164 0.00474 -0.01153
Sb12 0.00155 0.01678 -0.01667
Sb13 -0.00142 -0.00325 0.00107
Sb14 0.00135 0.00208 -0.00332
Sb15 -0.00394 0.00289 0.00523
Sb16 0.00786 -0.00059 0.00400
Sb17 -0.00132 0.00726 -0.00206
Sb18 0.00408 -0.00005 0.00172
Sb19 0.00333 0.00094 0.00049
Sb20 0.00065 -0.00094 0.00294
Sb21 0.00044 0.00189 -0.00326
Sb22 0.00360 0.08028 0.05696
Sb23 0.01857 -0.01922 0.05375
Sb24 -0.01255 -0.01577 -0.00878

O37 moved by -0.00378 -0.00517 -0.01356; energy -184165.932673
O1 0.00103 0.00017 -0.00180
O2 0.00051 -0.00026 -0.00515
O3 -0.00075 0.00057 -0.00336
O4 0.00312 0.00161 -0.00786
O5 -0.00019 -0.00047 -0.00202
O6 -0.00278 -0.00321 0.00115
O7 0.00009 0.00052 -0.00160
O8 -0.00204 0.00001 0.00089
O9 -0.00278 0.00276 -0.00510
O10 -0.00065 -0.01345 -0.00413
O11 -0.00372 -0.00157 -0.00479
O12 -0.00140 -0.00085 -0.00321
O13 -0.00050 -0.00125 -0.00461
O14 0.00001 -0.00022 -0.00240
O15 -0.00048 -0.00184 -0.00320
O16 -0.00529 0.01162 -0.01295
O17 0.00199 0.00032 0.00271
O18 -0.00188 -0.00177 -0.00419
O19 -0.00426 -0.00436 -0.01133
O20 0.00178 -0.00057 0.00425
O21 0.00027 0.00171 0.00273
O22 0.00393 0.00042 0.00019
O23 0.00000 -0.00018 0.00043
O24 -0.00418 -0.00085 0.00333
O25 0.00108 0.00252 -0.00024
O26 -0.00224 0.00079 0.00252
O27 -0.00039 0.00006 -0.00049
O28 -0.00512 -0.03094 0.00306
O29 -0.00050 0.00250 0.00021
O30 0.01288 -0.00251 -0.00738
O31 0.00875 0.00439 0.01121
O32 -0.01252 0.00507 0.00093
O33 -0.00049 -0.00304 0.01010
O34 0.00164 0.00983 -0.00627
O35 -0.00132 -0.00037 -0.00020
O36 -0.00011 -0.00001 -0.00016
O37 0.02733 0.09258 0.13111
O38 -0.00185 -0.00837 -0.02033
Zn1 0.00038 0.00011 0.00470
Zn2 0.00517 0.00086 0.00107
Sb1 -0.00423 0.00093 0.00418
Sb2 0.00396 0.00911 -0.00523
Sb3 0.00065 0.00204 0.00461
Sb4 0.00111 -0.00053 0.00523
Sb5 0.00260 0.00185 0.00175
Sb6 0.00527 0.00274 0.00288
Sb7 -0.00343 0.00117 0.00116
Sb8 0.00027 0.00008 -0.00066
Sb9 -0.00076 0.00139 0.00582
Sb10 0.00155 -0.00036 0.00758
Sb11 -0.00300 -0.00332 0.01216
Sb12 0.00012 -0.01407 0.01809
Sb13 0.00103 -0.00062 -0.00236
Sb14 0.00160 -0.00140 0.00247
Sb15 0.00462 -0.00229 -0.01023
Sb16 -0.00829 0.00190 -0.00519
Sb17 -0.00336 -0.00819 0.00587
Sb18 -0.00166 0.00070 -0.00372
Sb19 -0.00157 -0.00302 -0.00220
Sb20 0.00096 0.00236 -0.00649
Sb21 0.00194 -0.00224 0.00370
Sb22 -0.00741 -0.08711 -0.06200
Sb23 -0.01926 0.02036 -0.05237
Sb24 0.01275 0.01615 0.00710

O38 moved by 0.01500 0.00000 0.00001; energy -184165.931320
O1 -0.00123 -0.00057 0.00105
O2 0.00000 -0.00023 -0.00228
O3 0.00029 0.00130 0.00266
O4 0.00178 -0.00215 -0.00001
O5 -0.00204 0.00009 -0.00148
O6 -0.00061 -0.00130 0.00087
O7 0.00076 0.00076 -0.00140
O8 0.00001 -0.00041 -0.00123
O9 -0.00985 0.00038 0.00201
O10 -0.00177 -0.00067 -0.00003
O11 -0.00001 -0.00190 -0.00080
O12 -0.00027 -0.00029 -0.00168
O13 0.00324 0.00073 -0.00368
O14 0.01172 -0.00932 0.01331
O15 -0.00257 0.00073 0.00295
O16 -0.00075 0.00039 0.00068
O17 0.00323 -0.00012 0.00230
O18 -0.00259 0.00154 0.00519
O19 -0.00045 -0.00035 0.00014
O20 0.00215 0.00031 0.00455
O21 0.00629 0.00434 0.00264
O22 0.00128 -0.00054 -0.00032
O23 -0.00007 -0.00003 -0.00136
O24 -0.00095 0.00003 0.00071
O25 0.00088 0.00397 0.00039
O26 0.00123 -0.00259 0.00173
O27 0.00369 -0.00035 -0.00027
O28 -0.00140 0.00035 -0.00135
O29 0.00374 0.01166 -0.00154
O30 0.07000 -0.02086 0.01854
O31 0.00428 -0.00138 0.00702
O32 0.01946 -0.01886 -0.02238
O33 -0.00036 -0.00243 -0.00304
O34 0.00109 -0.00084 0.00153
O35 0.01321 0.01809 -0.00702
O36 0.00035 0.00017 -0.00028
O37 -0.00410 0.00354 0.00264
O38 -0.33759 0.00974 0.09389
Zn1 -0.00006 0.00000 -0.00026
Zn2 0.08379 0.01531 0.00401
Sb1 -0.00371 0.00082 0.00322
Sb2 0.00164 0.00014 -0.00186
Sb3 -0.00327 0.00044 0.00326
Sb4 0.00072 0.00122 0.00180
Sb5 0.00416 -0.00594 -0.00498
Sb6 0.00189 0.00179 0.00260
Sb7 -0.00179 0.00135 -0.00145
Sb8 0.00052 -0.00025 0.00238
Sb9 0.00085 -0.00177 -0.00172
Sb10 0.00085 -0.00208 -0.00329
Sb11 0.12676 -0.00685 -0.11352
Sb12 0.00136 0.00061 -0.00013
Sb13 -0.00121 0.00050 -0.00073
Sb14 0.00645 -0.00255 0.00230
Sb15 -0.00838 0.00070 -0.00027
Sb16 -0.01934 0.00349 -0.01157
Sb17 -0.00179 0.00009 -0.00017
Sb18 -0.00028 0.00073 0.00065
Sb19 -0.00521 -0.00494 -0.00350
Sb20 -0.00024 0.00159 -0.00371
Sb21 -0.00345 0.00698 -0.00038
Sb22 0.02890 -0.00931 0.00719
Sb23 0.00821 0.00538 0.00643
Sb24 0.00056 -0.00039 -0.00094

O38 moved by -0.01500 0.00000 -0.00001; energy -184165.931298
O1 0.00229 0.00166 0.00173
O2 -0.00078 0.00051 -0.00200
O3 -0.00069 0.00039 -0.00272
O4 0.00198 0.00044 -0.00497
O5 -0.00214 -0.00076 0.00020
O6 0.00044 0.00014 0.00113
O7 -0.00043 -0.00017 0.00018
O8 -0.00290 0.00060 0.00101
O9 0.00844 0.00067 -0.00676
O10 0.00030 0.00030 0.00152
O11 0.00046 -0.00082 0.00026
O12 -0.00093 0.00027 -0.00004
O13 -0.00516 -0.00078 -0.00174
O14 -0.01022 0.00744 -0.01325
O15 0.00226 -0.00225 -0.00232
O16 -0.00076 0.00069 -0.00157
O17 -0.00048 0.00053 0.00214
O18 0.00124 -0.00365 -0.00821
O19 -0.00064 -0.00091 -0.00011
O20 -0.00372 -0.00044 -0.00331
O21 -0.00654 -0.00408 -0.00126
O22 0.00069 -0.00044 -0.00021
O23 -0.00048 0.00059 0.00002
O24 -0.00207 0.00054 0.00050
O25 0.00057 0.00073 0.00051
O26 -0.00327 0.00412 0.00004
O27 -0.00482 0.00010 0.00087
O28 0.00218 0.00062 0.00238
O29 -0.00506 -0.01363 0.00278
O30 -0.06440 0.01942 -0.01656
O31 -0.00063 0.00194 -0.00252
O32 -0.01994 0.01809 0.02514
O33 0.00011 0.00294 0.00347
O34 0.00184 -0.00111 -0.00257
O35 -0.01391 -0.01720 0.00661
O36 -0.00191 0.00074 -0.00078
O37 0.00401 -0.00433 -0.00062
O38 0.34198 -0.00916 -0.08630
Zn1 0.00266 -0.00063 0.00123
Zn2 -0.09438 -0.01536 -0.00491
Sb1 -0.00011 0.00208 0.00272
Sb2 -0.00051 -0.00195 -0.00265
Sb3 0.00594 0.00175 -0.00090
Sb4 0.00042 -0.00022 0.00061
Sb5 -0.00022 0.00676 0.00350
Sb6 0.00115 -0.00043 -0.00202
Sb7 -0.00274 -0.00081 -0.00233
Sb8 0.00258 -0.00175 -0.00076
Sb9 -0.00330 0.00284 0.00368
Sb10 -0.00156 -0.00081 0.01078
Sb11 -0.12422 0.00828 0.10689
Sb12 0.00036 0.00192 0.00149
Sb13 0.00087 -0.00435 -0.00058
Sb14 -0.00345 0.00329 -0.00311
Sb15 0.00916 -0.00010 -0.00477
Sb16 0.01879 -0.00212 0.01011
Sb17 -0.00293 -0.00108 0.00406
Sb18 0.00266 -0.00009 -0.00269
Sb19 0.00697 0.00283 0.00181
Sb20 0.00190 -0.00019 0.00017
Sb21 0.00585 -0.00738 0.00088
Sb22 -0.03345 0.00742 -0.00932
Sb23 -0.00895 -0.00456 -0.00571
Sb24 -0.00040 0.00090 -0.00087

O38 moved by 0.00132 0.01494 0.00000; energy -184165.933410
O1 -0.00004 0.00055 0.00166
O2 -0.00042 0.00039 -0.00192
O3 0.00058 0.00137 0.00126
O4 0.00205 -0.00027 -0.00377
O5 -0.00026 0.00035 -0.00277
O6 0.00008 0.00035 0.00067
O7 0.00025 -0.00005 -0.00036
O8 -0.00232 0.00053 0.00033
O9 0.00132 0.00417 -0.01721
O10 -0.00066 0.00132 0.00097
O11 0.00020 -0.00153 0.00013
O12 -0.00064 -0.00019 -0.00061
O13 -0.00214 -0.00089 -0.00202
O14 -0.00083 -0.00188 -0.00164
O15 0.00070 0.00452 0.00336
O16 -0.00009 0.00001 -0.00084
O17 0.00162 0.00155 0.00227
O18 -0.00037 -0.00258 0.00286
O19 -0.00097 -0.00122 0.00099
O20 -0.00300 0.00060 0.00015
O21 -0.00208 -0.00220 -0.00032
O22 0.00089 0.00005 -0.00134
O23 -0.00022 0.00191 -0.00144
O24 -0.00207 0.00139 0.00087
O25 0.00157 0.00486 0.00077
O26 -0.00129 0.00189 0.00094
O27 0.00017 -0.00019 -0.00007
O28 0.00502 0.00101 0.00524
O29 0.00909 0.00224 -0.00784
O30 0.00379 -0.00874 0.00293
O31 -0.01334 -0.00120 -0.00191
O32 -0.00952 0.00073 0.00860
O33 -0.00379 0.00135 0.00680
O34 0.00199 -0.00187 -0.00510
O35 0.00649 0.00893 -0.00395
O36 -0.00127 0.00117 -0.00186
O37 0.00335 -0.00632 0.01085
O38 -0.02030 -0.05734 0.03210
Zn1 0.00091 -0.00110 0.00032
Zn2 0.02169 0.00631 0.00085
Sb1 -0.00320 0.00134 0.00482
Sb2 0.00084 -0.00496 -0.00202
Sb3 0.00194 0.00167 0.00043
Sb4 0.00057 0.00072 0.00082
Sb5 0.00045 -0.00462 -0.00162
Sb6 0.00183 0.00092 0.00018
Sb7 -0.00121 -0.00213 -0.00233
Sb8 0.00168 -0.00372 -0.00070
Sb9 -0.00116 -0.00017 -0.00240
Sb10 0.00177 0.00317 0.00503
Sb11 -0.00561 0.02497 0.00370
Sb12 0.00087 0.00411 -0.00092
Sb13 0.00028 -0.00369 -0.00100
Sb14 0.00020 -0.00676 0.00275
Sb15 0.00405 0.00168 -0.00235
Sb16 0.00170 0.00150 -0.00422
Sb17 -0.00278 -0.00179 0.00430
Sb18 0.00119 -0.00106 0.00082
Sb19 -0.00276 -0.00369 -0.00323
Sb20 0.00295 -0.00126 0.00252
Sb21 0.00289 -0.00130 0.00152
Sb22 -0.00048 0.03720 -0.01918
Sb23 -0.00032 -0.00324 -0.01437
Sb24 -0.00189 0.00107 -0.00251

O38 moved by -0.00132 -0.01494 0.00000; energy -184165.933435
O1 0.00110 0.00055 0.00112
O2 -0.00036 -0.00011 -0.00236
O3 -0.00100 0.00034 -0.00134
O4 0.00170 -0.00147 -0.00117
O5 -0.00392 -0.00103 0.00149
O6 -0.00022 -0.00149 0.00134
O7 0.00008 0.00062 -0.00083
O8 -0.00061 -0.00034 -0.00055
O9 -0.00272 -0.00314 0.01215
O10 -0.00076 -0.00168 0.00058
O11 0.00027 -0.00119 -0.00065
O12 -0.00055 0.00020 -0.00108
O13 0.00019 0.00085 -0.00336
O14 0.00260 -0.00020 0.00201
O15 -0.00108 -0.00620 -0.00281
O16 -0.00142 0.00106 0.00000
O17 0.00114 -0.00114 0.00217
O18 -0.00099 0.00056 -0.00587
O19 -0.00012 -0.00003 -0.00094
O20 0.00144 -0.00075 0.00099
O21 0.00174 0.00240 0.00164
O22 0.00106 -0.00103 0.00082
O23 -0.00034 -0.00134 0.00010
O24 -0.00091 -0.00082 0.00032
O25 -0.00011 -0.00019 0.00013
O26 -0.00073 -0.00037 0.00084
O27 -0.00128 -0.00009 0.00065
O28 -0.00413 -0.00004 -0.00412
O29 -0.01026 -0.00425 0.00901
O30 -0.00111 0.00798 -0.00171
O31 0.01728 0.00181 0.00630
O32 0.00931 -0.00196 -0.00632
O33 0.00339 -0.00086 -0.00621
O34 0.00094 -0.00009 0.00417
O35 -0.00709 -0.00780 0.00345
O36 -0.00030 -0.00026 0.00080
O37 -0.00344 0.00570 -0.00863
O38 0.02082 0.05518 -0.03122
Zn1 0.00171 0.00047 0.00063
Zn2 -0.02164 -0.00453 -0.00177
Sb1 -0.00062 0.00158 0.00111
Sb2 0.00020 0.00317 -0.00251
Sb3 0.00075 0.00050 0.00186
Sb4 0.00057 0.00027 0.00158
Sb5 0.00358 0.00541 0.00011
Sb6 0.00119 0.00044 0.00034
Sb7 -0.00336 0.00267 -0.00145
Sb8 0.00145 0.00168 0.00228
Sb9 -0.00128 0.00119 0.00441
Sb10 -0.00243 -0.00607 0.00237
Sb11 0.00337 -0.02336 -0.00192
Sb12 0.00088 -0.00158 0.00221
Sb13 -0.00064 -0.00019 -0.00030
Sb14 0.00276 0.00749 -0.00354
Sb15 -0.00323 -0.00104 -0.00266
Sb16 -0.00203 -0.00021 0.00308
Sb17 -0.00192 0.00083 -0.00047
Sb18 0.00125 0.00169 -0.00286
Sb19 0.00450 0.00161 0.00154
Sb20 -0.00132 0.00265 -0.00605
Sb21 -0.00049 0.00099 -0.00099
Sb22 -0.00452 -0.03860 0.01654
Sb23 -0.00026 0.00411 0.01484
Sb24 0.00197 -0.00055 0.00067

O38 moved by 0.00378 0.00517 0.01356; energy -184165.932609
O1 -0.00082 0.00209 0.00159
O2 -0.00025 0.00086 -0.00193
O3 0.00086 0.00182 -0.00163
O4 0.00158 -0.00228 -0.00104
O5 -0.00536 -0.00162 0.00226
O6 0.00086 -0.00187 0.00258
O7 0.00042 -0.00191 0.00179
O8 -0.00388 0.00045 0.00247
O9 -0.00088 -0.01328 0.01253
O10 0.00231 0.00032 0.00472
O11 0.00157 -0.00096 0.00227
O12 0.00034 0.00124 0.00210
O13 -0.00162 0.00118 0.00012
O14 0.00845 -0.00794 0.00290
O15 0.00078 0.00305 -0.00187
O16 -0.00043 -0.00075 0.00376
O17 0.00018 -0.00050 0.00014
O18 0.00141 0.00526 0.00994
O19 -0.00005 0.00024 0.00307
O20 0.00339 -0.00136 0.00319
O21 0.00128 0.00132 -0.00036
O22 0.00112 -0.00143 0.00251
O23 -0.00045 -0.00024 -0.00052
O24 0.00011 -0.00079 -0.00041
O25 -0.00150 0.00073 -0.00124
O26 -0.00236 0.00227 -0.00076
O27 0.00018 -0.00122 -0.00097
O28 0.00325 0.00168 0.00266
O29 -0.00178 -0.01223 -0.00922
O30 0.03006 -0.00869 -0.00590
O31 0.02219 0.00265 0.00951
O32 -0.01342 0.00562 0.00607
O33 -0.00283 0.00224 0.00562
O34 0.00076 -0.00218 0.00676
O35 0.00277 0.00237 -0.00522
O36 0.00062 -0.00092 0.00288
O37 0.00302 0.00708 0.02234
O38 -0.00345 0.00373 -0.18560
Zn1 0.00128 -0.00057 -0.00060
Zn2 0.02368 0.00605 0.01076
Sb1 0.00006 0.00347 -0.00060
Sb2 -0.00232 0.00186 -0.00393
Sb3 0.00091 0.00122 -0.00402
Sb4 0.00044 -0.00128 -0.00200
Sb5 0.00044 -0.00111 0.00358
Sb6 -0.00017 0.00015 -0.00645
Sb7 -0.00022 -0.00032 0.00117
Sb8 0.00307 -0.00248 -0.00324
Sb9 -0.00177 -0.00578 0.00083
Sb10 -0.00630 -0.00096 -0.00200
Sb11 -0.05899 0.01691 0.11400
Sb12 0.00291 0.00152 -0.00760
Sb13 -0.00081 -0.00117 0.00133
Sb14 0.00639 0.00987 -0.00061
Sb15 0.00253 -0.00080 -0.00349
Sb16 -0.00979 0.00159 0.00059
Sb17 -0.00214 0.00275 -0.00358
Sb18 0.00078 0.00188 -0.00339
Sb19 0.00459 0.00034 0.00514
Sb20 -0.00290 0.00425 -0.00933
Sb21 -0.00072 0.00553 0.00427
Sb22 -0.00851 -0.01533 0.02221
Sb23 0.00403 -0.01050 -0.00445
Sb24 -0.00488 -0.00317 -0.00567

O38 moved by -0.00378 -0.00517 -0.01356; energy -184165.932589
O1 0.00189 -0.00099 0.00121
O2 -0.00053 -0.00057 -0.00235
O3 -0.00127 -0.00011 0.00159
O4 0.00217 0.00054 -0.00389
O5 0.00119 0.00095 -0.00354
O6 -0.00100 0.00074 -0.00057
O7 -0.00009 0.00249 -0.00299
O8 0.00097 -0.00026 -0.00270
O9 -0.00046 0.01461 -0.01766
O10 -0.00374 -0.00068 -0.00318
O11 -0.00110 -0.00177 -0.00280
O12 -0.00153 -0.00125 -0.00380
O13 -0.00033 -0.00121 -0.00551
O14 -0.00672 0.00592 -0.00251
O15 -0.00113 -0.00462 0.00254
O16 -0.00108 0.00181 -0.00459
O17 0.00259 0.00090 0.00430
O18 -0.00290 -0.00752 -0.01335
O19 -0.00102 -0.00149 -0.00300
O20 -0.00496 0.00121 -0.00204
O21 -0.00162 -0.00112 0.00169
O22 0.00082 0.00045 -0.00304
O23 -0.00011 0.00081 -0.00084
O24 -0.00308 0.00135 0.00159
O25 0.00298 0.00394 0.00215
O26 0.00034 -0.00074 0.00254
O27 -0.00130 0.00094 0.00157
O28 -0.00242 -0.00069 -0.00162
O29 0.00031 0.01013 0.01064
O30 -0.02694 0.00772 0.00702
O31 -0.01830 -0.00198 -0.00511
O32 0.01305 -0.00675 -0.00385
O33 0.00249 -0.00176 -0.00513
O34 0.00217 0.00020 -0.00773
O35 -0.00319 -0.00109 0.00466
O36 -0.00219 0.00182 -0.00395
O37 -0.00292 -0.00762 -0.01936
O38 -0.00205 -0.00464 0.18812
Zn1 0.00133 -0.00006 0.00155
Zn2 -0.02412 -0.00455 -0.01120
Sb1 -0.00388 -0.00056 0.00652
Sb2 0.00337 -0.00363 -0.00060
Sb3 0.00174 0.00095 0.00635
Sb4 0.00070 0.00228 0.00440
Sb5 0.00360 0.00185 -0.00512
Sb6 0.00318 0.00120 0.00700
Sb7 -0.00433 0.00086 -0.00496
Sb8 0.00005 0.00046 0.00485
Sb9 -0.00069 0.00690 0.00108
Sb10 0.00570 -0.00201 0.00942
Sb11 0.06188 -0.01491 -0.11652
Sb12 -0.00113 0.00106 0.00882
Sb13 0.00044 -0.00271 -0.00262
Sb14 -0.00349 -0.00912 -0.00026
Sb15 -0.00174 0.00144 -0.00154
Sb16 0.00940 -0.00028 -0.00181
Sb17 -0.00255 -0.00371 0.00742
Sb18 0.00166 -0.00125 0.00138
Sb19 -0.00282 -0.00240 -0.00680
Sb20 0.00453 -0.00285 0.00581
Sb21 0.00309 -0.00584 -0.00378
Sb22 0.00477 0.01235 -0.02290
Sb23 -0.00457 0.01122 0.00513
Sb24 0.00492 0.00361 0.00382

Zn1 moved by 0.01500 0.00000 0.00001; energy -184165.932163
O1 -0.01967 0.00126 -0.00022
O2 0.09975 -0.04436 -0.00551
O3 0.05713 0.05097 0.04553
O4 0.00979 -0.01521 -0.00703
O5 -0.00601 -0.00005 0.00017
O6 -0.00085 -0.00063 0.00094
O7 0.00063 -0.00114 -0.00192
O8 -0.00025 0.00028 -0.00081
O9 -0.00209 0.00049 -0.00256
O10 -0.00220 -0.00027 -0.00030
O11 -0.00373 0.00343 -0.00193
O12 -0.00132 0.00563 -0.00369
O13 0.00356 -0.00177 -0.00293
O14 0.00133 -0.00112 0.00023
O15 -0.01038 -0.00121 -0.00057
O16 0.00942 -0.00065 -0.02354
O17 0.00213 -0.00280 0.01149
O18 -0.00214 -0.00528 -0.00123
O19 -0.00261 -0.00184 0.00174
O20 -0.00010 0.00014 0.00042
O21 0.00061 0.00014 0.00079
O22 0.00536 0.00049 -0.00029
O23 0.00040 0.00057 -0.00213
O24 -0.00234 0.00038 0.00290
O25 -0.00463 -0.00426 0.00102
O26 0.00021 -0.00122 0.00156
O27 0.00344 -0.00101 0.00062
O28 -0.00046 0.00011 0.00028
O29 -0.00269 -0.00210 -0.00022
O30 0.00070 -0.00023 0.00132
O31 0.00125 0.00036 0.00164
O32 0.00036 -0.00094 -0.00009
O33 0.00045 -0.00024 -0.00024
O34 0.00020 -0.00005 0.00269
O35 0.00046 -0.00485 -0.00419
O36 -0.00059 0.00023 -0.00343
O37 -0.00116 0.00011 0.00221
O38 -0.00135 -0.00100 0.00165
Zn1 -0.22579 0.02543 -0.01553
Zn2 0.00073 0.00335 -0.00033
Sb1 -0.00065 0.00604 0.00769
Sb2 0.00227 -0.00131 -0.00298
Sb3 -0.00504 -0.00482 0.00167
Sb4 0.02069 -0.01004 0.02045
Sb5 0.00960 0.00312 0.01688
Sb6 0.00360 -0.00171 0.00231
Sb7 0.02753 0.00030 -0.01960
Sb8 -0.00020 -0.00124 0.00238
Sb9 0.03277 0.01090 -0.00436
Sb10 -0.00148 -0.00001 0.00272
Sb11 0.00260 0.00093 0.00029
Sb12 0.00223 0.00517 -0.00652
Sb13 -0.00339 -0.00235 -0.00548
Sb14 0.00742 0.00035 -0.00023
Sb15 -0.00129 0.00105 -0.00179
Sb16 -0.00177 0.00058 -0.00126
Sb17 -0.00148 -0.01274 -0.00978
Sb18 -0.00131 0.00060 0.00040
Sb19 0.00216 0.00455 -0.00199
Sb20 0.00204 0.00058 -0.00059
Sb21 -0.00627 -0.00154 0.00426
Sb22 -0.00070 -0.00139 -0.00272
Sb23 0.00018 0.00042 0.00084
Sb24 0.00295 0.00141 -0.00116

Zn1 moved by -0.01500 0.00000 -0.00001; energy -184165.932083
O1 0.02050 -0.00019 0.00297
O2 -0.11073 0.04995 0.00148
O3 -0.05439 -0.04591 -0.04203
O4 -0.00641 0.01398 0.00206
O5 0.00183 -0.00061 -0.00144
O6 0.00070 -0.00052 0.00106
O7 -0.00031 0.00176 0.00071
O8 -0.00266 -0.00009 0.00058
O9 0.00069 0.00059 -0.00229
O10 0.00077 -0.00010 0.00182
O11 0.00420 -0.00619 0.00141
O12 0.00013 -0.00565 0.00197
O13 -0.00547 0.00176 -0.00247
O14 0.00041 -0.00092 0.00009
O15 0.01013 -0.00036 0.00119
O16 -0.01131 0.00162 0.02230
O17 0.00059 0.00319 -0.00707
O18 0.00081 0.00318 -0.00177
O19 0.00156 0.00061 -0.00171
O20 -0.00145 -0.00030 0.00075
O21 -0.00094 0.00009 0.00055
O22 -0.00344 -0.00150 -0.00024
O23 -0.00096 -0.00001 0.00078
O24 -0.00064 0.00018 -0.00171
O25 0.00610 0.00895 -0.00014
O26 -0.00224 0.00275 0.00022
O27 -0.00459 0.00075 -0.00003
O28 0.00126 0.00085 0.00076
O29 0.00129 0.00003 0.00157
O30 0.00227 -0.00064 -0.00004
O31 0.00271 0.00027 0.00280
O32 -0.00053 -0.00022 0.00240
O33 -0.00075 0.00073 0.00069
O34 0.00274 -0.00193 -0.00371
O35 -0.00097 0.00599 0.00368
O36 -0.00097 0.00068 0.00239
O37 0.00109 -0.00082 -0.00010
O38 0.00137 -0.00043 0.00074
Zn1 0.23657 -0.03566 0.01310
Zn2 -0.00104 -0.00202 -0.00069
Sb1 -0.00315 -0.00317 -0.00181
Sb2 -0.00119 -0.00046 -0.00153
Sb3 0.00778 0.00697 0.00069
Sb4 -0.01971 0.01117 -0.01816
Sb5 -0.00558 -0.00225 -0.01833
Sb6 -0.00057 0.00309 -0.00176
Sb7 -0.03246 0.00044 0.01596
Sb8 0.00333 -0.00077 -0.00077
Sb9 -0.03488 -0.00964 0.00636
Sb10 0.00077 -0.00289 0.00469
Sb11 -0.00384 0.00053 0.00034
Sb12 -0.00050 -0.00270 0.00790
Sb13 0.00303 -0.00152 0.00419
Sb14 -0.00447 0.00033 -0.00059
Sb15 0.00211 -0.00044 -0.00326
Sb16 0.00134 0.00074 0.00006
Sb17 -0.00333 0.01181 0.01360
Sb18 0.00375 0.00005 -0.00243
Sb19 -0.00039 -0.00666 0.00033
Sb20 -0.00043 0.00084 -0.00300
Sb21 0.00866 0.00131 -0.00381
Sb22 -0.00450 -0.00008 -0.00055
Sb23 -0.00082 0.00038 -0.00015
Sb24 -0.00285 -0.00091 -0.00066

Zn1 moved by 0.00132 0.01494 0.00000; energy -184165.932853
O1 0.00064 -0.00062 0.00110
O2 -0.04123 0.01915 -0.00481
O3 0.04615 0.03823 0.03105
O4 -0.00257 0.04403 0.00429
O5 -0.00553 -0.00084 -0.00051
O6 0.00028 -0.00071 0.00060
O7 0.00056 -0.00590 0.00116
O8 -0.00174 -0.00009 0.00055
O9 0.00001 -0.00160 -0.00252
O10 -0.00006 -0.00049 0.00129
O11 0.00114 -0.00334 0.00098
O12 0.00073 -0.00201 0.00034
O13 -0.00357 -0.00784 -0.00191
O14 0.00239 -0.01079 -0.00162
O15 -0.00633 -0.00127 -0.00080
O16 -0.00235 0.01063 0.00026
O17 -0.00075 0.00492 0.00454
O18 -0.00049 -0.00621 -0.00040
O19 -0.00006 -0.00028 0.00084
O20 -0.00157 -0.00003 -0.00106
O21 -0.00068 -0.00141 0.00079
O22 -0.00130 -0.00042 -0.00484
O23 -0.00009 -0.00056 -0.00213
O24 -0.00153 0.00093 0.00069
O25 0.00138 0.00706 0.00015
O26 -0.00206 0.00171 0.00297
O27 -0.00879 -0.00212 0.00296
O28 0.00068 0.00024 0.00109
O29 -0.00142 -0.00230 0.00054
O30 0.00180 -0.00107 0.00049
O31 0.00185 0.00006 0.00128
O32 0.00103 -0.00232 0.00353
O33 -0.00011 0.00076 0.00060
O34 -0.00066 0.00378 -0.00234
O35 0.00009 -0.00416 -0.00309
O36 -0.00192 0.00058 -0.00393
O37 0.00033 -0.00053 0.00064
O38 0.00021 -0.00155 0.00118
Zn1 0.00940 -0.13386 -0.04528
Zn2 -0.00054 0.00504 -0.00190
Sb1 0.00711 0.00756 0.00903
Sb2 0.00035 -0.00012 -0.00161
Sb3 -0.00233 0.01315 -0.00005
Sb4 -0.00493 0.00185 -0.00696
Sb5 0.00589 0.00117 0.01311
Sb6 0.00061 0.00295 -0.00104
Sb7 -0.00526 -0.00641 0.00626
Sb8 0.00185 -0.00070 0.00042
Sb9 0.01529 0.00480 -0.00425
Sb10 0.00123 0.00786 0.00648
Sb11 -0.00071 0.00397 0.00038
Sb12 0.00138 -0.00034 -0.00174
Sb13 -0.00134 -0.00435 -0.00230
Sb14 -0.00048 -0.00022 -0.00223
Sb15 0.00101 0.00105 -0.00404
Sb16 -0.00061 0.00261 0.00111
Sb17 -0.01295 -0.00347 0.03299
Sb18 0.00264 -0.00007 0.00295
Sb19 0.00582 -0.00334 -0.00307
Sb20 0.00129 -0.00032 -0.00059
Sb21 0.00505 0.02732 -0.02867
Sb22 -0.00252 0.00010 -0.00053
Sb23 -0.00138 -0.00041 -0.00047
Sb24 -0.00032 0.00054 -0.00197

Zn1 moved by -0.00132 -0.01494 0.00000; energy -184165.932824
O1 0.00040 0.00170 0.00168
O2 0.04034 -0.01959 0.00033
O3 -0.04417 -0.03599 -0.02949
O4 0.00792 -0.05247 -0.00989
O5 0.00139 0.00016 -0.00077
O6 -0.00043 -0.00044 0.00141
O7 -0.00023 0.00646 -0.00235
O8 -0.00116 0.00027 -0.00077
O9 -0.00142 0.00264 -0.00234
O10 -0.00138 0.00012 0.00024
O11 -0.00069 0.00064 -0.00152
O12 -0.00189 0.00203 -0.00203
O13 0.00162 0.00769 -0.00348
O14 -0.00067 0.00871 0.00197
O15 0.00603 -0.00029 0.00145
O16 0.00056 -0.00940 -0.00057
O17 0.00346 -0.00455 -0.00004
O18 -0.00088 0.00418 -0.00259
O19 -0.00098 -0.00095 -0.00082
O20 0.00003 -0.00012 0.00223
O21 0.00035 0.00164 0.00054
O22 0.00323 -0.00058 0.00434
O23 -0.00046 0.00112 0.00079
O24 -0.00146 -0.00038 0.00051
O25 0.00007 -0.00241 0.00075
O26 0.00005 -0.00021 -0.00121
O27 0.00772 0.00186 -0.00241
O28 0.00012 0.00072 -0.00006
O29 0.00002 0.00021 0.00080
O30 0.00117 0.00020 0.00079
O31 0.00211 0.00057 0.00316
O32 -0.00121 0.00117 -0.00125
O33 -0.00019 -0.00027 -0.00014
O34 0.00362 -0.00579 0.00135
O35 -0.00061 0.00531 0.00259
O36 0.00037 0.00032 0.00290
O37 -0.00040 -0.00018 0.00146
O38 -0.00018 0.00012 0.00121
Zn1 -0.01063 0.14052 0.04481
Zn2 0.00023 -0.00372 0.00088
Sb1 -0.01101 -0.00467 -0.00317
Sb2 0.00073 -0.00165 -0.00290
Sb3 0.00493 -0.01088 0.00237
Sb4 0.00610 -0.00092 0.00941
Sb5 -0.00191 -0.00036 -0.01467
Sb6 0.00239 -0.00160 0.00158
Sb7 0.00077 0.00695 -0.01007
Sb8 0.00126 -0.00131 0.00117
Sb9 -0.01771 -0.00381 0.00622
Sb10 -0.00182 -0.01071 0.00097
Sb11 -0.00053 -0.00251 0.00025
Sb12 0.00033 0.00278 0.00316
Sb13 0.00097 0.00048 0.00097
Sb14 0.00343 0.00095 0.00143
Sb15 -0.00021 -0.00044 -0.00099
Sb16 0.00017 -0.00129 -0.00229
Sb17 0.00839 0.00258 -0.02940
Sb18 -0.00022 0.00072 -0.00499
Sb19 -0.00409 0.00131 0.00142
Sb20 0.00031 0.00174 -0.00298
Sb21 -0.00259 -0.02806 0.02942
Sb22 -0.00267 -0.00156 -0.00274
Sb23 0.00076 0.00121 0.00117
Sb24 0.00042 -0.00004 0.00016

Zn1 moved by 0.00378 0.00517 0.01356; energy -184165.932537
O1 -0.00521 0.00070 0.00340
O2 0.01007 -0.00728 0.00574
O3 0.06001 0.05174 0.05491
O4 -0.00224 0.02045 0.01362
O5 -0.00683 -0.00037 0.00073
O6 0.00001 -0.00124 -0.00006
O7 0.00020 -0.00421 0.00069
O8 -0.00182 0.00029 -0.00101
O9 0.00003 -0.00008 -0.00147
O10 -0.00067 0.00074 0.00039
O11 -0.00033 -0.00045 0.00003
O12 -0.00113 0.00040 0.00021
O13 -0.00047 -0.00134 -0.00026
O14 0.00136 -0.00360 0.00217
O15 -0.01098 -0.00125 0.00138
O16 -0.01791 0.00243 0.04914
O17 0.00734 0.00493 -0.00316
O18 -0.00132 -0.00704 0.00084
O19 0.00513 0.00244 -0.00157
O20 -0.00206 -0.00024 -0.00210
O21 -0.00032 -0.00094 -0.00034
O22 -0.00356 -0.00363 -0.00446
O23 -0.00044 -0.00081 -0.00358
O24 0.00185 -0.00012 -0.00173
O25 0.00121 0.00357 0.00163
O26 -0.00168 0.00333 0.00016
O27 -0.00244 -0.00026 0.00284
O28 -0.00018 0.00096 -0.00075
O29 -0.00018 -0.00129 0.00176
O30 0.00256 -0.00067 -0.00016
O31 0.00230 -0.00016 -0.00008
O32 -0.00016 -0.00157 0.00044
O33 -0.00073 0.00107 -0.00151
O34 0.00409 -0.00399 -0.00888
O35 0.00019 -0.00641 -0.00492
O36 -0.00221 0.00050 -0.00296
O37 0.00134 -0.00043 -0.00344
O38 -0.00089 -0.00115 0.00044
Zn1 -0.06447 -0.08208 -0.14647
Zn2 0.00083 0.00500 -0.00080
Sb1 0.00616 0.00750 0.00453
Sb2 -0.00008 -0.00007 0.00028
Sb3 -0.00102 0.00409 -0.00260
Sb4 0.00773 -0.00352 -0.00192
Sb5 0.01423 0.00515 0.02352
Sb6 0.00132 0.00077 0.00028
Sb7 -0.00541 0.00184 -0.00559
Sb8 0.00246 -0.00153 0.00213
Sb9 0.02244 0.00579 -0.01466
Sb10 -0.00148 0.00282 0.00097
Sb11 0.00007 0.00238 0.00031
Sb12 -0.00394 -0.00904 0.02105
Sb13 -0.00110 -0.00366 0.00563
Sb14 0.00138 -0.00095 -0.00366
Sb15 0.00144 0.00018 -0.00067
Sb16 -0.00226 0.00253 0.00208
Sb17 -0.01600 0.02570 0.01799
Sb18 0.00477 0.00093 0.00539
Sb19 -0.00061 -0.00537 -0.00288
Sb20 0.00054 0.00066 0.00023
Sb21 0.00283 -0.00190 -0.01014
Sb22 -0.00248 0.00028 0.00232
Sb23 0.00034 -0.00123 0.00310
Sb24 -0.00157 -0.00133 0.00147

Zn1 moved by -0.00378 -0.00517 -0.01356; energy -184165.932530
O1 0.00621 0.00038 -0.00064
O2 -0.00954 0.00695 -0.00983
O3 -0.05441 -0.04626 -0.05155
O4 0.00624 -0.02291 -0.01836
O5 0.00269 -0.00030 -0.00201
O6 -0.00016 0.00009 0.00206
O7 0.00012 0.00483 -0.00191
O8 -0.00108 -0.00010 0.00077
O9 -0.00142 0.00114 -0.00338
O10 -0.00078 -0.00111 0.00112
O11 0.00079 -0.00229 -0.00056
O12 -0.00007 -0.00038 -0.00195
O13 -0.00144 0.00133 -0.00514
O14 0.00039 0.00152 -0.00182
O15 0.01072 -0.00032 -0.00071
O16 0.01858 -0.00111 -0.05453
O17 -0.00449 -0.00447 0.00759
O18 -0.00002 0.00497 -0.00383
O19 -0.00621 -0.00369 0.00161
O20 0.00052 0.00009 0.00327
O21 -0.00001 0.00116 0.00169
O22 0.00551 0.00267 0.00396
O23 -0.00011 0.00137 0.00222
O24 -0.00482 0.00067 0.00292
O25 0.00025 0.00109 -0.00071
O26 -0.00034 -0.00179 0.00162
O27 0.00129 -0.00001 -0.00224
O28 0.00099 0.00000 0.00179
O29 -0.00122 -0.00080 -0.00040
O30 0.00042 -0.00020 0.00145
O31 0.00166 0.00078 0.00451
O32 -0.00001 0.00041 0.00187
O33 0.00043 -0.00058 0.00197
O34 -0.00114 0.00202 0.00786
O35 -0.00071 0.00754 0.00442
O36 0.00065 0.00040 0.00190
O37 -0.00142 -0.00028 0.00557
O38 0.00092 -0.00029 0.00196
Zn1 0.05658 0.07885 0.14857
Zn2 -0.00114 -0.00365 -0.00024
Sb1 -0.01004 -0.00465 0.00140
Sb2 0.00116 -0.00170 -0.00478
Sb3 0.00374 -0.00199 0.00495
Sb4 -0.00658 0.00458 0.00440
Sb5 -0.00999 -0.00421 -0.02491
Sb6 0.00171 0.00060 0.00028
Sb7 0.00088 -0.00130 0.00169
Sb8 0.00065 -0.00049 -0.00051
Sb9 -0.02483 -0.00474 0.01657
Sb10 0.00079 -0.00569 0.00647
Sb11 -0.00131 -0.00092 0.00030
Sb12 0.00571 0.01156 -0.01982
Sb13 0.00073 -0.00023 -0.00688
Sb14 0.00155 0.00167 0.00286
Sb15 -0.00063 0.00042 -0.00439
Sb16 0.00181 -0.00120 -0.00327
Sb17 0.01162 -0.02699 -0.01436
Sb18 -0.00236 -0.00028 -0.00745
Sb19 0.00235 0.00326 0.00116
Sb20 0.00107 0.00075 -0.00380
Sb21 -0.00042 0.00170 0.01045
Sb22 -0.00272 -0.00175 -0.00560
Sb23 -0.00098 0.00203 -0.00241
Sb24 0.00169 0.00184 -0.00329

Zn2 moved by 0.01500 0.00000 0.00001; energy -184165.932740
O1 0.00059 0.00115 0.00148
O2 -0.00124 0.00025 -0.00203
O3 0.00122 0.00021 -0.00349
O4 0.00209 0.00139 -0.00591
O5 -0.00371 -0.00076 0.00043
O6 -0.00050 -0.00073 0.00102
O7 -0.00044 0.00094 -0.00110
O8 -0.00209 0.00025 0.00067
O9 0.00265 -0.00324 0.00300
O10 -0.00085 0.00003 0.00036
O11 -0.00022 -0.00101 -0.00029
O12 -0.00174 -0.00046 -0.00170
O13 -0.00241 -0.00025 -0.00336
O14 0.01312 -0.00540 0.00304
O15 0.00258 0.00236 -0.00078
O16 -0.00048 0.00101 -0.00207
O17 -0.00061 0.00096 0.00223
O18 0.00244 -0.00072 0.00409
O19 -0.00062 -0.00085 -0.00039
O20 -0.00233 -0.00051 0.00195
O21 -0.00921 0.00078 0.00857
O22 0.00124 -0.00057 -0.00013
O23 -0.00021 -0.00019 0.00012
O24 -0.00297 0.00059 0.00101
O25 -0.00055 0.00172 -0.00025
O26 -0.00156 0.00180 0.00100
O27 -0.00399 0.00142 0.00056
O28 -0.00043 0.00003 0.00012
O29 -0.00396 -0.00779 0.00058
O30 -0.01338 0.00280 -0.00247
O31 -0.00736 0.00024 0.00060
O32 0.01182 0.00615 0.00440
O33 0.00183 0.00116 -0.00113
O34 0.00179 -0.00080 -0.00297
O35 0.01226 0.02481 -0.01544
O36 -0.00152 0.00051 -0.00022
O37 0.00051 -0.00481 -0.00325
O38 0.09419 0.01380 -0.00257
Zn1 0.00220 -0.00079 0.00150
Zn2 -0.15063 -0.03358 -0.00178
Sb1 0.00011 0.00128 0.00320
Sb2 0.00163 -0.00181 -0.00212
Sb3 0.00651 0.00166 0.00354
Sb4 0.00132 0.00039 0.00100
Sb5 -0.00387 0.00232 0.00509
Sb6 0.00226 0.00009 -0.00085
Sb7 -0.00047 -0.00076 -0.00184
Sb8 0.00173 -0.00038 0.00085
Sb9 -0.00399 -0.00182 0.00138
Sb10 -0.01071 0.00400 0.00689
Sb11 0.02069 0.00543 -0.02111
Sb12 -0.00009 0.00143 0.00301
Sb13 0.00142 -0.00204 -0.00126
Sb14 0.00207 0.00482 -0.00218
Sb15 -0.00350 -0.00864 -0.01165
Sb16 0.01880 0.00645 -0.00327
Sb17 -0.00348 -0.00133 0.00464
Sb18 0.00038 0.00065 -0.00330
Sb19 0.00690 -0.00063 0.00084
Sb20 0.00278 0.00012 -0.00135
Sb21 0.00297 -0.01532 0.00254
Sb22 0.02202 -0.00660 0.02465
Sb23 -0.00460 0.00795 0.00587
Sb24 0.00160 0.00085 -0.00003

Zn2 moved by -0.01500 0.00000 -0.00001; energy -184165.932801
O1 0.00047 -0.00007 0.00131
O2 0.00045 0.00003 -0.00225
O3 -0.00164 0.00148 0.00340
O4 0.00167 -0.00309 0.00092
O5 -0.00048 0.00009 -0.00171
O6 0.00034 -0.00041 0.00097
O7 0.00076 -0.00036 -0.00010
O8 -0.00082 -0.00007 -0.00090
O9 -0.00404 0.00427 -0.00780
O10 -0.00059 -0.00040 0.00115
O11 0.00067 -0.00171 -0.00024
O12 0.00055 0.00046 0.00000
O13 0.00047 0.00020 -0.00205
O14 -0.01141 0.00361 -0.00292
O15 -0.00287 -0.00389 0.00139
O16 -0.00103 0.00007 0.00120
O17 0.00336 -0.00054 0.00221
O18 -0.00375 -0.00136 -0.00710
O19 -0.00046 -0.00040 0.00041
O20 0.00074 0.00038 -0.00082
O21 0.00900 -0.00061 -0.00746
O22 0.00072 -0.00042 -0.00039
O23 -0.00035 0.00074 -0.00146
O24 -0.00003 -0.00003 0.00018
O25 0.00201 0.00296 0.00117
O26 -0.00048 -0.00027 0.00077
O27 0.00283 -0.00171 0.00005
O28 0.00124 0.00093 0.00093
O29 0.00256 0.00569 0.00077
O30 0.01649 -0.00370 0.00381
O31 0.01127 0.00039 0.00379
O32 -0.01221 -0.00763 -0.00234
O33 -0.00212 -0.00063 0.00163
O34 0.00115 -0.00115 0.00199
O35 -0.01226 -0.02328 0.01483
O36 -0.00006 0.00040 -0.00085
O37 -0.00058 0.00405 0.00536
O38 -0.08400 -0.01398 0.00465
Zn1 0.00042 0.00015 -0.00054
Zn2 0.13901 0.03337 0.00147
Sb1 -0.00392 0.00163 0.00273
Sb2 -0.00055 0.00003 -0.00239
Sb3 -0.00380 0.00052 -0.00123
Sb4 -0.00018 0.00061 0.00141
Sb5 0.00783 -0.00139 -0.00656
Sb6 0.00077 0.00127 0.00141
Sb7 -0.00409 0.00130 -0.00197
Sb8 0.00139 -0.00162 0.00076
Sb9 0.00152 0.00290 0.00059
Sb10 0.00999 -0.00692 0.00066
Sb11 -0.02161 -0.00392 0.02159
Sb12 0.00182 0.00109 -0.00168
Sb13 -0.00178 -0.00185 -0.00004
Sb14 0.00088 -0.00408 0.00136
Sb15 0.00459 0.00936 0.00669
Sb16 -0.01944 -0.00531 0.00213
Sb17 -0.00123 0.00035 -0.00077
Sb18 0.00207 0.00000 0.00125
Sb19 -0.00515 -0.00142 -0.00254
Sb20 -0.00114 0.00127 -0.00217
Sb21 -0.00044 0.01492 -0.00205
Sb22 -0.02693 0.00510 -0.02770
Sb23 0.00384 -0.00712 -0.00518
Sb24 -0.00148 -0.00033 -0.00178

Zn2 moved by 0.00132 0.01494 0.00000; energy -184165.932272
O1 0.00383 0.00068 0.00003
O2 -0.00049 -0.00022 -0.00332
O3 -0.00157 -0.00365 -0.01083
O4 0.00134 -0.00428 0.00404
O5 -0.00256 -0.00075 -0.00002
O6 -0.00071 -0.00132 0.00112
O7 0.00039 0.00040 -0.00080
O8 -0.00132 -0.00082 -0.00031
O9 -0.00327 -0.00017 -0.00051
O10 -0.00123 -0.00099 0.00058
O11 0.00028 -0.00079 -0.00163
O12 -0.00044 0.00074 -0.00074
O13 -0.00057 0.00261 -0.00272
O14 -0.01065 0.01562 -0.01704
O15 0.00659 -0.00403 -0.00806
O16 -0.00118 -0.00004 -0.00167
O17 0.00270 -0.00328 0.00243
O18 -0.00015 0.00485 -0.00645
O19 -0.00008 -0.00004 -0.00119
O20 -0.00222 0.00103 0.00263
O21 0.00451 0.00713 0.00198
O22 0.00230 -0.00141 0.00208
O23 -0.00042 -0.00275 0.00236
O24 -0.00251 -0.00073 0.00087
O25 0.00119 0.00012 0.00093
O26 0.00152 -0.00529 0.00142
O27 0.00319 -0.00054 0.00030
O28 -0.00197 -0.00041 -0.00236
O29 -0.00057 -0.00102 0.00084
O30 -0.00161 0.00191 -0.00099
O31 0.00161 0.00180 0.00383
O32 0.00197 0.03690 0.03681
O33 -0.00035 -0.00569 -0.00532
O34 0.00171 -0.00087 -0.00005
O35 0.03135 0.09814 -0.04652
O36 -0.00155 -0.00029 0.00148
O37 -0.00331 0.00242 0.00019
O38 0.02283 0.00440 0.00090
Zn1 0.00404 0.00379 0.00299
Zn2 -0.04418 -0.20748 0.03725
Sb1 -0.00242 0.00205 0.00083
Sb2 0.00116 0.00084 -0.00299
Sb3 0.00034 -0.00145 0.00087
Sb4 0.00014 -0.00053 0.00367
Sb5 -0.00337 0.03558 0.00947
Sb6 0.00168 0.00044 0.00064
Sb7 -0.00564 0.00272 -0.00233
Sb8 0.00151 0.00272 0.00185
Sb9 -0.00610 0.00028 0.01076
Sb10 0.00414 -0.01134 -0.00210
Sb11 0.00154 -0.00272 -0.00019
Sb12 0.00091 -0.00025 0.00243
Sb13 0.00165 0.00400 -0.00047
Sb14 0.00283 0.00396 -0.00087
Sb15 -0.01463 0.00379 0.00630
Sb16 0.00885 -0.00822 -0.00294
Sb17 -0.00239 0.00064 -0.00057
Sb18 0.00093 0.00214 -0.00916
Sb19 -0.00118 0.00123 -0.00107
Sb20 0.00159 0.00110 -0.00301
Sb21 -0.01169 0.02223 -0.01348
Sb22 -0.00343 -0.00768 -0.00124
Sb23 0.01461 0.01286 0.00824
Sb24 0.00052 -0.00007 0.00078

Zn2 moved by -0.00132 -0.01494 0.00000; energy -184165.932212
O1 -0.00279 0.00040 0.00276
O2 -0.00029 0.00050 -0.00095
O3 0.00116 0.00543 0.01081
O4 0.00241 0.00258 -0.00891
O5 -0.00163 0.00009 -0.00125
O6 0.00055 0.00017 0.00088
O7 -0.00007 0.00020 -0.00041
O8 -0.00158 0.00101 0.00007
O9 0.00185 0.00125 -0.00434
O10 -0.00022 0.00062 0.00093
O11 0.00018 -0.00194 0.00110
O12 -0.00076 -0.00076 -0.00097
O13 -0.00135 -0.00265 -0.00269
O14 0.01206 -0.01772 0.01648
O15 -0.00694 0.00256 0.00871
O16 -0.00034 0.00111 0.00083
O17 0.00008 0.00368 0.00199
O18 -0.00121 -0.00698 0.00347
O19 -0.00100 -0.00121 0.00123
O20 0.00069 -0.00119 -0.00146
O21 -0.00489 -0.00686 -0.00058
O22 -0.00034 0.00042 -0.00259
O23 -0.00013 0.00331 -0.00371
O24 -0.00047 0.00129 0.00032
O25 0.00026 0.00457 -0.00002
O26 -0.00354 0.00682 0.00034
O27 -0.00428 0.00030 0.00031
O28 0.00276 0.00137 0.00338
O29 -0.00082 -0.00104 0.00051
O30 0.00462 -0.00280 0.00229
O31 0.00235 -0.00117 0.00061
O32 -0.00204 -0.03567 -0.03121
O33 0.00007 0.00623 0.00581
O34 0.00122 -0.00109 -0.00089
O35 -0.03490 -0.10663 0.05124
O36 -0.00001 0.00119 -0.00254
O37 0.00323 -0.00314 0.00195
O38 -0.02338 -0.00620 0.00145
Zn1 -0.00146 -0.00442 -0.00206
Zn2 0.04810 0.21669 -0.04620
Sb1 -0.00141 0.00085 0.00509
Sb2 -0.00007 -0.00261 -0.00152
Sb3 0.00236 0.00362 0.00149
Sb4 0.00101 0.00155 -0.00128
Sb5 0.00729 -0.03556 -0.01073
Sb6 0.00135 0.00093 -0.00008
Sb7 0.00109 -0.00217 -0.00147
Sb8 0.00161 -0.00473 -0.00024
Sb9 0.00369 0.00080 -0.00887
Sb10 -0.00483 0.00845 0.00960
Sb11 -0.00282 0.00414 0.00086
Sb12 0.00083 0.00278 -0.00113
Sb13 -0.00200 -0.00787 -0.00081
Sb14 0.00014 -0.00326 0.00005
Sb15 0.01541 -0.00321 -0.01130
Sb16 -0.00930 0.00962 0.00174
Sb17 -0.00231 -0.00160 0.00438
Sb18 0.00148 -0.00150 0.00713
Sb19 0.00290 -0.00333 -0.00060
Sb20 0.00002 0.00032 -0.00056
Sb21 0.01384 -0.02238 0.01372
Sb22 -0.00184 0.00626 -0.00212
Sb23 -0.01521 -0.01198 -0.00743
Sb24 -0.00040 0.00057 -0.00260

Zn2 moved by 0.00378 0.00517 0.01356; energy -184165.932964
O1 0.00277 0.00015 0.00113
O2 -0.00116 -0.00025 -0.00252
O3 -0.00038 -0.00226 0.00047
O4 0.00187 0.00300 -0.00298
O5 -0.00168 -0.00009 -0.00129
O6 -0.00036 -0.00039 0.00034
O7 -0.00077 0.00216 -0.00287
O8 -0.00017 -0.00075 -0.00189
O9 0.00555 0.00232 -0.00123
O10 -0.00159 -0.00112 -0.00153
O11 -0.00022 -0.00131 -0.00268
O12 -0.00259 -0.00115 -0.00364
O13 -0.00565 -0.00143 -0.00542
O14 0.00943 0.00183 0.02184
O15 0.00133 -0.00283 0.00219
O16 -0.00126 0.00174 -0.00358
O17 0.00124 0.00028 0.00471
O18 0.00526 -0.00688 -0.00695
O19 -0.00031 -0.00071 -0.00215
O20 -0.00095 0.00111 0.00035
O21 0.00620 0.00416 0.00472
O22 0.00002 0.00012 -0.00269
O23 -0.00025 -0.00039 -0.00005
O24 -0.00142 0.00000 0.00092
O25 0.00124 0.00202 0.00154
O26 0.00227 -0.00658 0.00416
O27 -0.00562 0.00244 0.00299
O28 -0.00304 -0.00085 -0.00335
O29 -0.00021 -0.00140 0.00290
O30 -0.00013 -0.00041 0.00304
O31 -0.00041 0.00077 0.00123
O32 0.00205 0.04069 0.04596
O33 -0.00086 -0.00737 -0.00783
O34 0.00124 0.00007 -0.00290
O35 -0.00366 -0.00635 0.00850
O36 -0.00105 0.00092 -0.00262
O37 -0.00410 0.00067 -0.00135
O38 0.03180 0.00490 0.00962
Zn1 0.00261 -0.00028 0.00173
Zn2 -0.04944 -0.04610 -0.10058
Sb1 -0.00110 0.00020 0.00524
Sb2 0.00161 -0.00031 -0.00096
Sb3 0.01021 0.00177 0.00569
Sb4 0.00116 0.00093 0.00404
Sb5 0.00214 0.01040 -0.00593
Sb6 0.00151 0.00046 0.00343
Sb7 -0.00328 0.00089 -0.00367
Sb8 0.00100 0.00180 0.00553
Sb9 -0.00444 0.00883 0.00321
Sb10 -0.00587 -0.00121 0.02766
Sb11 -0.00657 0.00042 -0.00915
Sb12 0.00142 0.00016 0.00559
Sb13 -0.00043 0.00128 -0.00258
Sb14 -0.00094 -0.00102 -0.00165
Sb15 -0.02059 0.01103 0.01086
Sb16 0.00020 -0.00444 -0.00359
Sb17 -0.00210 -0.00199 0.00600
Sb18 0.00116 -0.00175 0.00057
Sb19 0.00186 -0.00092 -0.00553
Sb20 0.00109 -0.00019 0.00067
Sb21 0.00515 -0.01985 -0.01587
Sb22 0.00971 -0.00427 0.00114
Sb23 0.01804 0.01620 0.00831
Sb24 0.00149 0.00109 0.00269

Zn2 moved by -0.00378 -0.00517 -0.01356; energy -184165.932989
O1 -0.00174 0.00093 0.00165
O2 0.00038 0.00053 -0.00177
O3 -0.00003 0.00401 -0.00057
O4 0.00188 -0.00472 -0.00197
O5 -0.00249 -0.00058 0.00001
O6 0.00020 -0.00076 0.00166
O7 0.00109 -0.00158 0.00167
O8 -0.00273 0.00093 0.00166
O9 -0.00698 -0.00127 -0.00366
O10 0.00015 0.00074 0.00304
O11 0.00068 -0.00142 0.00215
O12 0.00141 0.00115 0.00194
O13 0.00377 0.00137 0.00004
O14 -0.00848 -0.00251 -0.02374
O15 -0.00166 0.00128 -0.00163
O16 -0.00026 -0.00066 0.00272
O17 0.00153 0.00013 -0.00027
O18 -0.00669 0.00483 0.00408
O19 -0.00078 -0.00054 0.00219
O20 -0.00058 -0.00127 0.00084
O21 -0.00654 -0.00388 -0.00329
O22 0.00193 -0.00110 0.00215
O23 -0.00030 0.00096 -0.00129
O24 -0.00157 0.00056 0.00028
O25 0.00021 0.00266 -0.00063
O26 -0.00428 0.00808 -0.00238
O27 0.00451 -0.00271 -0.00240
O28 0.00383 0.00181 0.00437
O29 -0.00118 -0.00066 -0.00155
O30 0.00319 -0.00049 -0.00173
O31 0.00438 -0.00014 0.00324
O32 -0.00229 -0.03704 -0.03963
O33 0.00057 0.00790 0.00832
O34 0.00168 -0.00202 0.00195
O35 0.00364 0.00886 -0.00991
O36 -0.00050 -0.00001 0.00155
O37 0.00397 -0.00138 0.00349
O38 -0.03159 -0.00656 -0.00767
Zn1 -0.00001 -0.00036 -0.00079
Zn2 0.04933 0.03957 0.09883
Sb1 -0.00273 0.00272 0.00069
Sb2 -0.00052 -0.00145 -0.00356
Sb3 -0.00757 0.00042 -0.00335
Sb4 -0.00001 0.00007 -0.00164
Sb5 0.00189 -0.00958 0.00455
Sb6 0.00152 0.00092 -0.00288
Sb7 -0.00128 -0.00034 -0.00011
Sb8 0.00211 -0.00381 -0.00392
Sb9 0.00204 -0.00789 -0.00126
Sb10 0.00517 -0.00144 -0.02058
Sb11 0.00528 0.00105 0.00994
Sb12 0.00033 0.00236 -0.00427
Sb13 0.00007 -0.00514 0.00129
Sb14 0.00390 0.00171 0.00085
Sb15 0.02121 -0.01028 -0.01575
Sb16 -0.00059 0.00579 0.00235
Sb17 -0.00260 0.00102 -0.00217
Sb18 0.00124 0.00238 -0.00261
Sb19 -0.00012 -0.00118 0.00384
Sb20 0.00052 0.00161 -0.00425
Sb21 -0.00273 0.01944 0.01645
Sb22 -0.01484 0.00275 -0.00454
Sb23 -0.01858 -0.01522 -0.00756
Sb24 -0.00136 -0.00058 -0.00451

Sb1 moved by 0.01500 0.00000 0.00001; energy -184165.932266
O1 0.00165 0.00214 0.00065
O2 0.00354 -0.00189 -0.00325
O3 -0.00345 -0.00037 -0.00079
O4 -0.00340 -0.00386 -0.01199
O5 0.10342 0.02046 0.01601
O6 -0.00380 -0.00277 -0.00233
O7 0.02215 0.00075 -0.00188
O8 0.00265 -0.00068 -0.00113
O9 -0.01099 -0.01396 -0.00276
O10 -0.00231 -0.00083 -0.00027
O11 0.00090 -0.00469 -0.00096
O12 0.00360 0.00427 0.00127
O13 -0.00194 -0.00154 -0.00235
O14 -0.00252 0.00211 0.00012
O15 -0.00143 0.00052 0.00088
O16 -0.00271 -0.00769 0.00116
O17 0.00468 -0.00030 0.00171
O18 -0.00335 0.00113 -0.00303
O19 -0.00410 -0.00234 0.00065
O20 0.00620 -0.00005 -0.00378
O21 0.00089 0.00138 0.00050
O22 -0.01904 -0.01115 0.02136
O23 0.00327 0.00073 0.00082
O24 -0.00247 0.00024 0.00071
O25 0.00821 0.00738 0.00806
O26 0.00065 -0.00019 0.00099
O27 0.00603 -0.00069 -0.00978
O28 0.00024 0.00071 0.00128
O29 0.00290 -0.00849 0.01382
O30 0.00200 -0.00166 0.00276
O31 0.00094 -0.00007 -0.00128
O32 -0.00118 -0.00015 0.00074
O33 -0.00040 0.00132 0.00392
O34 -0.00255 -0.00734 0.00555
O35 -0.00043 0.00111 0.00027
O36 0.04105 0.00623 0.03053
O37 -0.00096 -0.00045 0.00394
O38 -0.00179 -0.00185 0.00431
Zn1 0.00252 0.00877 0.00569
Zn2 0.00186 -0.00003 0.00010
Sb1 -0.20802 -0.00581 -0.03797
Sb2 0.00530 -0.00055 -0.00130
Sb3 0.00206 -0.00785 0.00416
Sb4 -0.00601 -0.00224 0.00089
Sb5 0.00381 -0.00063 -0.00145
Sb6 -0.00058 0.01008 0.00493
Sb7 -0.00846 -0.00373 -0.00077
Sb8 -0.00386 -0.00538 -0.00551
Sb9 0.00289 -0.00264 0.00037
Sb10 0.01181 -0.00195 0.00828
Sb11 0.00059 0.01149 -0.00458
Sb12 0.00294 0.00797 -0.00462
Sb13 -0.00051 -0.00109 -0.00040
Sb14 0.04044 0.00625 -0.04292
Sb15 -0.00105 0.00023 -0.00283
Sb16 -0.00231 0.00014 -0.00021
Sb17 0.03724 0.01276 0.00345
Sb18 -0.03230 0.00465 -0.02473
Sb19 -0.01498 0.00037 -0.00585
Sb20 0.00927 -0.00324 0.02221
Sb21 0.00804 -0.00567 0.01651
Sb22 -0.00066 -0.00091 -0.00540
Sb23 0.00164 0.00073 -0.00254
Sb24 0.00217 0.00076 -0.00196

Sb1 moved by -0.01500 0.00000 -0.00001; energy -184165.932255
O1 -0.00066 -0.00105 0.00217
O2 -0.00429 0.00214 -0.00100
O3 0.00302 0.00203 0.00070
O4 0.00713 0.00206 0.00681
O5 -0.12161 -0.02164 -0.01645
O6 0.00361 0.00160 0.00435
O7 -0.02193 0.00066 0.00080
O8 -0.00557 0.00085 0.00088
O9 0.00958 0.01505 -0.00210
O10 0.00084 0.00046 0.00177
O11 -0.00052 0.00202 0.00040
O12 -0.00488 -0.00434 -0.00302
O13 0.00022 0.00150 -0.00309
O14 0.00427 -0.00408 0.00021
O15 0.00107 -0.00206 -0.00026
O16 0.00117 0.00863 -0.00198
O17 -0.00190 0.00071 0.00273
O18 0.00199 -0.00317 0.00002
O19 0.00298 0.00106 -0.00060
O20 -0.00773 -0.00003 0.00484
O21 -0.00121 -0.00114 0.00085
O22 0.02155 0.00994 -0.02185
O23 -0.00378 -0.00017 -0.00219
O24 -0.00053 0.00032 0.00049
O25 -0.00685 -0.00272 -0.00712
O26 -0.00266 0.00171 0.00077
O27 -0.00693 0.00046 0.01044
O28 0.00057 0.00025 -0.00024
O29 -0.00430 0.00643 -0.01259
O30 0.00093 0.00080 -0.00147
O31 0.00299 0.00070 0.00572
O32 0.00100 -0.00100 0.00152
O33 0.00011 -0.00086 -0.00350
O34 0.00547 0.00531 -0.00641
O35 -0.00007 0.00002 -0.00080
O36 -0.04227 -0.00524 -0.03193
O37 0.00087 -0.00028 -0.00179
O38 0.00181 0.00042 -0.00191
Zn1 0.00002 -0.00920 -0.00467
Zn2 -0.00217 0.00135 -0.00111
Sb1 0.21781 0.00828 0.04342
Sb2 -0.00420 -0.00125 -0.00322
Sb3 0.00046 0.01031 -0.00193
Sb4 0.00726 0.00311 0.00148
Sb5 0.00019 0.00144 -0.00003
Sb6 0.00375 -0.00877 -0.00436
Sb7 0.00393 0.00427 -0.00309
Sb8 0.00690 0.00341 0.00725
Sb9 -0.00528 0.00370 0.00159
Sb10 -0.01257 -0.00107 -0.00085
Sb11 -0.00179 -0.01011 0.00522
Sb12 -0.00120 -0.00534 0.00586
Sb13 0.00016 -0.00277 -0.00088
Sb14 -0.03830 -0.00544 0.04250
Sb15 0.00184 0.00038 -0.00220
Sb16 0.00190 0.00116 -0.00099
Sb17 -0.04115 -0.01349 0.00020
Sb18 0.03413 -0.00398 0.02258
Sb19 0.01679 -0.00243 0.00407
Sb20 -0.00745 0.00467 -0.02588
Sb21 -0.00573 0.00514 -0.01564
Sb22 -0.00451 -0.00056 0.00210
Sb23 -0.00228 0.00009 0.00323
Sb24 -0.00202 -0.00025 0.00014

Sb1 moved by 0.00132 0.01494 0.00000; energy -184165.931522
O1 0.00327 -0.00249 -0.00051
O2 -0.00145 -0.00571 -0.00446
O3 -0.00041 -0.00073 -0.00070
O4 -0.00529 0.00132 -0.00839
O5 0.03570 0.02035 -0.00291
O6 0.00179 0.00269 0.00155
O7 -0.00315 0.19831 0.01803
O8 -0.00240 -0.00061 -0.00316
O9 0.00154 0.00565 -0.00277
O10 -0.00344 -0.00136 -0.00320
O11 0.00243 -0.01264 -0.00029
O12 -0.00748 -0.01427 -0.00886
O13 0.01315 -0.00413 -0.00499
O14 0.00240 0.00215 0.00366
O15 0.00054 -0.00138 0.00013
O16 -0.00323 -0.00206 0.00145
O17 0.00054 0.00081 0.00005
O18 0.00034 -0.00416 -0.00086
O19 -0.00188 -0.00226 0.00014
O20 0.00064 -0.00134 0.00366
O21 -0.00032 0.00008 0.00100
O22 -0.01100 0.01099 0.01214
O23 -0.00144 0.00767 -0.00051
O24 -0.00152 0.00064 0.00028
O25 0.00266 0.00202 -0.00566
O26 -0.00123 0.00052 0.00035
O27 -0.00134 0.00887 -0.00507
O28 0.00123 0.00028 -0.00004
O29 -0.00207 0.00263 0.00283
O30 0.00186 -0.00115 0.00326
O31 0.00312 0.00038 0.00565
O32 -0.00084 -0.00094 0.00102
O33 -0.00077 -0.00310 -0.00497
O34 0.00169 -0.00260 0.00092
O35 -0.00020 0.00001 0.00055
O36 0.00522 0.01779 0.01731
O37 -0.00031 -0.00085 0.00215
O38 -0.00077 -0.00088 0.00388
Zn1 0.00608 0.00619 0.00420
Zn2 -0.00015 0.00122 -0.00202
Sb1 -0.02887 -0.30796 -0.02345
Sb2 0.00022 -0.00380 -0.00175
Sb3 -0.00508 0.04691 -0.00781
Sb4 -0.00332 0.02549 0.00251
Sb5 0.00176 0.00060 -0.00033
Sb6 0.01494 0.01325 0.01121
Sb7 -0.00185 0.00691 0.00272
Sb8 -0.00035 0.00154 0.01969
Sb9 -0.00420 0.00447 0.00124
Sb10 -0.01183 -0.00524 -0.00057
Sb11 0.00317 0.00027 -0.00346
Sb12 0.00232 0.00565 -0.00202
Sb13 0.00052 -0.00235 0.00125
Sb14 -0.00235 -0.00517 0.00698
Sb15 0.00170 0.00201 -0.00254
Sb16 -0.00130 0.00096 -0.00466
Sb17 0.00701 0.00022 0.00070
Sb18 0.00356 -0.00205 -0.01590
Sb19 0.00061 -0.00682 0.00107
Sb20 -0.00669 0.00113 -0.00890
Sb21 0.00147 -0.00820 0.00413
Sb22 -0.00320 0.00050 -0.00430
Sb23 -0.00166 0.00133 0.00086
Sb24 -0.00005 0.00237 -0.00155

Sb1 moved by -0.00132 -0.01494 0.00000; energy -184165.931382
O1 -0.00210 0.00355 0.00318
O2 0.00069 0.00601 0.00006
O3 -0.00001 0.00244 0.00061
O4 0.00895 -0.00292 0.00343
O5 -0.03958 -0.02067 0.00171
O6 -0.00201 -0.00392 0.00044
O7 0.00520 -0.21820 -0.01980
O8 -0.00055 0.00078 0.00298
O9 -0.00300 -0.00473 -0.00209
O10 0.00207 0.00097 0.00480
O11 -0.00189 0.00978 -0.00019
O12 0.00625 0.01409 0.00709
O13 -0.01513 0.00406 -0.00040
O14 -0.00067 -0.00421 -0.00337
O15 -0.00086 -0.00016 0.00047
O16 0.00164 0.00319 -0.00227
O17 0.00223 -0.00036 0.00435
O18 -0.00169 0.00208 -0.00214
O19 0.00081 0.00103 -0.00010
O20 -0.00225 0.00125 -0.00270
O21 0.00000 0.00016 0.00036
O22 0.01305 -0.01179 -0.01258
O23 0.00092 -0.00726 -0.00086
O24 -0.00146 -0.00009 0.00091
O25 -0.00110 0.00279 0.00653
O26 -0.00079 0.00101 0.00145
O27 0.00030 -0.00913 0.00588
O28 -0.00041 0.00067 0.00111
O29 0.00070 -0.00484 -0.00142
O30 0.00109 0.00028 -0.00200
O31 0.00079 0.00025 -0.00129
O32 0.00066 -0.00021 0.00129
O33 0.00046 0.00360 0.00549
O34 0.00124 0.00074 -0.00189
O35 -0.00030 0.00111 -0.00111
O36 -0.00659 -0.01675 -0.01780
O37 0.00023 0.00015 0.00000
O38 0.00079 -0.00056 -0.00150
Zn1 -0.00331 -0.00682 -0.00319
Zn2 -0.00016 0.00011 0.00102
Sb1 0.02258 0.33154 0.02911
Sb2 0.00086 0.00211 -0.00277
Sb3 0.00794 -0.04537 0.01031
Sb4 0.00427 -0.02418 0.00001
Sb5 0.00223 0.00021 -0.00113
Sb6 -0.01204 -0.01186 -0.01082
Sb7 -0.00279 -0.00639 -0.00632
Sb8 0.00353 -0.00349 -0.01826
Sb9 0.00168 -0.00345 0.00074
Sb10 0.01126 0.00242 0.00805
Sb11 -0.00443 0.00129 0.00413
Sb12 -0.00055 -0.00319 0.00328
Sb13 -0.00088 -0.00151 -0.00254
Sb14 0.00541 0.00595 -0.00806
Sb15 -0.00090 -0.00144 -0.00255
Sb16 0.00091 0.00033 0.00355
Sb17 -0.01175 -0.00134 0.00308
Sb18 -0.00135 0.00263 0.01417
Sb19 0.00115 0.00466 -0.00285
Sb20 0.00862 0.00015 0.00557
Sb21 0.00083 0.00784 -0.00365
Sb22 -0.00197 -0.00199 0.00105
Sb23 0.00104 -0.00053 -0.00020
Sb24 0.00011 -0.00189 -0.00033

Sb1 moved by 0.00378 0.00517 0.01356; energy -184165.931690
O1 0.00239 -0.00095 0.00319
O2 0.00051 -0.00537 0.00028
O3 -0.00177 -0.00070 -0.00234
O4 -0.00830 -0.00389 0.00025
O5 0.04998 0.01026 0.01969
O6 -0.00686 -0.00632 -0.00136
O7 0.00424 0.08766 0.02839
O8 -0.00409 -0.00307 -0.00039
O9 0.00002 0.00325 -0.00182
O10 -0.00164 -0.00184 0.00014
O11 0.00279 -0.00785 0.00106
O12 -0.00015 -0.00218 -0.00017
O13 0.00302 -0.00081 -0.00231
O14 -0.00175 0.00498 0.00253
O15 0.00136 -0.00125 -0.00056
O16 -0.00296 0.00007 0.00527
O17 -0.00117 -0.00435 -0.00450
O18 -0.00060 -0.00118 -0.00102
O19 -0.00026 -0.00024 0.00026
O20 -0.00606 0.00428 -0.01531
O21 0.00005 0.00393 -0.00247
O22 0.00590 0.00830 0.02872
O23 0.00269 -0.00916 -0.00352
O24 0.00029 -0.00165 -0.00316
O25 0.00459 -0.00270 -0.00492
O26 -0.00250 0.00092 -0.00318
O27 -0.00702 -0.00056 -0.01699
O28 0.00025 -0.00066 -0.00158
O29 0.00522 0.00260 0.00094
O30 0.00008 0.00188 -0.00282
O31 -0.00183 0.00079 -0.00638
O32 -0.00051 0.00020 -0.00162
O33 0.00032 -0.00272 -0.00426
O34 0.00239 -0.00033 0.00201
O35 0.00020 -0.00070 -0.00361
O36 0.04091 0.02782 0.13126
O37 -0.00060 0.00037 0.00057
O38 -0.00044 0.00064 -0.00142
Zn1 0.00754 0.00916 0.00128
Zn2 0.00052 -0.00125 0.00206
Sb1 -0.09315 -0.13087 -0.24421
Sb2 0.00219 0.00283 0.00163
Sb3 0.00023 0.00306 0.00013
Sb4 -0.00455 0.00988 -0.00592
Sb5 0.00113 0.00224 0.00366
Sb6 0.00668 0.01198 -0.00070
Sb7 -0.00285 0.01167 0.00273
Sb8 -0.00138 0.01292 0.00552
Sb9 -0.00277 0.00139 0.00030
Sb10 -0.00171 -0.00479 -0.00144
Sb11 -0.00150 -0.00421 0.00141
Sb12 0.00078 0.00007 -0.00247
Sb13 0.00194 0.00114 0.00687
Sb14 -0.01429 -0.00030 0.00156
Sb15 0.00160 -0.00161 0.00111
Sb16 0.00186 -0.00389 0.00725
Sb17 0.00055 -0.00152 -0.01465
Sb18 -0.02631 -0.00332 0.03489
Sb19 -0.00803 0.00149 0.02002
Sb20 0.03413 -0.00880 0.02056
Sb21 0.02038 -0.00449 0.01238
Sb22 -0.00042 -0.00297 0.00266
Sb23 -0.00124 0.00097 0.00434
Sb24 -0.00001 -0.00025 0.00012

Sb1 moved by -0.00378 -0.00517 -0.01356; energy -184165.931543
O1 -0.00132 0.00202 -0.00033
O2 -0.00127 0.00557 -0.00447
O3 0.00134 0.00237 0.00229
O4 0.01184 0.00210 -0.00508
O5 -0.05440 -0.01066 -0.02039
O6 0.00672 0.00516 0.00335
O7 -0.00351 -0.08875 -0.02875
O8 0.00120 0.00329 0.00011
O9 -0.00147 -0.00229 -0.00297
O10 0.00018 0.00147 0.00135
O11 -0.00239 0.00517 -0.00163
O12 -0.00111 0.00211 -0.00155
O13 -0.00481 0.00073 -0.00310
O14 0.00344 -0.00688 -0.00212
O15 -0.00170 -0.00031 0.00122
O16 0.00144 0.00103 -0.00608
O17 0.00393 0.00468 0.00885
O18 -0.00075 -0.00090 -0.00196
O19 -0.00080 -0.00100 -0.00024
O20 0.00447 -0.00438 0.01629
O21 -0.00038 -0.00365 0.00377
O22 -0.00344 -0.00933 -0.02970
O23 -0.00327 0.00974 0.00216
O24 -0.00323 0.00218 0.00430
O25 -0.00297 0.00730 0.00580
O26 0.00047 0.00061 0.00491
O27 0.00573 0.00033 0.01712
O28 0.00055 0.00162 0.00260
O29 -0.00648 -0.00468 0.00054
O30 0.00289 -0.00274 0.00413
O31 0.00578 -0.00016 0.01083
O32 0.00032 -0.00135 0.00390
O33 -0.00063 0.00319 0.00469
O34 0.00056 -0.00158 -0.00298
O35 -0.00070 0.00183 0.00308
O36 -0.04609 -0.02631 -0.14546
O37 0.00052 -0.00108 0.00154
O38 0.00045 -0.00208 0.00385
Zn1 -0.00485 -0.00964 -0.00037
Zn2 -0.00080 0.00258 -0.00307
Sb1 0.09229 0.13446 0.26362
Sb2 -0.00114 -0.00460 -0.00611
Sb3 0.00236 -0.00066 0.00198
Sb4 0.00574 -0.00905 0.00819
Sb5 0.00288 -0.00143 -0.00517
Sb6 -0.00367 -0.01070 0.00136
Sb7 -0.00175 -0.01090 -0.00652
Sb8 0.00458 -0.01504 -0.00385
Sb9 0.00034 -0.00033 0.00161
Sb10 0.00101 0.00186 0.00879
Sb11 0.00024 0.00570 -0.00087
Sb12 0.00095 0.00243 0.00381
Sb13 -0.00229 -0.00499 -0.00810
Sb14 0.01721 0.00096 -0.00282
Sb15 -0.00077 0.00220 -0.00612
Sb16 -0.00229 0.00516 -0.00843
Sb17 -0.00533 0.00047 0.01827
Sb18 0.02899 0.00415 -0.03733
Sb19 0.00944 -0.00355 -0.02135
Sb20 -0.03268 0.01035 -0.02428
Sb21 -0.01750 0.00405 -0.01171
Sb22 -0.00478 0.00151 -0.00594
Sb23 0.00062 -0.00017 -0.00363
Sb24 0.00013 0.00074 -0.00189

Sb2 moved by 0.01500 0.00000 0.00001; energy -184165.931339
O1 0.00216 0.00052 0.00240
O2 -0.00165 0.00037 -0.00179
O3 -0.00022 0.00136 -0.00152
O4 0.00068 -0.00098 -0.00075
O5 -0.00303 -0.00097 -0.00403
O6 0.13341 0.04008 0.05067
O7 -0.00152 0.00106 0.00014
O8 -0.01330 0.00173 -0.00054
O9 0.00118 0.00119 -0.00240
O10 0.05625 -0.04824 0.03402
O11 0.00139 0.00098 0.00297
O12 -0.00335 0.00015 -0.00195
O13 -0.00225 -0.00009 -0.00178
O14 0.00043 -0.00062 0.00059
O15 0.00031 -0.00108 0.00004
O16 -0.00150 0.00099 0.00149
O17 0.00293 0.00237 0.00581
O18 0.00012 -0.00190 -0.00132
O19 0.00248 -0.00136 0.00275
O20 -0.00975 -0.00040 0.00574
O21 -0.00229 -0.00217 -0.00016
O22 -0.00271 0.00184 0.00179
O23 -0.00578 0.00314 0.00066
O24 0.10690 -0.03291 -0.10237
O25 0.00215 0.00326 0.00101
O26 -0.00344 0.00716 0.00086
O27 -0.00255 0.00018 0.00106
O28 -0.00028 -0.03692 -0.00895
O29 0.00137 0.00015 0.00149
O30 0.00690 -0.00016 0.00058
O31 0.00750 -0.00636 0.01067
O32 -0.00589 -0.00334 0.00260
O33 -0.00643 0.00004 0.00147
O34 0.00196 0.00161 0.00123
O35 -0.00163 0.00109 -0.00030
O36 -0.00775 0.00128 -0.00118
O37 0.00144 -0.00884 0.00010
O38 0.00109 -0.00049 -0.00233
Zn1 0.00303 -0.00066 -0.00056
Zn2 0.00094 0.00119 0.00016
Sb1 0.00283 0.00071 0.00379
Sb2 -0.33817 0.07543 0.03599
Sb3 0.00361 0.00153 0.00132
Sb4 0.00113 0.00176 0.00290
Sb5 0.00299 -0.00067 0.00133
Sb6 0.01588 -0.01686 0.01285
Sb7 -0.00448 0.00108 -0.00649
Sb8 0.01786 0.00108 -0.00366
Sb9 -0.00351 0.00057 0.00154
Sb10 -0.00168 -0.00066 0.00212
Sb11 -0.00323 0.00082 0.00245
Sb12 0.00242 0.00191 -0.00219
Sb13 0.02827 -0.01309 -0.02333
Sb14 -0.00172 -0.00001 0.00172
Sb15 0.00718 -0.00055 -0.00140
Sb16 0.00044 0.00526 -0.00626
Sb17 -0.00284 -0.00392 -0.00536
Sb18 0.01470 -0.00611 -0.00087
Sb19 -0.00118 -0.00581 -0.00543
Sb20 0.02085 0.02440 -0.00358
Sb21 0.00341 -0.00070 -0.00054
Sb22 -0.01477 -0.00143 -0.00012
Sb23 0.01896 0.01290 0.01203
Sb24 -0.02827 -0.00193 -0.01721

Sb2 moved by -0.01500 0.00000 -0.00001; energy -184165.931378
O1 -0.00111 0.00056 0.00037
O2 0.00087 -0.00009 -0.00250
O3 -0.00019 0.00034 0.00149
O4 0.00306 -0.00076 -0.00418
O5 -0.00113 0.00030 0.00275
O6 -0.12530 -0.03630 -0.04386
O7 0.00186 -0.00047 -0.00137
O8 0.01045 -0.00150 0.00025
O9 -0.00259 -0.00014 -0.00246
O10 -0.05749 0.04617 -0.03149
O11 -0.00088 -0.00376 -0.00346
O12 0.00218 -0.00016 0.00023
O13 0.00031 0.00005 -0.00363
O14 0.00130 -0.00141 -0.00025
O15 -0.00067 -0.00047 0.00058
O16 -0.00004 0.00010 -0.00235
O17 -0.00008 -0.00197 -0.00145
O18 -0.00147 -0.00017 -0.00166
O19 -0.00360 0.00010 -0.00271
O20 0.00824 0.00022 -0.00455
O21 0.00198 0.00239 0.00151
O22 0.00465 -0.00286 -0.00236
O23 0.00526 -0.00262 -0.00204
O24 -0.10726 0.03195 0.09782
O25 -0.00069 0.00141 -0.00012
O26 0.00146 -0.00569 0.00093
O27 0.00144 -0.00045 -0.00048
O28 0.00060 0.03816 0.00996
O29 -0.00279 -0.00225 -0.00015
O30 -0.00392 -0.00073 0.00071
O31 -0.00349 0.00698 -0.00624
O32 0.00574 0.00220 -0.00029
O33 0.00612 0.00049 -0.00097
O34 0.00094 -0.00354 -0.00218
O35 0.00112 0.00004 -0.00022
O36 0.00626 -0.00037 0.00009
O37 -0.00155 0.00815 0.00202
O38 -0.00107 -0.00094 0.00473
Zn1 -0.00043 0.00003 0.00151
Zn2 -0.00125 0.00015 -0.00119
Sb1 -0.00667 0.00220 0.00217
Sb2 0.32804 -0.07912 -0.04050
Sb3 -0.00092 0.00062 0.00103
Sb4 0.00000 -0.00077 -0.00050
Sb5 0.00102 0.00149 -0.00285
Sb6 -0.01304 0.01804 -0.01209
Sb7 -0.00008 -0.00053 0.00275
Sb8 -0.01485 -0.00318 0.00531
Sb9 0.00109 0.00049 0.00041
Sb10 0.00102 -0.00223 0.00527
Sb11 0.00200 0.00064 -0.00184
Sb12 -0.00066 0.00061 0.00352
Sb13 -0.02846 0.00913 0.02155
Sb14 0.00468 0.00072 -0.00253
Sb15 -0.00641 0.00115 -0.00367
Sb16 -0.00092 -0.00392 0.00505
Sb17 -0.00173 0.00291 0.00915
Sb18 -0.01235 0.00688 -0.00113
Sb19 0.00292 0.00377 0.00381
Sb20 -0.01910 -0.02274 0.00017
Sb21 -0.00104 0.00035 0.00104
Sb22 0.00963 -0.00019 -0.00306
Sb23 -0.01966 -0.01220 -0.01142
Sb24 0.02862 0.00271 0.01553

Sb2 moved by 0.00132 0.01494 0.00000; energy -184165.932109
O1 0.00047 -0.00002 0.00280
O2 0.00014 -0.00047 -0.00175
O3 -0.00059 0.00084 -0.00003
O4 0.00404 -0.00047 -0.00809
O5 -0.00199 0.00016 -0.00442
O6 0.04171 0.02902 0.01968
O7 0.00130 0.00348 0.00034
O8 0.00177 0.00318 -0.00227
O9 0.00015 0.00095 -0.00175
O10 -0.04059 0.10439 -0.04540
O11 0.00715 -0.00702 0.00714
O12 0.00261 -0.00304 0.00106
O13 -0.00111 -0.00013 -0.00202
O14 0.00077 -0.00078 0.00174
O15 -0.00017 -0.00046 0.00108
O16 0.00127 -0.00453 -0.00017
O17 0.00177 0.00075 0.00237
O18 -0.00065 -0.00104 -0.00109
O19 -0.01176 -0.01049 0.00727
O20 -0.00818 -0.00183 0.00679
O21 -0.00294 -0.00461 -0.00065
O22 0.00223 -0.00008 -0.00177
O23 0.00089 0.00628 -0.00147
O24 -0.02620 0.03122 0.03313
O25 0.00033 0.00274 -0.00102
O26 -0.00097 0.00197 -0.00078
O27 0.00045 -0.00006 -0.00160
O28 -0.01987 -0.01142 -0.01235
O29 -0.00125 -0.00125 -0.00080
O30 0.00212 -0.00286 0.00507
O31 0.00044 -0.00989 0.01130
O32 -0.00491 -0.00450 0.00135
O33 -0.00700 0.00030 0.00261
O34 0.00592 -0.00994 -0.00240
O35 -0.00047 0.00155 0.00078
O36 -0.00781 0.00045 -0.00441
O37 -0.00251 -0.01792 -0.00286
O38 0.00114 -0.00486 0.00525
Zn1 0.00102 0.00046 0.00111
Zn2 -0.00099 0.00252 -0.00027
Sb1 -0.00115 -0.00159 0.00816
Sb2 0.04459 -0.23605 -0.00304
Sb3 0.00117 0.00039 -0.00050
Sb4 -0.00162 0.00600 -0.00101
Sb5 0.00185 -0.00186 -0.00122
Sb6 -0.02628 -0.00953 -0.01590
Sb7 -0.00270 -0.00038 -0.00214
Sb8 0.00454 -0.00835 -0.00099
Sb9 -0.00056 0.00160 -0.00053
Sb10 -0.00102 -0.00255 0.00050
Sb11 -0.00102 0.00121 -0.00277
Sb12 0.00645 0.01463 -0.00162
Sb13 -0.00091 -0.00704 -0.00058
Sb14 0.00132 -0.00013 0.00354
Sb15 0.00301 0.00473 -0.00066
Sb16 0.00470 0.00528 -0.01011
Sb17 -0.01038 0.00468 0.01206
Sb18 0.00379 -0.00168 -0.00226
Sb19 -0.00032 -0.00057 0.00360
Sb20 0.02881 0.03890 0.00353
Sb21 0.00117 -0.00212 0.00322
Sb22 -0.00944 0.01629 -0.01001
Sb23 0.02122 0.01725 0.01408
Sb24 -0.00495 0.06827 -0.00888

Sb2 moved by -0.00132 -0.01494 0.00000; energy -184165.932102
O1 0.00057 0.00110 -0.00004
O2 -0.00091 0.00075 -0.00255
O3 0.00019 0.00087 -0.00004
O4 -0.00027 -0.00126 0.00312
O5 -0.00219 -0.00082 0.00317
O6 -0.03881 -0.02890 -0.01601
O7 -0.00098 -0.00291 -0.00155
O8 -0.00463 -0.00302 0.00204
O9 -0.00155 0.00009 -0.00307
O10 0.04313 -0.11130 0.05182
O11 -0.00669 0.00418 -0.00770
O12 -0.00381 0.00304 -0.00277
O13 -0.00081 0.00008 -0.00339
O14 0.00096 -0.00125 -0.00139
O15 -0.00017 -0.00108 -0.00048
O16 -0.00277 0.00563 -0.00075
O17 0.00099 -0.00040 0.00191
O18 -0.00070 -0.00103 -0.00189
O19 0.01074 0.00930 -0.00733
O20 0.00666 0.00171 -0.00569
O21 0.00260 0.00483 0.00201
O22 -0.00023 -0.00088 0.00125
O23 -0.00145 -0.00572 0.00015
O24 0.02300 -0.03012 -0.03119
O25 0.00111 0.00192 0.00193
O26 -0.00102 -0.00061 0.00259
O27 -0.00156 -0.00021 0.00220
O28 0.02070 0.01161 0.01331
O29 -0.00017 -0.00086 0.00215
O30 0.00079 0.00198 -0.00372
O31 0.00335 0.01047 -0.00686
O32 0.00483 0.00337 0.00093
O33 0.00682 0.00015 -0.00221
O34 -0.00294 0.00800 0.00138
O35 -0.00002 -0.00039 -0.00130
O36 0.00633 0.00050 0.00336
O37 0.00247 0.01723 0.00503
O38 -0.00113 0.00341 -0.00276
Zn1 0.00157 -0.00109 -0.00012
Zn2 0.00065 -0.00119 -0.00077
Sb1 -0.00269 0.00452 -0.00225
Sb2 -0.05073 0.24129 -0.00914
Sb3 0.00152 0.00177 0.00284
Sb4 0.00276 -0.00502 0.00341
Sb5 0.00215 0.00263 -0.00025
Sb6 0.02932 0.01103 0.01646
Sb7 -0.00182 0.00090 -0.00156
Sb8 -0.00147 0.00645 0.00267
Sb9 -0.00187 -0.00054 0.00252
Sb10 0.00036 -0.00033 0.00689
Sb11 -0.00021 0.00026 0.00331
Sb12 -0.00480 -0.01212 0.00299
Sb13 0.00022 0.00334 -0.00058
Sb14 0.00166 0.00086 -0.00438
Sb15 -0.00226 -0.00408 -0.00441
Sb16 -0.00500 -0.00402 0.00885
Sb17 0.00564 -0.00577 -0.00812
Sb18 -0.00144 0.00228 0.00025
Sb19 0.00212 -0.00140 -0.00526
Sb20 -0.02682 -0.03761 -0.00670
Sb21 0.00120 0.00179 -0.00271
Sb22 0.00425 -0.01769 0.00657
Sb23 -0.02224 -0.01666 -0.01366
Sb24 0.00548 -0.06910 0.00746

Sb2 moved by 0.00378 0.00517 0.01356; energy -184165.931881
O1 0.00045 0.00063 -0.00325
O2 0.00085 0.00002 -0.00793
O3 -0.00054 0.00137 -0.00314
O4 0.00418 -0.00093 -0.00937
O5 -0.00200 -0.00127 -0.00581
O6 0.08836 0.03272 0.05537
O7 -0.00110 0.00162 -0.00128
O8 -0.00922 0.00208 0.00364
O9 -0.00260 -0.00006 -0.00516
O10 0.02695 -0.01855 0.04368
O11 0.00024 0.00420 0.00132
O12 -0.00330 0.00133 -0.00279
O13 0.00018 0.00113 -0.00345
O14 0.00161 -0.00230 -0.00365
O15 -0.00010 0.00032 -0.00384
O16 0.00114 -0.00292 -0.00064
O17 0.00070 -0.00098 -0.00464
O18 -0.00118 0.00118 -0.00314
O19 -0.00105 -0.00293 0.00407
O20 -0.00892 -0.00184 0.01093
O21 -0.00146 -0.00272 0.00153
O22 0.00086 0.00039 0.00115
O23 -0.00029 0.00428 0.00206
O24 -0.06874 0.04058 0.13406
O25 -0.00113 0.00166 -0.00330
O26 0.00239 -0.00996 0.00210
O27 0.00286 -0.00123 -0.00413
O28 -0.00822 -0.02215 0.00333
O29 -0.00424 -0.00241 -0.00414
O30 0.00211 -0.00126 0.00251
O31 0.00578 -0.00360 0.01468
O32 -0.00294 -0.00361 0.00178
O33 -0.00530 0.00097 0.00485
O34 0.00452 -0.00459 0.00087
O35 -0.00071 0.00271 0.00017
O36 -0.00880 0.00010 -0.00314
O37 0.00217 -0.00955 0.00217
O38 0.00099 -0.00190 -0.00004
Zn1 0.00093 0.00052 0.00293
Zn2 -0.00008 0.00074 0.00126
Sb1 0.00028 0.00063 0.00841
Sb2 -0.02902 -0.06747 -0.25501
Sb3 0.00197 0.00132 0.00374
Sb4 0.00139 0.00036 0.00664
Sb5 0.00286 -0.00346 0.00277
Sb6 0.01989 -0.01893 0.01167
Sb7 -0.00190 -0.00216 0.00887
Sb8 0.00864 -0.00391 -0.00576
Sb9 -0.00151 -0.00084 0.00467
Sb10 -0.00129 -0.00401 0.00919
Sb11 -0.00007 0.00124 0.00338
Sb12 0.00196 0.00728 -0.00296
Sb13 -0.02785 0.00470 0.00234
Sb14 0.00295 0.00184 0.00648
Sb15 0.00096 0.00650 -0.00648
Sb16 0.00071 0.00115 -0.01010
Sb17 -0.01164 0.00433 0.00753
Sb18 0.00665 -0.00279 -0.00440
Sb19 0.00106 0.00640 0.01129
Sb20 0.02537 0.03637 -0.00598
Sb21 -0.00114 0.00080 0.00560
Sb22 -0.00882 -0.00029 -0.00531
Sb23 0.01691 0.01432 0.01031
Sb24 -0.02370 0.01279 -0.02856

Sb2 moved by -0.00378 -0.00517 -0.01356; energy -184165.931947
O1 0.00060 0.00045 0.00606
O2 -0.00164 0.00026 0.00367
O3 0.00013 0.00033 0.00308
O4 -0.00042 -0.00081 0.00441
O5 -0.00221 0.00060 0.00454
O6 -0.08144 -0.03022 -0.05070
O7 0.00143 -0.00104 0.00007
O8 0.00637 -0.00189 -0.00386
O9 0.00119 0.00113 0.00031
O10 -0.02820 0.01759 -0.04237
O11 0.00029 -0.00700 -0.00178
O12 0.00212 -0.00133 0.00109
O13 -0.00208 -0.00116 -0.00196
O14 0.00012 0.00028 0.00397
O15 -0.00023 -0.00187 0.00447
O16 -0.00265 0.00400 -0.00021
O17 0.00209 0.00136 0.00896
O18 -0.00018 -0.00325 0.00015
O19 -0.00008 0.00166 -0.00404
O20 0.00739 0.00169 -0.00976
O21 0.00114 0.00296 -0.00019
O22 0.00111 -0.00136 -0.00163
O23 -0.00027 -0.00372 -0.00340
O24 0.07226 -0.04147 -0.13975
O25 0.00258 0.00300 0.00422
O26 -0.00441 0.01144 -0.00035
O27 -0.00400 0.00096 0.00474
O28 0.00892 0.02298 -0.00262
O29 0.00285 0.00033 0.00551
O30 0.00086 0.00040 -0.00124
O31 -0.00182 0.00421 -0.01022
O32 0.00279 0.00247 0.00050
O33 0.00505 -0.00050 -0.00442
O34 -0.00159 0.00265 -0.00181
O35 0.00020 -0.00159 -0.00070
O36 0.00728 0.00082 0.00210
O37 -0.00228 0.00889 -0.00005
O38 -0.00098 0.00048 0.00242
Zn1 0.00167 -0.00115 -0.00197
Zn2 -0.00023 0.00059 -0.00227
Sb1 -0.00408 0.00229 -0.00251
Sb2 0.01590 0.06423 0.25509
Sb3 0.00072 0.00085 -0.00140
Sb4 -0.00028 0.00064 -0.00429
Sb5 0.00111 0.00427 -0.00425
Sb6 -0.01694 0.02009 -0.01126
Sb7 -0.00262 0.00272 -0.01268
Sb8 -0.00554 0.00194 0.00741
Sb9 -0.00093 0.00190 -0.00272
Sb10 0.00061 0.00109 -0.00176
Sb11 -0.00117 0.00020 -0.00276
Sb12 -0.00020 -0.00475 0.00428
Sb13 0.02751 -0.00852 -0.00363
Sb14 0.00001 -0.00113 -0.00729
Sb15 -0.00018 -0.00589 0.00144
Sb16 -0.00115 0.00015 0.00892
Sb17 0.00688 -0.00531 -0.00372
Sb18 -0.00422 0.00343 0.00238
Sb19 0.00074 -0.00849 -0.01303
Sb20 -0.02347 -0.03474 0.00250
Sb21 0.00354 -0.00114 -0.00508
Sb22 0.00363 -0.00123 0.00207
Sb23 -0.01770 -0.01366 -0.00971
Sb24 0.02408 -0.01213 0.02702

Sb3 moved by 0.01500 0.00000 0.00001; energy -184165.931278
O1 -0.00910 -0.00145 0.00682
O2 0.00319 -0.00566 0.00247
O3 -0.00301 0.00543 -0.00290
O4 0.00306 -0.00354 0.00005
O5 -0.00553 0.00020 0.00066
O6 -0.00171 -0.00010 -0.00046
O7 0.02312 -0.01245 0.01038
O8 0.00331 0.00198 -0.00497
O9 -0.01571 -0.00213 -0.00897
O10 -0.00651 -0.00134 -0.00365
O11 -0.00630 -0.00211 -0.00439
O12 0.03812 0.02302 0.04604
O13 0.19932 -0.06455 -0.10627
O14 -0.00477 -0.01574 -0.01488
O15 -0.00346 -0.00020 -0.00069
O16 0.00041 0.00179 0.00152
O17 0.00401 -0.00248 0.00265
O18 -0.01648 0.00767 -0.00693
O19 -0.00304 0.00033 0.00358
O20 0.00010 0.00015 0.00027
O21 0.00112 0.00077 -0.00022
O22 0.00571 0.00042 -0.00044
O23 0.00029 -0.00094 -0.00057
O24 -0.00123 0.00001 0.00046
O25 -0.00039 -0.00007 0.00117
O26 -0.00028 0.00019 -0.00014
O27 0.00684 0.00012 0.00055
O28 -0.00102 0.00023 -0.00028
O29 -0.00420 0.00152 0.00082
O30 0.00154 -0.00031 0.00502
O31 0.00155 0.00022 0.00177
O32 -0.00050 -0.00143 -0.00151
O33 0.00023 -0.00022 -0.00024
O34 0.00149 -0.00077 0.00163
O35 -0.00029 0.00116 -0.00262
O36 -0.00060 0.00090 -0.00294
O37 -0.00120 0.00033 0.00187
O38 -0.00461 0.00029 0.00164
Zn1 -0.00514 -0.00339 0.00079
Zn2 0.00500 -0.00081 0.00850
Sb1 -0.00105 -0.00529 0.00410
Sb2 0.00281 -0.00126 -0.00205
Sb3 -0.34787 0.03083 0.04841
Sb4 0.01532 0.02324 0.00191
Sb5 0.00333 0.00000 0.00237
Sb6 0.02411 -0.00709 0.02210
Sb7 0.00015 0.00558 -0.00802
Sb8 -0.00683 -0.00127 0.00104
Sb9 0.01379 -0.00857 0.00059
Sb10 0.07466 0.02633 0.00633
Sb11 0.02069 -0.00682 -0.00469
Sb12 0.00007 -0.00168 -0.00490
Sb13 -0.00085 -0.00128 0.00086
Sb14 0.00850 0.00228 -0.00127
Sb15 -0.00085 0.00073 -0.00018
Sb16 -0.00358 0.00010 -0.00161
Sb17 -0.00459 0.00061 -0.00278
Sb18 -0.00143 0.00086 0.00083
Sb19 -0.00192 -0.00066 -0.00147
Sb20 0.00194 0.00047 -0.00012
Sb21 -0.00552 0.01426 0.00496
Sb22 0.00000 -0.00100 -0.00290
Sb23 0.00113 0.00069 0.00139
Sb24 0.00465 0.00189 -0.00052

Sb3 moved by -0.01500 0.00000 -0.00001; energy -184165.931318
O1 0.01009 0.00260 -0.00396
O2 -0.00404 0.00592 -0.00669
O3 0.00261 -0.00368 0.00281
O4 0.00072 0.00179 -0.00495
O5 0.00120 -0.00087 -0.00187
O6 0.00154 -0.00107 0.00245
O7 -0.02245 0.01281 -0.01141
O8 -0.00625 -0.00178 0.00472
O9 0.01425 0.00308 0.00407
O10 0.00506 0.00099 0.00517
O11 0.00659 -0.00059 0.00379
O12 -0.04051 -0.02497 -0.05060
O13 -0.18510 0.05933 0.09193
O14 0.00655 0.01353 0.01506
O15 0.00311 -0.00134 0.00132
O16 -0.00192 -0.00070 -0.00237
O17 -0.00124 0.00290 0.00179
O18 0.01516 -0.00966 0.00399
O19 0.00197 -0.00158 -0.00355
O20 -0.00166 -0.00029 0.00085
O21 -0.00145 -0.00056 0.00156
O22 -0.00369 -0.00138 -0.00011
O23 -0.00085 0.00150 -0.00080
O24 -0.00175 0.00055 0.00073
O25 0.00182 0.00474 -0.00025
O26 -0.00174 0.00134 0.00190
O27 -0.00794 -0.00032 0.00014
O28 0.00181 0.00073 0.00131
O29 0.00277 -0.00375 0.00050
O30 0.00139 -0.00054 -0.00393
O31 0.00236 0.00043 0.00260
O32 0.00033 0.00024 0.00377
O33 -0.00053 0.00067 0.00064
O34 0.00145 -0.00118 -0.00259
O35 -0.00020 -0.00002 0.00207
O36 -0.00100 0.00007 0.00175
O37 0.00112 -0.00107 0.00023
O38 0.00460 -0.00172 0.00075
Zn1 0.00768 0.00277 0.00015
Zn2 -0.00531 0.00213 -0.00942
Sb1 -0.00265 0.00791 0.00186
Sb2 -0.00172 -0.00051 -0.00246
Sb3 0.33460 -0.02143 -0.03381
Sb4 -0.01404 -0.02226 0.00028
Sb5 0.00067 0.00079 -0.00384
Sb6 -0.02104 0.00838 -0.02171
Sb7 -0.00463 -0.00509 0.00416
Sb8 0.00992 -0.00072 0.00077
Sb9 -0.01619 0.00953 0.00133
Sb10 -0.07418 -0.02893 0.00070
Sb11 -0.02227 0.00846 0.00550
Sb12 0.00164 0.00420 0.00622
Sb13 0.00049 -0.00259 -0.00214
Sb14 -0.00548 -0.00146 0.00038
Sb15 0.00165 -0.00011 -0.00484
Sb16 0.00323 0.00121 0.00044
Sb17 -0.00015 -0.00159 0.00659
Sb18 0.00382 -0.00022 -0.00279
Sb19 0.00376 -0.00142 -0.00023
Sb20 -0.00025 0.00094 -0.00337
Sb21 0.00775 -0.01443 -0.00444
Sb22 -0.00521 -0.00048 -0.00028
Sb23 -0.00177 0.00015 -0.00066
Sb24 -0.00450 -0.00140 -0.00127

Sb3 moved by 0.00132 0.01494 0.00000; energy -184165.932197
O1 -0.00672 -0.00089 0.00513
O2 -0.00907 -0.01336 0.00396
O3 0.00284 -0.00164 0.00299
O4 0.00037 -0.00580 -0.00092
O5 0.00868 -0.00454 -0.00309
O6 0.00032 0.00068 0.00059
O7 -0.01219 0.10729 -0.08534
O8 0.00146 0.00352 -0.00273
O9 0.00150 0.00409 0.00041
O10 -0.00233 -0.00023 -0.00105
O11 -0.00779 0.00097 -0.00576
O12 0.02007 0.04721 0.04791
O13 -0.02395 0.03732 0.01514
O14 -0.00558 0.00195 0.00029
O15 -0.00085 -0.00101 0.00176
O16 0.00031 -0.00323 -0.00225
O17 0.00239 -0.00500 0.00422
O18 0.00036 0.00160 -0.00135
O19 -0.00057 -0.00062 -0.00063
O20 0.00074 -0.00064 0.00318
O21 0.00006 0.00096 -0.00021
O22 -0.00436 -0.00384 0.00349
O23 -0.00041 0.00155 -0.00039
O24 -0.00152 -0.00034 0.00079
O25 -0.00032 -0.00488 0.00063
O26 -0.00077 -0.00009 0.00007
O27 0.00051 -0.00493 -0.00853
O28 -0.00124 0.00108 -0.00054
O29 0.00220 0.00005 -0.00057
O30 0.00129 0.00027 0.00110
O31 0.00255 0.00043 0.00292
O32 -0.00002 -0.00010 0.00020
O33 0.00029 0.00202 0.00313
O34 0.00166 -0.00328 -0.00045
O35 -0.00025 0.00221 0.00074
O36 0.00178 -0.00408 0.00878
O37 -0.00018 -0.00005 -0.00002
O38 -0.00105 0.00002 0.00133
Zn1 -0.00505 0.01188 0.00071
Zn2 0.00087 -0.00205 0.00185
Sb1 -0.01098 0.04802 -0.01049
Sb2 0.00119 -0.00166 -0.00181
Sb3 -0.00035 -0.22465 0.02261
Sb4 0.02247 0.02790 0.01711
Sb5 0.00167 0.00038 -0.00483
Sb6 0.00847 -0.02024 0.00726
Sb7 0.00654 0.00901 -0.01521
Sb8 -0.00046 -0.00820 -0.00800
Sb9 0.00044 0.00034 0.00051
Sb10 0.00637 -0.01369 -0.00867
Sb11 -0.00254 -0.00600 -0.00014
Sb12 -0.00089 0.00313 0.00368
Sb13 -0.00055 -0.00102 -0.00102
Sb14 -0.00241 0.00162 0.00372
Sb15 -0.00034 0.00012 -0.00089
Sb16 -0.00098 -0.00065 -0.00260
Sb17 0.00211 0.00391 0.00160
Sb18 0.00225 0.00148 -0.00630
Sb19 -0.00434 0.00596 0.00427
Sb20 -0.00354 0.00226 -0.00426
Sb21 0.00869 0.00862 0.00423
Sb22 -0.00257 -0.00106 -0.00165
Sb23 0.00128 -0.00007 0.00122
Sb24 0.00242 -0.00006 0.00218

Sb3 moved by -0.00132 -0.01494 0.00000; energy -184165.932199
O1 0.00786 0.00194 -0.00228
O2 0.00853 0.01373 -0.00835
O3 -0.00330 0.00331 -0.00307
O4 0.00334 0.00407 -0.00399
O5 -0.01285 0.00387 0.00183
O6 -0.00048 -0.00183 0.00140
O7 0.01046 -0.09871 0.07697
O8 -0.00438 -0.00332 0.00244
O9 -0.00285 -0.00298 -0.00521
O10 0.00087 -0.00014 0.00254
O11 0.00812 -0.00378 0.00516
O12 -0.02320 -0.04823 -0.05247
O13 0.02146 -0.03645 -0.02034
O14 0.00731 -0.00380 0.00013
O15 0.00052 -0.00055 -0.00112
O16 -0.00186 0.00432 0.00145
O17 0.00036 0.00541 0.00013
O18 -0.00161 -0.00372 -0.00160
O19 -0.00051 -0.00065 0.00064
O20 -0.00228 0.00048 -0.00202
O21 -0.00039 -0.00072 0.00154
O22 0.00631 0.00286 -0.00397
O23 -0.00015 -0.00096 -0.00098
O24 -0.00145 0.00089 0.00037
O25 0.00182 0.00959 0.00028
O26 -0.00126 0.00163 0.00168
O27 -0.00159 0.00470 0.00901
O28 0.00203 -0.00011 0.00156
O29 -0.00356 -0.00207 0.00194
O30 0.00168 -0.00114 0.00020
O31 0.00140 0.00020 0.00151
O32 -0.00016 -0.00106 0.00209
O33 -0.00059 -0.00155 -0.00271
O34 0.00127 0.00132 -0.00049
O35 -0.00025 -0.00110 -0.00127
O36 -0.00334 0.00505 -0.00984
O37 0.00009 -0.00067 0.00214
O38 0.00106 -0.00145 0.00109
Zn1 0.00783 -0.01264 0.00024
Zn2 -0.00118 0.00338 -0.00288
Sb1 0.00697 -0.04470 0.01598
Sb2 -0.00011 -0.00013 -0.00267
Sb3 0.00788 0.21864 -0.00973
Sb4 -0.02164 -0.02683 -0.01523
Sb5 0.00233 0.00044 0.00337
Sb6 -0.00529 0.02152 -0.00659
Sb7 -0.01135 -0.00849 0.01163
Sb8 0.00357 0.00617 0.00975
Sb9 -0.00292 0.00080 0.00141
Sb10 -0.00739 0.01043 0.01594
Sb11 0.00139 0.00739 0.00067
Sb12 0.00264 -0.00055 -0.00239
Sb13 0.00020 -0.00285 -0.00021
Sb14 0.00530 -0.00094 -0.00455
Sb15 0.00116 0.00049 -0.00414
Sb16 0.00054 0.00197 0.00141
Sb17 -0.00676 -0.00490 0.00220
Sb18 0.00015 -0.00085 0.00425
Sb19 0.00600 -0.00802 -0.00586
Sb20 0.00516 -0.00085 0.00070
Sb21 -0.00612 -0.00895 -0.00366
Sb22 -0.00262 -0.00040 -0.00162
Sb23 -0.00192 0.00088 -0.00051
Sb24 -0.00228 0.00056 -0.00395

Sb3 moved by 0.00378 0.00517 0.01356; energy -184165.931731
O1 -0.00791 -0.00116 0.01162
O2 0.00180 -0.00024 0.01044
O3 -0.00211 0.00253 0.00220
O4 0.00162 -0.00481 0.00359
O5 -0.00646 0.00057 0.00242
O6 -0.00102 0.00136 -0.00125
O7 0.01319 -0.04624 0.06428
O8 0.00041 0.00223 -0.00600
O9 -0.00108 -0.00349 0.00135
O10 -0.00694 -0.00116 -0.00610
O11 -0.00976 -0.00340 -0.00868
O12 0.05470 0.06464 0.13042
O13 -0.06011 0.02646 0.05609
O14 -0.01167 -0.00695 0.00036
O15 -0.00129 -0.00045 0.00216
O16 0.00044 -0.00142 0.00056
O17 0.00175 -0.00417 0.00108
O18 0.00271 0.00207 0.00173
O19 -0.00110 -0.00061 0.00071
O20 -0.00226 0.00020 -0.00389
O21 -0.00134 -0.00107 -0.00426
O22 0.00211 0.00011 -0.00011
O23 -0.00092 0.00485 -0.00391
O24 0.00028 -0.00030 -0.00172
O25 0.00100 -0.00087 0.00282
O26 -0.00118 0.00067 -0.00153
O27 0.00162 -0.01063 -0.00506
O28 -0.00151 0.00015 -0.00254
O29 0.00145 -0.00337 0.00128
O30 0.00274 0.00066 -0.00198
O31 0.00191 0.00011 -0.00256
O32 -0.00040 -0.00240 -0.00254
O33 -0.00025 -0.00282 -0.00471
O34 0.00268 -0.00299 -0.00048
O35 -0.00126 0.00320 -0.00223
O36 -0.00052 -0.00087 -0.00057
O37 -0.00019 -0.00221 -0.00180
O38 0.00048 -0.00105 -0.00402
Zn1 -0.00191 0.00216 -0.00284
Zn2 0.00354 -0.00109 0.00643
Sb1 -0.00207 0.00742 0.00015
Sb2 0.00139 -0.00275 0.00106
Sb3 -0.03435 -0.05531 -0.28221
Sb4 0.02076 0.03435 0.00111
Sb5 0.00332 -0.00157 -0.00042
Sb6 0.02881 -0.01341 0.02398
Sb7 -0.00315 0.00062 -0.01045
Sb8 -0.00166 -0.00610 0.01615
Sb9 0.00588 -0.00135 -0.00270
Sb10 0.00876 -0.00652 -0.01227
Sb11 -0.00774 0.00336 -0.00099
Sb12 -0.00243 0.00327 0.00231
Sb13 -0.00021 -0.00226 0.00368
Sb14 0.00342 0.00418 -0.00493
Sb15 0.00225 0.00299 0.00325
Sb16 -0.00016 -0.00059 0.00972
Sb17 -0.00273 0.00157 -0.00211
Sb18 0.00232 -0.00183 0.00069
Sb19 -0.00533 0.00683 0.00553
Sb20 0.00069 -0.00045 0.00226
Sb21 0.00661 0.01528 0.00287
Sb22 -0.00265 -0.00101 0.00397
Sb23 0.00035 0.00291 0.00471
Sb24 0.00465 0.00216 0.00389

Sb3 moved by -0.00378 -0.00517 -0.01356; energy -184165.931606
O1 0.00900 0.00227 -0.00886
O2 -0.00268 0.00035 -0.01480
O3 0.00173 -0.00086 -0.00220
O4 0.00213 0.00303 -0.00843
O5 0.00218 -0.00121 -0.00367
O6 0.00086 -0.00253 0.00326
O7 -0.01291 0.04805 -0.06543
O8 -0.00331 -0.00206 0.00576
O9 -0.00029 0.00457 -0.00612
O10 0.00552 0.00080 0.00763
O11 0.01011 0.00067 0.00810
O12 -0.06356 -0.07178 -0.14310
O13 0.05878 -0.02619 -0.06086
O14 0.01312 0.00484 0.00011
O15 0.00095 -0.00111 -0.00150
O16 -0.00196 0.00249 -0.00143
O17 0.00104 0.00452 0.00335
O18 -0.00398 -0.00416 -0.00466
O19 0.00003 -0.00064 -0.00072
O20 0.00070 -0.00035 0.00501
O21 0.00101 0.00130 0.00555
O22 -0.00012 -0.00107 -0.00047
O23 0.00037 -0.00435 0.00259
O24 -0.00325 0.00084 0.00291
O25 0.00048 0.00549 -0.00187
O26 -0.00083 0.00084 0.00330
O27 -0.00270 0.01013 0.00556
O28 0.00230 0.00082 0.00357
O29 -0.00280 0.00131 0.00014
O30 0.00026 -0.00153 0.00331
O31 0.00205 0.00052 0.00698
O32 0.00021 0.00124 0.00483
O33 -0.00006 0.00331 0.00517
O34 0.00024 0.00105 -0.00050
O35 0.00074 -0.00203 0.00170
O36 -0.00108 0.00184 -0.00060
O37 0.00011 0.00150 0.00392
O38 -0.00052 -0.00037 0.00650
Zn1 0.00449 -0.00269 0.00379
Zn2 -0.00376 0.00238 -0.00737
Sb1 -0.00172 -0.00482 0.00574
Sb2 -0.00032 0.00099 -0.00556
Sb3 0.04520 0.06402 0.29560
Sb4 -0.01984 -0.03374 0.00115
Sb5 0.00069 0.00236 -0.00115
Sb6 -0.02612 0.01489 -0.02359
Sb7 -0.00136 0.00004 0.00656
Sb8 0.00481 0.00419 -0.01464
Sb9 -0.00841 0.00247 0.00463
Sb10 -0.00988 0.00329 0.01926
Sb11 0.00665 -0.00199 0.00144
Sb12 0.00420 -0.00075 -0.00095
Sb13 -0.00017 -0.00161 -0.00498
Sb14 -0.00046 -0.00346 0.00406
Sb15 -0.00143 -0.00237 -0.00827
Sb16 -0.00031 0.00187 -0.01084
Sb17 -0.00198 -0.00256 0.00594
Sb18 0.00010 0.00249 -0.00264
Sb19 0.00689 -0.00881 -0.00715
Sb20 0.00096 0.00186 -0.00577
Sb21 -0.00408 -0.01539 -0.00238
Sb22 -0.00257 -0.00046 -0.00726
Sb23 -0.00096 -0.00211 -0.00402
Sb24 -0.00453 -0.00169 -0.00567

Sb4 moved by 0.01500 0.00000 0.00001; energy -184165.932129
O1 0.08796 -0.02034 -0.06149
O2 0.02430 0.00318 -0.01443
O3 -0.00976 -0.00028 0.00293
O4 -0.00064 0.00211 -0.00319
O5 0.00281 -0.00122 -0.00007
O6 -0.00027 0.00055 0.00038
O7 0.00212 -0.00388 0.00300
O8 0.00840 0.00153 -0.00254
O9 -0.00204 0.00021 -0.00307
O10 -0.00335 0.00713 0.00047
O11 0.06776 -0.03572 0.02778
O12 0.05125 0.05185 0.00988
O13 -0.00931 -0.00289 -0.00194
O14 -0.00135 -0.00100 -0.00025
O15 -0.00171 -0.00085 0.00697
O16 -0.00653 0.00277 0.00301
O17 0.00459 -0.00131 -0.00363
O18 -0.00455 0.00590 -0.00048
O19 -0.00824 -0.00263 -0.00008
O20 0.00089 -0.00093 -0.00002
O21 -0.00017 0.00001 -0.00005
O22 -0.00002 -0.00037 0.00183
O23 0.00043 0.00041 0.00016
O24 -0.00048 0.00022 -0.00107
O25 0.00554 0.00278 0.00335
O26 -0.00067 0.00115 0.00012
O27 -0.00006 -0.00118 -0.00240
O28 -0.00343 0.00320 -0.00082
O29 0.00012 0.00004 0.00117
O30 0.00190 -0.00074 0.00056
O31 0.00215 -0.00031 0.00131
O32 0.00015 -0.00046 0.00004
O33 0.00022 0.00052 0.00142
O34 -0.00047 -0.00003 0.00106
O35 -0.00066 0.00128 0.00011
O36 0.00200 0.00069 0.00251
O37 -0.00287 -0.00139 0.00166
O38 0.00016 -0.00073 0.00102
Zn1 0.02157 -0.00770 0.00566
Zn2 0.00059 0.00017 0.00013
Sb1 -0.00858 -0.00175 0.00036
Sb2 0.00111 -0.00313 -0.00062
Sb3 0.01594 0.02199 0.01159
Sb4 -0.23010 0.00919 0.03494
Sb5 0.00380 0.00008 -0.00101
Sb6 -0.02543 -0.03143 -0.00723
Sb7 -0.04914 0.00707 -0.00540
Sb8 -0.00083 0.00068 -0.00486
Sb9 0.03373 -0.00203 -0.01676
Sb10 0.00842 -0.00256 0.00553
Sb11 -0.00235 -0.00155 -0.00247
Sb12 0.01049 0.00346 -0.00558
Sb13 -0.00020 -0.00190 0.00164
Sb14 0.00165 0.00274 -0.00080
Sb15 -0.00106 0.00039 -0.00083
Sb16 -0.00047 0.00110 0.00097
Sb17 0.00053 -0.00323 0.00048
Sb18 0.00028 0.00010 -0.00374
Sb19 -0.00184 -0.00143 0.00112
Sb20 -0.00165 0.00377 -0.00052
Sb21 0.00214 -0.00130 0.00322
Sb22 -0.00238 -0.00040 -0.00156
Sb23 0.00156 0.00125 0.00076
Sb24 0.01606 -0.00290 0.00976

Sb4 moved by -0.01500 0.00000 -0.00001; energy -184165.932085
O1 -0.09029 0.02200 0.06976
O2 -0.02427 -0.00311 0.01094
O3 0.00938 0.00198 -0.00305
O4 0.00440 -0.00382 -0.00178
O5 -0.00699 0.00052 -0.00119
O6 0.00011 -0.00174 0.00162
O7 -0.00178 0.00463 -0.00422
O8 -0.01129 -0.00133 0.00226
O9 0.00062 0.00085 -0.00179
O10 0.00183 -0.00745 0.00099
O11 -0.07030 0.03636 -0.03131
O12 -0.05213 -0.04959 -0.01123
O13 0.00744 0.00281 -0.00350
O14 0.00310 -0.00102 0.00057
O15 0.00129 -0.00072 -0.00630
O16 0.00499 -0.00163 -0.00382
O17 -0.00182 0.00169 0.00809
O18 0.00320 -0.00799 -0.00253
O19 0.00713 0.00135 0.00016
O20 -0.00241 0.00078 0.00120
O21 -0.00016 0.00022 0.00140
O22 0.00201 -0.00061 -0.00235
O23 -0.00098 0.00017 -0.00151
O24 -0.00250 0.00034 0.00225
O25 -0.00410 0.00187 -0.00243
O26 -0.00134 0.00036 0.00166
O27 -0.00105 0.00092 0.00299
O28 0.00422 -0.00224 0.00186
O29 -0.00153 -0.00213 0.00018
O30 0.00106 -0.00014 0.00073
O31 0.00179 0.00094 0.00310
O32 -0.00032 -0.00070 0.00225
O33 -0.00051 -0.00005 -0.00097
O34 0.00337 -0.00189 -0.00199
O35 0.00015 -0.00015 -0.00063
O36 -0.00355 0.00028 -0.00356
O37 0.00276 0.00067 0.00049
O38 -0.00015 -0.00071 0.00138
Zn1 -0.01884 0.00697 -0.00451
Zn2 -0.00090 0.00117 -0.00114
Sb1 0.00469 0.00468 0.00559
Sb2 -0.00001 0.00136 -0.00388
Sb3 -0.01341 -0.01970 -0.00925
Sb4 0.23654 -0.01444 -0.03648
Sb5 0.00020 0.00072 -0.00045
Sb6 0.02863 0.03279 0.00784
Sb7 0.04453 -0.00647 0.00149
Sb8 0.00391 -0.00269 0.00651
Sb9 -0.03630 0.00310 0.01902
Sb10 -0.00910 -0.00032 0.00190
Sb11 0.00115 0.00300 0.00308
Sb12 -0.00865 -0.00092 0.00677
Sb13 -0.00016 -0.00197 -0.00293
Sb14 0.00134 -0.00203 -0.00002
Sb15 0.00185 0.00022 -0.00420
Sb16 0.00003 0.00022 -0.00217
Sb17 -0.00521 0.00217 0.00336
Sb18 0.00212 0.00052 0.00168
Sb19 0.00359 -0.00065 -0.00280
Sb20 0.00323 -0.00236 -0.00303
Sb21 0.00023 0.00093 -0.00270
Sb22 -0.00279 -0.00108 -0.00173
Sb23 -0.00219 -0.00044 -0.00007
Sb24 -0.01585 0.00344 -0.01160

Sb4 moved by 0.00132 0.01494 0.00000; energy -184165.931248
O1 -0.00937 0.02732 0.01327
O2 0.00706 0.01777 0.02458
O3 0.00097 0.00171 0.00197
O4 0.00376 -0.00286 -0.00074
O5 -0.00562 -0.00538 0.00090
O6 -0.00208 -0.00841 0.00082
O7 -0.00035 -0.01889 0.00106
O8 -0.00697 -0.00503 0.00859
O9 -0.00204 -0.00370 -0.00385
O10 0.00630 -0.00164 0.00876
O11 -0.04099 0.06989 -0.02249
O12 0.06236 0.16117 0.01472
O13 -0.01361 -0.00267 -0.00281
O14 -0.00071 -0.00415 -0.00231
O15 -0.00290 -0.00111 0.00221
O16 0.00348 0.00033 -0.00311
O17 0.00330 -0.00268 0.00677
O18 -0.00192 0.00393 -0.00320
O19 0.00515 0.00244 -0.00095
O20 -0.00077 -0.00059 -0.00208
O21 0.00035 0.00093 0.00108
O22 0.00343 -0.00295 -0.00288
O23 -0.00010 -0.00704 0.00195
O24 -0.00280 -0.00037 0.00293
O25 -0.00043 -0.00181 0.00322
O26 -0.00070 0.00078 0.00215
O27 0.00024 -0.00328 0.00119
O28 0.00353 -0.00111 0.00283
O29 -0.00123 -0.00462 0.00085
O30 0.00063 0.00053 -0.00203
O31 0.00041 0.00050 -0.00214
O32 0.00031 -0.00027 0.00173
O33 -0.00019 0.00243 0.00266
O34 0.00102 0.00005 -0.00165
O35 -0.00030 0.00178 -0.00035
O36 -0.00032 -0.00092 -0.00243
O37 0.00197 0.00120 0.00097
O38 0.00075 -0.00056 -0.00105
Zn1 -0.00752 0.00141 -0.00146
Zn2 -0.00020 -0.00041 0.00045
Sb1 -0.00513 0.02610 0.00433
Sb2 0.00183 0.00430 -0.00470
Sb3 0.02544 0.02840 0.02373
Sb4 -0.01081 -0.35173 -0.01657
Sb5 0.00257 0.00002 -0.00354
Sb6 -0.02896 0.05539 -0.02958
Sb7 0.00299 0.00030 -0.01804
Sb8 0.00836 0.00555 -0.00813
Sb9 0.00784 -0.00482 0.00236
Sb10 0.00546 0.00233 0.00695
Sb11 -0.00191 0.00419 0.00386
Sb12 -0.00234 -0.00414 0.00373
Sb13 -0.00139 -0.00125 -0.00616
Sb14 0.00636 0.00635 -0.00379
Sb15 -0.00020 -0.00183 -0.00485
Sb16 0.00039 -0.00118 0.00189
Sb17 -0.00456 0.00190 0.00256
Sb18 -0.00021 0.00591 0.00364
Sb19 0.00005 0.00289 -0.00315
Sb20 0.00462 0.00809 0.00657
Sb21 0.00019 0.00414 -0.00121
Sb22 -0.00136 -0.00292 -0.00035
Sb23 -0.00089 -0.00083 -0.00149
Sb24 -0.01225 -0.00091 -0.00818

Sb4 moved by -0.00132 -0.01494 0.00000; energy -184165.931317
O1 0.01083 -0.02637 -0.01101
O2 -0.00785 -0.01775 -0.02894
O3 -0.00139 -0.00001 -0.00196
O4 -0.00005 0.00108 -0.00424
O5 0.00156 0.00473 -0.00225
O6 0.00198 0.00729 0.00124
O7 0.00067 0.01975 -0.00229
O8 0.00404 0.00521 -0.00876
O9 0.00065 0.00476 -0.00102
O10 -0.00771 0.00139 -0.00718
O11 0.03900 -0.07113 0.02015
O12 -0.05644 -0.14684 -0.01478
O13 0.01163 0.00263 -0.00260
O14 0.00243 0.00212 0.00262
O15 0.00247 -0.00046 -0.00147
O16 -0.00498 0.00066 0.00223
O17 -0.00048 0.00298 -0.00223
O18 0.00055 -0.00589 0.00021
O19 -0.00619 -0.00368 0.00099
O20 -0.00078 0.00044 0.00333
O21 -0.00070 -0.00072 0.00024
O22 -0.00160 0.00197 0.00242
O23 -0.00046 0.00761 -0.00328
O24 -0.00021 0.00093 -0.00170
O25 0.00186 0.00637 -0.00233
O26 -0.00132 0.00076 -0.00038
O27 -0.00137 0.00301 -0.00068
O28 -0.00274 0.00211 -0.00178
O29 -0.00018 0.00252 0.00046
O30 0.00234 -0.00140 0.00331
O31 0.00357 0.00014 0.00667
O32 -0.00046 -0.00088 0.00054
O33 -0.00011 -0.00191 -0.00217
O34 0.00193 -0.00207 0.00071
O35 -0.00021 -0.00062 -0.00015
O36 -0.00124 0.00178 0.00143
O37 -0.00204 -0.00192 0.00112
O38 -0.00071 -0.00088 0.00343
Zn1 0.01003 -0.00193 0.00245
Zn2 -0.00011 0.00174 -0.00146
Sb1 0.00138 -0.02348 0.00158
Sb2 -0.00079 -0.00610 0.00013
Sb3 -0.02247 -0.02600 -0.02117
Sb4 0.00702 0.33594 0.02020
Sb5 0.00144 0.00077 0.00198
Sb6 0.03138 -0.05311 0.02954
Sb7 -0.00759 0.00050 0.01390
Sb8 -0.00518 -0.00758 0.00969
Sb9 -0.00994 0.00581 -0.00048
Sb10 -0.00610 -0.00526 0.00050
Sb11 0.00064 -0.00276 -0.00321
Sb12 0.00397 0.00671 -0.00239
Sb13 0.00101 -0.00264 0.00478
Sb14 -0.00346 -0.00561 0.00312
Sb15 0.00100 0.00242 -0.00014
Sb16 -0.00080 0.00251 -0.00315
Sb17 -0.00008 -0.00279 0.00130
Sb18 0.00266 -0.00525 -0.00576
Sb19 0.00170 -0.00490 0.00151
Sb20 -0.00303 -0.00669 -0.01026
Sb21 0.00222 -0.00447 0.00174
Sb22 -0.00387 0.00147 -0.00294
Sb23 0.00026 0.00161 0.00218
Sb24 0.01242 0.00134 0.00641

Sb4 moved by 0.00378 0.00517 0.01356; energy -184165.931753
O1 -0.04215 0.02113 0.09838
O2 0.01496 0.01377 0.03603
O3 -0.00304 0.00141 -0.00593
O4 0.00001 0.00354 0.00009
O5 -0.00487 -0.00033 0.00467
O6 -0.00317 -0.00457 -0.00212
O7 0.00291 -0.01011 0.00483
O8 0.00654 0.00230 -0.00260
O9 -0.00059 -0.00053 -0.00144
O10 -0.00485 0.00900 -0.00199
O11 0.02322 0.01364 0.03218
O12 0.04603 0.08219 0.03978
O13 -0.00580 -0.00295 -0.00140
O14 0.00011 -0.00159 -0.00079
O15 0.00402 -0.00035 -0.00364
O16 -0.00040 0.00142 0.00763
O17 -0.00231 0.00593 -0.00954
O18 -0.00019 -0.00591 -0.00006
O19 -0.00420 -0.00179 0.00163
O20 -0.00027 -0.00161 -0.00437
O21 -0.00229 -0.00229 -0.00386
O22 0.00316 -0.00128 0.00184
O23 0.00029 -0.00192 -0.00124
O24 0.00151 0.00015 -0.00484
O25 0.00366 0.01424 -0.00378
O26 -0.00282 0.00588 -0.00382
O27 -0.00076 -0.00041 0.00153
O28 -0.00341 0.00252 -0.00197
O29 -0.00011 -0.00171 0.00038
O30 0.00055 -0.00015 -0.00406
O31 0.00005 -0.00021 -0.00491
O32 0.00209 -0.00075 -0.00374
O33 0.00132 0.00127 -0.00094
O34 0.00114 -0.00270 0.00192
O35 0.00046 -0.00222 -0.00295
O36 0.00264 -0.00111 0.00178
O37 -0.00136 -0.00231 -0.00164
O38 0.00084 -0.00106 -0.00281
Zn1 0.02030 -0.01039 -0.00370
Zn2 -0.00019 0.00245 0.00198
Sb1 -0.00476 0.01057 -0.00453
Sb2 0.00262 -0.00176 0.00313
Sb3 0.01367 0.02987 0.00535
Sb4 -0.02098 -0.13762 -0.25469
Sb5 0.00132 0.00117 0.00646
Sb6 -0.02474 -0.02258 -0.01703
Sb7 -0.01787 -0.01338 0.05839
Sb8 -0.00193 -0.00044 -0.00387
Sb9 -0.01839 0.00456 0.00055
Sb10 0.00202 0.00175 0.00152
Sb11 -0.00254 0.00534 0.00469
Sb12 -0.00081 0.00421 -0.00398
Sb13 0.00051 -0.00344 0.00770
Sb14 0.00099 -0.00322 -0.00648
Sb15 -0.00054 -0.00207 0.00876
Sb16 0.00088 0.00262 0.00584
Sb17 -0.00227 -0.00084 -0.00414
Sb18 -0.00130 0.00399 0.00119
Sb19 0.00332 -0.00672 0.00432
Sb20 0.00189 0.00909 0.00735
Sb21 0.00174 -0.00206 0.00288
Sb22 -0.00100 0.00032 0.00419
Sb23 0.00007 0.00072 0.00386
Sb24 0.01510 -0.00264 0.01203

Sb4 moved by -0.00378 -0.00517 -0.01356; energy -184165.931748
O1 0.03962 -0.02009 -0.09211
O2 -0.01372 -0.01377 -0.03674
O3 0.00260 0.00029 0.00586
O4 0.00372 -0.00523 -0.00502
O5 0.00066 -0.00035 -0.00595
O6 0.00308 0.00355 0.00416
O7 -0.00257 0.01073 -0.00600
O8 -0.00937 -0.00208 0.00227
O9 -0.00080 0.00157 -0.00340
O10 0.00326 -0.00920 0.00335
O11 -0.02418 -0.01499 -0.03375
O12 -0.04574 -0.07868 -0.04171
O13 0.00392 0.00291 -0.00398
O14 0.00162 -0.00041 0.00115
O15 -0.00439 -0.00121 0.00438
O16 -0.00108 -0.00037 -0.00844
O17 0.00505 -0.00550 0.01393
O18 -0.00117 0.00387 -0.00290
O19 0.00308 0.00052 -0.00159
O20 -0.00131 0.00148 0.00557
O21 0.00197 0.00252 0.00522
O22 -0.00121 0.00030 -0.00239
O23 -0.00085 0.00253 -0.00013
O24 -0.00447 0.00042 0.00599
O25 -0.00214 -0.00948 0.00470
O26 0.00081 -0.00439 0.00560
O27 -0.00036 0.00015 -0.00091
O28 0.00416 -0.00154 0.00297
O29 -0.00128 -0.00038 0.00098
O30 0.00244 -0.00074 0.00536
O31 0.00394 0.00085 0.00942
O32 -0.00230 -0.00042 0.00606
O33 -0.00165 -0.00082 0.00138
O34 0.00181 0.00072 -0.00288
O35 -0.00097 0.00337 0.00244
O36 -0.00427 0.00203 -0.00289
O37 0.00126 0.00157 0.00374
O38 -0.00081 -0.00038 0.00522
Zn1 -0.01748 0.00966 0.00460
Zn2 -0.00012 -0.00112 -0.00301
Sb1 0.00095 -0.00749 0.01052
Sb2 -0.00161 -0.00009 -0.00762
Sb3 -0.01088 -0.02740 -0.00320
Sb4 0.02355 0.13409 0.25024
Sb5 0.00270 -0.00037 -0.00794
Sb6 0.02780 0.02355 0.01771
Sb7 0.01294 0.01363 -0.06123
Sb8 0.00501 -0.00160 0.00557
Sb9 0.01609 -0.00350 0.00132
Sb10 -0.00268 -0.00468 0.00588
Sb11 0.00125 -0.00385 -0.00409
Sb12 0.00247 -0.00165 0.00535
Sb13 -0.00086 -0.00043 -0.00894
Sb14 0.00195 0.00394 0.00562
Sb15 0.00137 0.00274 -0.01386
Sb16 -0.00131 -0.00129 -0.00706
Sb17 -0.00244 -0.00011 0.00798
Sb18 0.00378 -0.00339 -0.00320
Sb19 -0.00157 0.00460 -0.00599
Sb20 -0.00025 -0.00781 -0.01099
Sb21 0.00065 0.00169 -0.00238
Sb22 -0.00424 -0.00176 -0.00746
Sb23 -0.00067 0.00011 -0.00314
Sb24 -0.01481 0.00318 -0.01368

Sb5 moved by 0.01500 0.00000 0.00001; energy -184165.932101
O1 -0.00102 0.00092 0.00788
O2 -0.00454 0.00090 0.00028
O3 0.06442 -0.01471 0.06939
O4 0.00179 -0.00340 -0.00404
O5 -0.00443 0.00004 0.00087
O6 -0.00092 -0.00133 0.00096
O7 -0.00008 0.00070 -0.00066
O8 -0.00279 -0.00016 0.00114
O9 -0.00023 0.00174 -0.00222
O10 -0.00088 -0.00006 0.00085
O11 -0.00001 -0.00190 0.00056
O12 -0.00130 -0.00084 -0.00104
O13 0.00001 0.00073 -0.00337
O14 0.00158 -0.00039 -0.00257
O15 0.14265 0.04179 -0.07295
O16 0.00066 0.00111 -0.00195
O17 -0.00446 0.00035 0.00070
O18 0.00197 -0.00919 0.00145
O19 -0.00010 -0.00072 0.00157
O20 -0.00207 0.00064 0.00251
O21 -0.00080 0.00097 0.00126
O22 0.00199 -0.00084 0.00143
O23 -0.00015 -0.00036 0.00273
O24 -0.00257 0.00047 0.00060
O25 -0.00356 0.00551 -0.00002
O26 -0.00274 -0.00094 0.00123
O27 -0.00206 0.00009 0.00055
O28 0.00079 0.00076 0.00083
O29 -0.00152 -0.00132 -0.00069
O30 -0.00183 0.00040 -0.00040
O31 -0.00153 0.00083 0.00291
O32 0.00070 0.00156 0.00185
O33 0.00073 -0.00007 0.00000
O34 0.00185 -0.00107 -0.00122
O35 0.03056 -0.05123 -0.01858
O36 -0.00171 0.00032 0.00123
O37 0.00074 -0.00372 0.00146
O38 0.00223 -0.00248 -0.00049
Zn1 0.00893 0.00293 0.01047
Zn2 -0.00604 -0.00427 0.00313
Sb1 -0.00009 0.00106 0.00164
Sb2 0.00152 -0.00112 -0.00148
Sb3 0.00269 0.00063 0.00242
Sb4 0.00237 0.00091 -0.00022
Sb5 -0.23786 0.02610 0.05061
Sb6 0.00270 0.00124 -0.00094
Sb7 0.01877 -0.00350 -0.00514
Sb8 0.00202 0.00068 -0.00066
Sb9 -0.02710 0.00574 -0.04126
Sb10 -0.00481 0.00032 0.00441
Sb11 0.00216 0.00432 0.00190
Sb12 -0.00048 0.00086 0.00043
Sb13 0.00749 0.00199 -0.00478
Sb14 0.00228 -0.00359 -0.00242
Sb15 0.00041 -0.00024 -0.00400
Sb16 0.00804 -0.00384 -0.00305
Sb17 -0.00385 -0.00065 0.00295
Sb18 0.00011 -0.00021 -0.00655
Sb19 0.00532 -0.00214 0.00201
Sb20 0.00233 0.00104 -0.00294
Sb21 0.00265 0.00205 0.00037
Sb22 0.00142 0.00388 0.00100
Sb23 -0.00292 0.00037 -0.00039
Sb24 0.00055 0.00029 -0.00162

Sb5 moved by -0.01500 0.00000 -0.00001; energy -184165.932095
O1 0.00216 0.00016 -0.00515
O2 0.00375 -0.00062 -0.00452
O3 -0.06455 0.01656 -0.07159
O4 0.00195 0.00165 -0.00090
O5 0.00024 -0.00070 -0.00214
O6 0.00077 0.00019 0.00104
O7 0.00039 -0.00012 -0.00055
O8 -0.00011 0.00034 -0.00136
O9 -0.00117 -0.00068 -0.00263
O10 -0.00056 -0.00032 0.00067
O11 0.00047 -0.00083 -0.00109
O12 0.00010 0.00083 -0.00066
O13 -0.00194 -0.00075 -0.00204
O14 0.00016 -0.00158 0.00287
O15 -0.13329 -0.04078 0.06604
O16 -0.00218 -0.00004 0.00106
O17 0.00723 0.00009 0.00372
O18 -0.00328 0.00709 -0.00443
O19 -0.00097 -0.00054 -0.00152
O20 0.00049 -0.00079 -0.00136
O21 0.00042 -0.00075 0.00007
O22 -0.00002 -0.00016 -0.00193
O23 -0.00044 0.00086 -0.00409
O24 -0.00052 0.00010 0.00058
O25 0.00501 -0.00081 0.00095
O26 0.00075 0.00248 0.00051
O27 0.00093 -0.00035 0.00006
O28 0.00001 0.00018 0.00021
O29 0.00013 -0.00076 0.00205
O30 0.00482 -0.00129 0.00168
O31 0.00547 -0.00021 0.00151
O32 -0.00087 -0.00266 0.00047
O33 -0.00104 0.00058 0.00043
O34 0.00108 -0.00088 0.00025
O35 -0.03009 0.05206 0.01788
O36 0.00013 0.00058 -0.00227
O37 -0.00082 0.00297 0.00065
O38 -0.00215 0.00104 0.00288
Zn1 -0.00625 -0.00356 -0.00962
Zn2 0.00566 0.00539 -0.00409
Sb1 -0.00372 0.00185 0.00427
Sb2 -0.00045 -0.00065 -0.00305
Sb3 0.00002 0.00154 -0.00009
Sb4 -0.00123 0.00010 0.00261
Sb5 0.23120 -0.02758 -0.04188
Sb6 0.00032 0.00012 0.00149
Sb7 -0.02331 0.00407 0.00127
Sb8 0.00110 -0.00264 0.00227
Sb9 0.02442 -0.00463 0.04301
Sb10 0.00410 -0.00321 0.00303
Sb11 -0.00341 -0.00284 -0.00129
Sb12 0.00221 0.00165 0.00089
Sb13 -0.00796 -0.00587 0.00367
Sb14 0.00066 0.00428 0.00158
Sb15 0.00043 0.00080 -0.00106
Sb16 -0.00844 0.00521 0.00190
Sb17 -0.00087 -0.00032 0.00089
Sb18 0.00235 0.00085 0.00441
Sb19 -0.00357 0.00002 -0.00370
Sb20 -0.00070 0.00036 -0.00061
Sb21 -0.00025 -0.00243 0.00010
Sb22 -0.00662 -0.00531 -0.00426
Sb23 0.00227 0.00043 0.00108
Sb24 -0.00043 0.00022 -0.00020

Sb5 moved by 0.00132 0.01494 0.00000; energy -184165.930881
O1 0.00189 0.00015 0.00171
O2 -0.00090 0.00066 -0.00221
O3 -0.00139 0.03338 -0.02931
O4 0.00175 -0.00132 -0.00419
O5 0.00010 -0.00097 -0.00220
O6 0.00130 0.00184 0.00185
O7 0.00026 -0.00016 -0.00014
O8 -0.00212 -0.00051 0.00143
O9 -0.00079 -0.00276 -0.00180
O10 -0.00030 -0.00067 0.00135
O11 0.00034 -0.00157 -0.00007
O12 -0.00035 0.00026 -0.00004
O13 -0.00103 0.00104 -0.00252
O14 0.00208 -0.00828 0.00207
O15 0.04623 0.04364 -0.03715
O16 -0.00033 0.00040 -0.00095
O17 -0.00138 -0.00028 0.00141
O18 -0.00195 0.00101 0.00076
O19 -0.00123 -0.00110 0.00032
O20 0.00093 0.00055 -0.00383
O21 -0.00004 -0.00374 -0.00093
O22 -0.00050 0.00139 -0.00305
O23 -0.00139 0.00545 0.00529
O24 -0.00632 0.00072 0.00172
O25 0.00071 0.00348 0.00009
O26 -0.00102 -0.00260 0.00178
O27 -0.00212 -0.00110 -0.00072
O28 0.00188 -0.00095 0.00225
O29 -0.00116 -0.00384 0.00042
O30 0.00203 -0.00284 0.00273
O31 0.00101 -0.00094 -0.00225
O32 -0.00186 -0.00655 0.00090
O33 -0.00083 -0.00239 0.00149
O34 0.00143 -0.00116 -0.00210
O35 -0.05093 0.29476 0.06093
O36 -0.00015 0.00249 -0.00309
O37 0.00102 -0.00604 0.00127
O38 -0.00619 -0.00534 0.00289
Zn1 0.00469 0.00058 0.00561
Zn2 0.00116 0.03599 -0.00320
Sb1 -0.00278 0.00171 0.00505
Sb2 -0.00046 -0.00305 -0.00532
Sb3 0.00107 0.00103 -0.00079
Sb4 0.00040 0.00018 0.00219
Sb5 0.01082 -0.40327 -0.00389
Sb6 0.00191 0.00079 -0.00101
Sb7 0.00051 -0.00250 -0.00197
Sb8 0.00186 -0.00002 -0.00204
Sb9 -0.00372 -0.00780 -0.00798
Sb10 -0.00051 -0.00042 0.00169
Sb11 0.00139 0.00355 -0.00520
Sb12 0.00135 0.00238 0.00145
Sb13 0.00807 -0.00038 -0.00189
Sb14 -0.00056 0.00453 0.00075
Sb15 0.00135 0.00631 -0.00130
Sb16 -0.01239 0.00743 0.00269
Sb17 -0.00188 -0.00065 0.00400
Sb18 0.00184 -0.00884 0.01130
Sb19 0.00194 0.00159 -0.00030
Sb20 0.00011 -0.00192 0.00190
Sb21 0.00303 0.00784 0.00379
Sb22 0.00330 0.00495 0.00325
Sb23 -0.00076 0.01149 -0.00334
Sb24 -0.00044 0.00233 -0.00158

Sb5 moved by -0.00132 -0.01494 0.00000; energy -184165.930962
O1 -0.00068 0.00094 0.00099
O2 0.00009 -0.00039 -0.00212
O3 0.00134 -0.03204 0.03012
O4 0.00200 -0.00048 -0.00069
O5 -0.00431 0.00030 0.00094
O6 -0.00145 -0.00299 0.00015
O7 0.00005 0.00076 -0.00107
O8 -0.00077 0.00070 -0.00167
O9 -0.00062 0.00382 -0.00304
O10 -0.00115 0.00029 0.00015
O11 0.00011 -0.00113 -0.00049
O12 -0.00083 -0.00024 -0.00166
O13 -0.00088 -0.00103 -0.00287
O14 -0.00033 0.00623 -0.00165
O15 -0.04592 -0.04553 0.03720
O16 -0.00119 0.00064 0.00001
O17 0.00415 0.00062 0.00307
O18 0.00057 -0.00293 -0.00370
O19 0.00016 -0.00014 -0.00032
O20 -0.00248 -0.00071 0.00498
O21 -0.00028 0.00400 0.00228
O22 0.00245 -0.00238 0.00251
O23 0.00082 -0.00498 -0.00662
O24 0.00335 -0.00017 -0.00053
O25 0.00075 0.00113 0.00082
O26 -0.00097 0.00409 0.00000
O27 0.00105 0.00083 0.00133
O28 -0.00111 0.00190 -0.00126
O29 -0.00025 0.00173 0.00094
O30 0.00091 0.00198 -0.00145
O31 0.00292 0.00157 0.00667
O32 0.00170 0.00537 0.00133
O33 0.00054 0.00286 -0.00110
O34 0.00151 -0.00080 0.00112
O35 0.04435 -0.27309 -0.05368
O36 -0.00142 -0.00159 0.00203
O37 -0.00111 0.00533 0.00081
O38 0.00608 0.00388 -0.00047
Zn1 -0.00200 -0.00105 -0.00459
Zn2 -0.00150 -0.03397 0.00218
Sb1 -0.00103 0.00121 0.00087
Sb2 0.00152 0.00129 0.00081
Sb3 0.00162 0.00109 0.00311
Sb4 0.00073 0.00079 0.00030
Sb5 -0.00158 0.38381 -0.00597
Sb6 0.00112 0.00054 0.00157
Sb7 -0.00522 0.00314 -0.00185
Sb8 0.00125 -0.00194 0.00370
Sb9 0.00106 0.00852 0.01032
Sb10 -0.00015 -0.00252 0.00567
Sb11 -0.00258 -0.00211 0.00572
Sb12 0.00039 0.00013 -0.00007
Sb13 -0.00835 -0.00341 0.00050
Sb14 0.00354 -0.00377 -0.00156
Sb15 -0.00060 -0.00570 -0.00370
Sb16 0.01195 -0.00615 -0.00388
Sb17 -0.00281 -0.00027 -0.00016
Sb18 0.00060 0.00945 -0.01333
Sb19 -0.00021 -0.00362 -0.00139
Sb20 0.00150 0.00333 -0.00543
Sb21 -0.00072 -0.00815 -0.00339
Sb22 -0.00841 -0.00644 -0.00644
Sb23 0.00021 -0.01073 0.00415
Sb24 0.00058 -0.00183 -0.00019

Sb5 moved by 0.00378 0.00517 0.01356; energy -184165.931288
O1 0.01100 0.00106 0.00272
O2 -0.00602 0.00017 -0.00593
O3 0.07390 -0.02319 0.16281
O4 0.00088 -0.01000 -0.00437
O5 0.00083 -0.00132 -0.00325
O6 -0.00039 -0.00049 -0.00053
O7 -0.00015 0.00144 -0.00253
O8 0.00175 0.00100 -0.00308
O9 0.00011 -0.00221 -0.00151
O10 -0.00204 0.00109 -0.00110
O11 -0.00027 0.00167 -0.00306
O12 -0.00086 0.00201 -0.00250
O13 -0.00297 0.00342 -0.00451
O14 0.00104 -0.00487 0.00640
O15 -0.00682 0.00280 0.03758
O16 -0.00100 -0.00121 -0.00969
O17 0.00205 -0.00277 0.00954
O18 0.00014 0.01050 -0.00208
O19 -0.00055 0.00008 -0.00329
O20 0.00187 -0.00105 -0.00231
O21 0.00165 -0.00227 -0.00006
O22 -0.00293 -0.00003 -0.00695
O23 0.00022 0.00480 -0.00553
O24 0.00134 0.00107 0.00152
O25 0.00273 -0.00009 0.00235
O26 -0.00012 0.00135 0.00331
O27 -0.00124 -0.00058 0.00105
O28 -0.00118 0.00135 -0.00059
O29 0.00040 -0.00319 0.00272
O30 0.00245 -0.00297 0.00494
O31 0.00087 -0.00098 -0.00122
O32 -0.00066 -0.00525 0.00098
O33 -0.00070 0.00070 -0.00024
O34 0.00145 -0.00109 -0.00498
O35 -0.02696 0.14596 0.06100
O36 0.00076 0.00108 -0.00653
O37 0.00007 -0.00246 -0.00140
O38 -0.00546 -0.00314 0.00702
Zn1 0.01996 0.01189 0.01983
Zn2 0.00424 0.02037 -0.01068
Sb1 -0.00247 0.00187 0.00786
Sb2 0.00231 -0.00230 0.00007
Sb3 0.00436 -0.00300 0.00189
Sb4 0.00065 -0.00200 0.00945
Sb5 -0.00150 -0.13724 -0.32371
Sb6 0.00100 -0.00189 0.00456
Sb7 -0.00771 0.00411 -0.00717
Sb8 -0.00022 -0.00686 0.00697
Sb9 -0.05378 -0.01935 0.04954
Sb10 0.00230 -0.00706 0.00417
Sb11 -0.00214 -0.00016 -0.00872
Sb12 0.00147 0.00022 0.00750
Sb13 -0.00681 -0.00695 -0.00907
Sb14 -0.00198 0.00610 0.00022
Sb15 -0.00042 0.00301 -0.00063
Sb16 -0.01152 0.00563 -0.00089
Sb17 -0.00131 0.00243 0.00936
Sb18 0.00039 0.00396 0.01817
Sb19 -0.00024 0.00176 -0.00481
Sb20 -0.00053 0.00070 0.00365
Sb21 0.00324 0.00832 -0.00564
Sb22 0.00287 0.00413 -0.00128
Sb23 0.00190 0.00041 0.00019
Sb24 0.00078 -0.00053 0.00245

Sb5 moved by -0.00378 -0.00517 -0.01356; energy -184165.931229
O1 -0.00994 0.00001 -0.00007
O2 0.00528 0.00009 0.00161
O3 -0.08086 0.02757 -0.17728
O4 0.00289 0.00836 -0.00059
O5 -0.00498 0.00065 0.00195
O6 0.00023 -0.00067 0.00252
O7 0.00047 -0.00084 0.00131
O8 -0.00461 -0.00080 0.00282
O9 -0.00152 0.00328 -0.00334
O10 0.00059 -0.00146 0.00261
O11 0.00072 -0.00438 0.00252
O12 -0.00033 -0.00200 0.00077
O13 0.00104 -0.00346 -0.00090
O14 0.00070 0.00284 -0.00613
O15 0.00620 -0.00434 -0.03689
O16 -0.00053 0.00227 0.00880
O17 0.00073 0.00317 -0.00507
O18 -0.00151 -0.01253 -0.00097
O19 -0.00054 -0.00134 0.00332
O20 -0.00338 0.00087 0.00351
O21 -0.00201 0.00253 0.00144
O22 0.00486 -0.00096 0.00638
O23 -0.00079 -0.00418 0.00422
O24 -0.00427 -0.00051 -0.00031
O25 -0.00125 0.00473 -0.00145
O26 -0.00190 0.00019 -0.00152
O27 0.00009 0.00032 -0.00047
O28 0.00199 -0.00038 0.00165
O29 -0.00181 0.00111 -0.00137
O30 0.00049 0.00210 -0.00364
O31 0.00305 0.00161 0.00569
O32 0.00051 0.00413 0.00135
O33 0.00039 -0.00018 0.00072
O34 0.00147 -0.00087 0.00401
O35 0.02392 -0.13828 -0.06096
O36 -0.00230 -0.00018 0.00543
O37 -0.00016 0.00174 0.00353
O38 0.00550 0.00172 -0.00458
Zn1 -0.01754 -0.01251 -0.01916
Zn2 -0.00463 -0.01912 0.00964
Sb1 -0.00137 0.00103 -0.00188
Sb2 -0.00123 0.00052 -0.00458
Sb3 -0.00165 0.00517 0.00048
Sb4 0.00048 0.00300 -0.00703
Sb5 0.01437 0.12836 0.33679
Sb6 0.00201 0.00324 -0.00398
Sb7 0.00294 -0.00350 0.00345
Sb8 0.00331 0.00474 -0.00528
Sb9 0.05220 0.02074 -0.04804
Sb10 -0.00297 0.00416 0.00328
Sb11 0.00089 0.00158 0.00934
Sb12 0.00028 0.00232 -0.00618
Sb13 0.00646 0.00305 0.00764
Sb14 0.00495 -0.00536 -0.00100
Sb15 0.00122 -0.00244 -0.00446
Sb16 0.01119 -0.00434 -0.00040
Sb17 -0.00336 -0.00340 -0.00552
Sb18 0.00197 -0.00318 -0.02002
Sb19 0.00198 -0.00384 0.00310
Sb20 0.00213 0.00072 -0.00721
Sb21 -0.00085 -0.00873 0.00622
Sb22 -0.00805 -0.00557 -0.00206
Sb23 -0.00254 0.00038 0.00045
Sb24 -0.00065 0.00103 -0.00427

Sb6 moved by 0.01500 0.00000 0.00001; energy -184165.932243
O1 0.00517 -0.00009 0.00102
O2 0.00150 0.00657 -0.00405
O3 -0.00144 0.00101 0.00037
O4 0.00040 -0.00050 -0.00129
O5 0.00266 0.00036 -0.00045
O6 0.00842 0.01393 -0.00067
O7 -0.00103 -0.01023 -0.00645
O8 0.08859 -0.00384 -0.09275
O9 0.00083 -0.00006 -0.00243
O10 0.02435 0.00432 0.01140
O11 0.03987 0.01629 0.00965
O12 0.00773 0.01086 -0.01572
O13 -0.01436 -0.00317 -0.00162
O14 -0.00205 -0.00167 0.00281
O15 -0.00011 -0.00109 0.00119
O16 -0.00210 0.00048 0.00097
O17 0.00396 0.00129 0.00250
O18 -0.00282 -0.00128 0.00049
O19 -0.01101 -0.00624 0.00313
O20 0.00302 -0.00082 -0.00012
O21 0.00151 0.00087 0.00144
O22 -0.00304 -0.00236 -0.00069
O23 -0.00328 -0.01037 0.00501
O24 0.00878 0.00118 -0.01085
O25 0.00201 0.00304 -0.00012
O26 0.00132 0.00071 0.00356
O27 -0.00068 -0.00196 -0.00228
O28 -0.01576 -0.00376 -0.01024
O29 0.00003 -0.00098 0.00033
O30 0.00294 -0.00032 -0.00125
O31 0.00360 0.00039 -0.00014
O32 -0.00246 -0.00050 0.00319
O33 -0.00494 0.00705 0.01036
O34 -0.00061 -0.00079 0.00009
O35 -0.00044 0.00029 0.00013
O36 0.00194 -0.00491 0.00149
O37 -0.00467 -0.00153 -0.00137
O38 0.00038 -0.00043 -0.00087
Zn1 0.00339 -0.00139 0.00010
Zn2 0.00060 0.00077 -0.00075
Sb1 -0.00412 0.01529 0.00404
Sb2 0.01492 -0.02998 0.02511
Sb3 0.02403 0.00595 0.02357
Sb4 -0.02666 -0.02740 -0.00982
Sb5 0.00319 0.00069 -0.00174
Sb6 -0.21708 -0.02254 0.07775
Sb7 -0.00534 0.00009 0.00182
Sb8 0.04654 0.00340 -0.02658
Sb9 -0.00079 0.00370 -0.00237
Sb10 0.01330 0.00178 -0.00243
Sb11 -0.00423 0.00125 -0.00120
Sb12 0.00919 0.00281 0.00000
Sb13 -0.01431 0.00008 -0.00820
Sb14 -0.00054 -0.00131 -0.00072
Sb15 -0.00244 -0.00541 -0.00815
Sb16 -0.00341 0.00097 0.00251
Sb17 0.00217 -0.00050 0.00054
Sb18 0.00250 0.00638 -0.00136
Sb19 -0.00138 -0.00058 0.00223
Sb20 -0.01000 -0.00375 -0.00356
Sb21 0.00293 -0.00029 0.00010
Sb22 -0.00254 -0.00103 0.00162
Sb23 0.01101 0.00123 0.00167
Sb24 0.02089 0.03798 0.02003

Sb6 moved by -0.01500 0.00000 -0.00001; energy -184165.932207
O1 -0.00411 0.00113 0.00183
O2 -0.00226 -0.00625 -0.00019
O3 0.00103 0.00069 -0.00043
O4 0.00334 -0.00124 -0.00366
O5 -0.00680 -0.00102 -0.00081
O6 -0.00870 -0.01509 0.00262
O7 0.00151 0.01067 0.00518
O8 -0.08754 0.00423 0.08616
O9 -0.00230 0.00112 -0.00239
O10 -0.02942 -0.00494 -0.01309
O11 -0.03899 -0.01885 -0.01015
O12 -0.00782 -0.01133 0.01428
O13 0.01243 0.00316 -0.00380
O14 0.00378 -0.00037 -0.00254
O15 -0.00024 -0.00045 -0.00057
O16 0.00059 0.00059 -0.00182
O17 -0.00121 -0.00090 0.00191
O18 0.00143 -0.00078 -0.00348
O19 0.00994 0.00502 -0.00306
O20 -0.00453 0.00066 0.00129
O21 -0.00184 -0.00064 -0.00011
O22 0.00498 0.00135 0.00018
O23 0.00277 0.01091 -0.00634
O24 -0.01179 -0.00064 0.01206
O25 -0.00055 0.00163 0.00103
O26 -0.00334 0.00080 -0.00180
O27 -0.00043 0.00167 0.00285
O28 0.01646 0.00470 0.01122
O29 -0.00143 -0.00111 0.00101
O30 0.00003 -0.00055 0.00254
O31 0.00035 0.00025 0.00456
O32 0.00228 -0.00067 -0.00090
O33 0.00468 -0.00655 -0.00987
O34 0.00353 -0.00116 -0.00103
O35 -0.00006 0.00084 -0.00066
O36 -0.00346 0.00578 -0.00253
O37 0.00458 0.00081 0.00351
O38 -0.00037 -0.00101 0.00327
Zn1 -0.00078 0.00076 0.00086
Zn2 -0.00089 0.00056 -0.00025
Sb1 0.00021 -0.01219 0.00187
Sb2 -0.01400 0.02842 -0.02985
Sb3 -0.02112 -0.00386 -0.02089
Sb4 0.02740 0.02838 0.01199
Sb5 0.00081 0.00011 0.00025
Sb6 0.21813 0.02431 -0.06709
Sb7 0.00076 0.00047 -0.00561
Sb8 -0.04295 -0.00534 0.02759
Sb9 -0.00161 -0.00268 0.00431
Sb10 -0.01391 -0.00467 0.00995
Sb11 0.00301 0.00020 0.00178
Sb12 -0.00747 -0.00031 0.00130
Sb13 0.01400 -0.00395 0.00699
Sb14 0.00352 0.00202 -0.00011
Sb15 0.00322 0.00603 0.00314
Sb16 0.00296 0.00035 -0.00369
Sb17 -0.00686 -0.00046 0.00328
Sb18 -0.00009 -0.00570 -0.00069
Sb19 0.00312 -0.00149 -0.00390
Sb20 0.01158 0.00512 0.00001
Sb21 -0.00055 -0.00003 0.00043
Sb22 -0.00263 -0.00044 -0.00490
Sb23 -0.01161 -0.00041 -0.00100
Sb24 -0.02079 -0.03772 -0.02209

Sb6 moved by 0.00132 0.01494 0.00000; energy -184165.931833
O1 -0.00250 -0.00454 0.01705
O2 0.00269 -0.00133 0.00823
O3 -0.00130 0.00044 0.00282
O4 0.00250 -0.00210 -0.00376
O5 -0.00231 -0.00512 -0.00527
O6 0.00979 -0.01739 0.01094
O7 -0.00854 0.00335 -0.00986
O8 -0.00226 0.02233 -0.00109
O9 0.00100 0.00080 -0.00590
O10 0.01097 0.03072 0.01363
O11 0.03433 0.15518 0.02663
O12 0.00599 0.02644 0.01250
O13 0.00335 0.00350 -0.00333
O14 0.00204 0.00011 -0.00030
O15 -0.00175 -0.00102 0.00370
O16 0.00079 -0.00242 -0.00082
O17 0.00329 -0.00119 0.00567
O18 -0.00150 0.00325 -0.00017
O19 -0.00567 -0.00200 -0.00150
O20 -0.00243 -0.00158 0.00416
O21 -0.00114 -0.00148 -0.00030
O22 -0.00096 -0.00167 -0.00020
O23 -0.00036 0.00005 0.00004
O24 -0.00198 0.00197 0.00354
O25 -0.00014 -0.00144 0.00018
O26 -0.00035 0.00313 0.00136
O27 -0.00046 0.00024 -0.00018
O28 -0.00322 0.00779 0.00079
O29 -0.00168 -0.00092 -0.00088
O30 0.00144 -0.00057 0.00024
O31 0.00279 -0.00270 0.00587
O32 0.00154 0.00016 -0.00059
O33 -0.00320 0.00397 0.00493
O34 0.00249 -0.00409 -0.00036
O35 -0.00052 0.00128 0.00074
O36 -0.00479 -0.00624 0.00043
O37 -0.00127 -0.00125 -0.00090
O38 0.00114 -0.00055 0.00008
Zn1 -0.00089 0.00208 0.00026
Zn2 -0.00068 0.00049 -0.00054
Sb1 0.00740 0.01445 0.00851
Sb2 -0.01566 -0.01248 -0.01317
Sb3 -0.00439 -0.01874 -0.00262
Sb4 -0.03349 0.05460 -0.03776
Sb5 0.00266 0.00050 -0.00383
Sb6 -0.03932 -0.26497 -0.04389
Sb7 -0.00420 0.00520 -0.01093
Sb8 0.01487 -0.00431 -0.00272
Sb9 0.00858 0.00181 -0.00655
Sb10 -0.00414 -0.00871 0.00521
Sb11 -0.00071 -0.00312 0.00448
Sb12 0.00104 0.00458 0.00190
Sb13 -0.00080 -0.00398 -0.00803
Sb14 0.00013 0.00519 0.00667
Sb15 -0.00183 -0.00197 0.00248
Sb16 0.00068 0.00211 -0.00398
Sb17 -0.00347 0.00383 0.00260
Sb18 0.00524 0.00300 -0.00337
Sb19 0.00136 0.00003 -0.00039
Sb20 0.00552 0.02142 -0.00430
Sb21 0.00081 -0.00025 0.00069
Sb22 -0.00447 0.00056 -0.00183
Sb23 0.00110 -0.00084 0.00033
Sb24 0.02684 -0.00562 0.02267

Sb6 moved by -0.00132 -0.01494 0.00000; energy -184165.931712
O1 0.00356 0.00567 -0.01437
O2 -0.00351 0.00156 -0.01256
O3 0.00089 0.00126 -0.00290
O4 0.00124 0.00038 -0.00121
O5 -0.00185 0.00440 0.00389
O6 -0.00964 0.01600 -0.00864
O7 0.00874 -0.00263 0.00858
O8 -0.00103 -0.02227 0.00158
O9 -0.00237 0.00031 0.00103
O10 -0.01245 -0.03091 -0.01216
O11 -0.03755 -0.17509 -0.02905
O12 -0.00673 -0.02720 -0.01405
O13 -0.00527 -0.00353 -0.00206
O14 -0.00032 -0.00212 0.00066
O15 0.00142 -0.00054 -0.00309
O16 -0.00231 0.00348 -0.00002
O17 -0.00056 0.00159 -0.00128
O18 0.00010 -0.00538 -0.00278
O19 0.00458 0.00071 0.00157
O20 0.00084 0.00141 -0.00292
O21 0.00079 0.00169 0.00164
O22 0.00287 0.00070 -0.00029
O23 -0.00018 0.00069 -0.00144
O24 -0.00099 -0.00135 -0.00238
O25 0.00158 0.00612 0.00069
O26 -0.00167 -0.00164 0.00037
O27 -0.00066 -0.00051 0.00075
O28 0.00397 -0.00689 0.00015
O29 0.00027 -0.00112 0.00219
O30 0.00155 -0.00031 0.00111
O31 0.00120 0.00327 -0.00133
O32 -0.00174 -0.00135 0.00288
O33 0.00296 -0.00358 -0.00458
O34 0.00045 0.00211 -0.00058
O35 0.00001 -0.00015 -0.00126
O36 0.00312 0.00707 -0.00144
O37 0.00120 0.00051 0.00304
O38 -0.00113 -0.00089 0.00234
Zn1 0.00351 -0.00270 0.00070
Zn2 0.00037 0.00086 -0.00048
Sb1 -0.01100 -0.01142 -0.00250
Sb2 0.01653 0.01016 0.00862
Sb3 0.00702 0.02078 0.00493
Sb4 0.03525 -0.05464 0.04072
Sb5 0.00133 0.00030 0.00236
Sb6 0.04580 0.28560 0.04514
Sb7 -0.00032 -0.00466 0.00720
Sb8 -0.01209 0.00215 0.00441
Sb9 -0.01110 -0.00071 0.00855
Sb10 0.00353 0.00579 0.00213
Sb11 -0.00052 0.00449 -0.00397
Sb12 0.00070 -0.00202 -0.00060
Sb13 0.00048 0.00004 0.00688
Sb14 0.00275 -0.00449 -0.00733
Sb15 0.00268 0.00268 -0.00752
Sb16 -0.00111 -0.00077 0.00272
Sb17 -0.00125 -0.00479 0.00124
Sb18 -0.00271 -0.00243 0.00125
Sb19 0.00041 -0.00211 -0.00125
Sb20 -0.00381 -0.01962 0.00062
Sb21 0.00159 -0.00012 -0.00016
Sb22 -0.00077 -0.00200 -0.00148
Sb23 -0.00175 0.00169 0.00040
Sb24 -0.02693 0.00642 -0.02469

Sb6 moved by 0.00378 0.00517 0.01356; energy -184165.931805
O1 0.00321 0.00094 0.00397
O2 0.00132 0.00512 -0.00332
O3 -0.00062 0.00175 -0.00174
O4 0.00090 -0.00139 -0.00250
O5 -0.00084 -0.00659 -0.00342
O6 0.00721 0.00635 0.01158
O7 -0.01261 -0.00917 -0.00485
O8 -0.05964 0.01360 0.11632
O9 0.00111 -0.00115 -0.00544
O10 0.03069 0.01937 0.04688
O11 0.02945 0.08273 0.04591
O12 -0.01137 0.02879 -0.00039
O13 -0.00912 -0.00018 -0.00047
O14 0.00050 -0.00293 -0.00244
O15 0.00060 0.00001 -0.00148
O16 -0.00086 -0.00089 0.00257
O17 -0.00117 -0.00086 -0.00340
O18 0.00154 0.00199 -0.00190
O19 -0.00889 -0.00558 0.00383
O20 -0.00050 -0.00040 0.00055
O21 -0.00163 -0.00184 -0.00235
O22 -0.00105 -0.00118 0.00420
O23 0.00149 0.00660 -0.00251
O24 0.00409 0.00148 -0.00741
O25 -0.00098 0.00167 -0.00266
O26 -0.00026 -0.00009 -0.00257
O27 -0.00046 -0.00228 -0.00303
O28 -0.00737 -0.00242 -0.00794
O29 -0.00274 -0.00453 -0.00409
O30 -0.00033 0.00071 -0.00670
O31 0.00200 0.00002 0.00045
O32 0.00074 -0.00206 -0.00240
O33 -0.00042 -0.00052 -0.00128
O34 0.00115 -0.00279 0.00136
O35 0.00004 0.00089 -0.00139
O36 -0.00090 -0.00164 0.00689
O37 -0.00257 -0.00358 -0.00145
O38 0.00259 -0.00085 -0.00690
Zn1 0.00284 -0.00107 0.00031
Zn2 -0.00121 0.00104 0.00271
Sb1 0.00504 0.01875 -0.00081
Sb2 0.00938 -0.02684 0.01435
Sb3 0.02429 -0.00033 0.02140
Sb4 -0.02420 -0.01287 -0.02040
Sb5 0.00139 -0.00057 0.00295
Sb6 0.00485 -0.14420 -0.24849
Sb7 -0.00220 -0.00118 0.00341
Sb8 -0.00612 -0.00382 -0.00513
Sb9 -0.00172 -0.00296 -0.00033
Sb10 -0.00314 -0.00059 0.00252
Sb11 -0.00282 0.00311 0.01749
Sb12 0.00525 0.00532 -0.00204
Sb13 -0.00435 -0.00389 0.01150
Sb14 -0.00048 0.00604 0.00662
Sb15 -0.00182 0.00504 0.00464
Sb16 0.00204 0.00107 0.00290
Sb17 -0.00151 0.00164 -0.00193
Sb18 0.00295 -0.00277 -0.00643
Sb19 0.00440 0.00204 0.00702
Sb20 -0.00370 0.00078 -0.00646
Sb21 0.00110 0.00218 0.00410
Sb22 -0.00300 -0.00097 0.00507
Sb23 0.00310 0.00443 0.00574
Sb24 0.02533 0.03148 0.01876

Sb6 moved by -0.00378 -0.00517 -0.01356; energy -184165.931742
O1 -0.00218 0.00013 -0.00110
O2 -0.00209 -0.00486 -0.00085
O3 0.00021 -0.00005 0.00169
O4 0.00284 -0.00035 -0.00243
O5 -0.00332 0.00581 0.00212
O6 -0.00749 -0.00732 -0.00974
O7 0.01262 0.00964 0.00351
O8 0.06090 -0.01291 -0.11997
O9 -0.00247 0.00220 0.00061
O10 -0.03629 -0.02011 -0.04871
O11 -0.02948 -0.08898 -0.04606
O12 0.01049 -0.02864 -0.00081
O13 0.00716 0.00016 -0.00490
O14 0.00124 0.00091 0.00279
O15 -0.00094 -0.00156 0.00212
O16 -0.00065 0.00197 -0.00342
O17 0.00392 0.00124 0.00782
O18 -0.00288 -0.00404 -0.00103
O19 0.00782 0.00433 -0.00382
O20 -0.00104 0.00025 0.00059
O21 0.00129 0.00207 0.00368
O22 0.00298 0.00018 -0.00468
O23 -0.00200 -0.00594 0.00112
O24 -0.00706 -0.00096 0.00859
O25 0.00242 0.00297 0.00356
O26 -0.00179 0.00161 0.00435
O27 -0.00067 0.00200 0.00361
O28 0.00809 0.00331 0.00889
O29 0.00134 0.00238 0.00539
O30 0.00326 -0.00157 0.00788
O31 0.00193 0.00066 0.00391
O32 -0.00092 0.00087 0.00468
O33 0.00019 0.00093 0.00164
O34 0.00177 0.00083 -0.00231
O35 -0.00055 0.00025 0.00086
O36 -0.00064 0.00255 -0.00787
O37 0.00251 0.00283 0.00356
O38 -0.00254 -0.00059 0.00922
Zn1 -0.00024 0.00045 0.00063
Zn2 0.00087 0.00029 -0.00372
Sb1 -0.00878 -0.01553 0.00663
Sb2 -0.00842 0.02528 -0.01888
Sb3 -0.02135 0.00212 -0.01890
Sb4 0.02516 0.01410 0.02254
Sb5 0.00260 0.00137 -0.00443
Sb6 -0.00061 0.14889 0.25563
Sb7 -0.00234 0.00175 -0.00724
Sb8 0.00892 0.00176 0.00674
Sb9 -0.00068 0.00402 0.00223
Sb10 0.00252 -0.00233 0.00481
Sb11 0.00151 -0.00161 -0.01673
Sb12 -0.00355 -0.00280 0.00336
Sb13 0.00407 0.00009 -0.01278
Sb14 0.00337 -0.00524 -0.00736
Sb15 0.00270 -0.00445 -0.00969
Sb16 -0.00243 0.00022 -0.00405
Sb17 -0.00317 -0.00260 0.00575
Sb18 -0.00053 0.00338 0.00437
Sb19 -0.00261 -0.00409 -0.00868
Sb20 0.00526 0.00053 0.00290
Sb21 0.00130 -0.00252 -0.00359
Sb22 -0.00219 -0.00052 -0.00826
Sb23 -0.00374 -0.00357 -0.00501
Sb24 -0.02566 -0.03124 -0.02078

Sb7 moved by 0.01500 0.00000 0.00001; energy -184165.932406
O1 0.03071 -0.00068 -0.00348
O2 0.09857 -0.01071 -0.06591
O3 -0.01949 -0.00224 -0.00198
O4 -0.00139 0.00236 -0.00046
O5 0.00233 -0.00245 -0.00446
O6 0.00036 -0.00072 0.00010
O7 0.00082 -0.00173 0.00180
O8 -0.00108 0.00095 -0.00297
O9 -0.00213 -0.00154 -0.00326
O10 -0.00049 0.00064 0.00047
O11 0.00401 -0.00278 -0.00562
O12 0.00461 -0.00184 0.00463
O13 -0.00500 -0.00068 -0.00198
O14 -0.00088 0.00296 0.00238
O15 -0.02193 0.00113 0.00888
O16 -0.00485 0.00068 0.00240
O17 0.01933 0.00283 -0.01798
O18 -0.00371 0.00885 -0.00358
O19 -0.00100 -0.00055 -0.00144
O20 -0.00113 -0.00091 -0.00053
O21 0.00001 -0.00025 0.00049
O22 0.00054 -0.00058 -0.00055
O23 -0.00144 -0.00031 -0.00042
O24 0.00734 -0.00089 -0.00393
O25 0.04564 0.04511 0.01867
O26 -0.00173 0.01187 -0.00431
O27 0.00474 0.00178 -0.00004
O28 0.00093 0.00132 0.00099
O29 0.00131 -0.00248 0.00584
O30 0.00479 -0.00130 0.00292
O31 0.00449 -0.00059 0.00252
O32 -0.00219 0.00035 0.00202
O33 -0.00141 0.00050 0.00129
O34 0.00129 -0.00107 0.00067
O35 -0.00407 0.00539 0.00273
O36 -0.00059 0.00039 -0.00044
O37 -0.00020 0.00059 0.00201
O38 0.00046 0.00030 0.00295
Zn1 0.03137 -0.00604 -0.00936
Zn2 0.00166 -0.00283 -0.00077
Sb1 -0.00812 0.00251 0.00373
Sb2 -0.00164 -0.00114 -0.00115
Sb3 0.00370 0.00983 -0.00383
Sb4 -0.04626 0.00991 -0.00629
Sb5 0.02281 0.00139 -0.01269
Sb6 -0.00153 -0.00101 0.00186
Sb7 -0.19199 -0.04372 0.05926
Sb8 0.00282 -0.00119 0.00047
Sb9 0.03600 -0.00687 0.01700
Sb10 0.00679 -0.00416 0.00522
Sb11 -0.00295 -0.00496 -0.00268
Sb12 0.00219 0.00206 -0.00062
Sb13 0.00743 -0.00257 0.03242
Sb14 0.00959 0.01400 0.00601
Sb15 0.00303 -0.00264 -0.00233
Sb16 -0.00125 0.00446 0.00209
Sb17 -0.00049 -0.00097 0.00045
Sb18 0.00240 0.00075 -0.00135
Sb19 -0.03478 -0.00853 -0.01708
Sb20 0.00033 0.00130 -0.00077
Sb21 0.00597 -0.01060 -0.00289
Sb22 -0.00549 -0.00242 -0.00555
Sb23 0.00148 0.00062 -0.00140
Sb24 -0.00066 -0.00091 -0.00020

Sb7 moved by -0.01500 0.00000 -0.00001; energy -184165.932499
O1 -0.03083 0.00213 0.00489
O2 -0.09511 0.01106 0.05550
O3 0.01915 0.00398 0.00210
O4 0.00515 -0.00406 -0.00448
O5 -0.00654 0.00177 0.00315
O6 -0.00053 -0.00043 0.00190
O7 -0.00050 0.00230 -0.00302
O8 -0.00180 -0.00075 0.00271
O9 0.00070 0.00256 -0.00159
O10 -0.00098 -0.00101 0.00104
O11 -0.00358 0.00012 0.00504
O12 -0.00581 0.00192 -0.00636
O13 0.00313 0.00064 -0.00342
O14 0.00263 -0.00502 -0.00207
O15 0.02198 -0.00275 -0.00843
O16 0.00339 0.00038 -0.00326
O17 -0.01485 -0.00372 0.02310
O18 0.00235 -0.01106 0.00066
O19 -0.00008 -0.00071 0.00150
O20 -0.00040 0.00076 0.00172
O21 -0.00031 0.00051 0.00086
O22 0.00143 -0.00041 0.00001
O23 0.00088 0.00086 -0.00096
O24 -0.01027 0.00143 0.00515
O25 -0.04413 -0.04181 -0.01795
O26 -0.00027 -0.01034 0.00612
O27 -0.00579 -0.00206 0.00060
O28 -0.00015 -0.00036 0.00004
O29 -0.00277 0.00025 -0.00448
O30 -0.00184 0.00039 -0.00162
O31 -0.00057 0.00121 0.00190
O32 0.00203 -0.00152 0.00026
O33 0.00112 -0.00001 -0.00085
O34 0.00163 -0.00089 -0.00163
O35 0.00364 -0.00439 -0.00333
O36 -0.00097 0.00052 -0.00065
O37 0.00011 -0.00131 0.00011
O38 -0.00049 -0.00177 -0.00054
Zn1 -0.02862 0.00533 0.00996
Zn2 -0.00197 0.00426 -0.00025
Sb1 0.00427 0.00046 0.00228
Sb2 0.00276 -0.00064 -0.00337
Sb3 -0.00108 -0.00769 0.00617
Sb4 0.04740 -0.00901 0.00889
Sb5 -0.01929 -0.00063 0.01157
Sb6 0.00457 0.00235 -0.00127
Sb7 0.18249 0.04671 -0.05552
Sb8 0.00028 -0.00083 0.00117
Sb9 -0.03865 0.00807 -0.01591
Sb10 -0.00750 0.00130 0.00219
Sb11 0.00184 0.00648 0.00329
Sb12 -0.00046 0.00046 0.00194
Sb13 -0.00780 -0.00139 -0.03355
Sb14 -0.00644 -0.01327 -0.00678
Sb15 -0.00226 0.00324 -0.00270
Sb16 0.00078 -0.00312 -0.00331
Sb17 -0.00421 0.00000 0.00337
Sb18 0.00000 -0.00009 -0.00064
Sb19 0.03632 0.00663 0.01527
Sb20 0.00130 0.00011 -0.00277
Sb21 -0.00362 0.01025 0.00344
Sb22 0.00037 0.00098 0.00229
Sb23 -0.00211 0.00017 0.00210
Sb24 0.00082 0.00142 -0.00162

Sb7 moved by 0.00132 0.01494 0.00000; energy -184165.931551
O1 0.00950 0.01910 0.01729
O2 0.00015 0.02589 0.00200
O3 0.00288 0.00285 -0.00254
O4 0.00180 0.00189 -0.00522
O5 0.00049 -0.00268 -0.00659
O6 0.00040 0.00088 0.00217
O7 0.00046 -0.00682 0.00192
O8 -0.00233 -0.00095 0.00339
O9 -0.00026 -0.01278 -0.00256
O10 0.00070 -0.00100 0.00256
O11 0.00222 -0.00677 0.00385
O12 -0.00175 -0.00339 0.00040
O13 -0.00397 -0.00137 -0.00112
O14 0.00183 -0.00519 -0.00221
O15 0.01051 0.00567 -0.00205
O16 -0.00208 0.00273 0.00180
O17 -0.00490 0.03573 0.01083
O18 0.00020 -0.00478 -0.00100
O19 -0.00173 -0.00114 0.00154
O20 -0.00221 0.00040 -0.00313
O21 -0.00063 -0.00605 0.00006
O22 0.00219 -0.00033 -0.00280
O23 0.00043 0.00064 -0.00052
O24 -0.00631 0.00549 0.00217
O25 0.04603 0.15689 0.03443
O26 0.00362 -0.00382 0.00589
O27 0.01047 -0.00588 -0.00484
O28 0.00061 -0.00046 0.00239
O29 -0.00703 -0.01800 -0.00392
O30 0.00189 -0.00278 0.00003
O31 0.00142 -0.00030 -0.00032
O32 -0.00001 -0.00222 0.00152
O33 -0.00010 0.00033 0.00179
O34 0.00117 0.00053 -0.00141
O35 -0.00070 -0.00001 -0.00122
O36 -0.00184 0.00131 -0.00431
O37 0.00039 -0.00386 0.00140
O38 0.00115 -0.00312 0.00134
Zn1 0.00380 -0.00742 0.00393
Zn2 -0.00103 0.00288 -0.00053
Sb1 -0.00643 0.00856 0.01385
Sb2 0.00116 -0.00162 -0.00481
Sb3 0.00689 0.01009 -0.00366
Sb4 0.00319 0.00052 -0.01573
Sb5 0.00011 -0.00200 0.00431
Sb6 0.00105 0.00542 -0.00303
Sb7 -0.06094 -0.30039 -0.03713
Sb8 0.00166 -0.00078 -0.00091
Sb9 -0.01245 -0.00110 0.00279
Sb10 0.00147 0.00328 0.00521
Sb11 -0.00548 0.02096 0.00080
Sb12 0.00160 0.00158 -0.00091
Sb13 -0.00280 -0.00625 -0.01566
Sb14 0.02384 0.02672 0.01475
Sb15 -0.00065 0.00418 -0.00411
Sb16 0.00528 0.00852 0.00758
Sb17 -0.00251 -0.00434 0.00363
Sb18 0.00182 -0.00147 0.00081
Sb19 -0.01454 0.05585 -0.02266
Sb20 0.00170 -0.00208 0.00054
Sb21 -0.00745 0.00376 0.00250
Sb22 -0.00418 0.00430 0.00261
Sb23 0.00066 0.00273 -0.00227
Sb24 -0.00044 0.00146 -0.00494

Sb7 moved by -0.00132 -0.01494 0.00000; energy -184165.931458
O1 -0.00858 -0.01785 -0.01459
O2 -0.00145 -0.02573 -0.00586
O3 -0.00330 -0.00116 0.00254
O4 0.00195 -0.00369 0.00030
O5 -0.00467 0.00201 0.00533
O6 -0.00054 -0.00202 -0.00017
O7 -0.00013 0.00742 -0.00310
O8 -0.00056 0.00115 -0.00365
O9 -0.00107 0.01380 -0.00226
O10 -0.00216 0.00063 -0.00105
O11 -0.00181 0.00420 -0.00450
O12 0.00058 0.00354 -0.00209
O13 0.00202 0.00137 -0.00425
O14 -0.00011 0.00315 0.00254
O15 -0.01093 -0.00714 0.00274
O16 0.00061 -0.00170 -0.00274
O17 0.00865 -0.03629 -0.00596
O18 -0.00155 0.00284 -0.00198
O19 0.00066 -0.00010 -0.00153
O20 0.00064 -0.00056 0.00423
O21 0.00025 0.00625 0.00123
O22 -0.00027 -0.00067 0.00229
O23 -0.00099 -0.00008 -0.00082
O24 0.00336 -0.00498 -0.00087
O25 -0.05084 -0.16769 -0.03593
O26 -0.00568 0.00529 -0.00412
O27 -0.01174 0.00564 0.00547
O28 0.00018 0.00142 -0.00137
O29 0.00565 0.01567 0.00529
O30 0.00110 0.00197 0.00124
O31 0.00254 0.00093 0.00469
O32 -0.00017 0.00106 0.00077
O33 -0.00020 0.00015 -0.00135
O34 0.00176 -0.00250 0.00043
O35 0.00016 0.00121 0.00072
O36 0.00027 -0.00042 0.00327
O37 -0.00047 0.00312 0.00070
O38 -0.00108 0.00168 0.00102
Zn1 -0.00136 0.00693 -0.00295
Zn2 0.00070 -0.00157 -0.00048
Sb1 0.00264 -0.00564 -0.00801
Sb2 -0.00006 -0.00016 0.00027
Sb3 -0.00416 -0.00802 0.00587
Sb4 -0.00203 0.00024 0.01856
Sb5 0.00394 0.00279 -0.00591
Sb6 0.00196 -0.00417 0.00359
Sb7 0.06230 0.31852 0.03402
Sb8 0.00144 -0.00123 0.00253
Sb9 0.01032 0.00206 -0.00084
Sb10 -0.00215 -0.00624 0.00221
Sb11 0.00408 -0.01939 -0.00017
Sb12 0.00012 0.00093 0.00229
Sb13 0.00239 0.00242 0.01436
Sb14 -0.02100 -0.02609 -0.01564
Sb15 0.00149 -0.00355 -0.00088
Sb16 -0.00562 -0.00717 -0.00865
Sb17 -0.00218 0.00343 0.00022
Sb18 0.00063 0.00211 -0.00283
Sb19 0.01641 -0.05904 0.02149
Sb20 -0.00009 0.00350 -0.00405
Sb21 0.00996 -0.00404 -0.00199
Sb22 -0.00108 -0.00576 -0.00578
Sb23 -0.00130 -0.00191 0.00298
Sb24 0.00059 -0.00095 0.00318

Sb7 moved by 0.00378 0.00517 0.01356; energy -184165.931686
O1 0.01070 0.00771 0.04891
O2 -0.05158 0.01515 0.09343
O3 -0.00164 0.00019 0.01088
O4 0.00326 -0.00339 0.00071
O5 -0.00274 -0.00216 -0.00115
O6 -0.00182 -0.00262 -0.00296
O7 0.00016 -0.00180 -0.00101
O8 -0.00044 0.00135 -0.00488
O9 0.00088 -0.00394 -0.00093
O10 -0.00360 0.00316 -0.00439
O11 -0.00282 0.00604 -0.00934
O12 0.00160 0.01042 -0.00222
O13 -0.00014 0.00143 -0.00237
O14 0.00076 0.00269 0.00447
O15 0.00533 0.00096 0.01394
O16 0.00025 -0.00106 -0.00398
O17 -0.01160 0.03118 0.00147
O18 -0.00313 0.00613 -0.00020
O19 0.00030 -0.00005 -0.00216
O20 -0.00333 -0.00051 -0.00622
O21 -0.00231 -0.00520 -0.00204
O22 0.00182 -0.00067 -0.00397
O23 -0.00116 0.00007 -0.00230
O24 0.00229 0.00218 -0.01164
O25 0.04102 0.09544 0.05024
O26 -0.00132 0.01108 -0.00280
O27 0.00302 0.00238 0.00327
O28 0.00018 0.00219 -0.00056
O29 0.00200 -0.00453 0.00484
O30 0.00537 -0.00381 0.00164
O31 0.00220 -0.00117 -0.00255
O32 -0.00133 -0.00059 0.00105
O33 -0.00095 -0.00040 -0.00126
O34 0.00218 -0.00148 -0.00320
O35 -0.00243 0.00251 0.00122
O36 -0.00228 0.00072 -0.00581
O37 0.00064 -0.00338 -0.00106
O38 0.00091 -0.00176 0.00479
Zn1 -0.00729 0.00481 -0.00298
Zn2 0.00001 0.00026 -0.00223
Sb1 -0.00380 0.00811 0.00972
Sb2 -0.00396 -0.00108 0.00907
Sb3 -0.00172 -0.00557 -0.00405
Sb4 -0.01192 -0.01142 0.05927
Sb5 0.00312 -0.00002 -0.00629
Sb6 0.00405 -0.00655 0.00713
Sb7 -0.01279 -0.15222 -0.25461
Sb8 0.00121 -0.00133 0.00463
Sb9 0.03809 -0.00460 -0.01046
Sb10 0.00127 -0.00513 0.00325
Sb11 -0.00597 0.00453 -0.00897
Sb12 -0.00046 0.00079 0.00500
Sb13 0.01654 -0.01008 0.02820
Sb14 0.00821 0.01443 0.00151
Sb15 0.00419 -0.00095 0.00119
Sb16 0.00397 0.00998 0.00931
Sb17 -0.00306 0.00105 0.00377
Sb18 0.00330 0.00017 0.00385
Sb19 -0.02471 -0.00881 -0.02018
Sb20 0.00266 0.00168 0.00511
Sb21 0.00348 -0.00689 -0.00919
Sb22 -0.00651 0.00499 0.00225
Sb23 -0.00021 0.00117 -0.00007
Sb24 0.00207 -0.00182 0.00389

Sb7 moved by -0.00378 -0.00517 -0.01356; energy -184165.931714
O1 -0.01216 -0.00571 -0.05065
O2 0.05397 -0.01446 -0.10034
O3 0.00122 0.00151 -0.01098
O4 0.00050 0.00164 -0.00570
O5 -0.00139 0.00151 -0.00018
O6 0.00166 0.00147 0.00495
O7 0.00016 0.00245 -0.00023
O8 -0.00247 -0.00117 0.00465
O9 -0.00231 0.00497 -0.00394
O10 0.00215 -0.00352 0.00587
O11 0.00330 -0.00878 0.00878
O12 -0.00285 -0.01044 0.00045
O13 -0.00177 -0.00147 -0.00305
O14 0.00098 -0.00476 -0.00416
O15 -0.00585 -0.00247 -0.01326
O16 -0.00174 0.00212 0.00307
O17 0.01483 -0.03081 0.00367
O18 0.00180 -0.00822 -0.00281
O19 -0.00137 -0.00120 0.00219
O20 0.00175 0.00035 0.00730
O21 0.00193 0.00531 0.00332
O22 0.00010 -0.00032 0.00343
O23 0.00060 0.00050 0.00095
O24 -0.00536 -0.00157 0.01269
O25 -0.04103 -0.09506 -0.04909
O26 -0.00066 -0.00964 0.00468
O27 -0.00410 -0.00268 -0.00271
O28 0.00064 -0.00122 0.00162
O29 -0.00345 0.00228 -0.00350
O30 -0.00231 0.00290 -0.00031
O31 0.00178 0.00177 0.00694
O32 0.00114 -0.00058 0.00126
O33 0.00065 0.00088 0.00173
O34 0.00075 -0.00046 0.00221
O35 0.00187 -0.00132 -0.00171
O36 0.00070 0.00020 0.00473
O37 -0.00071 0.00263 0.00319
O38 -0.00087 0.00031 -0.00233
Zn1 0.00981 -0.00539 0.00398
Zn2 -0.00031 0.00108 0.00119
Sb1 -0.00001 -0.00528 -0.00378
Sb2 0.00495 -0.00068 -0.01347
Sb3 0.00441 0.00767 0.00649
Sb4 0.01326 0.01276 -0.05771
Sb5 0.00093 0.00078 0.00470
Sb6 -0.00100 0.00793 -0.00655
Sb7 0.00872 0.15552 0.25794
Sb8 0.00190 -0.00068 -0.00301
Sb9 -0.04087 0.00570 0.01252
Sb10 -0.00194 0.00225 0.00420
Sb11 0.00477 -0.00311 0.00950
Sb12 0.00219 0.00172 -0.00366
Sb13 -0.01656 0.00596 -0.02953
Sb14 -0.00522 -0.01370 -0.00216
Sb15 -0.00333 0.00161 -0.00621
Sb16 -0.00437 -0.00851 -0.01039
Sb17 -0.00163 -0.00202 0.00012
Sb18 -0.00083 0.00045 -0.00587
Sb19 0.02637 0.00703 0.01834
Sb20 -0.00104 -0.00028 -0.00863
Sb21 -0.00111 0.00663 0.00973
Sb22 0.00124 -0.00640 -0.00553
Sb23 -0.00044 -0.00035 0.00071
Sb24 -0.00196 0.00231 -0.00572

Sb8 moved by 0.01500 0.00000 0.00001; energy -184165.931832
O1 -0.00106 -0.00014 0.00347
O2 0.00056 -0.00076 -0.00026
O3 -0.00046 0.00056 0.00104
O4 0.00260 -0.00065 -0.00452
O5 -0.00145 0.00079 0.00017
O6 -0.00728 0.00214 -0.00114
O7 0.00813 -0.00231 -0.00395
O8 0.18262 0.00953 0.03376
O9 -0.00311 0.00092 -0.00170
O10 -0.01167 -0.00120 -0.00624
O11 -0.00410 -0.01473 0.00016
O12 0.00580 -0.00200 0.00540
O13 -0.00006 -0.00073 -0.00695
O14 0.00114 -0.00153 -0.00061
O15 -0.00097 -0.00077 0.00054
O16 -0.00110 0.00034 -0.00303
O17 -0.00125 -0.00190 -0.00079
O18 -0.00271 -0.00003 -0.00156
O19 -0.00306 0.00080 -0.00016
O20 0.00287 -0.00111 0.00043
O21 -0.00036 -0.00009 0.00038
O22 0.00106 -0.00628 -0.00421
O23 0.02001 -0.01534 0.00591
O24 -0.00665 0.00099 0.00184
O25 -0.00015 0.00152 0.00043
O26 -0.00012 -0.00180 -0.00232
O27 -0.00008 -0.00010 0.00060
O28 -0.01162 0.00670 0.00451
O29 -0.00119 -0.00079 0.00073
O30 0.00044 -0.00050 0.00218
O31 0.00136 0.00062 0.00200
O32 0.00326 0.00361 0.00123
O33 0.02258 0.01134 0.01431
O34 -0.00067 0.00083 -0.00082
O35 -0.00015 0.00034 0.00064
O36 0.00278 0.00569 -0.00191
O37 -0.00119 0.00180 0.00200
O38 -0.00101 -0.00052 0.00306
Zn1 -0.00045 0.00013 0.00180
Zn2 0.00001 0.00061 -0.00112
Sb1 -0.00727 -0.00003 0.00171
Sb2 0.01695 0.00072 0.00042
Sb3 -0.00703 -0.00017 0.00039
Sb4 -0.00177 0.00747 -0.00461
Sb5 0.00244 0.00066 -0.00288
Sb6 0.04585 0.01017 -0.02396
Sb7 -0.00101 0.00028 -0.00263
Sb8 -0.26825 -0.00896 -0.03828
Sb9 0.00204 0.00094 0.00034
Sb10 0.00590 -0.00075 0.00798
Sb11 0.00043 -0.00021 -0.00279
Sb12 0.00291 -0.00453 0.00270
Sb13 0.00948 -0.00431 0.01653
Sb14 0.00282 -0.00011 -0.00106
Sb15 -0.00670 0.00625 0.00509
Sb16 -0.00017 0.00065 -0.00207
Sb17 0.00149 0.00062 0.00560
Sb18 -0.00889 0.01021 0.00395
Sb19 0.00261 0.00038 -0.00085
Sb20 0.00217 -0.00240 0.00007
Sb21 -0.00017 0.00007 0.00120
Sb22 -0.00072 -0.00126 -0.00405
Sb23 0.00010 -0.01113 -0.01367
Sb24 0.01351 -0.00058 0.00553

Sb8 moved by -0.01500 0.00000 -0.00001; energy -184165.931685
O1 0.00211 0.00122 -0.00070
O2 -0.00135 0.00104 -0.00404
O3 0.00006 0.00116 -0.00115
O4 0.00115 -0.00108 -0.00042
O5 -0.00276 -0.00147 -0.00144
O6 0.00710 -0.00338 0.00313
O7 -0.00784 0.00292 0.00291
O8 -0.20435 -0.01104 -0.03557
O9 0.00169 0.00012 -0.00319
O10 0.01017 0.00083 0.00780
O11 0.00452 0.01211 -0.00072
O12 -0.00717 0.00197 -0.00713
O13 -0.00184 0.00070 0.00147
O14 0.00060 -0.00050 0.00089
O15 0.00065 -0.00078 0.00006
O16 -0.00041 0.00073 0.00219
O17 0.00404 0.00232 0.00526
O18 0.00136 -0.00202 -0.00145
O19 0.00206 -0.00198 0.00017
O20 -0.00452 0.00097 0.00072
O21 0.00000 0.00030 0.00094
O22 0.00099 0.00526 0.00378
O23 -0.02062 0.01523 -0.00657
O24 0.00358 -0.00043 -0.00062
O25 0.00162 0.00317 0.00048
O26 -0.00195 0.00338 0.00410
O27 -0.00105 -0.00016 0.00002
O28 0.01232 -0.00555 -0.00328
O29 -0.00020 -0.00130 0.00061
O30 0.00252 -0.00037 -0.00090
O31 0.00258 0.00001 0.00244
O32 -0.00347 -0.00487 0.00098
O33 -0.02270 -0.01034 -0.01297
O34 0.00364 -0.00278 -0.00013
O35 -0.00036 0.00080 -0.00121
O36 -0.00449 -0.00481 0.00090
O37 0.00117 -0.00254 0.00017
O38 0.00105 -0.00093 -0.00069
Zn1 0.00308 -0.00077 -0.00085
Zn2 -0.00033 0.00073 0.00014
Sb1 0.00350 0.00290 0.00417
Sb2 -0.01576 -0.00240 -0.00495
Sb3 0.00972 0.00240 0.00190
Sb4 0.00297 -0.00654 0.00709
Sb5 0.00152 0.00013 0.00148
Sb6 -0.04365 -0.00897 0.02488
Sb7 -0.00356 0.00028 -0.00117
Sb8 0.29140 0.00909 0.03946
Sb9 -0.00450 0.00009 0.00165
Sb10 -0.00656 -0.00214 -0.00048
Sb11 -0.00167 0.00168 0.00345
Sb12 -0.00131 0.00703 -0.00142
Sb13 -0.00985 0.00046 -0.01800
Sb14 0.00014 0.00083 0.00025
Sb15 0.00775 -0.00564 -0.01012
Sb16 -0.00022 0.00066 0.00090
Sb17 -0.00625 -0.00158 -0.00177
Sb18 0.01141 -0.00991 -0.00613
Sb19 -0.00088 -0.00250 -0.00086
Sb20 -0.00047 0.00389 -0.00365
Sb21 0.00258 -0.00041 -0.00069
Sb22 -0.00449 -0.00018 0.00079
Sb23 -0.00120 0.01195 0.01432
Sb24 -0.01333 0.00094 -0.00729

Sb8 moved by 0.00132 0.01494 0.00000; energy -184165.931714
O1 -0.00059 0.00002 0.00263
O2 0.00010 -0.00072 -0.00123
O3 -0.00011 0.00011 0.00303
O4 0.00139 -0.00087 -0.00609
O5 0.00288 -0.00025 -0.00367
O6 0.00020 0.00275 0.00109
O7 -0.00043 0.00775 -0.00360
O8 0.02203 0.02275 0.00366
O9 -0.00106 0.00151 -0.00277
O10 -0.00218 0.00274 0.00059
O11 0.00018 -0.00302 0.00021
O12 -0.00116 -0.00057 0.00421
O13 -0.00081 0.00109 -0.00259
O14 0.00087 -0.00081 -0.00035
O15 -0.00163 -0.00139 0.00155
O16 0.00056 -0.00582 0.00349
O17 0.00197 0.00163 0.00282
O18 -0.00110 -0.00123 -0.00149
O19 -0.00077 -0.00194 0.00139
O20 0.00882 -0.00580 0.00613
O21 -0.00432 -0.00547 -0.00413
O22 -0.00797 -0.00670 -0.01050
O23 -0.00633 0.12599 -0.10392
O24 -0.00142 0.00214 0.00105
O25 0.00073 0.00262 -0.00094
O26 -0.00493 0.00438 -0.00201
O27 -0.00047 0.00017 -0.00217
O28 0.00910 0.00462 0.00174
O29 -0.00045 -0.00056 -0.00149
O30 0.00283 -0.00189 0.00128
O31 0.00524 -0.00096 0.00550
O32 -0.00202 -0.00654 -0.00451
O33 0.01180 0.06074 0.07407
O34 0.00240 -0.00797 0.00145
O35 -0.00048 -0.00135 0.00274
O36 0.00933 -0.00893 -0.01002
O37 0.00333 -0.00817 0.00208
O38 0.00067 -0.00347 0.00061
Zn1 0.00091 0.00005 -0.00002
Zn2 0.00048 0.00434 0.00096
Sb1 -0.00681 0.00419 0.01848
Sb2 0.00411 -0.00838 -0.00293
Sb3 0.00033 -0.00617 -0.00179
Sb4 0.00202 0.00756 -0.00159
Sb5 0.00369 0.00123 -0.00808
Sb6 0.00995 -0.00202 -0.00490
Sb7 -0.00234 0.00051 -0.00236
Sb8 -0.03250 -0.28440 0.02142
Sb9 0.00046 0.00141 -0.00069
Sb10 -0.00039 -0.00266 0.00404
Sb11 -0.00098 0.00066 0.00097
Sb12 -0.00463 0.01536 -0.00655
Sb13 -0.00234 -0.01122 -0.00032
Sb14 0.00071 -0.00095 0.00347
Sb15 0.01877 0.01821 0.01051
Sb16 -0.00253 0.00632 -0.00618
Sb17 0.00645 0.00619 0.00505
Sb18 -0.00635 0.06267 -0.00251
Sb19 0.00009 -0.00221 0.00229
Sb20 -0.00987 0.00358 -0.00518
Sb21 0.00205 -0.00161 0.00394
Sb22 -0.00433 0.00545 -0.00181
Sb23 -0.02017 0.01365 0.01725
Sb24 -0.00296 0.00162 -0.00328

Sb8 moved by -0.00132 -0.01494 0.00000; energy -184165.931780
O1 0.00164 0.00105 0.00015
O2 -0.00088 0.00099 -0.00305
O3 -0.00030 0.00159 -0.00310
O4 0.00236 -0.00085 0.00109
O5 -0.00701 -0.00040 0.00238
O6 -0.00035 -0.00383 0.00092
O7 0.00074 -0.00706 0.00250
O8 -0.02460 -0.02220 -0.00387
O9 -0.00035 -0.00044 -0.00207
O10 0.00062 -0.00312 0.00089
O11 0.00028 0.00017 -0.00073
O12 -0.00004 0.00048 -0.00588
O13 -0.00108 -0.00112 -0.00281
O14 0.00087 -0.00121 0.00068
O15 0.00129 -0.00016 -0.00093
O16 -0.00209 0.00692 -0.00439
O17 0.00079 -0.00122 0.00159
O18 -0.00026 -0.00085 -0.00149
O19 -0.00040 0.00064 -0.00134
O20 -0.01029 0.00562 -0.00492
O21 0.00400 0.00571 0.00551
O22 0.00985 0.00569 0.00987
O23 0.00597 -0.11623 0.09423
O24 -0.00158 -0.00157 0.00013
O25 0.00073 0.00205 0.00184
O26 0.00291 -0.00289 0.00376
O27 -0.00064 -0.00043 0.00275
O28 -0.00829 -0.00369 -0.00069
O29 -0.00095 -0.00152 0.00283
O30 0.00015 0.00101 0.00003
O31 -0.00126 0.00159 -0.00103
O32 0.00180 0.00527 0.00675
O33 -0.01186 -0.06271 -0.07886
O34 0.00051 0.00600 -0.00239
O35 -0.00003 0.00249 -0.00326
O36 -0.01080 0.00967 0.00886
O37 -0.00342 0.00742 0.00010
O38 -0.00064 0.00203 0.00181
Zn1 0.00169 -0.00068 0.00101
Zn2 -0.00078 -0.00299 -0.00197
Sb1 0.00291 -0.00136 -0.01233
Sb2 -0.00302 0.00652 -0.00157
Sb3 0.00236 0.00838 0.00406
Sb4 -0.00092 -0.00651 0.00399
Sb5 0.00031 -0.00044 0.00661
Sb6 -0.00666 0.00352 0.00523
Sb7 -0.00221 0.00003 -0.00143
Sb8 0.03476 0.27444 -0.00554
Sb9 -0.00288 -0.00033 0.00265
Sb10 -0.00029 -0.00025 0.00338
Sb11 -0.00026 0.00081 -0.00038
Sb12 0.00646 -0.01289 0.00787
Sb13 0.00205 0.00730 -0.00082
Sb14 0.00225 0.00164 -0.00426
Sb15 -0.01802 -0.01762 -0.01571
Sb16 0.00207 -0.00500 0.00494
Sb17 -0.01103 -0.00714 -0.00115
Sb18 0.00875 -0.06083 0.00003
Sb19 0.00166 0.00013 -0.00395
Sb20 0.01137 -0.00217 0.00158
Sb21 0.00033 0.00124 -0.00340
Sb22 -0.00088 -0.00690 -0.00150
Sb23 0.01948 -0.01280 -0.01667
Sb24 0.00313 -0.00104 0.00144

Sb8 moved by 0.00378 0.00517 0.01356; energy -184165.931569
O1 0.00152 0.00089 -0.00026
O2 0.00052 0.00171 -0.00404
O3 -0.00078 0.00177 -0.00290
O4 0.00141 -0.00114 -0.00631
O5 0.00386 -0.00169 -0.00229
O6 0.00027 0.00048 0.00246
O7 0.00509 -0.00484 -0.01608
O8 0.07844 0.01128 0.03655
O9 -0.00387 -0.00032 -0.00506
O10 0.00174 0.00113 0.00435
O11 0.00232 -0.00343 0.00330
O12 0.00889 0.00604 -0.00107
O13 -0.00635 -0.00039 -0.00714
O14 0.00034 -0.00331 -0.00578
O15 0.00047 -0.00020 -0.00245
O16 -0.00029 -0.00404 0.00215
O17 -0.00084 0.00020 -0.00173
O18 -0.00300 0.00181 -0.00327
O19 -0.00228 0.00044 0.00301
O20 0.00012 -0.00169 0.00341
O21 -0.00478 -0.00469 -0.00531
O22 -0.00347 -0.01143 0.00044
O23 0.00703 -0.04263 0.06544
O24 -0.00588 0.00125 0.00221
O25 0.00006 0.00279 -0.00207
O26 -0.00631 0.00381 -0.00218
O27 -0.00053 -0.00180 -0.00421
O28 0.01125 0.00367 0.00832
O29 -0.00123 -0.00165 -0.00344
O30 0.00126 -0.00071 -0.00128
O31 0.00286 -0.00027 0.00443
O32 -0.00309 -0.00771 -0.00765
O33 0.01855 0.08190 0.14554
O34 0.00093 -0.00322 0.00219
O35 -0.00022 0.00033 -0.00045
O36 0.00242 -0.00525 0.00595
O37 0.00419 -0.00979 0.00494
O38 0.00143 -0.00309 -0.00249
Zn1 0.00221 -0.00055 0.00169
Zn2 0.00014 0.00286 0.00423
Sb1 -0.01065 0.02006 0.00751
Sb2 0.00129 -0.00444 -0.00683
Sb3 -0.00078 -0.00997 0.01857
Sb4 -0.00461 -0.00314 -0.00149
Sb5 0.00135 -0.00173 0.00372
Sb6 -0.01011 0.00078 -0.00582
Sb7 -0.00234 -0.00117 0.00228
Sb8 -0.10642 -0.07968 -0.27544
Sb9 -0.00093 -0.00150 0.00270
Sb10 0.01092 0.00155 0.01269
Sb11 -0.00096 0.00095 0.00540
Sb12 -0.00088 0.00413 -0.00797
Sb13 0.01224 -0.00685 0.00673
Sb14 0.00110 0.00084 0.00447
Sb15 0.02305 0.02046 0.01080
Sb16 0.00174 0.00397 -0.00096
Sb17 0.00465 0.00477 0.00404
Sb18 -0.00039 0.01451 -0.01598
Sb19 0.00144 -0.00052 0.00514
Sb20 -0.00211 0.00198 -0.00754
Sb21 0.00208 0.00094 0.00699
Sb22 -0.00405 0.00369 -0.00017
Sb23 -0.02824 0.02110 0.02605
Sb24 -0.00180 0.00072 -0.00810

Sb8 moved by -0.00378 -0.00517 -0.01356; energy -184165.931468
O1 -0.00047 0.00019 0.00307
O2 -0.00129 -0.00142 -0.00022
O3 0.00036 -0.00005 0.00280
O4 0.00232 -0.00061 0.00136
O5 -0.00795 0.00099 0.00102
O6 -0.00043 -0.00158 -0.00044
O7 -0.00461 0.00528 0.01448
O8 -0.08292 -0.01097 -0.03608
O9 0.00242 0.00137 0.00019
O10 -0.00326 -0.00151 -0.00282
O11 -0.00185 0.00060 -0.00377
O12 -0.00995 -0.00594 -0.00050
O13 0.00434 0.00036 0.00171
O14 0.00138 0.00127 0.00605
O15 -0.00080 -0.00135 0.00306
O16 -0.00122 0.00506 -0.00295
O17 0.00359 0.00020 0.00613
O18 0.00162 -0.00383 0.00026
O19 0.00122 -0.00172 -0.00294
O20 -0.00174 0.00158 -0.00227
O21 0.00445 0.00494 0.00666
O22 0.00535 0.01021 -0.00085
O23 -0.00734 0.04428 -0.06663
O24 0.00295 -0.00069 -0.00107
O25 0.00140 0.00187 0.00296
O26 0.00433 -0.00229 0.00393
O27 -0.00059 0.00150 0.00475
O28 -0.01042 -0.00280 -0.00742
O29 -0.00017 -0.00045 0.00477
O30 0.00170 -0.00015 0.00253
O31 0.00108 0.00091 -0.00002
O32 0.00288 0.00643 0.00983
O33 -0.01852 -0.09117 -0.15796
O34 0.00204 0.00118 -0.00308
O35 -0.00028 0.00081 -0.00013
O36 -0.00399 0.00616 -0.00679
O37 -0.00427 0.00907 -0.00284
O38 -0.00141 0.00167 0.00485
Zn1 0.00041 -0.00007 -0.00074
Zn2 -0.00045 -0.00153 -0.00520
Sb1 0.00664 -0.01669 -0.00166
Sb2 -0.00030 0.00264 0.00237
Sb3 0.00340 0.01178 -0.01595
Sb4 0.00569 0.00416 0.00379
Sb5 0.00263 0.00255 -0.00512
Sb6 0.01333 0.00060 0.00591
Sb7 -0.00223 0.00172 -0.00606
Sb8 0.11052 0.08729 0.29020
Sb9 -0.00150 0.00252 -0.00075
Sb10 -0.01141 -0.00441 -0.00517
Sb11 -0.00028 0.00050 -0.00475
Sb12 0.00251 -0.00144 0.00918
Sb13 -0.01273 0.00307 -0.00798
Sb14 0.00184 -0.00011 -0.00525
Sb15 -0.02238 -0.02011 -0.01589
Sb16 -0.00215 -0.00267 -0.00016
Sb17 -0.00921 -0.00565 -0.00023
Sb18 0.00278 -0.01426 0.01354
Sb19 0.00030 -0.00155 -0.00678
Sb20 0.00374 -0.00060 0.00393
Sb21 0.00033 -0.00126 -0.00645
Sb22 -0.00115 -0.00518 -0.00306
Sb23 0.02780 -0.02053 -0.02565
Sb24 0.00190 -0.00017 0.00630

Sb9 moved by 0.01500 0.00000 0.00001; energy -184165.932577
O1 0.04419 0.01541 0.01098
O2 -0.02667 0.00350 -0.00737
O3 0.01061 -0.01589 0.02155
O4 -0.00016 -0.00813 -0.00320
O5 -0.00141 0.00096 -0.00122
O6 0.00096 -0.00070 0.00160
O7 -0.00202 0.00229 -0.00155
O8 -0.00515 -0.00094 0.00214
O9 0.00309 0.00168 -0.00139
O10 0.00206 -0.00083 0.00285
O11 0.00109 -0.00917 0.00955
O12 -0.00857 -0.01126 -0.00381
O13 -0.00872 0.00924 -0.00300
O14 0.00171 -0.00083 -0.00026
O15 0.05035 0.00400 0.03211
O16 -0.00213 -0.00312 -0.00846
O17 -0.00662 0.00406 0.00078
O18 0.02481 0.00686 0.00043
O19 0.00221 0.00046 -0.00386
O20 -0.00180 0.00010 0.00111
O21 -0.00096 0.00051 0.00124
O22 -0.00215 -0.00147 -0.00072
O23 -0.00128 -0.00009 0.00183
O24 -0.00161 0.00065 -0.00054
O25 0.00042 0.01313 -0.00515
O26 -0.00223 0.00135 0.00100
O27 -0.00451 0.00038 0.00093
O28 0.00202 0.00045 0.00102
O29 0.00110 -0.00193 0.00041
O30 0.00140 -0.00033 -0.00098
O31 0.00222 0.00062 0.00340
O32 -0.00066 0.00005 0.00307
O33 -0.00087 0.00030 0.00074
O34 0.00219 -0.00153 -0.00350
O35 0.00090 0.00738 0.00531
O36 -0.00206 0.00123 0.00067
O37 0.00117 -0.00111 0.00052
O38 0.00211 -0.00083 0.00010
Zn1 0.03492 0.01312 0.01205
Zn2 -0.00289 -0.00401 -0.00158
Sb1 0.00216 -0.00186 0.00137
Sb2 -0.00176 -0.00003 -0.00226
Sb3 0.01632 0.00148 0.00479
Sb4 0.03586 0.00634 -0.03003
Sb5 -0.02357 0.00027 -0.05201
Sb6 0.00190 0.01057 -0.00418
Sb7 0.03530 -0.01455 0.03728
Sb8 0.00483 0.00039 -0.00032
Sb9 -0.17019 -0.01606 -0.02990
Sb10 -0.00582 -0.01396 0.00409
Sb11 -0.00438 0.00740 0.00324
Sb12 0.00341 -0.00090 0.01011
Sb13 0.00197 -0.00150 -0.00074
Sb14 -0.00746 -0.00642 0.00017
Sb15 0.00207 -0.00035 -0.00477
Sb16 0.00276 -0.00028 -0.00085
Sb17 -0.00260 0.00707 0.00732
Sb18 0.00377 -0.00083 -0.00292
Sb19 0.00478 -0.00515 0.00134
Sb20 0.00023 0.00012 -0.00379
Sb21 0.00535 0.00267 -0.00376
Sb22 -0.00432 0.00001 0.00011
Sb23 -0.00115 0.00103 -0.00079
Sb24 -0.00654 -0.00104 -0.00235

Sb9 moved by -0.01500 0.00000 -0.00001; energy -184165.932637
O1 -0.03595 -0.01403 -0.00837
O2 0.02597 -0.00324 0.00307
O3 -0.01414 0.01736 -0.01996
O4 0.00391 0.00649 -0.00177
O5 -0.00269 -0.00163 -0.00008
O6 -0.00111 -0.00046 0.00041
O7 0.00235 -0.00173 0.00035
O8 0.00224 0.00112 -0.00235
O9 -0.00441 -0.00057 -0.00346
O10 -0.00347 0.00045 -0.00132
O11 -0.00056 0.00636 -0.00997
O12 0.00735 0.01115 0.00208
O13 0.00676 -0.00951 -0.00238
O14 -0.00005 -0.00113 0.00065
O15 -0.05103 -0.00558 -0.03121
O16 0.00051 0.00427 0.00769
O17 0.00931 -0.00359 0.00362
O18 -0.02632 -0.00981 -0.00349
O19 -0.00335 -0.00172 0.00384
O20 0.00027 -0.00026 0.00006
O21 0.00062 -0.00028 0.00011
O22 0.00410 0.00050 0.00019
O23 0.00072 0.00064 -0.00318
O24 -0.00138 -0.00009 0.00172
O25 0.00105 -0.00833 0.00598
O26 0.00020 0.00017 0.00077
O27 0.00336 -0.00064 -0.00034
O28 -0.00121 0.00051 0.00002
O29 -0.00244 -0.00016 0.00097
O30 0.00159 -0.00056 0.00227
O31 0.00174 0.00000 0.00104
O32 0.00047 -0.00120 -0.00075
O33 0.00057 0.00019 -0.00026
O34 0.00071 -0.00040 0.00257
O35 -0.00146 -0.00622 -0.00582
O36 0.00051 -0.00033 -0.00173
O37 -0.00126 0.00041 0.00164
O38 -0.00203 -0.00058 0.00235
Zn1 -0.03272 -0.01401 -0.01104
Zn2 0.00262 0.00532 0.00050
Sb1 -0.00601 0.00476 0.00455
Sb2 0.00284 -0.00174 -0.00225
Sb3 -0.01365 0.00076 -0.00238
Sb4 -0.03418 -0.00530 0.03202
Sb5 0.02794 0.00050 0.05072
Sb6 0.00108 -0.00910 0.00470
Sb7 -0.03933 0.01492 -0.04049
Sb8 -0.00171 -0.00239 0.00192
Sb9 0.16307 0.01852 0.02967
Sb10 0.00562 0.01089 0.00344
Sb11 0.00290 -0.00596 -0.00269
Sb12 -0.00160 0.00348 -0.00892
Sb13 -0.00231 -0.00235 -0.00053
Sb14 0.01023 0.00719 -0.00098
Sb15 -0.00125 0.00096 -0.00030
Sb16 -0.00319 0.00160 -0.00034
Sb17 -0.00204 -0.00818 -0.00350
Sb18 -0.00136 0.00148 0.00087
Sb19 -0.00303 0.00300 -0.00302
Sb20 0.00137 0.00130 0.00022
Sb21 -0.00293 -0.00309 0.00428
Sb22 -0.00092 -0.00148 -0.00343
Sb23 0.00052 -0.00023 0.00145
Sb24 0.00660 0.00153 0.00055

Sb9 moved by 0.00132 0.01494 0.00000; energy -184165.931478
O1 0.01695 0.01491 0.00310
O2 -0.00217 0.00055 -0.00445
O3 -0.00997 0.01220 0.01830
O4 0.00040 -0.00688 -0.00104
O5 0.00238 -0.00364 -0.00242
O6 -0.00018 -0.00188 0.00125
O7 0.00153 -0.00432 0.00068
O8 -0.00332 0.00006 0.00227
O9 -0.00629 -0.01631 -0.00549
O10 0.00010 -0.00011 0.00311
O11 -0.00194 0.00191 0.00206
O12 0.00141 0.00294 0.00008
O13 0.01310 0.00080 -0.00120
O14 0.00604 -0.01150 -0.01115
O15 0.00487 0.02368 0.00968
O16 -0.00294 -0.00369 -0.00587
O17 0.00170 -0.00161 0.00358
O18 0.01250 0.21360 0.03185
O19 0.00046 0.00332 -0.00397
O20 -0.00084 -0.00011 0.00005
O21 -0.00006 0.00049 0.00047
O22 -0.00010 -0.00253 -0.00051
O23 -0.00050 -0.00103 0.00105
O24 -0.00243 0.00013 0.00144
O25 0.00348 0.00101 0.00195
O26 -0.00080 0.00019 0.00120
O27 0.00090 -0.00187 -0.00063
O28 0.00083 0.00084 0.00087
O29 -0.00049 -0.01110 -0.00091
O30 -0.00094 0.00109 -0.00394
O31 0.00122 0.00067 0.00072
O32 -0.00019 -0.00140 0.00035
O33 -0.00053 0.00056 0.00120
O34 0.00187 -0.00161 -0.00140
O35 -0.00126 0.00915 0.00087
O36 -0.00055 0.00013 -0.00057
O37 0.00043 -0.00079 0.00011
O38 -0.00210 -0.00120 -0.00511
Zn1 0.01451 0.00436 0.00321
Zn2 -0.00277 0.00018 0.00934
Sb1 -0.00467 0.00541 0.00302
Sb2 0.00038 0.00025 -0.00420
Sb3 -0.00638 0.00166 0.00168
Sb4 0.00102 -0.00411 0.00566
Sb5 0.00503 -0.00819 -0.02571
Sb6 0.00474 0.00248 -0.00525
Sb7 -0.00655 -0.00185 -0.00180
Sb8 0.00226 -0.00005 -0.00195
Sb9 -0.03312 -0.31953 -0.03742
Sb10 -0.02005 0.04242 -0.00299
Sb11 0.01594 0.02026 0.01657
Sb12 0.00154 -0.00186 0.00574
Sb13 0.00044 -0.00096 -0.00225
Sb14 -0.00423 0.02286 -0.00094
Sb15 0.00004 0.00023 -0.00276
Sb16 0.00211 -0.00118 0.00034
Sb17 -0.00169 0.00858 0.00394
Sb18 0.00133 0.00043 -0.00126
Sb19 0.00041 0.00228 -0.00104
Sb20 0.00098 0.00178 -0.00034
Sb21 0.00005 0.01012 0.00044
Sb22 -0.00203 -0.00285 0.00237
Sb23 0.00030 0.00204 0.00015
Sb24 -0.00221 -0.00145 -0.00213

Sb9 moved by -0.00132 -0.01494 0.00000; energy -184165.931572
O1 -0.01615 -0.01395 -0.00042
O2 0.00148 -0.00030 0.00014
O3 0.00951 -0.01077 -0.01849
O4 0.00340 0.00512 -0.00393
O5 -0.00674 0.00301 0.00123
O6 0.00002 0.00074 0.00077
O7 -0.00122 0.00494 -0.00188
O8 0.00041 0.00014 -0.00248
O9 0.00488 0.01763 0.00062
O10 -0.00154 -0.00024 -0.00159
O11 0.00242 -0.00452 -0.00265
O12 -0.00255 -0.00285 -0.00177
O13 -0.01487 -0.00076 -0.00417
O14 -0.00427 0.00943 0.01140
O15 -0.00548 -0.02517 -0.00972
O16 0.00151 0.00473 0.00505
O17 0.00107 0.00192 0.00088
O18 -0.01338 -0.19528 -0.03290
O19 -0.00157 -0.00460 0.00390
O20 -0.00071 -0.00003 0.00115
O21 -0.00028 -0.00026 0.00087
O22 0.00209 0.00153 0.00003
O23 -0.00006 0.00158 -0.00237
O24 -0.00059 0.00043 -0.00023
O25 -0.00213 0.00351 -0.00107
O26 -0.00122 0.00131 0.00057
O27 -0.00202 0.00159 0.00121
O28 -0.00004 0.00013 0.00016
O29 -0.00100 0.00899 0.00219
O30 0.00386 -0.00194 0.00514
O31 0.00273 -0.00003 0.00372
O32 0.00002 0.00025 0.00193
O33 0.00024 -0.00008 -0.00074
O34 0.00108 -0.00039 0.00047
O35 0.00071 -0.00787 -0.00136
O36 -0.00102 0.00076 -0.00046
O37 -0.00051 0.00007 0.00200
O38 0.00212 -0.00022 0.00742
Zn1 -0.01192 -0.00483 -0.00214
Zn2 0.00242 0.00111 -0.01024
Sb1 0.00093 -0.00249 0.00288
Sb2 0.00071 -0.00204 -0.00034
Sb3 0.00901 0.00046 0.00066
Sb4 -0.00004 0.00504 -0.00305
Sb5 -0.00076 0.00906 0.02381
Sb6 -0.00170 -0.00121 0.00575
Sb7 0.00174 0.00259 -0.00217
Sb8 0.00085 -0.00196 0.00354
Sb9 0.03065 0.29925 0.03862
Sb10 0.01910 -0.04460 0.01028
Sb11 -0.01698 -0.01870 -0.01571
Sb12 0.00025 0.00445 -0.00442
Sb13 -0.00078 -0.00288 0.00093
Sb14 0.00750 -0.02234 0.00016
Sb15 0.00075 0.00038 -0.00228
Sb16 -0.00249 0.00246 -0.00154
Sb17 -0.00309 -0.00956 -0.00018
Sb18 0.00107 0.00021 -0.00082
Sb19 0.00143 -0.00428 -0.00057
Sb20 0.00064 -0.00036 -0.00327
Sb21 0.00229 -0.01040 0.00013
Sb22 -0.00317 0.00134 -0.00560
Sb23 -0.00093 -0.00121 0.00057
Sb24 0.00232 0.00192 0.00035

Sb9 moved by 0.00378 0.00517 0.01356; energy -184165.931329
O1 0.04070 0.00994 0.02674
O2 0.00093 0.00004 0.00403
O3 -0.01122 0.01049 0.05303
O4 0.00062 -0.00276 0.00182
O5 -0.00105 -0.00133 -0.00034
O6 -0.00038 -0.00163 -0.00037
O7 0.00036 -0.00050 -0.00002
O8 -0.00078 0.00084 -0.00156
O9 -0.00020 -0.00547 -0.00290
O10 -0.00074 0.00245 0.00041
O11 0.00572 0.00152 -0.00132
O12 0.00063 0.00058 0.00029
O13 -0.00071 0.00431 0.00053
O14 0.00159 -0.00302 0.00025
O15 0.05169 0.02036 0.15881
O16 -0.00464 -0.00520 -0.00371
O17 0.00169 0.00189 0.00183
O18 0.01080 0.10014 0.03338
O19 -0.00143 0.00037 -0.01050
O20 -0.00059 -0.00068 -0.00254
O21 0.00006 -0.00096 -0.00063
O22 -0.00232 -0.00193 -0.00211
O23 -0.00051 0.00010 -0.00293
O24 0.00204 0.00049 -0.00127
O25 0.00022 0.00726 0.00195
O26 -0.00100 0.00267 0.00035
O27 -0.00052 -0.00001 0.00101
O28 -0.00141 0.00244 -0.00245
O29 0.00224 -0.00618 0.00204
O30 0.00108 -0.00079 -0.00042
O31 0.00078 -0.00024 -0.00122
O32 -0.00040 -0.00242 -0.00050
O33 -0.00071 0.00054 -0.00118
O34 0.00183 -0.00390 -0.00320
O35 0.00525 -0.00688 -0.00521
O36 -0.00012 0.00037 -0.00138
O37 -0.00020 -0.00261 -0.00333
O38 -0.00272 -0.00380 0.00045
Zn1 0.00852 -0.00003 -0.00856
Zn2 -0.00132 0.00839 0.00139
Sb1 -0.00255 0.00237 0.00205
Sb2 0.00049 -0.00173 0.00117
Sb3 0.00167 0.00098 -0.00129
Sb4 -0.00772 0.00293 -0.00094
Sb5 -0.04110 -0.00774 0.04092
Sb6 -0.00029 -0.00310 -0.00049
Sb7 0.01948 -0.00345 -0.00909
Sb8 0.00192 -0.00183 0.00207
Sb9 -0.07761 -0.14315 -0.30000
Sb10 -0.00426 -0.00093 0.00101
Sb11 0.00440 0.01334 -0.00002
Sb12 0.00856 0.00315 0.01223
Sb13 -0.00322 -0.00452 0.00025
Sb14 -0.00518 0.00499 -0.00297
Sb15 0.00029 0.00062 0.00006
Sb16 -0.00233 0.00212 0.00191
Sb17 0.00084 0.01127 0.00331
Sb18 0.00273 0.00044 0.00346
Sb19 0.00052 -0.00361 -0.00057
Sb20 -0.00050 0.00267 0.00231
Sb21 0.00136 0.00235 -0.00192
Sb22 0.00037 0.00221 0.00462
Sb23 0.00184 0.00037 0.00324
Sb24 -0.00347 -0.00463 0.00799

Sb9 moved by -0.00378 -0.00517 -0.01356; energy -184165.931380
O1 -0.03934 -0.00897 -0.02440
O2 -0.00158 0.00020 -0.00828
O3 0.01037 -0.00892 -0.05293
O4 0.00314 0.00103 -0.00684
O5 -0.00310 0.00065 -0.00096
O6 0.00022 0.00049 0.00237
O7 -0.00004 0.00112 -0.00121
O8 -0.00210 -0.00066 0.00131
O9 -0.00116 0.00658 -0.00195
O10 -0.00073 -0.00286 0.00108
O11 -0.00534 -0.00426 0.00070
O12 -0.00181 -0.00054 -0.00204
O13 -0.00126 -0.00435 -0.00598
O14 0.00011 0.00105 0.00014
O15 -0.04811 -0.02253 -0.14359
O16 0.00322 0.00641 0.00290
O17 0.00105 -0.00149 0.00263
O18 -0.01233 -0.09947 -0.03706
O19 0.00037 -0.00166 0.01080
O20 -0.00095 0.00053 0.00373
O21 -0.00039 0.00119 0.00198
O22 0.00432 0.00098 0.00158
O23 -0.00004 0.00047 0.00158
O24 -0.00504 0.00007 0.00248
O25 0.00121 -0.00263 -0.00100
O26 -0.00101 -0.00116 0.00144
O27 -0.00060 -0.00025 -0.00041
O28 0.00224 -0.00152 0.00354
O29 -0.00360 0.00406 -0.00065
O30 0.00187 -0.00009 0.00175
O31 0.00317 0.00087 0.00568
O32 0.00023 0.00125 0.00281
O33 0.00043 -0.00006 0.00164
O34 0.00109 0.00202 0.00227
O35 -0.00572 0.00803 0.00468
O36 -0.00145 0.00054 0.00029
O37 0.00012 0.00191 0.00552
O38 0.00271 0.00234 0.00199
Zn1 -0.00591 -0.00056 0.00971
Zn2 0.00098 -0.00699 -0.00243
Sb1 -0.00131 0.00054 0.00392
Sb2 0.00060 -0.00004 -0.00569
Sb3 0.00104 0.00115 0.00363
Sb4 0.00877 -0.00193 0.00361
Sb5 0.04453 0.00815 -0.04176
Sb6 0.00334 0.00445 0.00113
Sb7 -0.02391 0.00395 0.00510
Sb8 0.00117 -0.00017 -0.00043
Sb9 0.07189 0.14257 0.28740
Sb10 0.00374 -0.00216 0.00652
Sb11 -0.00562 -0.01178 0.00051
Sb12 -0.00702 -0.00067 -0.01112
Sb13 0.00288 0.00066 -0.00159
Sb14 0.00808 -0.00401 0.00214
Sb15 0.00051 0.00000 -0.00513
Sb16 0.00189 -0.00081 -0.00313
Sb17 -0.00557 -0.01250 0.00057
Sb18 -0.00034 0.00020 -0.00549
Sb19 0.00121 0.00154 -0.00115
Sb20 0.00215 -0.00129 -0.00588
Sb21 0.00105 -0.00271 0.00240
Sb22 -0.00554 -0.00370 -0.00792
Sb23 -0.00251 0.00045 -0.00259
Sb24 0.00374 0.00525 -0.00995

Sb10 moved by 0.01500 0.00000 0.00001; energy -184165.931955
O1 -0.00631 0.00210 0.00324
O2 -0.00453 -0.00240 0.00025
O3 0.00722 0.00005 -0.00049
O4 0.00460 0.00219 -0.00701
O5 -0.01667 -0.00153 0.00645
O6 -0.00004 -0.00122 0.00202
O7 -0.01166 0.01717 -0.00759
O8 -0.00893 0.00075 0.00249
O9 -0.00859 -0.01242 -0.00375
O10 0.00003 -0.00034 -0.00021
O11 -0.00415 0.00028 -0.00007
O12 -0.01640 -0.00596 -0.01070
O13 0.05826 0.06097 0.00814
O14 0.03990 0.00095 -0.03620
O15 0.00018 0.00206 -0.00714
O16 0.00185 -0.00233 -0.00121
O17 -0.00309 0.00143 0.00246
O18 0.07558 -0.07860 0.05200
O19 0.00253 -0.00144 -0.00093
O20 -0.00223 0.00022 0.00063
O21 -0.00153 -0.00060 0.00125
O22 0.00343 0.00082 0.00020
O23 -0.00092 0.00356 -0.00289
O24 -0.00166 0.00021 0.00053
O25 -0.00642 -0.00045 -0.00301
O26 -0.00285 0.00158 0.00080
O27 -0.00680 0.00298 0.00400
O28 0.00085 0.00048 -0.00023
O29 -0.01581 -0.00745 -0.01028
O30 -0.00230 0.00090 -0.00542
O31 -0.00012 0.00081 0.00110
O32 0.00129 -0.00014 0.00308
O33 -0.00012 -0.00145 -0.00375
O34 0.00338 -0.00380 0.00003
O35 0.00121 -0.00170 -0.00029
O36 -0.00280 0.00147 -0.00131
O37 0.00095 -0.00169 -0.00079
O38 0.00125 0.00130 -0.00656
Zn1 0.00019 0.00130 -0.00108
Zn2 -0.01055 0.00611 -0.00588
Sb1 0.01031 -0.01116 0.00289
Sb2 -0.00081 -0.00147 -0.00271
Sb3 0.07528 0.00114 -0.00922
Sb4 0.00933 0.00552 -0.00054
Sb5 -0.00245 0.00062 0.00332
Sb6 0.01510 -0.00442 -0.00476
Sb7 0.00487 0.00147 -0.00256
Sb8 0.00780 -0.00161 0.01163
Sb9 -0.00695 -0.01852 0.00545
Sb10 -0.25258 0.03991 -0.01094
Sb11 0.03719 -0.01475 0.03418
Sb12 -0.00164 0.00616 0.00501
Sb13 0.00066 -0.00271 -0.00076
Sb14 0.02455 0.03002 0.00045
Sb15 0.00178 0.00018 -0.00258
Sb16 0.00349 0.00059 -0.00146
Sb17 -0.00990 0.00152 0.00244
Sb18 0.00206 -0.00102 -0.00084
Sb19 0.01217 0.00016 0.00152
Sb20 0.00281 0.00103 -0.00265
Sb21 0.00433 -0.01833 -0.00519
Sb22 -0.00131 -0.00088 0.00334
Sb23 -0.00347 0.00105 0.00303
Sb24 -0.00083 -0.00067 -0.00094

Sb10 moved by -0.01500 0.00000 -0.00001; energy -184165.931944
O1 0.00743 -0.00103 -0.00048
O2 0.00374 0.00269 -0.00454
O3 -0.00764 0.00166 0.00042
O4 -0.00087 -0.00383 0.00199
O5 0.01243 0.00082 -0.00770
O6 -0.00010 0.00006 0.00000
O7 0.01206 -0.01664 0.00635
O8 0.00599 -0.00055 -0.00267
O9 0.00838 0.01406 -0.00044
O10 -0.00141 -0.00003 0.00168
O11 0.00461 -0.00295 -0.00045
O12 0.01512 0.00600 0.00896
O13 -0.06674 -0.06696 -0.01417
O14 -0.03833 -0.00260 0.03817
O15 -0.00050 -0.00367 0.00784
O16 -0.00336 0.00340 0.00033
O17 0.00582 -0.00099 0.00198
O18 -0.07523 0.07213 -0.05249
O19 -0.00362 0.00016 0.00094
O20 0.00069 -0.00037 0.00055
O21 0.00117 0.00081 0.00012
O22 -0.00152 -0.00179 -0.00074
O23 0.00037 -0.00303 0.00157
O24 -0.00133 0.00035 0.00066
O25 0.00782 0.00510 0.00388
O26 0.00082 -0.00005 0.00099
O27 0.00557 -0.00324 -0.00341
O28 -0.00005 0.00049 0.00127
O29 0.01435 0.00532 0.01159
O30 0.00522 -0.00176 0.00662
O31 0.00406 -0.00018 0.00332
O32 -0.00144 -0.00099 -0.00072
O33 -0.00018 0.00196 0.00424
O34 -0.00045 0.00185 -0.00099
O35 -0.00171 0.00281 -0.00020
O36 0.00123 -0.00058 0.00027
O37 -0.00103 0.00096 0.00291
O38 -0.00117 -0.00270 0.00891
Zn1 0.00244 -0.00196 0.00205
Zn2 0.01014 -0.00473 0.00468
Sb1 -0.01407 0.01419 0.00303
Sb2 0.00189 -0.00032 -0.00179
Sb3 -0.07357 0.00053 0.01184
Sb4 -0.00819 -0.00454 0.00297
Sb5 0.00646 0.00019 -0.00482
Sb6 -0.01211 0.00569 0.00522
Sb7 -0.00942 -0.00090 -0.00123
Sb8 -0.00466 -0.00040 -0.01007
Sb9 0.00448 0.01977 -0.00348
Sb10 0.25608 -0.03305 0.01365
Sb11 -0.03792 0.01600 -0.03308
Sb12 0.00339 -0.00362 -0.00368
Sb13 -0.00102 -0.00118 -0.00057
Sb14 -0.02136 -0.02894 -0.00116
Sb15 -0.00097 0.00041 -0.00250
Sb16 -0.00387 0.00074 0.00027
Sb17 0.00517 -0.00255 0.00149
Sb18 0.00038 0.00168 -0.00120
Sb19 -0.01034 -0.00224 -0.00318
Sb20 -0.00119 0.00040 -0.00094
Sb21 -0.00176 0.01778 0.00569
Sb22 -0.00390 -0.00058 -0.00657
Sb23 0.00281 -0.00026 -0.00235
Sb24 0.00093 0.00118 -0.00086

Sb10 moved by 0.00132 0.01494 0.00000; energy -184165.931748
O1 0.00768 -0.00154 0.00318
O2 0.00015 -0.00275 -0.00081
O3 -0.00336 -0.00540 0.00465
O4 0.00479 -0.01087 -0.00325
O5 -0.00969 -0.00162 0.00360
O6 -0.00105 -0.00084 0.00161
O7 -0.00309 0.01498 -0.00519
O8 -0.00271 0.00049 -0.00035
O9 -0.02599 -0.00102 -0.01557
O10 -0.00319 0.00237 0.00226
O11 0.00055 0.00022 -0.00323
O12 -0.00961 -0.00264 -0.00567
O13 0.05495 0.08346 0.00207
O14 -0.00162 0.02705 0.00897
O15 0.00111 -0.00312 0.00759
O16 -0.00061 -0.00505 -0.00005
O17 0.00139 -0.00297 0.00230
O18 -0.06321 0.12559 -0.06691
O19 -0.00025 -0.00321 -0.00603
O20 -0.00062 0.00008 0.00127
O21 0.00045 0.00084 -0.00048
O22 0.00434 -0.00181 0.00255
O23 -0.00052 0.00276 -0.00133
O24 -0.00259 0.00011 0.00104
O25 -0.00236 -0.00167 -0.00091
O26 -0.00107 0.00043 -0.00052
O27 0.00370 -0.00030 0.00007
O28 -0.00026 0.00170 -0.00097
O29 -0.01184 -0.00049 -0.00649
O30 0.00007 -0.00037 -0.00026
O31 0.00159 0.00045 0.00243
O32 -0.00090 -0.00101 -0.00206
O33 -0.00030 -0.00124 -0.00189
O34 0.00324 -0.00654 0.00179
O35 -0.00121 0.00370 0.00108
O36 -0.00071 0.00057 0.00034
O37 -0.00016 -0.00066 -0.00017
O38 -0.00050 0.00414 -0.00050
Zn1 0.00262 0.00901 0.00114
Zn2 0.00434 -0.00919 0.00152
Sb1 -0.00129 -0.00348 0.00087
Sb2 0.00122 -0.00215 -0.00487
Sb3 0.03545 -0.01336 -0.00725
Sb4 0.00023 0.00487 0.00341
Sb5 0.00338 0.00131 -0.00737
Sb6 0.00590 -0.00730 0.00280
Sb7 -0.00436 0.00539 -0.00717
Sb8 0.00280 -0.00234 0.00536
Sb9 -0.01389 0.04326 -0.01140
Sb10 0.01323 -0.28027 0.07490
Sb11 0.00501 -0.03337 0.00587
Sb12 0.00250 0.00823 0.00469
Sb13 0.00092 -0.00082 0.00001
Sb14 0.02004 0.02833 0.00359
Sb15 -0.00001 0.00052 -0.00037
Sb16 0.00012 -0.00098 -0.00189
Sb17 -0.00412 0.01847 -0.00928
Sb18 -0.00029 0.00001 -0.00374
Sb19 0.00251 0.00220 0.00185
Sb20 0.00138 0.00236 -0.00255
Sb21 -0.01125 0.01763 0.02042
Sb22 -0.00221 -0.00058 -0.00114
Sb23 0.00057 0.00122 0.00279
Sb24 -0.00139 -0.00280 0.00363

Sb10 moved by -0.00132 -0.01494 0.00000; energy -184165.931742
O1 -0.00664 0.00257 -0.00040
O2 -0.00091 0.00301 -0.00346
O3 0.00293 0.00712 -0.00477
O4 -0.00096 0.00908 -0.00187
O5 0.00549 0.00096 -0.00487
O6 0.00089 -0.00029 0.00041
O7 0.00341 -0.01436 0.00396
O8 -0.00018 -0.00030 0.00010
O9 0.02473 0.00269 0.01062
O10 0.00176 -0.00272 -0.00081
O11 -0.00011 -0.00297 0.00268
O12 0.00832 0.00260 0.00390
O13 -0.06257 -0.08720 -0.00788
O14 0.00337 -0.02908 -0.00861
O15 -0.00146 0.00151 -0.00693
O16 -0.00090 0.00611 -0.00077
O17 0.00136 0.00341 0.00212
O18 0.06781 -0.13442 0.06881
O19 -0.00087 0.00192 0.00611
O20 -0.00091 -0.00024 -0.00009
O21 -0.00080 -0.00063 0.00184
O22 -0.00229 0.00081 -0.00303
O23 -0.00003 -0.00217 -0.00003
O24 -0.00042 0.00046 0.00015
O25 0.00379 0.00634 0.00180
O26 -0.00096 0.00109 0.00229
O27 -0.00487 0.00009 0.00053
O28 0.00106 -0.00074 0.00201
O29 0.01042 -0.00158 0.00785
O30 0.00288 -0.00051 0.00153
O31 0.00236 0.00019 0.00202
O32 0.00073 -0.00013 0.00440
O33 0.00001 0.00172 0.00235
O34 -0.00030 0.00454 -0.00271
O35 0.00071 -0.00260 -0.00160
O36 -0.00084 0.00034 -0.00140
O37 0.00008 -0.00007 0.00232
O38 0.00056 -0.00557 0.00292
Zn1 -0.00005 -0.00959 -0.00018
Zn2 -0.00471 0.01062 -0.00270
Sb1 -0.00256 0.00635 0.00507
Sb2 -0.00011 0.00031 0.00036
Sb3 -0.03274 0.01560 0.00968
Sb4 0.00092 -0.00382 -0.00103
Sb5 0.00063 -0.00051 0.00593
Sb6 -0.00294 0.00866 -0.00219
Sb7 -0.00019 -0.00483 0.00338
Sb8 0.00032 0.00031 -0.00370
Sb9 0.01188 -0.04258 0.01359
Sb10 -0.01464 0.28748 -0.07226
Sb11 -0.00621 0.03465 -0.00521
Sb12 -0.00077 -0.00567 -0.00342
Sb13 -0.00128 -0.00306 -0.00130
Sb14 -0.01690 -0.02744 -0.00433
Sb15 0.00083 0.00009 -0.00470
Sb16 -0.00054 0.00232 0.00068
Sb17 -0.00065 -0.01910 0.01292
Sb18 0.00267 0.00063 0.00166
Sb19 -0.00073 -0.00430 -0.00354
Sb20 0.00024 -0.00094 -0.00103
Sb21 0.01354 -0.01826 -0.01953
Sb22 -0.00299 -0.00087 -0.00217
Sb23 -0.00124 -0.00042 -0.00211
Sb24 0.00154 0.00337 -0.00544

Sb10 moved by 0.00378 0.00517 0.01356; energy -184165.932093
O1 -0.00222 0.00146 0.00468
O2 -0.00226 -0.00229 0.00136
O3 0.00195 -0.00083 0.00230
O4 0.00198 -0.00719 0.00836
O5 -0.01277 -0.00126 0.00593
O6 0.00079 0.00094 0.00066
O7 -0.00606 0.01406 -0.00376
O8 -0.00486 0.00009 -0.00182
O9 0.00231 -0.00186 0.01922
O10 0.00030 0.00084 -0.00274
O11 0.00033 -0.00292 -0.00058
O12 -0.00876 -0.00400 -0.00338
O13 0.00979 0.03318 0.02869
O14 -0.02739 0.00910 0.11648
O15 -0.00030 -0.00188 0.00180
O16 -0.00187 -0.00073 0.00229
O17 0.00247 -0.00379 0.00004
O18 0.03724 -0.03617 0.04472
O19 0.00006 -0.00602 -0.00598
O20 -0.00221 0.00039 -0.00135
O21 0.00063 0.00047 -0.00208
O22 0.00001 0.00328 -0.00045
O23 -0.00095 0.00393 -0.00370
O24 0.00173 -0.00051 -0.00256
O25 -0.00275 -0.00125 -0.00077
O26 -0.00064 0.00042 -0.00234
O27 0.01007 -0.00257 -0.00014
O28 -0.00163 -0.00006 -0.00416
O29 -0.00756 -0.00333 -0.00497
O30 -0.00170 0.00083 -0.00319
O31 0.00048 0.00061 -0.00052
O32 -0.00091 -0.00312 -0.00450
O33 -0.00033 -0.00337 -0.00652
O34 0.00214 -0.00334 -0.00221
O35 0.00001 0.00440 -0.00304
O36 -0.00209 0.00151 0.00015
O37 -0.00068 -0.00155 -0.00312
O38 -0.00631 0.00321 -0.00575
Zn1 0.00063 0.00586 -0.00312
Zn2 0.00188 -0.00718 0.02467
Sb1 0.00517 -0.00735 -0.00240
Sb2 -0.00094 -0.00419 0.00366
Sb3 0.03226 -0.01530 -0.01621
Sb4 0.00404 0.00591 -0.00209
Sb5 0.00212 -0.00110 -0.00121
Sb6 0.00047 -0.00131 -0.00020
Sb7 -0.00006 0.00357 -0.00523
Sb8 0.00715 -0.00162 0.01264
Sb9 -0.00667 0.00529 -0.00288
Sb10 -0.06035 -0.02436 -0.23844
Sb11 0.02736 -0.01653 0.01625
Sb12 0.00331 0.00738 0.00533
Sb13 -0.00116 -0.00055 0.00399
Sb14 0.01849 0.02363 -0.00075
Sb15 0.00033 0.00165 0.00238
Sb16 -0.00018 -0.00125 0.00120
Sb17 -0.00109 -0.00466 -0.00404
Sb18 0.00401 -0.00155 0.00145
Sb19 0.00160 0.00216 0.00420
Sb20 0.00056 -0.00010 -0.00082
Sb21 -0.01724 0.03726 0.01410
Sb22 -0.00001 -0.00160 0.00597
Sb23 0.00195 0.00333 0.00733
Sb24 -0.00169 0.00191 0.00717

Sb10 moved by -0.00378 -0.00517 -0.01356; energy -184165.932050
O1 0.00334 -0.00041 -0.00189
O2 0.00145 0.00255 -0.00562
O3 -0.00237 0.00249 -0.00230
O4 0.00175 0.00553 -0.01324
O5 0.00852 0.00056 -0.00717
O6 -0.00096 -0.00210 0.00133
O7 0.00635 -0.01340 0.00247
O8 0.00202 0.00009 0.00156
O9 -0.00241 0.00351 -0.02318
O10 -0.00178 -0.00124 0.00424
O11 0.00008 0.00020 0.00000
O12 0.00742 0.00398 0.00159
O13 -0.01399 -0.03477 -0.03389
O14 0.02526 -0.00926 -0.10791
O15 -0.00003 0.00027 -0.00106
O16 0.00033 0.00183 -0.00318
O17 0.00031 0.00418 0.00442
O18 -0.03862 0.03366 -0.04821
O19 -0.00112 0.00488 0.00610
O20 0.00067 -0.00054 0.00252
O21 -0.00097 -0.00024 0.00344
O22 0.00193 -0.00429 -0.00011
O23 0.00040 -0.00340 0.00237
O24 -0.00473 0.00107 0.00377
O25 0.00419 0.00589 0.00168
O26 -0.00138 0.00109 0.00412
O27 -0.01117 0.00231 0.00074
O28 0.00243 0.00102 0.00522
O29 0.00616 0.00126 0.00634
O30 0.00461 -0.00170 0.00448
O31 0.00345 0.00003 0.00494
O32 0.00076 0.00196 0.00680
O33 0.00004 0.00385 0.00699
O34 0.00078 0.00144 0.00121
O35 -0.00051 -0.00322 0.00252
O36 0.00052 -0.00061 -0.00124
O37 0.00061 0.00084 0.00525
O38 0.00624 -0.00458 0.00809
Zn1 0.00198 -0.00646 0.00409
Zn2 -0.00229 0.00841 -0.02538
Sb1 -0.00893 0.01021 0.00835
Sb2 0.00205 0.00247 -0.00820
Sb3 -0.02936 0.01738 0.01857
Sb4 -0.00288 -0.00488 0.00454
Sb5 0.00190 0.00189 -0.00037
Sb6 0.00259 0.00265 0.00090
Sb7 -0.00452 -0.00298 0.00137
Sb8 -0.00411 -0.00036 -0.01105
Sb9 0.00419 -0.00386 0.00485
Sb10 0.06437 0.02050 0.23619
Sb11 -0.02816 0.01770 -0.01560
Sb12 -0.00166 -0.00495 -0.00399
Sb13 0.00080 -0.00331 -0.00530
Sb14 -0.01534 -0.02260 -0.00002
Sb15 0.00046 -0.00105 -0.00743
Sb16 -0.00024 0.00256 -0.00241
Sb17 -0.00357 0.00352 0.00805
Sb18 -0.00160 0.00221 -0.00346
Sb19 0.00015 -0.00423 -0.00589
Sb20 0.00107 0.00151 -0.00272
Sb21 0.01937 -0.03729 -0.01339
Sb22 -0.00514 0.00011 -0.00919
Sb23 -0.00260 -0.00252 -0.00665
Sb24 0.00188 -0.00141 -0.00905

Sb11 moved by 0.01500 0.00000 0.00001; energy -184165.932044
O1 0.00640 0.00255 0.00362
O2 -0.00119 0.00146 -0.00018
O3 -0.00301 -0.00027 0.00075
O4 0.00062 0.00046 -0.00215
O5 0.00462 -0.00067 -0.00046
O6 0.00096 0.00090 0.00036
O7 -0.00210 -0.00160 0.00251
O8 -0.00172 0.00009 -0.00088
O9 0.05414 -0.01950 0.01191
O10 0.00087 0.00000 0.00103
O11 0.00155 -0.00181 -0.00044
O12 0.00035 0.00063 0.00262
O13 -0.01546 -0.00380 0.00028
O14 -0.00833 0.00401 0.00270
O15 0.00125 -0.00480 0.00338
O16 -0.00213 0.00144 -0.00129
O17 -0.00244 -0.00034 0.00231
O18 0.00181 -0.01482 -0.01144
O19 -0.00004 -0.00082 -0.00139
O20 -0.00295 -0.00034 -0.00416
O21 -0.00617 -0.00341 -0.00202
O22 -0.00150 -0.00002 -0.00138
O23 -0.00070 0.00064 -0.00044
O24 -0.00043 -0.00047 -0.00120
O25 0.00435 -0.00138 0.00478
O26 -0.00362 0.00207 -0.00029
O27 -0.00956 -0.00177 0.00147
O28 0.00211 0.00051 0.00149
O29 0.03545 0.01146 0.01180
O30 0.01281 0.01395 -0.02681
O31 0.00614 0.00610 -0.01055
O32 -0.00275 0.00176 0.00489
O33 -0.00148 0.00052 0.00193
O34 0.00122 -0.00035 -0.00170
O35 -0.00482 -0.00162 0.00304
O36 -0.00193 0.00104 -0.00097
O37 0.00366 -0.00269 0.00352
O38 0.12328 -0.01622 -0.09084
Zn1 0.00452 -0.00070 0.00048
Zn2 0.02091 0.00098 -0.01291
Sb1 -0.00076 0.00521 0.00026
Sb2 -0.00207 -0.00106 -0.00086
Sb3 0.02297 -0.00280 -0.01142
Sb4 -0.00120 -0.00065 0.00002
Sb5 0.00478 0.00213 -0.00385
Sb6 -0.00214 0.00094 -0.00117
Sb7 -0.00471 -0.00432 -0.00540
Sb8 0.00260 -0.00146 0.00029
Sb9 -0.00483 0.01726 0.00112
Sb10 0.03708 0.00098 0.02289
Sb11 -0.23992 0.03070 0.11231
Sb12 0.00166 0.00103 0.00162
Sb13 0.00092 -0.00297 0.00110
Sb14 -0.03828 -0.01813 -0.01599
Sb15 0.00556 0.00133 -0.00151
Sb16 0.02470 -0.00632 0.01438
Sb17 -0.00036 -0.00210 0.00448
Sb18 0.00432 -0.00053 -0.00058
Sb19 0.01699 0.01486 0.00634
Sb20 0.00187 -0.00110 0.00195
Sb21 0.01154 -0.00683 -0.00294
Sb22 -0.05141 0.00397 -0.01105
Sb23 -0.00193 -0.00418 -0.00666
Sb24 -0.00208 0.00087 0.00130

Sb11 moved by -0.01500 0.00000 -0.00001; energy -184165.932029
O1 -0.00535 -0.00146 -0.00087
O2 0.00044 -0.00113 -0.00412
O3 0.00262 0.00199 -0.00083
O4 0.00311 -0.00221 -0.00278
O5 -0.00873 0.00001 -0.00089
O6 -0.00112 -0.00205 0.00164
O7 0.00242 0.00208 -0.00364
O8 -0.00116 0.00009 0.00064
O9 -0.05814 0.02332 -0.01884
O10 -0.00231 -0.00038 0.00050
O11 -0.00108 -0.00093 -0.00007
O12 -0.00149 -0.00057 -0.00419
O13 0.01352 0.00373 -0.00567
O14 0.01013 -0.00614 -0.00239
O15 -0.00164 0.00325 -0.00278
O16 0.00062 -0.00036 0.00046
O17 0.00525 0.00079 0.00211
O18 -0.00368 0.01288 0.00843
O19 -0.00104 -0.00043 0.00145
O20 0.00142 0.00019 0.00533
O21 0.00586 0.00364 0.00334
O22 0.00344 -0.00098 0.00085
O23 0.00015 -0.00009 -0.00090
O24 -0.00255 0.00104 0.00240
O25 -0.00281 0.00626 -0.00386
O26 0.00164 -0.00056 0.00209
O27 0.00849 0.00142 -0.00093
O28 -0.00129 0.00045 -0.00043
O29 -0.03666 -0.01252 -0.01016
O30 -0.00894 -0.01493 0.02847
O31 -0.00216 -0.00547 0.01503
O32 0.00253 -0.00292 -0.00259
O33 0.00117 -0.00002 -0.00144
O34 0.00170 -0.00159 0.00076
O35 0.00431 0.00276 -0.00360
O36 0.00038 -0.00015 -0.00009
O37 -0.00374 0.00201 -0.00133
O38 -0.12770 0.01502 0.10072
Zn1 -0.00192 0.00005 0.00047
Zn2 -0.02140 0.00035 0.01221
Sb1 -0.00314 -0.00222 0.00567
Sb2 0.00315 -0.00070 -0.00366
Sb3 -0.01998 0.00496 0.01349
Sb4 0.00230 0.00160 0.00238
Sb5 -0.00078 -0.00136 0.00238
Sb6 0.00510 0.00049 0.00175
Sb7 0.00008 0.00485 0.00165
Sb8 0.00050 -0.00055 0.00128
Sb9 0.00244 -0.01646 0.00087
Sb10 -0.03804 -0.00362 -0.01586
Sb11 0.24543 -0.03316 -0.11753
Sb12 0.00009 0.00148 -0.00034
Sb13 -0.00130 -0.00091 -0.00240
Sb14 0.04139 0.01858 0.01533
Sb15 -0.00476 -0.00070 -0.00354
Sb16 -0.02515 0.00762 -0.01550
Sb17 -0.00433 0.00111 -0.00066
Sb18 -0.00190 0.00117 -0.00145
Sb19 -0.01556 -0.01693 -0.00809
Sb20 -0.00027 0.00251 -0.00551
Sb21 -0.00916 0.00660 0.00347
Sb22 0.04608 -0.00545 0.00760
Sb23 0.00133 0.00495 0.00729
Sb24 0.00219 -0.00037 -0.00316

Sb11 moved by 0.00132 0.01494 0.00000; energy -184165.931790
O1 0.00391 -0.00278 0.00133
O2 0.00097 -0.00233 -0.00261
O3 -0.00288 -0.00120 -0.00015
O4 0.00215 -0.00247 -0.00139
O5 -0.01192 -0.00560 0.01174
O6 -0.00025 -0.00077 0.00139
O7 -0.00157 0.00698 -0.00155
O8 0.00014 0.00015 -0.00149
O9 -0.02407 0.06084 -0.01198
O10 -0.00189 -0.00017 -0.00031
O11 0.00040 -0.00064 -0.00183
O12 -0.00022 0.00016 -0.00252
O13 0.00468 0.00469 -0.00822
O14 0.00294 0.00498 0.00063
O15 -0.00411 -0.00820 0.00272
O16 -0.00082 -0.00123 -0.00024
O17 -0.00137 -0.00963 0.00335
O18 -0.01420 -0.00029 -0.01481
O19 -0.00028 -0.00056 -0.00078
O20 0.00063 -0.00020 0.00360
O21 0.00187 0.00327 0.00138
O22 0.00118 -0.00085 0.00265
O23 -0.00037 0.00048 -0.00013
O24 -0.00124 -0.00224 -0.00064
O25 -0.00564 -0.01868 -0.00124
O26 -0.00543 0.00102 -0.00262
O27 -0.01149 -0.00041 0.00175
O28 -0.00045 0.00113 -0.00136
O29 0.02643 0.11134 0.02243
O30 0.01159 0.00862 0.01646
O31 0.00475 -0.00167 0.00889
O32 -0.00129 0.00316 0.00278
O33 0.00090 0.00020 -0.00183
O34 0.00169 -0.00281 0.00192
O35 -0.00095 0.00046 0.00099
O36 -0.00069 -0.00051 0.00344
O37 -0.00082 0.00509 0.00394
O38 0.00399 0.02277 0.00247
Zn1 0.00179 0.00287 0.00101
Zn2 0.00647 -0.00313 -0.00179
Sb1 0.00901 0.00029 -0.00521
Sb2 0.00040 -0.00042 -0.00175
Sb3 -0.00450 -0.00524 0.00751
Sb4 -0.00182 0.00409 0.00532
Sb5 0.00576 0.00310 -0.00387
Sb6 0.00171 -0.00311 0.00411
Sb7 -0.00812 0.02048 -0.00429
Sb8 0.00071 -0.00103 0.00127
Sb9 0.00500 0.02080 0.00571
Sb10 -0.01236 -0.03386 0.00328
Sb11 0.00833 -0.28061 -0.00265
Sb12 0.00107 0.00216 -0.00003
Sb13 0.00130 0.00121 0.00102
Sb14 -0.01474 0.07440 -0.03028
Sb15 0.00087 -0.00262 -0.00240
Sb16 -0.00993 0.00310 -0.00606
Sb17 -0.00274 0.00328 -0.00023
Sb18 0.00078 0.00138 -0.00428
Sb19 0.03670 0.02567 0.02085
Sb20 -0.00147 0.00277 -0.00761
Sb21 0.00306 -0.00122 0.00103
Sb22 -0.00104 -0.00099 -0.02567
Sb23 -0.00251 -0.00436 0.00590
Sb24 -0.00007 -0.00116 0.00092

Sb11 moved by -0.00132 -0.01494 0.00000; energy -184165.931846
O1 -0.00292 0.00386 0.00146
O2 -0.00180 0.00262 -0.00162
O3 0.00252 0.00291 0.00007
O4 0.00160 0.00075 -0.00355
O5 0.00765 0.00489 -0.01289
O6 0.00009 -0.00039 0.00062
O7 0.00194 -0.00633 0.00031
O8 -0.00302 0.00003 0.00124
O9 0.02061 -0.05797 0.00566
O10 0.00043 -0.00021 0.00181
O11 0.00006 -0.00214 0.00133
O12 -0.00101 -0.00021 0.00080
O13 -0.00648 -0.00472 0.00277
O14 -0.00123 -0.00698 -0.00035
O15 0.00390 0.00676 -0.00217
O16 -0.00070 0.00230 -0.00058
O17 0.00407 0.01007 0.00104
O18 0.01297 -0.00204 0.01192
O19 -0.00080 -0.00069 0.00084
O20 -0.00213 0.00004 -0.00236
O21 -0.00216 -0.00300 -0.00002
O22 0.00078 -0.00014 -0.00313
O23 -0.00019 0.00007 -0.00123
O24 -0.00172 0.00279 0.00179
O25 0.00710 0.02350 0.00211
O26 0.00338 0.00053 0.00437
O27 0.01028 0.00013 -0.00117
O28 0.00125 -0.00016 0.00239
O29 -0.02371 -0.10192 -0.01865
O30 -0.00844 -0.00980 -0.01504
O31 -0.00069 0.00226 -0.00423
O32 0.00107 -0.00424 -0.00044
O33 -0.00120 0.00030 0.00229
O34 0.00123 0.00085 -0.00282
O35 0.00044 0.00056 -0.00153
O36 -0.00086 0.00140 -0.00445
O37 0.00072 -0.00571 -0.00170
O38 -0.00307 -0.02413 -0.00099
Zn1 0.00082 -0.00351 -0.00007
Zn2 -0.00657 0.00450 0.00078
Sb1 -0.01272 0.00257 0.01106
Sb2 0.00068 -0.00132 -0.00274
Sb3 0.00693 0.00749 -0.00500
Sb4 0.00302 -0.00306 -0.00305
Sb5 -0.00187 -0.00224 0.00250
Sb6 0.00130 0.00455 -0.00348
Sb7 0.00371 -0.02007 0.00052
Sb8 0.00240 -0.00097 0.00034
Sb9 -0.00765 -0.01996 -0.00388
Sb10 0.01162 0.03104 0.00414
Sb11 -0.01234 0.26715 0.00364
Sb12 0.00068 0.00037 0.00128
Sb13 -0.00165 -0.00506 -0.00225
Sb14 0.01731 -0.07222 0.02887
Sb15 -0.00005 0.00318 -0.00267
Sb16 0.00921 -0.00171 0.00475
Sb17 -0.00196 -0.00424 0.00403
Sb18 0.00162 -0.00072 0.00221
Sb19 -0.03471 -0.02753 -0.02232
Sb20 0.00303 -0.00131 0.00393
Sb21 -0.00063 0.00082 -0.00052
Sb22 -0.00420 -0.00028 0.02199
Sb23 0.00187 0.00502 -0.00521
Sb24 0.00017 0.00164 -0.00277

Sb11 moved by 0.00378 0.00517 0.01356; energy -184165.932053
O1 0.00626 -0.00424 0.00298
O2 -0.00001 -0.00127 0.00024
O3 -0.00334 -0.00127 0.00573
O4 0.00110 -0.00011 -0.00110
O5 0.00185 0.00134 0.00100
O6 -0.00054 0.00287 -0.00185
O7 0.00082 0.00424 -0.00176
O8 0.00441 -0.00055 -0.00660
O9 0.01156 0.01872 0.02079
O10 -0.00514 -0.00137 -0.00590
O11 -0.00037 -0.00411 -0.00465
O12 -0.00029 -0.00097 -0.00112
O13 -0.00863 -0.00158 -0.00384
O14 -0.00321 0.00185 0.01215
O15 -0.00153 -0.00251 0.01039
O16 -0.00184 0.00151 -0.00408
O17 0.00073 -0.00315 0.00492
O18 -0.01878 -0.01543 -0.01092
O19 -0.00064 -0.00150 -0.00346
O20 -0.00504 0.00057 -0.00769
O21 -0.00602 -0.00440 -0.00219
O22 -0.00050 0.00109 -0.00363
O23 -0.00038 0.00204 -0.00166
O24 -0.00080 -0.00018 -0.00063
O25 0.00441 -0.00663 0.00601
O26 -0.00207 0.00024 0.00061
O27 -0.00862 -0.00040 0.00288
O28 -0.00272 -0.00097 -0.00313
O29 0.03003 0.06034 0.04027
O30 -0.00677 0.02480 0.01632
O31 -0.00593 0.00391 -0.01378
O32 0.00209 -0.00268 -0.00033
O33 0.00184 -0.00285 -0.00597
O34 0.00195 -0.00025 -0.00688
O35 0.00015 0.00712 0.00147
O36 -0.00246 0.00253 -0.00448
O37 0.00255 -0.00877 -0.00612
O38 -0.07290 0.01508 0.12116
Zn1 0.00215 0.00075 0.00065
Zn2 -0.01247 0.00066 -0.00838
Sb1 -0.00236 -0.00117 0.00313
Sb2 0.00185 -0.00369 0.00186
Sb3 -0.00055 -0.00190 0.00075
Sb4 -0.00312 0.00490 0.00616
Sb5 0.00538 -0.00337 -0.01002
Sb6 -0.00053 0.00334 0.01718
Sb7 -0.00755 0.00698 -0.01221
Sb8 -0.00130 -0.00024 0.00640
Sb9 0.00281 0.02549 -0.00381
Sb10 0.03409 -0.00956 0.01435
Sb11 0.05486 -0.10102 -0.24436
Sb12 0.00032 0.00186 0.00776
Sb13 -0.00008 -0.00370 -0.00003
Sb14 -0.03303 -0.00654 -0.02689
Sb15 0.00196 0.00397 0.00143
Sb16 0.02977 -0.00666 0.01538
Sb17 -0.00090 -0.00336 0.00726
Sb18 0.00388 -0.00243 0.00345
Sb19 0.01829 0.01982 0.00483
Sb20 0.00354 -0.00399 0.00774
Sb21 0.00743 -0.00345 -0.00591
Sb22 -0.01418 -0.01253 0.05262
Sb23 -0.00501 0.00902 0.00856
Sb24 0.00352 0.00375 0.00694

Sb11 moved by -0.00378 -0.00517 -0.01356; energy -184165.932074
O1 -0.00530 0.00540 -0.00022
O2 -0.00079 0.00155 -0.00456
O3 0.00297 0.00300 -0.00582
O4 0.00264 -0.00160 -0.00386
O5 -0.00593 -0.00200 -0.00238
O6 0.00039 -0.00405 0.00386
O7 -0.00051 -0.00366 0.00050
O8 -0.00737 0.00075 0.00641
O9 -0.01397 -0.01671 -0.02637
O10 0.00374 0.00100 0.00746
O11 0.00079 0.00143 0.00414
O12 -0.00096 0.00095 -0.00068
O13 0.00686 0.00150 -0.00161
O14 0.00493 -0.00393 -0.01186
O15 0.00116 0.00097 -0.00983
O16 0.00033 -0.00041 0.00321
O17 0.00209 0.00359 -0.00045
O18 0.01780 0.01351 0.00803
O19 -0.00042 0.00026 0.00350
O20 0.00347 -0.00072 0.00879
O21 0.00567 0.00460 0.00353
O22 0.00245 -0.00207 0.00307
O23 -0.00018 -0.00150 0.00032
O24 -0.00219 0.00074 0.00184
O25 -0.00286 0.01148 -0.00508
O26 0.00008 0.00127 0.00120
O27 0.00754 0.00013 -0.00229
O28 0.00353 0.00192 0.00419
O29 -0.03015 -0.05849 -0.03845
O30 0.01089 -0.02562 -0.01271
O31 0.00988 -0.00328 0.01824
O32 -0.00228 0.00156 0.00268
O33 -0.00214 0.00334 0.00643
O34 0.00098 -0.00168 0.00588
O35 -0.00069 -0.00601 -0.00199
O36 0.00089 -0.00162 0.00337
O37 -0.00259 0.00800 0.00824
O38 0.06851 -0.01696 -0.11500
Zn1 0.00044 -0.00140 0.00030
Zn2 0.01228 0.00070 0.00735
Sb1 -0.00153 0.00407 0.00288
Sb2 -0.00078 0.00194 -0.00640
Sb3 0.00311 0.00414 0.00183
Sb4 0.00436 -0.00394 -0.00377
Sb5 -0.00138 0.00417 0.00855
Sb6 0.00363 -0.00201 -0.01675
Sb7 0.00300 -0.00640 0.00851
Sb8 0.00446 -0.00174 -0.00476
Sb9 -0.00533 -0.02491 0.00583
Sb10 -0.03503 0.00721 -0.00706
Sb11 -0.05300 0.09839 0.23839
Sb12 0.00141 0.00064 -0.00641
Sb13 -0.00031 -0.00019 -0.00131
Sb14 0.03589 0.00678 0.02618
Sb15 -0.00114 -0.00334 -0.00649
Sb16 -0.02993 0.00790 -0.01640
Sb17 -0.00379 0.00232 -0.00338
Sb18 -0.00145 0.00307 -0.00544
Sb19 -0.01669 -0.02181 -0.00672
Sb20 -0.00192 0.00541 -0.01125
Sb21 -0.00500 0.00309 0.00639
Sb22 0.00857 0.01067 -0.05519
Sb23 0.00430 -0.00817 -0.00788
Sb24 -0.00341 -0.00325 -0.00877

Sb12 moved by 0.01500 0.00000 0.00001; energy -184165.931164
O1 -0.00317 0.00136 0.00405
O2 -0.00127 0.00018 0.00020
O3 0.00242 0.00115 0.00026
O4 0.00238 -0.00438 -0.00087
O5 -0.00405 -0.00029 -0.00029
O6 -0.00172 -0.00215 0.00032
O7 -0.00051 -0.00001 0.00010
O8 -0.00538 0.00045 0.00084
O9 -0.00085 0.00047 -0.00219
O10 -0.00592 -0.00980 -0.00240
O11 -0.00569 0.00144 -0.00369
O12 -0.00459 0.00224 0.00051
O13 0.00307 0.00169 -0.00227
O14 0.00158 -0.00126 -0.00071
O15 -0.00020 -0.00106 -0.00163
O16 0.02713 -0.01815 0.00911
O17 0.00063 -0.00021 0.00269
O18 -0.00046 -0.00177 -0.00209
O19 0.20554 0.08410 0.04653
O20 -0.00677 0.00047 0.00061
O21 -0.00241 -0.00108 -0.00108
O22 0.00550 -0.00088 0.00015
O23 -0.00151 -0.00246 -0.00128
O24 -0.00414 -0.00025 0.00245
O25 0.00030 0.00142 0.00117
O26 -0.00353 0.00262 0.00024
O27 -0.00150 0.00005 0.00154
O28 0.00677 -0.00633 0.00959
O29 -0.00084 -0.00114 0.00096
O30 0.00016 -0.00062 0.00168
O31 -0.00050 0.00200 0.00316
O32 0.00158 0.00032 -0.00151
O33 0.00035 0.00335 -0.00584
O34 0.07562 -0.08271 -0.01657
O35 -0.00009 0.00008 -0.00159
O36 -0.00467 0.00076 0.00049
O37 0.01771 -0.00453 -0.00170
O38 0.00050 -0.00077 0.00330
Zn1 0.00272 0.00007 -0.00548
Zn2 -0.00110 0.00079 0.00031
Sb1 0.00019 0.00271 0.00182
Sb2 0.00206 0.00466 -0.00359
Sb3 0.00060 -0.00062 -0.00162
Sb4 0.01015 -0.00349 -0.00168
Sb5 0.00065 0.00100 0.00004
Sb6 0.00984 0.00014 0.00305
Sb7 -0.00095 0.00090 -0.00396
Sb8 0.00371 -0.00681 0.00059
Sb9 0.00124 0.00096 0.00876
Sb10 -0.00286 0.00042 0.00643
Sb11 0.00016 0.00086 -0.00055
Sb12 -0.36247 0.01180 -0.03162
Sb13 0.00269 -0.00227 -0.00087
Sb14 0.00231 0.00046 -0.00122
Sb15 0.00975 -0.00117 0.00468
Sb16 0.00326 0.00035 -0.00082
Sb17 -0.01713 -0.00507 0.02098
Sb18 0.00841 0.00713 -0.00237
Sb19 0.00226 -0.00075 -0.00282
Sb20 0.00747 -0.00305 -0.00217
Sb21 0.00153 0.00087 -0.00095
Sb22 -0.00180 -0.00353 -0.00968
Sb23 -0.01474 0.00026 0.00354
Sb24 0.04056 0.02903 -0.02506

Sb12 moved by -0.01500 0.00000 -0.00001; energy -184165.931216
O1 0.00425 -0.00029 -0.00132
O2 0.00041 0.00011 -0.00451
O3 -0.00277 0.00057 -0.00027
O4 0.00132 0.00252 -0.00390
O5 -0.00013 -0.00039 -0.00101
O6 0.00161 0.00102 0.00169
O7 0.00081 0.00061 -0.00132
O8 0.00246 -0.00029 -0.00108
O9 -0.00054 0.00058 -0.00265
O10 0.00453 0.00940 0.00388
O11 0.00617 -0.00424 0.00315
O12 0.00338 -0.00229 -0.00226
O13 -0.00502 -0.00168 -0.00309
O14 0.00016 -0.00077 0.00106
O15 -0.00013 -0.00050 0.00225
O16 -0.02876 0.01947 -0.01053
O17 0.00214 0.00063 0.00177
O18 -0.00087 -0.00034 -0.00089
O19 -0.19251 -0.07676 -0.04318
O20 0.00530 -0.00061 0.00058
O21 0.00209 0.00132 0.00247
O22 -0.00372 -0.00017 -0.00079
O23 0.00097 0.00311 -0.00012
O24 0.00118 0.00081 -0.00126
O25 0.00117 0.00327 -0.00026
O26 0.00152 -0.00112 0.00157
O27 0.00035 -0.00032 -0.00093
O28 -0.00588 0.00726 -0.00849
O29 -0.00055 -0.00094 0.00040
O30 0.00286 -0.00027 -0.00041
O31 0.00451 -0.00137 0.00132
O32 -0.00178 -0.00148 0.00384
O33 -0.00072 -0.00288 0.00634
O34 -0.07208 0.07771 0.01512
O35 -0.00043 0.00107 0.00110
O36 0.00309 0.00017 -0.00160
O37 -0.01754 0.00377 0.00337
O38 -0.00049 -0.00067 -0.00093
Zn1 -0.00001 -0.00073 0.00624
Zn2 0.00081 0.00055 -0.00135
Sb1 -0.00395 0.00019 0.00413
Sb2 -0.00102 -0.00636 -0.00092
Sb3 0.00217 0.00279 0.00398
Sb4 -0.00899 0.00454 0.00421
Sb5 0.00334 -0.00021 -0.00157
Sb6 -0.00682 0.00128 -0.00248
Sb7 -0.00359 -0.00036 0.00018
Sb8 -0.00051 0.00471 0.00112
Sb9 -0.00377 0.00011 -0.00676
Sb10 0.00216 -0.00331 0.00097
Sb11 -0.00142 0.00061 0.00118
Sb12 0.34871 -0.01588 0.03140
Sb13 -0.00307 -0.00159 -0.00044
Sb14 0.00060 0.00024 0.00039
Sb15 -0.00897 0.00182 -0.00986
Sb16 -0.00375 0.00098 -0.00043
Sb17 0.01231 0.00458 -0.01734
Sb18 -0.00593 -0.00651 0.00052
Sb19 -0.00052 -0.00135 0.00111
Sb20 -0.00590 0.00439 -0.00139
Sb21 0.00088 -0.00118 0.00137
Sb22 -0.00349 0.00212 0.00646
Sb23 0.01418 0.00041 -0.00275
Sb24 -0.03982 -0.02790 0.02288

Sb12 moved by 0.00132 0.01494 0.00000; energy -184165.931195
O1 0.00097 0.00099 0.00040
O2 -0.00440 0.00199 -0.00102
O3 0.00282 0.00210 0.00302
O4 -0.00200 -0.00490 0.00981
O5 -0.00418 -0.00111 0.00026
O6 -0.00140 -0.00492 -0.00036
O7 0.00025 -0.00466 -0.00067
O8 0.00069 -0.00109 0.00020
O9 -0.00073 -0.00115 -0.00235
O10 -0.00252 -0.00921 -0.00119
O11 -0.00501 -0.00025 -0.00359
O12 -0.00055 0.00095 -0.00252
O13 -0.00091 -0.00505 -0.00790
O14 0.00091 -0.00331 -0.00145
O15 0.00022 -0.00105 -0.00059
O16 -0.00785 0.04531 -0.04303
O17 0.00133 -0.00039 0.00407
O18 -0.00067 -0.00101 -0.00157
O19 0.09367 0.06448 0.02939
O20 -0.00557 -0.00037 -0.00337
O21 0.00129 0.00346 0.00328
O22 -0.01245 -0.00938 0.00020
O23 -0.00028 -0.00890 0.00129
O24 -0.00147 -0.00148 0.00111
O25 0.00143 0.00187 0.00208
O26 -0.00159 -0.00129 0.00345
O27 -0.00280 -0.00076 0.00237
O28 0.00131 -0.00868 0.00898
O29 0.00007 -0.00184 0.00199
O30 0.00212 0.00220 -0.00032
O31 0.00323 0.00167 -0.00198
O32 0.00179 0.00101 0.00395
O33 0.00194 0.00019 -0.00257
O34 -0.06973 0.15519 0.02706
O35 -0.00031 0.00068 -0.00110
O36 -0.00358 -0.00114 0.00064
O37 -0.00474 0.01512 0.01352
O38 -0.00060 0.00218 0.00070
Zn1 0.00537 -0.00219 -0.01179
Zn2 -0.00007 -0.00085 -0.00110
Sb1 0.00488 0.00542 -0.00173
Sb2 0.00133 0.01294 -0.00099
Sb3 -0.00168 0.00303 0.00316
Sb4 0.00360 -0.00550 0.00570
Sb5 0.00149 0.00162 -0.00218
Sb6 0.00377 0.00378 0.00336
Sb7 -0.00137 0.00059 -0.00292
Sb8 -0.00407 0.01322 -0.00015
Sb9 -0.00320 -0.00242 0.00547
Sb10 0.00435 0.00525 0.00693
Sb11 -0.00078 0.00166 0.00063
Sb12 -0.02317 -0.35357 0.04395
Sb13 -0.00019 0.00073 -0.00251
Sb14 -0.00074 0.00171 -0.00382
Sb15 -0.00146 -0.00258 -0.00721
Sb16 -0.00057 -0.00255 0.00272
Sb17 -0.00698 0.06882 -0.05425
Sb18 0.01813 0.01211 0.00930
Sb19 0.00128 -0.00082 -0.00507
Sb20 -0.00362 0.00300 -0.00036
Sb21 0.00204 0.00461 -0.00561
Sb22 -0.00439 -0.01440 0.01267
Sb23 -0.00535 0.00199 -0.01503
Sb24 0.03066 0.01691 -0.02138

Sb12 moved by -0.00132 -0.01494 0.00000; energy -184165.931095
O1 0.00008 0.00010 0.00240
O2 0.00360 -0.00169 -0.00324
O3 -0.00322 -0.00039 -0.00305
O4 0.00577 0.00307 -0.01476
O5 0.00002 0.00043 -0.00154
O6 0.00125 0.00376 0.00236
O7 0.00009 0.00524 -0.00056
O8 -0.00352 0.00127 -0.00043
O9 -0.00069 0.00219 -0.00251
O10 0.00109 0.00889 0.00270
O11 0.00551 -0.00244 0.00306
O12 -0.00061 -0.00092 0.00081
O13 -0.00099 0.00497 0.00242
O14 0.00083 0.00126 0.00175
O15 -0.00056 -0.00050 0.00124
O16 0.00644 -0.04468 0.04421
O17 0.00145 0.00080 0.00038
O18 -0.00070 -0.00103 -0.00142
O19 -0.08946 -0.06419 -0.02848
O20 0.00406 0.00023 0.00455
O21 -0.00161 -0.00323 -0.00192
O22 0.01444 0.00844 -0.00077
O23 -0.00028 0.00931 -0.00262
O24 -0.00152 0.00204 0.00008
O25 0.00003 0.00280 -0.00117
O26 -0.00041 0.00281 -0.00166
O27 0.00168 0.00049 -0.00178
O28 -0.00061 0.00966 -0.00786
O29 -0.00147 -0.00025 -0.00064
O30 0.00085 -0.00308 0.00159
O31 0.00073 -0.00105 0.00642
O32 -0.00198 -0.00215 -0.00166
O33 -0.00225 0.00030 0.00303
O34 0.07994 -0.17023 -0.03089
O35 -0.00020 0.00046 0.00058
O36 0.00206 0.00204 -0.00171
O37 0.00463 -0.01563 -0.01148
O38 0.00062 -0.00362 0.00168
Zn1 -0.00272 0.00155 0.01266
Zn2 -0.00024 0.00219 0.00009
Sb1 -0.00875 -0.00247 0.00770
Sb2 -0.00023 -0.01467 -0.00350
Sb3 0.00432 -0.00087 -0.00080
Sb4 -0.00245 0.00645 -0.00331
Sb5 0.00251 -0.00081 0.00066
Sb6 -0.00080 -0.00245 -0.00279
Sb7 -0.00320 -0.00003 -0.00089
Sb8 0.00707 -0.01504 0.00172
Sb9 0.00072 0.00343 -0.00358
Sb10 -0.00495 -0.00811 0.00054
Sb11 -0.00047 -0.00020 0.00000
Sb12 0.01167 0.36930 -0.04338
Sb13 -0.00019 -0.00460 0.00119
Sb14 0.00370 -0.00098 0.00302
Sb15 0.00225 0.00315 0.00214
Sb16 0.00012 0.00387 -0.00392
Sb17 0.00269 -0.07098 0.05925
Sb18 -0.01586 -0.01154 -0.01148
Sb19 0.00046 -0.00126 0.00339
Sb20 0.00518 -0.00157 -0.00319
Sb21 0.00035 -0.00495 0.00611
Sb22 -0.00082 0.01304 -0.01596
Sb23 0.00478 -0.00132 0.01557
Sb24 -0.03025 -0.01659 0.01961

Sb12 moved by 0.00378 0.00517 0.01356; energy -184165.932177
O1 -0.00298 0.00000 0.00041
O2 0.00419 -0.00048 -0.00496
O3 -0.00135 0.00053 -0.00687
O4 -0.00036 0.00776 -0.00617
O5 -0.00157 -0.00035 -0.00023
O6 -0.00045 -0.00223 0.00216
O7 0.00085 -0.00165 0.00115
O8 -0.00371 0.00006 0.00189
O9 -0.00292 0.00073 -0.00423
O10 -0.00164 -0.00448 0.00214
O11 -0.00031 -0.00272 0.00099
O12 0.00032 -0.00009 0.00081
O13 0.00158 -0.00786 -0.00768
O14 0.00039 -0.00161 -0.00406
O15 -0.00058 -0.00136 -0.00547
O16 0.00526 -0.02131 0.10796
O17 0.00094 0.00074 0.00041
O18 -0.00190 -0.00310 -0.00321
O19 0.11337 0.05557 0.05222
O20 -0.00362 -0.00072 0.00033
O21 -0.00089 0.00055 0.00005
O22 0.00448 0.00100 0.00877
O23 -0.00052 -0.00239 0.00010
O24 -0.00171 -0.00029 0.00079
O25 0.00072 0.00330 -0.00036
O26 -0.00279 0.00218 0.00001
O27 0.00016 -0.00037 -0.00051
O28 0.00852 0.00063 0.00870
O29 -0.00097 -0.00007 -0.00053
O30 0.00540 -0.00056 -0.00480
O31 0.00626 -0.00040 0.00292
O32 -0.00463 0.00056 -0.00229
O33 -0.00245 0.00301 0.00369
O34 -0.02582 0.06386 0.04692
O35 -0.00025 -0.00162 -0.00276
O36 -0.00129 -0.00108 0.00365
O37 0.00639 0.00764 -0.01512
O38 -0.00082 -0.00108 -0.00596
Zn1 -0.00351 -0.00258 0.01779
Zn2 0.00177 0.00160 0.00325
Sb1 -0.00380 0.00113 0.00001
Sb2 -0.00143 0.00326 -0.00428
Sb3 -0.00494 0.00459 0.00303
Sb4 -0.00182 0.00081 -0.00228
Sb5 0.00131 0.00166 0.00556
Sb6 0.00355 0.00281 -0.00104
Sb7 -0.00282 -0.00083 0.00245
Sb8 0.00199 -0.00411 -0.00604
Sb9 0.00729 0.00346 0.01210
Sb10 0.00467 0.00465 0.00772
Sb11 0.00039 0.00042 0.00729
Sb12 -0.11512 -0.07697 -0.18862
Sb13 0.00111 -0.00155 0.00058
Sb14 0.00193 -0.00057 0.00045
Sb15 0.00923 -0.00193 -0.00109
Sb16 -0.00303 0.00091 0.00135
Sb17 0.00988 -0.03462 -0.02782
Sb18 0.00877 0.01012 -0.00564
Sb19 0.00015 -0.00231 0.00047
Sb20 -0.00123 0.00242 -0.00633
Sb21 0.00050 -0.00102 0.00506
Sb22 -0.01221 0.01632 0.01876
Sb23 0.00400 -0.02122 0.01110
Sb24 -0.00193 0.00119 -0.02467

Sb12 moved by -0.00378 -0.00517 -0.01356; energy -184165.932167
O1 0.00397 0.00108 0.00241
O2 -0.00500 0.00078 0.00072
O3 0.00098 0.00120 0.00685
O4 0.00407 -0.00963 0.00142
O5 -0.00263 -0.00032 -0.00103
O6 0.00031 0.00108 -0.00018
O7 -0.00052 0.00221 -0.00233
O8 0.00080 0.00012 -0.00214
O9 0.00153 0.00031 -0.00061
O10 0.00022 0.00416 -0.00065
O11 0.00080 0.00002 -0.00152
O12 -0.00155 0.00013 -0.00246
O13 -0.00344 0.00771 0.00224
O14 0.00135 -0.00046 0.00439
O15 0.00024 -0.00019 0.00609
O16 -0.00708 0.01871 -0.10294
O17 0.00183 -0.00032 0.00403
O18 0.00055 0.00101 0.00024
O19 -0.10926 -0.05450 -0.05262
O20 0.00212 0.00057 0.00080
O21 0.00057 -0.00033 0.00128
O22 -0.00266 -0.00202 -0.00935
O23 -0.00004 0.00301 -0.00151
O24 -0.00125 0.00085 0.00038
O25 0.00073 0.00138 0.00128
O26 0.00078 -0.00067 0.00177
O27 -0.00130 0.00010 0.00113
O28 -0.00779 0.00029 -0.00775
O29 -0.00044 -0.00204 0.00189
O30 -0.00249 -0.00031 0.00614
O31 -0.00235 0.00104 0.00145
O32 0.00453 -0.00176 0.00463
O33 0.00218 -0.00260 -0.00329
O34 0.02977 -0.06730 -0.04741
O35 -0.00024 0.00277 0.00225
O36 -0.00026 0.00200 -0.00474
O37 -0.00651 -0.00851 0.01722
O38 0.00084 -0.00035 0.00842
Zn1 0.00614 0.00184 -0.01691
Zn2 -0.00210 -0.00027 -0.00430
Sb1 0.00004 0.00181 0.00591
Sb2 0.00251 -0.00501 -0.00018
Sb3 0.00754 -0.00241 -0.00072
Sb4 0.00302 0.00018 0.00462
Sb5 0.00267 -0.00087 -0.00707
Sb6 -0.00054 -0.00147 0.00159
Sb7 -0.00172 0.00137 -0.00626
Sb8 0.00118 0.00207 0.00779
Sb9 -0.00966 -0.00240 -0.01009
Sb10 -0.00529 -0.00747 -0.00030
Sb11 -0.00162 0.00106 -0.00673
Sb12 0.11100 0.08250 0.18432
Sb13 -0.00150 -0.00233 -0.00187
Sb14 0.00102 0.00130 -0.00130
Sb15 -0.00855 0.00259 -0.00394
Sb16 0.00263 0.00040 -0.00253
Sb17 -0.01456 0.03400 0.03136
Sb18 -0.00637 -0.00962 0.00372
Sb19 0.00162 0.00023 -0.00216
Sb20 0.00276 -0.00100 0.00285
Sb21 0.00188 0.00072 -0.00465
Sb22 0.00724 -0.01811 -0.02231
Sb23 -0.00470 0.02242 -0.01057
Sb24 0.00196 -0.00077 0.02318

Sb13 moved by 0.01500 0.00000 0.00001; energy -184165.931571
O1 -0.00260 0.00049 -0.00128
O2 0.00074 0.00086 -0.00649
O3 0.00037 0.00015 0.00501
O4 0.00220 -0.00156 -0.00047
O5 -0.00173 -0.00019 -0.00075
O6 0.00901 0.00899 0.00970
O7 0.00058 -0.00013 -0.00160
O8 0.00486 0.00378 -0.01429
O9 -0.00141 0.00022 -0.00274
O10 0.00318 -0.00955 0.01199
O11 0.00235 -0.00112 0.00074
O12 0.00052 0.00091 -0.00199
O13 -0.00126 -0.00030 -0.00270
O14 0.00093 -0.00107 0.00219
O15 -0.00426 -0.00280 0.00598
O16 -0.00126 0.00117 -0.00047
O17 0.04075 0.01012 0.04472
O18 -0.00087 -0.00212 -0.00083
O19 -0.00327 -0.00192 0.00165
O20 0.00237 -0.00493 -0.00291
O21 0.00179 0.00178 0.00167
O22 -0.00144 -0.00052 -0.00230
O23 -0.00382 -0.00374 -0.00423
O24 0.18439 0.00709 -0.01081
O25 0.00160 0.00172 -0.00008
O26 0.01937 0.01750 0.00240
O27 0.00471 -0.00174 -0.00239
O28 -0.00777 -0.00613 -0.00154
O29 -0.00376 -0.00258 -0.00211
O30 0.00467 -0.00183 0.00056
O31 0.00441 0.00265 0.00020
O32 -0.00130 -0.00095 0.00263
O33 -0.00708 0.00599 -0.00073
O34 0.00019 0.00035 -0.00028
O35 -0.00069 -0.00392 0.00121
O36 0.00130 -0.00051 -0.00318
O37 -0.00209 0.00120 -0.00031
O38 -0.00104 -0.00017 0.00059
Zn1 -0.00194 -0.00121 0.00071
Zn2 0.00144 0.00240 -0.00188
Sb1 -0.00224 0.00219 0.00514
Sb2 0.02857 -0.00386 -0.03934
Sb3 0.00067 0.00077 0.00147
Sb4 0.00056 -0.00071 0.00243
Sb5 0.00972 0.00806 -0.01324
Sb6 -0.01261 0.00130 -0.00067
Sb7 0.00548 -0.00307 0.01554
Sb8 0.01121 -0.00412 0.01322
Sb9 0.00093 0.00096 -0.00320
Sb10 0.00050 -0.00041 0.00201
Sb11 0.00051 0.00212 -0.00040
Sb12 0.00375 0.00100 0.00140
Sb13 -0.30141 -0.03740 -0.02872
Sb14 0.00339 -0.00028 0.00012
Sb15 0.00265 -0.01164 -0.00056
Sb16 -0.01019 0.00143 0.00152
Sb17 0.00043 -0.00176 0.00019
Sb18 0.00432 0.00719 0.00601
Sb19 0.00659 0.01989 0.01882
Sb20 -0.00789 -0.00461 0.00042
Sb21 -0.00342 0.00036 -0.00587
Sb22 -0.00127 -0.00433 0.00067
Sb23 0.01194 -0.00144 0.00081
Sb24 0.00364 0.00994 -0.00338

Sb13 moved by -0.01500 0.00000 -0.00001; energy -184165.931481
O1 0.00360 0.00059 0.00405
O2 -0.00156 -0.00053 0.00216
O3 -0.00072 0.00152 -0.00496
O4 0.00155 -0.00016 -0.00454
O5 -0.00245 -0.00048 -0.00053
O6 -0.00931 -0.01021 -0.00774
O7 -0.00026 0.00072 0.00038
O8 -0.00754 -0.00356 0.01407
O9 0.00001 0.00084 -0.00211
O10 -0.00462 0.00923 -0.01059
O11 -0.00191 -0.00159 -0.00128
O12 -0.00172 -0.00091 0.00027
O13 -0.00065 0.00026 -0.00271
O14 0.00082 -0.00101 -0.00189
O15 0.00389 0.00121 -0.00524
O16 -0.00026 -0.00008 -0.00039
O17 -0.03797 -0.00979 -0.04103
O18 -0.00048 0.00002 -0.00214
O19 0.00220 0.00068 -0.00161
O20 -0.00384 0.00476 0.00411
O21 -0.00213 -0.00160 -0.00032
O22 0.00337 -0.00048 0.00175
O23 0.00323 0.00422 0.00278
O24 -0.20619 -0.00543 0.01508
O25 -0.00026 0.00294 0.00094
O26 -0.02124 -0.01502 -0.00056
O27 -0.00587 0.00142 0.00298
O28 0.00858 0.00713 0.00258
O29 0.00234 0.00048 0.00346
O30 -0.00178 0.00097 0.00074
O31 -0.00049 -0.00203 0.00426
O32 0.00126 -0.00021 -0.00039
O33 0.00677 -0.00537 0.00115
O34 0.00272 -0.00229 -0.00068
O35 0.00021 0.00489 -0.00171
O36 -0.00284 0.00140 0.00210
O37 0.00201 -0.00189 0.00243
O38 0.00104 -0.00127 0.00181
Zn1 0.00449 0.00054 0.00028
Zn2 -0.00176 -0.00099 0.00086
Sb1 -0.00157 0.00072 0.00083
Sb2 -0.02817 0.00229 0.03533
Sb3 0.00201 0.00140 0.00090
Sb4 0.00060 0.00170 -0.00002
Sb5 -0.00573 -0.00706 0.01150
Sb6 0.01570 0.00007 0.00121
Sb7 -0.00976 0.00350 -0.01935
Sb8 -0.00812 0.00201 -0.01136
Sb9 -0.00336 0.00011 0.00506
Sb10 -0.00119 -0.00247 0.00543
Sb11 -0.00171 -0.00065 0.00102
Sb12 -0.00201 0.00151 -0.00007
Sb13 0.32016 0.03153 0.02499
Sb14 -0.00042 0.00100 -0.00093
Sb15 -0.00217 0.01245 -0.00458
Sb16 0.00984 -0.00028 -0.00278
Sb17 -0.00512 0.00077 0.00367
Sb18 -0.00195 -0.00637 -0.00797
Sb19 -0.00455 -0.02205 -0.02064
Sb20 0.00953 0.00601 -0.00405
Sb21 0.00572 -0.00059 0.00653
Sb22 -0.00388 0.00287 -0.00396
Sb23 -0.01258 0.00213 -0.00019
Sb24 -0.00349 -0.00953 0.00158

Sb13 moved by 0.00132 0.01494 0.00000; energy -184165.931400
O1 -0.00065 0.00077 0.00309
O2 -0.00103 0.00162 -0.00228
O3 0.00011 0.00114 0.00342
O4 0.00187 0.00145 -0.00948
O5 -0.00169 -0.00020 -0.00219
O6 0.00387 -0.00150 -0.00425
O7 0.00008 0.00022 -0.00002
O8 0.00128 0.00761 -0.00023
O9 -0.00072 -0.00038 -0.00279
O10 -0.00220 0.00346 0.00033
O11 0.00072 -0.00123 0.00130
O12 -0.00043 0.00028 -0.00044
O13 -0.00162 -0.00046 -0.00252
O14 0.00111 -0.00522 -0.00192
O15 -0.00250 -0.00221 0.00546
O16 -0.00022 0.00004 -0.00001
O17 0.01707 0.03716 0.03443
O18 -0.00035 -0.00268 -0.00088
O19 -0.00281 -0.00119 0.00203
O20 -0.00323 -0.00504 -0.00294
O21 -0.00924 -0.01843 -0.00854
O22 -0.00022 -0.00058 -0.00240
O23 -0.00483 0.00049 -0.00603
O24 0.02295 0.01923 -0.00359
O25 0.00177 0.00773 -0.00225
O26 0.01136 0.20534 0.00261
O27 -0.00098 0.00144 -0.00250
O28 0.00311 0.00460 0.00119
O29 -0.00434 -0.00457 -0.00399
O30 0.00905 -0.00496 0.00202
O31 0.00507 -0.00319 0.00058
O32 0.00949 -0.00502 -0.00446
O33 0.00669 0.00231 0.00486
O34 0.00213 -0.00223 -0.00131
O35 -0.00347 -0.00221 0.00077
O36 -0.00219 0.00048 -0.00430
O37 0.00097 -0.00340 0.00036
O38 0.00236 -0.00263 0.00208
Zn1 0.00058 -0.00278 -0.00035
Zn2 -0.00010 0.00678 0.00065
Sb1 -0.00110 0.00103 0.00650
Sb2 -0.00797 -0.00541 0.00622
Sb3 0.00194 0.00190 0.00031
Sb4 0.00061 0.00109 -0.00060
Sb5 0.00658 0.00215 -0.00890
Sb6 0.00227 -0.00143 -0.00176
Sb7 -0.00206 -0.00441 -0.00726
Sb8 -0.00003 -0.01033 0.00052
Sb9 -0.00060 0.00148 -0.00271
Sb10 -0.00102 -0.00017 0.00483
Sb11 -0.00158 0.00408 -0.00270
Sb12 0.00079 0.00393 0.00023
Sb13 -0.06233 -0.31772 -0.04268
Sb14 0.00169 -0.00109 0.00131
Sb15 -0.01051 0.04418 -0.00766
Sb16 -0.00441 0.02491 0.00298
Sb17 -0.00331 -0.00013 0.00498
Sb18 0.00772 0.00529 0.00467
Sb19 0.02429 0.00508 0.03079
Sb20 0.00028 0.00714 0.00505
Sb21 -0.00009 0.00406 0.01673
Sb22 -0.00738 0.00297 -0.00102
Sb23 -0.00829 -0.00082 -0.00066
Sb24 0.00570 0.00015 -0.00472

Sb13 moved by -0.00132 -0.01494 0.00000; energy -184165.931348
O1 0.00167 0.00030 -0.00036
O2 0.00025 -0.00130 -0.00209
O3 -0.00049 0.00058 -0.00345
O4 0.00189 -0.00320 0.00457
O5 -0.00249 -0.00047 0.00090
O6 -0.00387 0.00053 0.00630
O7 0.00024 0.00037 -0.00118
O8 -0.00413 -0.00755 0.00023
O9 -0.00067 0.00141 -0.00204
O10 0.00079 -0.00396 0.00125
O11 -0.00026 -0.00153 -0.00184
O12 -0.00075 -0.00029 -0.00123
O13 -0.00031 0.00043 -0.00287
O14 0.00063 0.00317 0.00227
O15 0.00215 0.00068 -0.00483
O16 -0.00130 0.00104 -0.00086
O17 -0.01431 -0.03645 -0.02988
O18 -0.00099 0.00061 -0.00209
O19 0.00174 -0.00007 -0.00201
O20 0.00167 0.00491 0.00395
O21 0.00879 0.01839 0.00974
O22 0.00215 -0.00038 0.00184
O23 0.00421 0.00016 0.00463
O24 -0.02528 -0.01857 0.00482
O25 -0.00043 -0.00317 0.00316
O26 -0.01308 -0.22557 -0.00060
O27 -0.00015 -0.00179 0.00308
O28 -0.00236 -0.00374 -0.00018
O29 0.00295 0.00246 0.00538
O30 -0.00584 0.00400 -0.00071
O31 -0.00102 0.00380 0.00374
O32 -0.00971 0.00383 0.00678
O33 -0.00704 -0.00195 -0.00444
O34 0.00079 0.00029 0.00034
O35 0.00285 0.00343 -0.00127
O36 0.00061 0.00045 0.00317
O37 -0.00104 0.00264 0.00175
O38 -0.00229 0.00119 0.00035
Zn1 0.00197 0.00214 0.00136
Zn2 -0.00019 -0.00542 -0.00170
Sb1 -0.00271 0.00189 -0.00054
Sb2 0.00917 0.00355 -0.01112
Sb3 0.00075 0.00025 0.00199
Sb4 0.00055 -0.00009 0.00305
Sb5 -0.00262 -0.00152 0.00738
Sb6 0.00076 0.00283 0.00224
Sb7 -0.00225 0.00474 0.00372
Sb8 0.00301 0.00832 0.00105
Sb9 -0.00182 -0.00044 0.00466
Sb10 0.00035 -0.00273 0.00257
Sb11 0.00028 -0.00261 0.00318
Sb12 0.00096 -0.00141 0.00110
Sb13 0.06112 0.33622 0.04122
Sb14 0.00127 0.00186 -0.00212
Sb15 0.01152 -0.04406 0.00274
Sb16 0.00374 -0.02334 -0.00396
Sb17 -0.00137 -0.00086 -0.00115
Sb18 -0.00515 -0.00469 -0.00657
Sb19 -0.02279 -0.00695 -0.03287
Sb20 0.00124 -0.00581 -0.00842
Sb21 0.00246 -0.00430 -0.01632
Sb22 0.00207 -0.00446 -0.00219
Sb23 0.00771 0.00171 0.00139
Sb24 -0.00560 0.00047 0.00295

Sb13 moved by 0.00378 0.00517 0.01356; energy -184165.931774
O1 -0.00318 0.00074 -0.00807
O2 -0.00177 0.00445 -0.01372
O3 0.00358 0.00163 0.00249
O4 0.00369 -0.00104 -0.00995
O5 -0.00069 -0.00117 -0.00433
O6 0.00714 -0.00553 -0.00411
O7 -0.00063 -0.00029 -0.00389
O8 -0.00567 0.00654 -0.01841
O9 -0.00193 -0.00175 -0.00445
O10 0.00255 0.00230 0.00080
O11 -0.00015 0.00555 -0.00227
O12 -0.00226 0.00392 -0.00617
O13 -0.00206 -0.00026 -0.00426
O14 0.00199 -0.00772 -0.00405
O15 -0.00600 -0.00237 0.00552
O16 -0.00014 0.00057 -0.00352
O17 0.04422 0.03818 0.14975
O18 -0.00047 -0.00090 -0.00191
O19 -0.00051 -0.00001 -0.00028
O20 -0.00092 -0.00475 0.00207
O21 -0.00124 -0.00494 0.00051
O22 -0.00124 -0.00143 -0.00466
O23 -0.00376 -0.00499 -0.00184
O24 0.02835 0.00766 0.01871
O25 -0.00857 -0.00061 -0.00531
O26 0.00991 0.07886 0.01910
O27 0.00105 -0.00583 -0.00424
O28 0.00053 0.00323 0.00303
O29 -0.00698 -0.00547 -0.00558
O30 0.00464 -0.00267 0.00341
O31 0.00431 -0.00155 0.00458
O32 0.00285 -0.00127 0.00291
O33 -0.00238 0.00690 0.00620
O34 0.00127 -0.00044 -0.00211
O35 -0.00092 -0.00039 0.00220
O36 -0.00207 -0.00142 -0.00662
O37 0.00034 0.00039 0.00155
O38 0.00052 -0.00156 0.00345
Zn1 -0.00400 -0.00245 0.00811
Zn2 -0.00034 0.00335 -0.00224
Sb1 -0.00149 0.00318 0.01146
Sb2 -0.01648 -0.00139 0.00019
Sb3 0.00277 0.00081 0.00510
Sb4 0.00265 -0.00473 0.01056
Sb5 0.00141 0.00190 -0.01320
Sb6 -0.00839 -0.00613 0.01588
Sb7 0.02912 -0.01825 0.02671
Sb8 0.01897 -0.00614 0.00689
Sb9 -0.00064 -0.00049 0.00031
Sb10 -0.00047 -0.00018 0.00817
Sb11 0.00088 0.00353 -0.00116
Sb12 0.00130 0.00047 0.00257
Sb13 -0.11225 -0.15657 -0.21171
Sb14 0.00504 0.00269 0.00467
Sb15 -0.00308 0.00286 -0.00573
Sb16 -0.00518 0.00994 -0.00636
Sb17 -0.00260 -0.00038 0.00785
Sb18 0.00706 0.00929 0.00585
Sb19 0.03475 0.03660 0.01833
Sb20 0.00010 0.01026 0.00352
Sb21 -0.00821 0.01590 0.01199
Sb22 -0.00433 0.00002 -0.00518
Sb23 0.00075 -0.00326 -0.00577
Sb24 -0.00074 -0.00343 -0.00342

Sb13 moved by -0.00378 -0.00517 -0.01356; energy -184165.931728
O1 0.00429 0.00034 0.01088
O2 0.00100 -0.00415 0.00939
O3 -0.00401 0.00007 -0.00260
O4 0.00006 -0.00069 0.00498
O5 -0.00346 0.00049 0.00304
O6 -0.00703 0.00435 0.00610
O7 0.00095 0.00088 0.00265
O8 0.00268 -0.00619 0.01785
O9 0.00054 0.00280 -0.00042
O10 -0.00390 -0.00272 0.00085
O11 0.00064 -0.00821 0.00175
O12 0.00105 -0.00389 0.00439
O13 0.00013 0.00023 -0.00116
O14 -0.00026 0.00573 0.00438
O15 0.00576 0.00086 -0.00504
O16 -0.00138 0.00049 0.00267
O17 -0.04654 -0.04012 -0.16119
O18 -0.00088 -0.00115 -0.00110
O19 -0.00060 -0.00125 0.00034
O20 -0.00061 0.00451 -0.00084
O21 0.00089 0.00510 0.00083
O22 0.00316 0.00042 0.00411
O23 0.00312 0.00546 0.00049
O24 -0.03052 -0.00693 -0.01735
O25 0.00998 0.00527 0.00620
O26 -0.01164 -0.07866 -0.01645
O27 -0.00219 0.00556 0.00482
O28 0.00023 -0.00231 -0.00196
O29 0.00562 0.00340 0.00697
O30 -0.00171 0.00182 -0.00214
O31 -0.00033 0.00218 -0.00007
O32 -0.00295 0.00010 -0.00067
O33 0.00209 -0.00633 -0.00559
O34 0.00165 -0.00152 0.00117
O35 0.00042 0.00158 -0.00272
O36 0.00050 0.00228 0.00551
O37 -0.00043 -0.00111 0.00059
O38 -0.00048 0.00014 -0.00109
Zn1 0.00664 0.00183 -0.00717
Zn2 0.00002 -0.00203 0.00127
Sb1 -0.00233 -0.00025 -0.00548
Sb2 0.01749 -0.00052 -0.00520
Sb3 -0.00005 0.00136 -0.00272
Sb4 -0.00150 0.00569 -0.00814
Sb5 0.00244 -0.00123 0.01192
Sb6 0.01110 0.00740 -0.01512
Sb7 -0.03395 0.01892 -0.03075
Sb8 -0.01546 0.00399 -0.00526
Sb9 -0.00182 0.00153 0.00171
Sb10 -0.00019 -0.00272 -0.00074
Sb11 -0.00214 -0.00209 0.00182
Sb12 0.00047 0.00206 -0.00128
Sb13 0.11646 0.15668 0.22626
Sb14 -0.00211 -0.00194 -0.00547
Sb15 0.00370 -0.00203 0.00050
Sb16 0.00476 -0.00870 0.00501
Sb17 -0.00208 -0.00059 -0.00402
Sb18 -0.00452 -0.00847 -0.00783
Sb19 -0.03351 -0.03923 -0.02020
Sb20 0.00145 -0.00869 -0.00707
Sb21 0.01070 -0.01637 -0.01152
Sb22 -0.00088 -0.00150 0.00191
Sb23 -0.00139 0.00406 0.00643
Sb24 0.00088 0.00399 0.00151

Sb14 moved by 0.01500 0.00000 0.00001; energy -184165.931611
O1 0.00647 -0.00323 0.00460
O2 -0.00471 -0.00080 0.00224
O3 -0.00159 0.00129 0.00209
O4 -0.00490 0.00069 -0.00040
O5 0.12257 -0.02922 -0.12987
O6 0.00248 0.00060 0.00163
O7 -0.00351 0.00844 -0.00052
O8 -0.00172 0.00016 -0.00099
O9 0.03751 0.00720 0.00608
O10 0.00072 0.00000 0.00091
O11 0.00162 -0.00217 0.00049
O12 -0.00150 -0.00170 -0.00142
O13 -0.00963 -0.00332 -0.00095
O14 -0.00447 -0.00015 0.00371
O15 0.00312 -0.00012 0.00298
O16 -0.00352 0.00322 -0.00121
O17 -0.00788 -0.00254 -0.00112
O18 0.00156 -0.00616 0.00089
O19 0.00087 -0.00014 -0.00190
O20 -0.00221 -0.00005 0.00178
O21 -0.00184 0.00018 0.00001
O22 -0.01162 0.00062 -0.00009
O23 -0.00102 0.00091 -0.00045
O24 -0.00013 -0.00087 -0.00193
O25 0.01924 -0.01082 -0.00468
O26 -0.00522 0.00226 -0.00066
O27 -0.01569 0.00129 0.00188
O28 0.00212 0.00091 0.00133
O29 0.07582 -0.04462 0.03999
O30 0.00441 0.00223 0.00324
O31 0.00449 0.00015 0.00492
O32 -0.00092 -0.00052 0.00314
O33 -0.00096 0.00064 0.00089
O34 -0.00030 0.00362 -0.00503
O35 -0.00098 0.00156 0.00071
O36 -0.00296 0.00029 0.00550
O37 0.00090 -0.00113 0.00098
O38 0.00494 -0.00246 0.00600
Zn1 0.00725 -0.00277 -0.00031
Zn2 0.00046 0.00196 -0.00385
Sb1 0.03755 -0.00596 -0.02283
Sb2 -0.00265 -0.00078 0.00022
Sb3 0.00834 -0.00342 0.00309
Sb4 0.00070 0.00543 -0.00125
Sb5 0.00283 -0.00173 -0.00400
Sb6 -0.00053 -0.00043 -0.00083
Sb7 0.00577 0.02219 -0.00501
Sb8 0.00288 -0.00190 0.00037
Sb9 -0.01002 -0.00465 -0.00196
Sb10 0.02277 0.01508 0.00977
Sb11 -0.04051 -0.01166 -0.02200
Sb12 0.00173 -0.00101 0.00179
Sb13 0.00173 -0.00189 0.00277
Sb14 -0.30222 0.07722 0.08351
Sb15 0.00335 -0.00047 -0.00254
Sb16 -0.00013 0.00134 -0.00019
Sb17 0.00893 -0.00731 0.01038
Sb18 0.00603 -0.00010 -0.00077
Sb19 0.03753 -0.00733 0.02860
Sb20 -0.00291 0.00160 -0.01056
Sb21 0.02053 -0.00038 -0.00665
Sb22 -0.00665 0.00030 -0.00151
Sb23 -0.00156 0.00017 -0.00179
Sb24 -0.00276 0.00022 0.00081

Sb14 moved by -0.01500 0.00000 -0.00001; energy -184165.931605
O1 -0.00536 0.00431 -0.00181
O2 0.00394 0.00106 -0.00650
O3 0.00114 0.00038 -0.00215
O4 0.00867 -0.00244 -0.00460
O5 -0.12294 0.02749 0.12108
O6 -0.00266 -0.00176 0.00036
O7 0.00385 -0.00783 -0.00068
O8 -0.00116 0.00003 0.00074
O9 -0.03968 -0.00797 -0.01118
O10 -0.00218 -0.00038 0.00059
O11 -0.00115 -0.00058 -0.00103
O12 0.00031 0.00168 -0.00029
O13 0.00767 0.00326 -0.00445
O14 0.00614 -0.00180 -0.00333
O15 -0.00347 -0.00141 -0.00231
O16 0.00202 -0.00221 0.00037
O17 0.01071 0.00295 0.00555
O18 -0.00297 0.00397 -0.00390
O19 -0.00198 -0.00113 0.00193
O20 0.00070 -0.00011 -0.00061
O21 0.00152 0.00006 0.00134
O22 0.01366 -0.00162 -0.00036
O23 0.00047 -0.00034 -0.00089
O24 -0.00286 0.00143 0.00312
O25 -0.01630 0.01608 0.00613
O26 0.00322 -0.00075 0.00243
O27 0.01458 -0.00154 -0.00131
O28 -0.00132 0.00006 -0.00028
O29 -0.07484 0.03934 -0.03585
O30 -0.00142 -0.00316 -0.00188
O31 -0.00053 0.00048 -0.00048
O32 0.00071 -0.00063 -0.00085
O33 0.00065 -0.00016 -0.00040
O34 0.00327 -0.00569 0.00417
O35 0.00047 -0.00042 -0.00123
O36 0.00153 0.00063 -0.00660
O37 -0.00098 0.00041 0.00119
O38 -0.00495 0.00099 -0.00349
Zn1 -0.00464 0.00221 0.00129
Zn2 -0.00073 -0.00063 0.00282
Sb1 -0.04118 0.00880 0.02830
Sb2 0.00375 -0.00101 -0.00473
Sb3 -0.00564 0.00555 -0.00073
Sb4 0.00039 -0.00440 0.00365
Sb5 0.00120 0.00253 0.00249
Sb6 0.00353 0.00184 0.00143
Sb7 -0.01026 -0.02142 0.00122
Sb8 0.00021 -0.00012 0.00125
Sb9 0.00766 0.00555 0.00390
Sb10 -0.02314 -0.01794 -0.00228
Sb11 0.03916 0.01345 0.02248
Sb12 0.00002 0.00360 -0.00049
Sb13 -0.00208 -0.00197 -0.00405
Sb14 0.29751 -0.07092 -0.08021
Sb15 -0.00254 0.00108 -0.00251
Sb16 -0.00034 -0.00002 -0.00102
Sb17 -0.01365 0.00645 -0.00656
Sb18 -0.00367 0.00076 -0.00133
Sb19 -0.03563 0.00500 -0.02975
Sb20 0.00453 -0.00018 0.00708
Sb21 -0.01822 -0.00008 0.00727
Sb22 0.00145 -0.00176 -0.00185
Sb23 0.00095 0.00063 0.00240
Sb24 0.00289 0.00030 -0.00263

Sb14 moved by 0.00132 0.01494 0.00000; energy -184165.931793
O1 -0.00134 -0.00609 0.00425
O2 -0.00470 -0.00196 0.00284
O3 0.00251 -0.00034 -0.00236
O4 0.00324 0.00287 -0.00346
O5 -0.02459 0.02913 0.02033
O6 0.00052 0.00049 0.00080
O7 -0.00111 0.00606 -0.00284
O8 0.00029 -0.00003 -0.00288
O9 0.02487 0.10549 0.00871
O10 -0.00102 -0.00081 -0.00093
O11 0.00073 -0.00540 0.00077
O12 -0.00158 -0.00417 -0.00216
O13 -0.00822 -0.00575 -0.00113
O14 -0.00815 0.00081 0.00568
O15 0.00315 -0.00558 -0.00068
O16 -0.00109 0.00160 0.00130
O17 -0.00606 0.00319 -0.00664
O18 -0.00251 -0.01937 -0.00314
O19 -0.00067 -0.00170 0.00089
O20 0.00005 -0.00038 0.00186
O21 -0.00041 0.00052 0.00068
O22 0.00095 0.00051 0.00108
O23 -0.00036 0.00152 -0.00158
O24 -0.00034 0.00115 -0.00051
O25 -0.02164 0.00032 -0.02072
O26 -0.00047 0.00169 0.00091
O27 -0.00112 0.00392 0.00191
O28 0.00091 0.00046 0.00046
O29 -0.03150 0.07442 -0.02465
O30 0.00714 -0.00470 0.00947
O31 0.00505 -0.00033 0.00580
O32 -0.00102 0.00052 0.00246
O33 -0.00051 0.00040 0.00077
O34 0.00120 -0.00137 0.00035
O35 -0.00020 -0.00387 -0.00035
O36 -0.00074 -0.00037 0.00214
O37 -0.00042 0.00138 0.00241
O38 -0.00247 -0.00772 0.01545
Zn1 0.00182 -0.00116 -0.00083
Zn2 0.00431 0.00401 -0.00475
Sb1 0.00718 -0.00521 0.00078
Sb2 -0.00011 -0.00132 -0.00011
Sb3 0.00381 0.00184 0.00459
Sb4 0.00301 0.00669 -0.00588
Sb5 -0.00189 0.00471 0.00471
Sb6 -0.00032 0.00559 0.00493
Sb7 0.01213 0.02746 0.00001
Sb8 0.00121 -0.00233 0.00190
Sb9 -0.00884 0.02339 -0.00129
Sb10 0.03093 0.02523 0.01185
Sb11 -0.02214 0.07388 -0.03208
Sb12 0.00105 0.00238 -0.00082
Sb13 -0.00065 -0.00336 0.00293
Sb14 0.05017 -0.27879 0.01997
Sb15 0.00161 0.00045 -0.00285
Sb16 -0.00497 0.00292 -0.00226
Sb17 -0.00231 -0.00235 0.00168
Sb18 0.00159 0.00020 -0.00246
Sb19 -0.00580 -0.04230 0.00273
Sb20 -0.00108 0.00073 -0.00536
Sb21 0.00712 -0.00986 -0.00121
Sb22 -0.00561 0.00176 -0.00987
Sb23 -0.00044 -0.00232 -0.00239
Sb24 -0.00017 0.00121 -0.00120

Sb14 moved by -0.00132 -0.01494 0.00000; energy -184165.931708
O1 0.00228 0.00713 -0.00144
O2 0.00388 0.00226 -0.00710
O3 -0.00282 0.00205 0.00223
O4 0.00050 -0.00457 -0.00145
O5 0.01968 -0.02946 -0.02038
O6 -0.00069 -0.00167 0.00117
O7 0.00146 -0.00563 0.00166
O8 -0.00323 0.00022 0.00267
O9 -0.03145 -0.11572 -0.01506
O10 -0.00041 0.00044 0.00247
O11 -0.00028 0.00266 -0.00128
O12 0.00037 0.00416 0.00046
O13 0.00637 0.00573 -0.00427
O14 0.00995 -0.00286 -0.00537
O15 -0.00344 0.00402 0.00127
O16 -0.00041 -0.00047 -0.00213
O17 0.00883 -0.00274 0.01106
O18 0.00118 0.01714 0.00016
O19 -0.00040 0.00045 -0.00083
O20 -0.00160 0.00023 -0.00075
O21 0.00007 -0.00030 0.00066
O22 0.00103 -0.00151 -0.00169
O23 -0.00019 -0.00099 0.00022
O24 -0.00263 -0.00058 0.00169
O25 0.02326 0.00508 0.02164
O26 -0.00157 -0.00017 0.00087
O27 -0.00003 -0.00419 -0.00130
O28 -0.00008 0.00050 0.00061
O29 0.03276 -0.07889 0.02845
O30 -0.00423 0.00379 -0.00827
O31 -0.00113 0.00096 -0.00143
O32 0.00083 -0.00171 -0.00017
O33 0.00019 0.00009 -0.00029
O34 0.00171 -0.00052 -0.00134
O35 -0.00029 0.00497 -0.00021
O36 -0.00077 0.00132 -0.00335
O37 0.00035 -0.00213 -0.00027
O38 0.00248 0.00632 -0.01317
Zn1 0.00075 0.00046 0.00175
Zn2 -0.00466 -0.00265 0.00376
Sb1 -0.01142 0.00823 0.00530
Sb2 0.00119 -0.00042 -0.00438
Sb3 -0.00114 0.00040 -0.00228
Sb4 -0.00178 -0.00571 0.00817
Sb5 0.00582 -0.00391 -0.00610
Sb6 0.00336 -0.00419 -0.00442
Sb7 -0.01645 -0.02679 -0.00365
Sb8 0.00192 0.00034 -0.00029
Sb9 0.00628 -0.02211 0.00322
Sb10 -0.03184 -0.02825 -0.00452
Sb11 0.02147 -0.07376 0.03349
Sb12 0.00068 0.00011 0.00212
Sb13 0.00028 -0.00053 -0.00421
Sb14 -0.04432 0.29356 -0.02361
Sb15 -0.00079 0.00016 -0.00220
Sb16 0.00456 -0.00161 0.00111
Sb17 -0.00234 0.00128 0.00220
Sb18 0.00082 0.00043 0.00052
Sb19 0.00745 0.04002 -0.00446
Sb20 0.00274 0.00064 0.00195
Sb21 -0.00465 0.00963 0.00170
Sb22 0.00046 -0.00324 0.00671
Sb23 -0.00018 0.00317 0.00302
Sb24 0.00028 -0.00070 -0.00064

Sb14 moved by 0.00378 0.00517 0.01356; energy -184165.932069
O1 0.00106 -0.00120 0.00808
O2 -0.00546 -0.00097 0.00678
O3 0.00098 0.00100 0.00111
O4 0.00268 0.00062 0.00587
O5 -0.08775 0.03430 0.14577
O6 -0.00183 -0.00232 -0.00332
O7 0.00283 -0.00746 0.00079
O8 0.00053 -0.00043 -0.00379
O9 0.02597 0.04684 0.02578
O10 -0.00253 -0.00128 -0.00233
O11 -0.00028 -0.00503 -0.00068
O12 -0.00046 -0.00244 0.00041
O13 -0.00431 -0.00349 -0.00097
O14 -0.00481 0.00056 0.00530
O15 0.00374 -0.00279 0.00185
O16 -0.00266 0.00505 -0.00005
O17 -0.00959 -0.00312 -0.00436
O18 0.00192 -0.01200 0.00028
O19 0.00096 0.00008 -0.00076
O20 -0.00105 -0.00030 -0.00469
O21 -0.00089 0.00147 -0.00050
O22 0.00218 -0.00020 -0.00688
O23 -0.00046 -0.00148 -0.00231
O24 0.00124 -0.00160 -0.00388
O25 -0.00385 -0.01191 -0.00050
O26 -0.00473 0.00211 -0.00194
O27 -0.01352 0.00190 0.00624
O28 -0.00202 -0.00038 -0.00344
O29 0.04203 -0.01791 0.04943
O30 0.00311 0.00261 0.00118
O31 0.00081 0.00040 -0.00232
O32 0.00197 0.00106 0.00067
O33 0.00142 -0.00137 -0.00547
O34 0.00023 0.00320 -0.00430
O35 0.00014 -0.00124 -0.00098
O36 0.00032 0.00142 -0.00484
O37 -0.00050 0.00152 -0.00178
O38 0.00268 -0.00091 0.00540
Zn1 0.00298 -0.00284 -0.00281
Zn2 -0.00005 0.00184 -0.00344
Sb1 -0.02867 0.00775 0.00558
Sb2 0.00152 0.00241 0.00408
Sb3 0.00301 0.00418 -0.00295
Sb4 0.00108 0.00063 -0.00655
Sb5 -0.00099 0.00265 0.00106
Sb6 0.00016 0.00848 0.00628
Sb7 0.01031 0.02797 -0.00679
Sb8 0.00114 0.00191 0.00478
Sb9 -0.00529 0.00674 -0.00297
Sb10 0.01643 0.01503 0.00602
Sb11 -0.03116 -0.00187 -0.02887
Sb12 0.00040 -0.00190 0.00264
Sb13 0.00056 -0.00090 0.00571
Sb14 0.02157 -0.06665 -0.24371
Sb15 0.00125 -0.00103 -0.00011
Sb16 -0.00013 -0.00032 0.00357
Sb17 0.00399 -0.00760 0.00299
Sb18 0.00234 -0.00014 0.00513
Sb19 0.04316 -0.01261 0.02797
Sb20 0.00145 -0.00095 0.01056
Sb21 0.00956 -0.00276 -0.00655
Sb22 -0.00297 -0.00184 0.00134
Sb23 -0.00287 -0.00254 0.00898
Sb24 0.00113 -0.00001 0.00322

Sb14 moved by -0.00378 -0.00517 -0.01356; energy -184165.932048
O1 0.00003 0.00226 -0.00525
O2 0.00464 0.00123 -0.01100
O3 -0.00138 0.00070 -0.00115
O4 0.00107 -0.00233 -0.01086
O5 0.09033 -0.03532 -0.15300
O6 0.00168 0.00116 0.00535
O7 -0.00250 0.00801 -0.00202
O8 -0.00344 0.00062 0.00356
O9 -0.02864 -0.04904 -0.03055
O10 0.00109 0.00090 0.00384
O11 0.00073 0.00232 0.00015
O12 -0.00076 0.00243 -0.00214
O13 0.00236 0.00342 -0.00444
O14 0.00649 -0.00256 -0.00494
O15 -0.00402 0.00121 -0.00119
O16 0.00118 -0.00399 -0.00080
O17 0.01230 0.00353 0.00875
O18 -0.00330 0.00974 -0.00328
O19 -0.00204 -0.00134 0.00079
O20 -0.00050 0.00015 0.00586
O21 0.00056 -0.00123 0.00185
O22 -0.00027 -0.00079 0.00633
O23 -0.00009 0.00202 0.00096
O24 -0.00422 0.00216 0.00507
O25 0.00597 0.01700 0.00175
O26 0.00269 -0.00059 0.00372
O27 0.01234 -0.00212 -0.00559
O28 0.00281 0.00135 0.00446
O29 -0.04200 0.01420 -0.04718
O30 -0.00011 -0.00355 0.00022
O31 0.00316 0.00022 0.00679
O32 -0.00212 -0.00219 0.00164
O33 -0.00171 0.00184 0.00590
O34 0.00271 -0.00514 0.00336
O35 -0.00064 0.00235 0.00046
O36 -0.00185 -0.00050 0.00369
O37 0.00042 -0.00221 0.00391
O38 -0.00269 -0.00056 -0.00288
Zn1 -0.00035 0.00218 0.00376
Zn2 -0.00023 -0.00049 0.00238
Sb1 0.02473 -0.00483 0.00038
Sb2 -0.00046 -0.00417 -0.00858
Sb3 -0.00030 -0.00198 0.00532
Sb4 0.00005 0.00037 0.00894
Sb5 0.00494 -0.00182 -0.00255
Sb6 0.00289 -0.00716 -0.00573
Sb7 -0.01469 -0.02702 0.00300
Sb8 0.00198 -0.00389 -0.00313
Sb9 0.00281 -0.00566 0.00486
Sb10 -0.01690 -0.01784 0.00152
Sb11 0.02986 0.00376 0.02932
Sb12 0.00135 0.00442 -0.00132
Sb13 -0.00091 -0.00297 -0.00699
Sb14 -0.02683 0.07212 0.24711
Sb15 -0.00044 0.00163 -0.00495
Sb16 -0.00035 0.00165 -0.00479
Sb17 -0.00875 0.00658 0.00088
Sb18 0.00008 0.00078 -0.00713
Sb19 -0.04091 0.01001 -0.02935
Sb20 0.00021 0.00240 -0.01415
Sb21 -0.00706 0.00238 0.00699
Sb22 -0.00223 0.00037 -0.00469
Sb23 0.00222 0.00328 -0.00824
Sb24 -0.00101 0.00050 -0.00503

Sb15 moved by 0.01500 0.00000 0.00001; energy -184165.931832
O1 -0.00058 0.00072 -0.00029
O2 0.00039 0.00040 -0.00374
O3 -0.00006 0.00054 0.00098
O4 0.00197 -0.00096 0.00000
O5 -0.00216 -0.00062 -0.00011
O6 -0.00197 -0.00258 0.00187
O7 0.00138 -0.00046 -0.00363
O8 0.00894 -0.00005 0.00047
O9 -0.00220 0.00021 -0.00263
O10 -0.00267 0.00139 0.00179
O11 0.00172 -0.00093 0.00028
O12 0.00057 0.00072 -0.00169
O13 -0.00056 0.00026 -0.00365
O14 0.00245 -0.00243 0.00373
O15 -0.00144 -0.00063 0.00057
O16 -0.00210 0.00227 -0.00313
O17 -0.00053 0.00143 -0.00344
O18 -0.00137 -0.00036 -0.00146
O19 -0.00850 -0.00158 0.00299
O20 0.00377 -0.00478 0.00905
O21 0.05058 0.01961 0.04742
O22 0.00123 -0.00124 -0.00099
O23 0.00125 -0.00841 0.00099
O24 -0.00788 0.00139 0.00310
O25 -0.00159 0.00318 -0.00312
O26 0.03991 -0.04855 0.03471
O27 0.00321 0.00174 -0.00315
O28 -0.01635 0.00070 -0.00784
O29 -0.00438 -0.00321 -0.00147
O30 -0.00915 -0.00034 -0.00142
O31 -0.00684 -0.00073 0.00623
O32 0.12481 -0.02342 -0.09585
O33 -0.00686 -0.01592 -0.01567
O34 -0.00060 0.00083 -0.00052
O35 0.00324 0.00344 0.00037
O36 0.00265 -0.00060 0.00052
O37 -0.01270 0.00703 -0.00292
O38 -0.00876 0.00371 0.00431
Zn1 -0.00040 0.00045 0.00182
Zn2 -0.00422 -0.01407 -0.01692
Sb1 -0.00336 0.00289 0.00414
Sb2 0.00737 0.00119 -0.00432
Sb3 0.00009 0.00044 0.00382
Sb4 -0.00088 0.00003 0.00075
Sb5 0.00198 0.00139 -0.00203
Sb6 -0.00129 -0.00133 -0.00066
Sb7 0.00039 -0.00104 0.00206
Sb8 -0.00574 0.01823 0.02080
Sb9 0.00044 0.00003 0.00060
Sb10 0.00104 -0.00199 0.00348
Sb11 0.00455 0.00073 0.00059
Sb12 0.01025 -0.00147 0.00897
Sb13 0.00226 -0.01330 -0.00079
Sb14 0.00443 0.00130 -0.00065
Sb15 -0.27157 0.04591 0.02903
Sb16 0.01917 0.02555 -0.00040
Sb17 -0.00109 -0.00122 0.00148
Sb18 -0.00743 0.00229 -0.00199
Sb19 0.01287 -0.00469 0.01394
Sb20 0.00157 0.00444 -0.00896
Sb21 -0.00996 0.00175 -0.00352
Sb22 0.01136 -0.00826 -0.00217
Sb23 0.06092 0.01522 -0.00696
Sb24 0.01838 -0.00627 -0.00478

Sb15 moved by -0.01500 0.00000 -0.00001; energy -184165.931856
O1 0.00163 0.00036 0.00304
O2 -0.00118 -0.00012 -0.00057
O3 -0.00034 0.00116 -0.00105
O4 0.00179 -0.00076 -0.00500
O5 -0.00202 -0.00005 -0.00117
O6 0.00179 0.00141 0.00014
O7 -0.00105 0.00104 0.00239
O8 -0.01176 0.00026 -0.00065
O9 0.00078 0.00084 -0.00223
O10 0.00122 -0.00187 -0.00032
O11 -0.00133 -0.00179 -0.00082
O12 -0.00178 -0.00073 -0.00004
O13 -0.00136 -0.00030 -0.00177
O14 -0.00070 0.00038 -0.00344
O15 0.00109 -0.00092 0.00005
O16 0.00057 -0.00116 0.00223
O17 0.00320 -0.00097 0.00775
O18 0.00001 -0.00171 -0.00153
O19 0.00752 0.00035 -0.00300
O20 -0.00531 0.00462 -0.00780
O21 -0.05282 -0.02187 -0.04940
O22 0.00073 0.00024 0.00048
O23 -0.00180 0.00886 -0.00232
O24 0.00477 -0.00081 -0.00185
O25 0.00303 0.00148 0.00402
O26 -0.04181 0.05200 -0.03403
O27 -0.00434 -0.00200 0.00373
O28 0.01712 0.00022 0.00887
O29 0.00296 0.00111 0.00282
O30 0.01201 -0.00053 0.00272
O31 0.01073 0.00143 -0.00173
O32 -0.11722 0.02042 0.09022
O33 0.00702 0.01651 0.01587
O34 0.00350 -0.00274 -0.00045
O35 -0.00372 -0.00230 -0.00089
O36 -0.00421 0.00150 -0.00157
O37 0.01257 -0.00766 0.00510
O38 0.00879 -0.00515 -0.00191
Zn1 0.00299 -0.00108 -0.00084
Zn2 0.00387 0.01537 0.01582
Sb1 -0.00047 0.00003 0.00180
Sb2 -0.00623 -0.00289 -0.00024
Sb3 0.00260 0.00172 -0.00144
Sb4 0.00203 0.00098 0.00168
Sb5 0.00200 -0.00058 0.00053
Sb6 0.00437 0.00269 0.00122
Sb7 -0.00489 0.00158 -0.00579
Sb8 0.00872 -0.01999 -0.01891
Sb9 -0.00288 0.00103 0.00138
Sb10 -0.00171 -0.00090 0.00397
Sb11 -0.00576 0.00072 0.00003
Sb12 -0.00846 0.00391 -0.00754
Sb13 -0.00255 0.00923 -0.00054
Sb14 -0.00147 -0.00059 -0.00016
Sb15 0.26520 -0.04326 -0.02108
Sb16 -0.01950 -0.02430 -0.00107
Sb17 -0.00361 0.00022 0.00240
Sb18 0.00977 -0.00157 -0.00010
Sb19 -0.01102 0.00265 -0.01564
Sb20 0.00010 -0.00305 0.00536
Sb21 0.01231 -0.00211 0.00420
Sb22 -0.01649 0.00670 -0.00120
Sb23 -0.06069 -0.01417 0.00715
Sb24 -0.01834 0.00689 0.00308

Sb15 moved by 0.00132 0.01494 0.00000; energy -184165.932024
O1 0.00077 0.00077 0.00191
O2 -0.00016 -0.00025 -0.00100
O3 -0.00040 -0.00003 -0.00115
O4 0.00220 -0.00150 0.00011
O5 -0.00251 -0.00092 0.00073
O6 -0.00299 -0.00686 -0.00027
O7 0.00045 -0.00095 -0.00333
O8 0.00202 -0.00196 -0.01018
O9 -0.00062 0.00180 -0.00294
O10 0.00059 0.00143 0.00044
O11 -0.00079 0.00252 0.00105
O12 -0.00095 0.00114 -0.00282
O13 -0.00093 0.00025 -0.00369
O14 0.00135 0.00285 -0.00207
O15 0.00022 -0.00172 0.00006
O16 -0.00111 0.00068 -0.00028
O17 0.00657 -0.00175 0.01054
O18 -0.00068 -0.00096 -0.00201
O19 0.00141 0.00038 -0.00074
O20 -0.00135 -0.00916 0.00959
O21 0.02294 0.02551 0.03484
O22 0.00248 -0.00321 0.00336
O23 -0.00083 -0.01292 0.00162
O24 0.00839 -0.00493 -0.00221
O25 0.00179 0.00047 0.00200
O26 -0.05168 0.12562 -0.07289
O27 -0.00124 0.00334 0.00080
O28 -0.00516 0.00235 0.00246
O29 0.00238 0.00225 0.00488
O30 -0.00653 -0.00128 -0.00321
O31 -0.00582 -0.00116 0.00687
O32 0.00621 0.03189 0.00739
O33 -0.01605 0.00505 -0.00668
O34 0.00094 0.00006 0.00087
O35 0.00276 -0.00808 -0.00258
O36 0.00046 -0.00257 0.00407
O37 -0.00025 0.00529 0.00143
O38 -0.00034 0.00098 -0.00040
Zn1 0.00189 0.00042 0.00000
Zn2 -0.00946 0.00374 0.01065
Sb1 -0.00212 0.00332 0.00036
Sb2 0.00029 0.00377 0.00290
Sb3 0.00166 0.00080 0.00435
Sb4 0.00053 -0.00167 -0.00070
Sb5 0.00148 0.00653 -0.00004
Sb6 -0.00448 -0.00135 0.00774
Sb7 -0.00496 0.00429 -0.00370
Sb8 0.00691 0.01817 0.01675
Sb9 -0.00173 0.00047 0.00147
Sb10 -0.00033 -0.00126 0.00514
Sb11 0.00085 -0.00227 0.00524
Sb12 0.00021 -0.00169 0.00034
Sb13 -0.01212 0.04249 -0.01203
Sb14 0.00097 0.00065 -0.00175
Sb15 0.02528 -0.24920 0.04449
Sb16 0.02823 0.04061 0.00806
Sb17 -0.00250 -0.00030 0.00022
Sb18 -0.00657 0.01621 -0.00943
Sb19 -0.00910 -0.01049 -0.01433
Sb20 0.00619 0.00767 -0.01168
Sb21 0.00136 -0.00730 -0.00783
Sb22 0.00207 -0.00316 -0.00183
Sb23 0.01354 -0.01858 -0.02194
Sb24 -0.00164 -0.00633 0.00091

Sb15 moved by -0.00132 -0.01494 0.00000; energy -184165.932051
O1 0.00028 0.00031 0.00086
O2 -0.00063 0.00053 -0.00330
O3 0.00000 0.00173 0.00110
O4 0.00155 -0.00022 -0.00511
O5 -0.00165 0.00025 -0.00203
O6 0.00287 0.00573 0.00227
O7 -0.00013 0.00154 0.00208
O8 -0.00485 0.00225 0.00981
O9 -0.00079 -0.00074 -0.00193
O10 -0.00200 -0.00176 0.00109
O11 0.00125 -0.00523 -0.00155
O12 -0.00025 -0.00113 0.00109
O13 -0.00099 -0.00028 -0.00172
O14 0.00038 -0.00487 0.00234
O15 -0.00057 0.00017 0.00058
O16 -0.00041 0.00038 -0.00058
O17 -0.00381 0.00225 -0.00615
O18 -0.00068 -0.00112 -0.00099
O19 -0.00251 -0.00164 0.00079
O20 -0.00008 0.00903 -0.00843
O21 -0.02568 -0.02695 -0.03635
O22 -0.00056 0.00223 -0.00395
O23 0.00026 0.01347 -0.00297
O24 -0.01139 0.00551 0.00343
O25 -0.00034 0.00421 -0.00111
O26 0.04470 -0.11572 0.06881
O27 0.00011 -0.00359 -0.00025
O28 0.00593 -0.00136 -0.00136
O29 -0.00378 -0.00433 -0.00353
O30 0.00945 0.00036 0.00449
O31 0.00980 0.00179 -0.00235
O32 -0.00717 -0.03258 -0.00443
O33 0.01598 -0.00392 0.00707
O34 0.00197 -0.00203 -0.00182
O35 -0.00328 0.00923 0.00211
O36 -0.00201 0.00348 -0.00520
O37 0.00022 -0.00599 0.00073
O38 0.00041 -0.00245 0.00276
Zn1 0.00071 -0.00106 0.00096
Zn2 0.00919 -0.00224 -0.01165
Sb1 -0.00171 -0.00040 0.00563
Sb2 0.00078 -0.00555 -0.00744
Sb3 0.00105 0.00136 -0.00196
Sb4 0.00061 0.00268 0.00310
Sb5 0.00252 -0.00574 -0.00149
Sb6 0.00742 0.00265 -0.00711
Sb7 0.00043 -0.00373 -0.00006
Sb8 -0.00364 -0.01999 -0.01488
Sb9 -0.00071 0.00059 0.00048
Sb10 -0.00034 -0.00162 0.00232
Sb11 -0.00208 0.00372 -0.00458
Sb12 0.00153 0.00425 0.00095
Sb13 0.01146 -0.04589 0.01038
Sb14 0.00198 0.00005 0.00096
Sb15 -0.01623 0.24165 -0.04071
Sb16 -0.02900 -0.03940 -0.00980
Sb17 -0.00218 -0.00065 0.00365
Sb18 0.00908 -0.01569 0.00752
Sb19 0.01087 0.00834 0.01268
Sb20 -0.00472 -0.00626 0.00819
Sb21 0.00104 0.00686 0.00846
Sb22 -0.00729 0.00173 -0.00150
Sb23 -0.01419 0.01903 0.02232
Sb24 0.00182 0.00675 -0.00278

Sb15 moved by 0.00378 0.00517 0.01356; energy -184165.931664
O1 0.00209 0.00063 -0.00367
O2 -0.00070 0.00027 -0.00647
O3 0.00014 0.00056 -0.00232
O4 0.00233 0.00141 -0.00990
O5 -0.00067 -0.00090 -0.00181
O6 -0.00017 -0.00306 0.00251
O7 0.00019 -0.00028 -0.00459
O8 0.00309 -0.00920 -0.00675
O9 -0.00137 0.00095 -0.00427
O10 0.00155 -0.00140 0.00249
O11 0.00144 0.00003 -0.00382
O12 -0.00206 -0.00077 -0.00603
O13 -0.00203 -0.00067 -0.00484
O14 0.00175 -0.00159 -0.00487
O15 0.00046 -0.00107 -0.00211
O16 -0.00212 0.00399 -0.00485
O17 0.00247 -0.00038 0.00438
O18 -0.00058 -0.00139 -0.00281
O19 -0.00330 -0.00094 -0.00004
O20 0.00480 -0.00222 0.01256
O21 0.06591 0.04849 0.11529
O22 0.00034 -0.00143 -0.00229
O23 0.00042 -0.00788 0.00204
O24 -0.00595 0.00129 0.00378
O25 -0.00012 0.00351 -0.00232
O26 0.02480 -0.04385 0.05114
O27 -0.00165 0.00202 -0.00265
O28 -0.00332 0.00002 0.00483
O29 -0.00217 -0.00071 -0.00037
O30 -0.00864 -0.00165 -0.00272
O31 -0.00487 -0.00138 0.01140
O32 -0.05134 0.02762 0.09451
O33 -0.02733 -0.01006 0.01080
O34 -0.00148 0.00292 -0.00031
O35 0.00291 -0.00732 -0.00065
O36 0.00128 -0.00134 0.00005
O37 0.00197 0.00534 0.00588
O38 0.00000 0.00080 -0.00021
Zn1 0.00179 -0.00133 0.00284
Zn2 -0.01246 0.00715 0.01200
Sb1 -0.00259 0.00245 0.00599
Sb2 0.00299 0.00279 -0.00581
Sb3 0.00329 0.00214 0.00754
Sb4 0.00176 -0.00267 0.01225
Sb5 0.00048 0.00394 0.00105
Sb6 -0.00637 0.00456 0.00938
Sb7 -0.00244 -0.00012 0.00260
Sb8 0.00881 0.02127 0.01785
Sb9 -0.00306 0.00036 0.00425
Sb10 -0.00006 0.00046 0.00831
Sb11 0.00194 -0.00026 0.00578
Sb12 0.00933 -0.00521 0.00379
Sb13 -0.00189 0.00584 -0.00634
Sb14 0.00194 0.00037 0.00162
Sb15 -0.02667 -0.03486 -0.29801
Sb16 0.02344 0.03468 -0.00210
Sb17 -0.00181 -0.00261 0.00591
Sb18 -0.00523 0.00310 -0.00320
Sb19 0.00775 -0.01021 0.00518
Sb20 -0.00076 0.00184 -0.00997
Sb21 -0.00091 -0.00743 0.01643
Sb22 0.00261 -0.00295 -0.00549
Sb23 0.00312 -0.02270 -0.02794
Sb24 -0.00303 -0.00100 -0.00492

Sb15 moved by -0.00378 -0.00517 -0.01356; energy -184165.931662
O1 -0.00103 0.00045 0.00640
O2 -0.00009 0.00002 0.00214
O3 -0.00054 0.00115 0.00225
O4 0.00142 -0.00314 0.00495
O5 -0.00349 0.00022 0.00054
O6 0.00003 0.00189 -0.00048
O7 0.00013 0.00085 0.00336
O8 -0.00597 0.00917 0.00638
O9 -0.00005 0.00009 -0.00060
O10 -0.00294 0.00103 -0.00092
O11 -0.00095 -0.00272 0.00327
O12 0.00085 0.00076 0.00426
O13 0.00010 0.00063 -0.00057
O14 -0.00003 -0.00045 0.00517
O15 -0.00080 -0.00048 0.00272
O16 0.00058 -0.00289 0.00397
O17 0.00023 0.00084 -0.00008
O18 -0.00078 -0.00067 -0.00019
O19 0.00214 -0.00032 0.00013
O20 -0.00638 0.00202 -0.01143
O21 -0.07406 -0.05493 -0.12294
O22 0.00163 0.00042 0.00180
O23 -0.00098 0.00831 -0.00334
O24 0.00284 -0.00069 -0.00254
O25 0.00157 0.00117 0.00321
O26 -0.02678 0.04599 -0.04883
O27 0.00055 -0.00234 0.00324
O28 0.00413 0.00097 -0.00373
O29 0.00074 -0.00140 0.00168
O30 0.01158 0.00077 0.00401
O31 0.00885 0.00204 -0.00697
O32 0.05413 -0.02885 -0.09360
O33 0.02698 0.01068 -0.00993
O34 0.00438 -0.00483 -0.00063
O35 -0.00343 0.00848 0.00011
O36 -0.00284 0.00222 -0.00110
O37 -0.00202 -0.00606 -0.00371
O38 0.00007 -0.00227 0.00256
Zn1 0.00081 0.00070 -0.00187
Zn2 0.01238 -0.00586 -0.01305
Sb1 -0.00124 0.00047 -0.00007
Sb2 -0.00189 -0.00456 0.00122
Sb3 -0.00058 0.00004 -0.00516
Sb4 -0.00061 0.00360 -0.00973
Sb5 0.00351 -0.00316 -0.00253
Sb6 0.00922 -0.00315 -0.00871
Sb7 -0.00207 0.00064 -0.00632
Sb8 -0.00540 -0.02297 -0.01613
Sb9 0.00060 0.00069 -0.00227
Sb10 -0.00060 -0.00336 -0.00088
Sb11 -0.00318 0.00173 -0.00513
Sb12 -0.00750 0.00769 -0.00251
Sb13 0.00157 -0.01000 0.00498
Sb14 0.00102 0.00034 -0.00241
Sb15 0.03243 0.04216 0.30311
Sb16 -0.02418 -0.03383 0.00071
Sb17 -0.00289 0.00161 -0.00208
Sb18 0.00761 -0.00229 0.00109
Sb19 -0.00601 0.00824 -0.00675
Sb20 0.00241 -0.00039 0.00637
Sb21 0.00335 0.00720 -0.01600
Sb22 -0.00785 0.00150 0.00220
Sb23 -0.00391 0.02330 0.02839
Sb24 0.00322 0.00146 0.00296

Sb16 moved by 0.01500 0.00000 0.00001; energy -184165.932075
O1 -0.00087 -0.00054 0.00096
O2 0.00092 -0.00062 -0.00335
O3 -0.00099 0.00171 0.00603
O4 0.00124 -0.00117 -0.00029
O5 0.00048 -0.00012 -0.00229
O6 0.00442 -0.00167 0.00463
O7 0.00068 0.00190 -0.00184
O8 0.00096 -0.00049 -0.00341
O9 -0.00690 0.00779 -0.00565
O10 -0.00016 0.00061 0.00172
O11 0.00129 -0.00200 -0.00032
O12 0.00015 -0.00025 -0.00182
O13 -0.00010 -0.00043 -0.00331
O14 -0.00118 -0.00164 0.00423
O15 -0.00522 -0.00094 0.00530
O16 -0.00117 0.00018 0.00186
O17 0.00671 -0.00039 0.00514
O18 -0.00430 -0.00355 -0.00253
O19 -0.00134 -0.00070 0.00079
O20 0.02771 -0.00222 -0.00535
O21 0.05343 0.08083 0.00420
O22 -0.00218 0.00061 -0.00508
O23 -0.00183 0.00515 -0.00308
O24 0.00415 -0.00238 -0.00015
O25 0.00202 0.00206 0.00114
O26 0.00157 -0.00545 0.00331
O27 0.00195 -0.00134 0.00138
O28 -0.00107 0.00205 -0.00057
O29 -0.00078 0.00773 -0.00097
O30 0.01942 -0.02246 -0.00806
O31 0.07368 -0.01555 -0.03395
O32 -0.00982 -0.00399 0.00331
O33 -0.00571 -0.00162 0.00173
O34 -0.00189 -0.00139 0.00522
O35 -0.01495 0.01394 0.00657
O36 0.00256 0.00040 -0.01317
O37 -0.00721 0.01477 0.00616
O38 -0.01913 0.00283 -0.00544
Zn1 -0.00027 -0.00058 -0.00126
Zn2 0.01905 0.00822 -0.00829
Sb1 -0.00402 0.00053 0.00618
Sb2 0.00124 0.00393 -0.00324
Sb3 -0.00207 0.00063 0.00239
Sb4 0.00032 0.00112 0.00222
Sb5 0.01031 -0.01276 -0.01077
Sb6 -0.00167 0.00187 0.00318
Sb7 -0.00327 0.00583 0.00089
Sb8 0.00157 -0.00331 0.00384
Sb9 0.00179 0.00258 -0.00301
Sb10 0.00333 -0.00144 0.00270
Sb11 0.02424 -0.01105 0.03079
Sb12 0.00437 0.00060 -0.00318
Sb13 -0.01021 -0.00509 -0.00212
Sb14 0.00160 -0.00442 0.00150
Sb15 0.01961 0.02734 0.00813
Sb16 -0.23589 -0.06667 0.03403
Sb17 0.00074 0.00148 -0.00055
Sb18 0.02323 -0.00777 0.01776
Sb19 -0.00980 -0.00402 -0.00533
Sb20 -0.04571 0.01164 -0.01595
Sb21 0.00236 0.00215 -0.00393
Sb22 0.07336 -0.01234 -0.01647
Sb23 0.01057 -0.00569 0.00239
Sb24 -0.00135 -0.00446 -0.00498

Sb16 moved by -0.01500 0.00000 -0.00001; energy -184165.932040
O1 0.00187 0.00163 0.00182
O2 -0.00170 0.00091 -0.00090
O3 0.00059 0.00002 -0.00596
O4 0.00252 -0.00055 -0.00465
O5 -0.00469 -0.00056 0.00105
O6 -0.00463 0.00044 -0.00263
O7 -0.00036 -0.00133 0.00064
O8 -0.00386 0.00068 0.00319
O9 0.00551 -0.00678 0.00082
O10 -0.00129 -0.00098 -0.00021
O11 -0.00084 -0.00073 -0.00021
O12 -0.00135 0.00024 0.00011
O13 -0.00178 0.00039 -0.00210
O14 0.00293 -0.00043 -0.00387
O15 0.00479 -0.00057 -0.00457
O16 -0.00035 0.00091 -0.00269
O17 -0.00397 0.00084 -0.00074
O18 0.00296 0.00146 -0.00042
O19 0.00026 -0.00055 -0.00074
O20 -0.02832 0.00179 0.00777
O21 -0.05351 -0.07760 -0.00262
O22 0.00416 -0.00160 0.00459
O23 0.00128 -0.00464 0.00170
O24 -0.00716 0.00292 0.00135
O25 -0.00059 0.00258 -0.00025
O26 -0.00359 0.00709 -0.00154
O27 -0.00305 0.00109 -0.00080
O28 0.00185 -0.00111 0.00159
O29 -0.00063 -0.00987 0.00233
O30 -0.02021 0.02370 0.00765
O31 -0.07368 0.01681 0.04307
O32 0.00973 0.00277 -0.00108
O33 0.00547 0.00212 -0.00131
O34 0.00479 -0.00055 -0.00617
O35 0.01424 -0.01242 -0.00688
O36 -0.00407 0.00046 0.01226
O37 0.00715 -0.01561 -0.00411
O38 0.01900 -0.00430 0.00789
Zn1 0.00284 -0.00008 0.00218
Zn2 -0.01919 -0.00662 0.00715
Sb1 0.00020 0.00239 -0.00029
Sb2 -0.00011 -0.00568 -0.00125
Sb3 0.00474 0.00156 -0.00003
Sb4 0.00082 -0.00012 0.00014
Sb5 -0.00617 0.01314 0.00907
Sb6 0.00470 -0.00049 -0.00264
Sb7 -0.00125 -0.00529 -0.00466
Sb8 0.00153 0.00131 -0.00222
Sb9 -0.00417 -0.00151 0.00487
Sb10 -0.00403 -0.00145 0.00469
Sb11 -0.02560 0.01259 -0.03038
Sb12 -0.00264 0.00191 0.00452
Sb13 0.00982 0.00131 0.00085
Sb14 0.00139 0.00516 -0.00234
Sb15 -0.01905 -0.02669 -0.01316
Sb16 0.24380 0.06199 -0.04012
Sb17 -0.00545 -0.00245 0.00436
Sb18 -0.02099 0.00848 -0.01970
Sb19 0.01163 0.00191 0.00371
Sb20 0.04746 -0.01015 0.01222
Sb21 -0.00003 -0.00249 0.00446
Sb22 -0.07999 0.01108 0.01369
Sb23 -0.01124 0.00656 -0.00168
Sb24 0.00153 0.00495 0.00317

Sb16 moved by 0.00132 0.01494 0.00000; energy -184165.931090
O1 0.00041 0.00048 -0.00150
O2 -0.00025 -0.00046 -0.00439
O3 0.00079 -0.00010 -0.00242
O4 0.00160 -0.00243 0.00130
O5 -0.00303 -0.00075 0.00141
O6 -0.00322 -0.00334 0.00188
O7 0.00033 0.00038 -0.00111
O8 -0.00137 -0.00275 -0.00013
O9 0.00019 -0.00105 -0.00164
O10 -0.00090 -0.00372 0.00046
O11 -0.00030 -0.00115 -0.00258
O12 -0.00081 0.00022 -0.00118
O13 -0.00041 0.00032 -0.00272
O14 -0.00037 -0.00063 0.00392
O15 0.00022 -0.00086 -0.00210
O16 -0.00100 0.00133 -0.00129
O17 -0.00046 -0.00569 0.00119
O18 -0.00026 0.00094 -0.00158
O19 0.00147 0.00029 -0.00190
O20 0.00569 0.01842 0.01327
O21 0.09101 0.24391 0.01637
O22 0.00260 -0.00131 0.00287
O23 0.00050 -0.00337 0.00094
O24 -0.00280 -0.00411 0.00129
O25 0.00077 -0.00378 0.00329
O26 0.00051 -0.01384 0.00359
O27 -0.00060 -0.00430 0.00404
O28 -0.00084 -0.00181 -0.00131
O29 0.00003 -0.00129 0.00172
O30 -0.02021 0.03581 -0.00315
O31 -0.00792 0.03076 0.01193
O32 -0.01458 -0.00586 0.00280
O33 -0.00518 -0.00639 -0.00145
O34 0.00080 0.00017 -0.00008
O35 0.01027 0.00391 -0.00162
O36 0.00174 -0.00187 0.00601
O37 -0.00200 0.00259 -0.00007
O38 0.00104 0.00023 0.00060
Zn1 0.00109 0.00162 0.00164
Zn2 0.00742 -0.00813 -0.00487
Sb1 -0.00261 0.00173 -0.00178
Sb2 0.00516 0.00382 -0.00463
Sb3 0.00048 -0.00022 0.00060
Sb4 0.00100 -0.00133 0.00402
Sb5 -0.00176 0.00646 0.00237
Sb6 0.00154 0.00221 0.00040
Sb7 0.00138 0.00827 0.00454
Sb8 0.00156 0.00447 0.00259
Sb9 -0.00191 -0.00102 0.00316
Sb10 -0.00008 -0.00310 0.00217
Sb11 -0.00531 0.00267 -0.00415
Sb12 0.00086 -0.00201 0.00189
Sb13 -0.00023 0.02168 0.00012
Sb14 0.00215 0.00211 -0.00237
Sb15 0.02716 0.04071 0.01496
Sb16 -0.09051 -0.36652 -0.04533
Sb17 -0.00237 -0.00078 -0.00033
Sb18 -0.00988 0.00446 -0.00739
Sb19 -0.00355 0.01380 -0.00841
Sb20 0.00632 -0.00140 -0.01341
Sb21 0.00440 0.00600 -0.00599
Sb22 0.00062 -0.01059 0.00746
Sb23 0.00567 0.00306 0.00270
Sb24 -0.00207 0.00308 0.00334

Sb16 moved by -0.00132 -0.01494 0.00000; energy -184165.931173
O1 0.00065 0.00059 0.00436
O2 -0.00056 0.00074 0.00018
O3 -0.00120 0.00179 0.00238
O4 0.00214 0.00070 -0.00619
O5 -0.00117 0.00007 -0.00264
O6 0.00301 0.00206 0.00009
O7 0.00000 0.00023 -0.00013
O8 -0.00154 0.00293 -0.00016
O9 -0.00161 0.00215 -0.00322
O10 -0.00055 0.00333 0.00102
O11 0.00075 -0.00158 0.00203
O12 -0.00041 -0.00026 -0.00057
O13 -0.00148 -0.00036 -0.00270
O14 0.00209 -0.00136 -0.00357
O15 -0.00054 -0.00071 0.00275
O16 -0.00053 -0.00024 0.00046
O17 0.00327 0.00612 0.00330
O18 -0.00110 -0.00304 -0.00141
O19 -0.00250 -0.00152 0.00191
O20 -0.00713 -0.01866 -0.01232
O21 -0.08158 -0.22400 -0.01398
O22 -0.00063 0.00030 -0.00335
O23 -0.00106 0.00384 -0.00231
O24 -0.00011 0.00466 -0.00017
O25 0.00073 0.00847 -0.00232
O26 -0.00255 0.01547 -0.00181
O27 -0.00055 0.00401 -0.00338
O28 0.00166 0.00277 0.00233
O29 -0.00139 -0.00072 -0.00034
O30 0.02246 -0.03650 0.00405
O31 0.01215 -0.03024 -0.00776
O32 0.01437 0.00468 -0.00049
O33 0.00483 0.00684 0.00189
O34 0.00209 -0.00210 -0.00082
O35 -0.01087 -0.00290 0.00109
O36 -0.00322 0.00271 -0.00692
O37 0.00188 -0.00320 0.00222
O38 -0.00118 -0.00162 0.00174
Zn1 0.00153 -0.00226 -0.00072
Zn2 -0.00768 0.00943 0.00382
Sb1 -0.00123 0.00117 0.00762
Sb2 -0.00411 -0.00551 0.00023
Sb3 0.00219 0.00238 0.00182
Sb4 0.00016 0.00233 -0.00166
Sb5 0.00580 -0.00563 -0.00389
Sb6 0.00148 -0.00082 0.00020
Sb7 -0.00599 -0.00773 -0.00848
Sb8 0.00157 -0.00644 -0.00094
Sb9 -0.00055 0.00210 -0.00122
Sb10 -0.00059 0.00019 0.00524
Sb11 0.00418 -0.00129 0.00492
Sb12 0.00087 0.00447 -0.00060
Sb13 -0.00016 -0.02585 -0.00134
Sb14 0.00078 -0.00144 0.00151
Sb15 -0.02589 -0.03968 -0.01974
Sb16 0.08023 0.34805 0.04381
Sb17 -0.00233 -0.00018 0.00411
Sb18 0.01211 -0.00370 0.00529
Sb19 0.00520 -0.01582 0.00658
Sb20 -0.00474 0.00302 0.00952
Sb21 -0.00194 -0.00636 0.00643
Sb22 -0.00540 0.00897 -0.01068
Sb23 -0.00626 -0.00230 -0.00201
Sb24 0.00214 -0.00260 -0.00511

Sb16 moved by 0.00378 0.00517 0.01356; energy -184165.931688
O1 -0.00006 -0.00024 -0.00362
O2 0.00025 -0.00179 -0.00752
O3 0.00110 -0.00041 -0.00077
O4 0.00208 -0.00122 -0.00434
O5 0.00037 0.00042 -0.00547
O6 0.00700 0.01064 -0.00020
O7 -0.00038 0.00713 -0.00571
O8 0.00009 -0.00013 -0.00025
O9 -0.00387 0.00482 -0.00431
O10 -0.00096 -0.00075 -0.00062
O11 -0.00122 -0.00081 -0.00269
O12 -0.00291 -0.00190 -0.00614
O13 0.00211 0.00029 -0.00559
O14 0.00060 0.00055 0.00111
O15 -0.00208 -0.00120 -0.00016
O16 -0.00053 -0.00038 -0.00244
O17 0.00389 -0.00345 0.00518
O18 -0.00244 -0.00124 -0.00307
O19 0.00014 -0.00105 -0.00122
O20 0.01660 0.00697 0.05724
O21 0.05281 0.11695 0.03606
O22 -0.00244 0.00184 -0.00753
O23 -0.00226 0.00914 -0.00105
O24 -0.00496 -0.00026 0.00549
O25 0.00024 -0.00278 -0.00016
O26 0.00062 -0.00905 0.00429
O27 0.00099 -0.00008 0.00090
O28 0.00186 0.00087 0.00168
O29 -0.00178 0.00476 -0.00132
O30 -0.02062 0.00232 0.01972
O31 -0.02439 0.02269 0.08607
O32 -0.00707 -0.00205 0.00413
O33 -0.00208 -0.00086 0.00173
O34 0.00216 -0.00212 -0.00057
O35 0.00491 0.00196 0.00537
O36 -0.00561 0.00383 -0.01669
O37 -0.00150 0.00398 0.00622
O38 -0.01370 -0.00205 0.00437
Zn1 0.00030 0.00188 0.00274
Zn2 0.00421 -0.00265 -0.00526
Sb1 -0.00227 -0.00240 0.01125
Sb2 -0.00283 -0.00636 -0.00833
Sb3 -0.00061 -0.00120 0.01240
Sb4 0.00207 0.00216 0.00764
Sb5 0.00026 0.00285 -0.00264
Sb6 0.00361 -0.00181 0.00490
Sb7 0.00118 0.01134 0.00738
Sb8 0.00022 -0.00457 0.00393
Sb9 -0.00104 0.00131 0.00313
Sb10 -0.00019 -0.00310 0.00543
Sb11 0.01678 -0.00731 0.02006
Sb12 0.00147 0.00302 0.00105
Sb13 -0.00045 0.00869 -0.00807
Sb14 0.00210 -0.00167 0.00403
Sb15 0.01422 0.02838 0.00115
Sb16 -0.04953 -0.18203 -0.23756
Sb17 -0.00128 0.00017 0.00576
Sb18 0.03148 -0.01146 0.01735
Sb19 -0.00429 -0.00019 -0.00584
Sb20 -0.01844 -0.00968 0.05071
Sb21 0.00146 0.00018 -0.00211
Sb22 0.00452 0.00667 -0.04590
Sb23 0.00322 -0.00142 -0.00173
Sb24 -0.00311 0.00382 0.00038

Sb16 moved by -0.00378 -0.00517 -0.01356; energy -184165.931735
O1 0.00115 0.00132 0.00643
O2 -0.00105 0.00210 0.00327
O3 -0.00151 0.00212 0.00067
O4 0.00166 -0.00050 -0.00063
O5 -0.00453 -0.00108 0.00417
O6 -0.00708 -0.01172 0.00225
O7 0.00071 -0.00661 0.00455
O8 -0.00299 0.00032 0.00005
O9 0.00244 -0.00373 -0.00057
O10 -0.00046 0.00037 0.00215
O11 0.00170 -0.00193 0.00217
O12 0.00173 0.00191 0.00448
O13 -0.00410 -0.00033 0.00022
O14 0.00112 -0.00257 -0.00085
O15 0.00180 -0.00036 0.00073
O16 -0.00099 0.00145 0.00160
O17 -0.00117 0.00391 -0.00080
O18 0.00108 -0.00084 0.00006
O19 -0.00121 -0.00020 0.00127
O20 -0.01557 -0.00817 -0.05103
O21 -0.05166 -0.11310 -0.03558
O22 0.00436 -0.00283 0.00698
O23 0.00169 -0.00855 -0.00030
O24 0.00193 0.00080 -0.00428
O25 0.00122 0.00754 0.00105
O26 -0.00264 0.01058 -0.00248
O27 -0.00212 -0.00017 -0.00035
O28 -0.00103 0.00010 -0.00062
O29 0.00038 -0.00680 0.00263
O30 0.02273 -0.00295 -0.01922
O31 0.02584 -0.02192 -0.07934
O32 0.00698 0.00094 -0.00179
O33 0.00178 0.00136 -0.00124
O34 0.00075 0.00016 -0.00034
O35 -0.00532 -0.00094 -0.00593
O36 0.00403 -0.00297 0.01569
O37 0.00140 -0.00463 -0.00404
O38 0.01357 0.00063 -0.00200
Zn1 0.00234 -0.00254 -0.00178
Zn2 -0.00459 0.00396 0.00429
Sb1 -0.00155 0.00534 -0.00528
Sb2 0.00389 0.00459 0.00375
Sb3 0.00335 0.00338 -0.01011
Sb4 -0.00094 -0.00116 -0.00525
Sb5 0.00371 -0.00197 0.00125
Sb6 -0.00061 0.00319 -0.00436
Sb7 -0.00580 -0.01096 -0.01124
Sb8 0.00289 0.00253 -0.00234
Sb9 -0.00143 -0.00025 -0.00115
Sb10 -0.00043 0.00023 0.00204
Sb11 -0.01796 0.00876 -0.01924
Sb12 0.00028 -0.00050 0.00023
Sb13 0.00012 -0.01231 0.00680
Sb14 0.00083 0.00235 -0.00482
Sb15 -0.01330 -0.02755 -0.00642
Sb16 0.04836 0.18035 0.22961
Sb17 -0.00341 -0.00113 -0.00191
Sb18 -0.02878 0.01204 -0.01922
Sb19 0.00606 -0.00201 0.00424
Sb20 0.01965 0.01081 -0.05347
Sb21 0.00092 -0.00058 0.00266
Sb22 -0.00951 -0.00820 0.04256
Sb23 -0.00388 0.00218 0.00238
Sb24 0.00319 -0.00331 -0.00223

Sb17 moved by 0.01500 0.00000 0.00001; energy -184165.931287
O1 -0.00179 0.00101 0.00181
O2 -0.00177 0.00141 -0.00140
O3 0.00283 0.00223 -0.00044
O4 0.02780 -0.00803 -0.01667
O5 -0.01599 -0.00056 0.00010
O6 -0.00382 0.00012 0.00440
O7 -0.00266 -0.00683 0.00237
O8 -0.00517 0.00027 0.00055
O9 -0.00245 0.00167 -0.00355
O10 -0.00197 0.00099 0.00003
O11 -0.00144 -0.00027 -0.00070
O12 -0.00144 -0.00026 -0.00087
O13 0.00535 0.00248 -0.00417
O14 0.00280 -0.00433 -0.00256
O15 0.00034 -0.00074 -0.00131
O16 0.04695 -0.04377 -0.01281
O17 0.00037 0.00059 0.00276
O18 -0.00167 -0.00038 -0.00360
O19 0.00071 -0.00211 -0.00038
O20 -0.01172 0.00136 0.00085
O21 -0.00100 -0.00052 0.00049
O22 0.18807 0.05452 0.05782
O23 -0.00279 -0.00625 -0.00468
O24 -0.00492 0.00140 0.00293
O25 -0.00228 0.00207 0.00071
O26 -0.00220 0.00208 0.00143
O27 -0.00226 -0.00002 0.00221
O28 0.00177 0.00184 0.00143
O29 -0.00283 -0.00085 -0.00005
O30 0.00003 -0.00062 0.00107
O31 0.00020 0.00053 0.00383
O32 0.00111 -0.00097 0.00124
O33 0.00068 -0.00182 -0.00317
O34 0.03297 -0.01819 0.00610
O35 -0.00011 -0.00002 -0.00208
O36 -0.00953 0.00264 -0.00256
O37 0.00117 -0.00322 0.00291
O38 0.00059 -0.00119 0.00144
Zn1 0.00231 -0.01110 -0.01097
Zn2 -0.00128 0.00074 0.00006
Sb1 0.03706 0.00731 -0.00690
Sb2 -0.00011 -0.00888 -0.00930
Sb3 -0.00085 0.00570 -0.00038
Sb4 0.00345 -0.00198 0.00146
Sb5 0.00051 0.00100 0.00056
Sb6 0.00602 -0.00086 0.00050
Sb7 -0.00041 -0.00004 -0.00307
Sb8 0.00544 0.00740 0.00418
Sb9 -0.00154 0.00126 0.00432
Sb10 -0.00787 -0.00244 0.00753
Sb11 0.00136 0.00015 0.00159
Sb12 -0.01378 -0.00250 0.01976
Sb13 0.00259 -0.00317 -0.00126
Sb14 0.01277 -0.00065 0.00396
Sb15 0.00168 0.00004 -0.00218
Sb16 0.00287 0.00039 -0.00020
Sb17 -0.33770 0.02712 -0.04965
Sb18 0.03339 -0.00249 0.02783
Sb19 0.00391 -0.00146 -0.00188
Sb20 0.01754 0.00069 -0.00793
Sb21 0.00386 0.00479 -0.00583
Sb22 -0.00210 0.00053 -0.00617
Sb23 -0.00443 0.00118 0.00033
Sb24 0.00134 0.00098 -0.00183

Sb17 moved by -0.01500 0.00000 -0.00001; energy -184165.931277
O1 0.00286 0.00006 0.00097
O2 0.00092 -0.00113 -0.00288
O3 -0.00319 -0.00049 0.00042
O4 -0.02431 0.00628 0.01254
O5 0.01193 -0.00010 -0.00143
O6 0.00368 -0.00121 -0.00230
O7 0.00299 0.00753 -0.00360
O8 0.00226 -0.00007 -0.00077
O9 0.00107 -0.00055 -0.00131
O10 0.00056 -0.00134 0.00150
O11 0.00191 -0.00246 0.00018
O12 0.00022 0.00025 -0.00085
O13 -0.00733 -0.00249 -0.00123
O14 -0.00106 0.00226 0.00284
O15 -0.00067 -0.00082 0.00194
O16 -0.04856 0.04609 0.01209
O17 0.00237 -0.00016 0.00169
O18 0.00037 -0.00178 0.00065
O19 -0.00169 0.00094 0.00040
O20 0.01021 -0.00151 0.00041
O21 0.00065 0.00072 0.00085
O22 -0.20148 -0.06196 -0.06472
O23 0.00223 0.00686 0.00329
O24 0.00197 -0.00084 -0.00174
O25 0.00371 0.00259 0.00015
O26 0.00017 -0.00054 0.00036
O27 0.00104 -0.00025 -0.00163
O28 -0.00096 -0.00085 -0.00039
O29 0.00142 -0.00122 0.00138
O30 0.00298 -0.00025 0.00021
O31 0.00383 0.00009 0.00067
O32 -0.00129 -0.00021 0.00110
O33 -0.00100 0.00234 0.00363
O34 -0.02994 0.01600 -0.00688
O35 -0.00040 0.00116 0.00157
O36 0.00787 -0.00170 0.00154
O37 -0.00122 0.00255 -0.00089
O38 -0.00056 -0.00023 0.00093
Zn1 0.00046 0.01046 0.01185
Zn2 0.00097 0.00062 -0.00108
Sb1 -0.04135 -0.00457 0.01296
Sb2 0.00100 0.00709 0.00478
Sb3 0.00359 -0.00360 0.00276
Sb4 -0.00229 0.00303 0.00097
Sb5 0.00348 -0.00020 -0.00208
Sb6 -0.00301 0.00217 0.00004
Sb7 -0.00413 0.00062 -0.00071
Sb8 -0.00230 -0.00947 -0.00257
Sb9 -0.00098 -0.00019 -0.00237
Sb10 0.00720 -0.00029 -0.00022
Sb11 -0.00261 0.00128 -0.00094
Sb12 0.01566 0.00463 -0.01815
Sb13 -0.00296 -0.00073 -0.00007
Sb14 -0.00982 0.00132 -0.00459
Sb15 -0.00084 0.00058 -0.00288
Sb16 -0.00333 0.00097 -0.00106
Sb17 0.34894 -0.02250 0.05867
Sb18 -0.03122 0.00306 -0.03023
Sb19 -0.00212 -0.00065 0.00022
Sb20 -0.01586 0.00077 0.00421
Sb21 -0.00143 -0.00503 0.00634
Sb22 -0.00317 -0.00200 0.00302
Sb23 0.00380 -0.00042 0.00037
Sb24 -0.00129 -0.00051 0.00004

Sb17 moved by 0.00132 0.01494 0.00000; energy -184165.931533
O1 -0.00197 -0.00039 -0.00063
O2 0.00432 0.00012 -0.00636
O3 -0.00171 0.00077 -0.00644
O4 -0.00798 0.01671 0.01388
O5 -0.00489 -0.00040 -0.00056
O6 0.00040 0.00046 0.00028
O7 -0.00121 -0.00341 0.00046
O8 -0.00237 -0.00051 -0.00029
O9 0.00365 -0.00082 0.00128
O10 -0.00067 -0.00467 -0.00048
O11 -0.00075 -0.00458 -0.00047
O12 -0.00080 -0.00281 -0.00177
O13 -0.00504 -0.00637 -0.00251
O14 0.00030 -0.00292 0.00192
O15 -0.00065 -0.00107 -0.00274
O16 -0.04372 0.13150 0.02273
O17 0.00128 0.00185 0.00195
O18 0.00100 -0.00959 0.00051
O19 -0.01373 -0.01112 0.00638
O20 -0.00583 0.00112 -0.00072
O21 -0.00034 0.00018 0.00165
O22 0.06697 0.05212 0.01719
O23 -0.00150 -0.00261 -0.00254
O24 0.00118 -0.00057 -0.00080
O25 0.00271 0.00530 0.00220
O26 -0.00113 -0.00022 0.00224
O27 -0.00293 -0.00077 0.00257
O28 0.00110 -0.00406 0.00213
O29 0.00089 -0.00264 0.00247
O30 -0.00032 -0.00125 0.00353
O31 -0.00186 0.00139 0.00308
O32 0.00110 -0.00102 0.00320
O33 0.00142 -0.00309 -0.00053
O34 -0.00090 0.04589 -0.03300
O35 0.00004 -0.00091 -0.00175
O36 -0.00992 0.00327 -0.00416
O37 -0.00313 -0.00232 0.01130
O38 0.00064 -0.00211 0.00512
Zn1 -0.01090 -0.00324 0.03273
Zn2 -0.00109 0.00187 -0.00232
Sb1 0.01471 0.00165 -0.00256
Sb2 -0.00288 0.00395 0.00126
Sb3 0.00221 0.00582 0.00137
Sb4 -0.00185 0.00284 0.00058
Sb5 0.00170 0.00028 0.00271
Sb6 0.00191 0.00485 0.00099
Sb7 -0.00260 -0.00361 0.00129
Sb8 0.00298 0.00633 0.00402
Sb9 0.00636 0.00896 0.00906
Sb10 0.00100 0.01691 -0.00793
Sb11 -0.00201 0.00458 -0.00372
Sb12 -0.00545 0.07190 -0.06147
Sb13 -0.00119 -0.00157 -0.00042
Sb14 -0.00438 -0.00086 -0.00549
Sb15 -0.00020 0.00051 -0.00472
Sb16 0.00202 0.00016 -0.00019
Sb17 -0.00390 -0.31218 0.01004
Sb18 0.01396 -0.00661 0.01799
Sb19 0.00140 -0.00200 -0.00379
Sb20 0.00872 -0.00641 0.00083
Sb21 0.00312 0.00460 -0.00761
Sb22 -0.00057 -0.00096 -0.01254
Sb23 -0.00304 0.00370 -0.00323
Sb24 0.00634 0.00804 -0.00722

Sb17 moved by -0.00132 -0.01494 0.00000; energy -184165.931619
O1 0.00300 0.00148 0.00341
O2 -0.00509 0.00016 0.00208
O3 0.00129 0.00094 0.00635
O4 0.01184 -0.01879 -0.01885
O5 0.00065 -0.00030 -0.00070
O6 -0.00061 -0.00167 0.00171
O7 0.00156 0.00392 -0.00165
O8 -0.00053 0.00069 0.00008
O9 -0.00520 0.00183 -0.00627
O10 -0.00080 0.00430 0.00202
O11 0.00119 0.00187 -0.00006
O12 -0.00039 0.00282 0.00007
O13 0.00323 0.00640 -0.00294
O14 0.00148 0.00085 -0.00171
O15 0.00031 -0.00047 0.00334
O16 0.03742 -0.11848 -0.02124
O17 0.00148 -0.00142 0.00250
O18 -0.00235 0.00760 -0.00352
O19 0.01263 0.00984 -0.00626
O20 0.00428 -0.00128 0.00184
O21 0.00001 0.00005 -0.00030
O22 -0.06761 -0.05297 -0.01864
O23 0.00094 0.00309 0.00115
O24 -0.00421 0.00114 0.00201
O25 -0.00124 -0.00061 -0.00128
O26 -0.00090 0.00177 -0.00044
O27 0.00173 0.00048 -0.00194
O28 -0.00028 0.00504 -0.00105
O29 -0.00231 0.00050 -0.00113
O30 0.00328 0.00039 -0.00227
O31 0.00579 -0.00076 0.00131
O32 -0.00126 -0.00015 -0.00088
O33 -0.00171 0.00357 0.00100
O34 0.00396 -0.04700 0.02983
O35 -0.00055 0.00203 0.00120
O36 0.00821 -0.00235 0.00307
O37 0.00304 0.00166 -0.00916
O38 -0.00063 0.00069 -0.00275
Zn1 0.01341 0.00255 -0.03159
Zn2 0.00078 -0.00053 0.00133
Sb1 -0.01838 0.00136 0.00839
Sb2 0.00402 -0.00569 -0.00579
Sb3 0.00041 -0.00362 0.00099
Sb4 0.00302 -0.00188 0.00181
Sb5 0.00229 0.00052 -0.00417
Sb6 0.00116 -0.00350 -0.00044
Sb7 -0.00196 0.00413 -0.00507
Sb8 0.00011 -0.00829 -0.00244
Sb9 -0.00878 -0.00795 -0.00708
Sb10 -0.00173 -0.02012 0.01573
Sb11 0.00083 -0.00312 0.00440
Sb12 0.00673 -0.06812 0.06175
Sb13 0.00085 -0.00231 -0.00089
Sb14 0.00733 0.00172 0.00465
Sb15 0.00101 0.00008 -0.00035
Sb16 -0.00244 0.00115 -0.00098
Sb17 0.00695 0.29749 -0.00475
Sb18 -0.01140 0.00726 -0.01980
Sb19 0.00038 -0.00010 0.00207
Sb20 -0.00710 0.00786 -0.00430
Sb21 -0.00073 -0.00477 0.00804
Sb22 -0.00462 -0.00056 0.00934
Sb23 0.00238 -0.00291 0.00388
Sb24 -0.00618 -0.00754 0.00534

Sb17 moved by 0.00378 0.00517 0.01356; energy -184165.932090
O1 -0.00278 0.00030 0.00210
O2 0.00470 -0.00217 -0.00158
O3 -0.00395 -0.00296 -0.00614
O4 -0.00240 0.01253 -0.01072
O5 -0.00953 0.00005 0.00269
O6 -0.00032 -0.00167 0.00317
O7 -0.00093 -0.00465 0.00415
O8 -0.00457 -0.00039 0.00024
O9 -0.00323 0.00179 -0.00217
O10 0.00131 -0.00233 0.00275
O11 0.00124 -0.00317 0.00143
O12 0.00007 -0.00090 0.00170
O13 0.00383 0.00074 -0.00213
O14 -0.00096 0.00685 0.00110
O15 -0.00109 -0.00091 -0.00304
O16 -0.01538 0.04996 0.04893
O17 0.00264 -0.00165 -0.00307
O18 -0.00228 -0.00237 -0.00267
O19 0.00201 0.00378 0.00353
O20 -0.00747 0.00006 -0.00367
O21 0.00085 0.00200 -0.00094
O22 0.11652 0.04460 0.06782
O23 -0.00244 -0.00558 -0.00303
O24 0.00449 -0.00176 -0.00360
O25 -0.00058 0.00229 0.00072
O26 0.00003 0.00017 -0.00314
O27 0.01217 0.00102 -0.00199
O28 -0.00061 -0.00245 -0.00175
O29 -0.00013 -0.00065 0.00061
O30 0.00205 0.00142 -0.00316
O31 0.00293 0.00071 -0.00182
O32 -0.00205 0.00083 -0.00412
O33 -0.00009 -0.00234 -0.00347
O34 -0.00072 -0.00426 0.05904
O35 0.00011 -0.00130 -0.00431
O36 -0.00706 0.00059 0.00403
O37 -0.00305 0.00404 -0.00055
O38 -0.00156 0.00103 -0.00325
Zn1 -0.01342 0.02579 0.01709
Zn2 0.00173 -0.00137 0.00333
Sb1 0.01402 0.00161 -0.01758
Sb2 -0.00732 0.00876 0.00118
Sb3 -0.00307 0.00384 -0.00201
Sb4 -0.00092 0.00145 -0.00494
Sb5 0.00251 0.00230 0.00726
Sb6 0.00140 0.00252 -0.00319
Sb7 -0.00330 0.00054 0.00050
Sb8 0.00624 0.00590 0.00294
Sb9 0.00627 0.00509 0.00398
Sb10 -0.00111 -0.00539 -0.00190
Sb11 0.00166 -0.00020 0.00469
Sb12 0.01286 -0.02852 -0.03052
Sb13 -0.00149 0.00085 0.00458
Sb14 0.00964 -0.00123 -0.00192
Sb15 0.00006 -0.00121 0.00150
Sb16 -0.00099 -0.00140 0.00478
Sb17 -0.12438 -0.09027 -0.19174
Sb18 0.03277 0.00156 0.02127
Sb19 -0.00295 0.00071 0.00333
Sb20 -0.00236 0.00126 -0.00222
Sb21 -0.00731 -0.02084 0.03037
Sb22 -0.00308 -0.00523 0.01087
Sb23 0.00269 0.00135 0.00462
Sb24 -0.00187 -0.00112 -0.00001

Sb17 moved by -0.00378 -0.00517 -0.01356; energy -184165.932041
O1 0.00380 0.00078 0.00070
O2 -0.00547 0.00243 -0.00266
O3 0.00351 0.00461 0.00604
O4 0.00544 -0.01433 0.00715
O5 0.00532 -0.00071 -0.00395
O6 0.00020 0.00049 -0.00123
O7 0.00124 0.00522 -0.00534
O8 0.00167 0.00057 -0.00047
O9 0.00182 -0.00069 -0.00267
O10 -0.00277 0.00200 -0.00124
O11 -0.00079 0.00046 -0.00196
O12 -0.00128 0.00090 -0.00339
O13 -0.00576 -0.00076 -0.00325
O14 0.00267 -0.00879 -0.00075
O15 0.00074 -0.00064 0.00366
O16 0.01298 -0.04708 -0.04979
O17 0.00015 0.00205 0.00747
O18 0.00093 0.00024 -0.00030
O19 -0.00299 -0.00497 -0.00351
O20 0.00598 -0.00022 0.00482
O21 -0.00117 -0.00177 0.00227
O22 -0.12222 -0.04786 -0.06965
O23 0.00190 0.00613 0.00165
O24 -0.00744 0.00231 0.00475
O25 0.00205 0.00240 0.00019
O26 -0.00204 0.00136 0.00489
O27 -0.01319 -0.00127 0.00255
O28 0.00140 0.00345 0.00278
O29 -0.00124 -0.00146 0.00075
O30 0.00093 -0.00228 0.00442
O31 0.00104 -0.00008 0.00623
O32 0.00186 -0.00198 0.00639
O33 -0.00022 0.00283 0.00392
O34 0.00406 0.00459 -0.06331
O35 -0.00061 0.00242 0.00377
O36 0.00540 0.00034 -0.00513
O37 0.00297 -0.00468 0.00256
O38 0.00157 -0.00246 0.00563
Zn1 0.01574 -0.02595 -0.01605
Zn2 -0.00202 0.00270 -0.00433
Sb1 -0.01773 0.00130 0.02341
Sb2 0.00844 -0.01052 -0.00562
Sb3 0.00576 -0.00168 0.00433
Sb4 0.00209 -0.00045 0.00730
Sb5 0.00151 -0.00149 -0.00869
Sb6 0.00162 -0.00115 0.00375
Sb7 -0.00126 0.00003 -0.00429
Sb8 -0.00313 -0.00793 -0.00129
Sb9 -0.00864 -0.00395 -0.00201
Sb10 0.00042 0.00250 0.00919
Sb11 -0.00288 0.00166 -0.00404
Sb12 -0.01109 0.03068 0.03212
Sb13 0.00113 -0.00471 -0.00584
Sb14 -0.00662 0.00193 0.00116
Sb15 0.00075 0.00181 -0.00653
Sb16 0.00053 0.00272 -0.00597
Sb17 0.12891 0.08745 0.19819
Sb18 -0.03070 -0.00091 -0.02340
Sb19 0.00466 -0.00279 -0.00499
Sb20 0.00391 0.00015 -0.00130
Sb21 0.00963 0.02028 -0.02939
Sb22 -0.00213 0.00377 -0.01402
Sb23 -0.00330 -0.00058 -0.00391
Sb24 0.00196 0.00158 -0.00179

Sb18 moved by 0.01500 0.00000 0.00001; energy -184165.932118
O1 -0.00107 0.00059 0.00089
O2 0.00115 -0.00020 -0.00185
O3 -0.00066 0.00008 -0.00074
O4 0.00426 -0.00036 -0.01282
O5 -0.00243 0.00006 0.00672
O6 -0.01373 -0.01301 -0.00112
O7 0.00422 -0.00405 -0.00012
O8 0.00431 -0.00150 -0.00127
O9 -0.00324 0.00059 -0.00386
O10 -0.00334 -0.00101 0.00005
O11 -0.00083 -0.00102 -0.00083
O12 0.00053 0.00077 -0.00104
O13 0.00158 -0.00034 -0.00438
O14 0.00115 -0.00049 -0.00101
O15 -0.00074 -0.00077 -0.00082
O16 -0.00065 -0.00592 -0.00465
O17 0.00048 -0.00057 0.00082
O18 -0.00188 0.00030 -0.00275
O19 -0.00783 -0.00382 0.00154
O20 0.04152 0.01319 0.00558
O21 0.00301 0.00939 -0.00122
O22 0.00884 -0.00198 -0.02206
O23 0.02361 0.00407 -0.00452
O24 -0.00516 0.00021 0.00137
O25 -0.00069 0.00169 -0.00016
O26 -0.00104 -0.00137 0.00080
O27 0.00179 -0.00021 0.00180
O28 -0.00065 0.00069 0.00112
O29 -0.00190 -0.00089 0.00050
O30 -0.00814 0.00179 -0.00111
O31 -0.01844 0.00222 -0.00595
O32 0.00245 -0.00024 0.00083
O33 0.00097 0.00339 0.00332
O34 -0.00618 -0.00900 0.00083
O35 0.00436 -0.00041 0.00013
O36 0.09298 0.03139 -0.04716
O37 -0.00239 -0.00017 0.00482
O38 -0.00144 -0.00063 0.00111
Zn1 -0.00123 0.00134 0.00450
Zn2 -0.00101 0.00045 -0.00024
Sb1 -0.03507 0.00687 -0.02043
Sb2 0.01405 0.00048 -0.00058
Sb3 -0.00127 0.00237 0.00263
Sb4 -0.00035 -0.00087 -0.00083
Sb5 0.00085 0.00114 -0.00153
Sb6 0.00284 0.00454 0.00037
Sb7 -0.00108 0.00077 -0.00015
Sb8 -0.00853 -0.00748 0.00436
Sb9 0.00134 0.00043 0.00201
Sb10 0.00049 -0.00301 0.00718
Sb11 0.00248 0.00004 0.00263
Sb12 0.00799 0.01782 0.00081
Sb13 0.00299 0.00421 0.00252
Sb14 0.00631 0.00032 -0.00049
Sb15 -0.00814 -0.00679 -0.00448
Sb16 0.02179 -0.01228 0.03134
Sb17 0.03001 0.00927 0.02456
Sb18 -0.23136 -0.03588 0.05543
Sb19 0.00208 -0.00160 -0.00004
Sb20 0.06679 -0.00244 -0.01639
Sb21 -0.00201 -0.00293 0.00411
Sb22 0.01053 0.00001 -0.00482
Sb23 -0.00013 0.00036 -0.00171
Sb24 0.00484 0.00037 -0.00354

Sb18 moved by -0.01500 0.00000 -0.00001; energy -184165.932029
O1 0.00212 0.00049 0.00192
O2 -0.00194 0.00048 -0.00242
O3 0.00025 0.00162 0.00064
O4 -0.00049 -0.00136 0.00790
O5 -0.00182 -0.00072 -0.00796
O6 0.01367 0.01197 0.00312
O7 -0.00392 0.00462 -0.00106
O8 -0.00736 0.00170 0.00106
O9 0.00185 0.00045 -0.00098
O10 0.00186 0.00067 0.00144
O11 0.00125 -0.00169 0.00028
O12 -0.00175 -0.00078 -0.00066
O13 -0.00349 0.00030 -0.00100
O14 0.00059 -0.00153 0.00134
O15 0.00043 -0.00078 0.00144
O16 -0.00086 0.00703 0.00371
O17 0.00229 0.00099 0.00363
O18 0.00054 -0.00237 -0.00023
O19 0.00671 0.00252 -0.00150
O20 -0.04812 -0.01269 -0.00682
O21 -0.00338 -0.00925 0.00257
O22 -0.00588 0.00082 0.02255
O23 -0.02440 -0.00242 0.00372
O24 0.00211 0.00038 -0.00014
O25 0.00217 0.00299 0.00108
O26 -0.00100 0.00297 0.00094
O27 -0.00293 -0.00005 -0.00121
O28 0.00150 0.00030 -0.00005
O29 0.00051 -0.00121 0.00086
O30 0.01114 -0.00271 0.00245
O31 0.02235 -0.00158 0.01045
O32 -0.00262 -0.00093 0.00145
O33 -0.00124 -0.00307 -0.00297
O34 0.00910 0.00690 -0.00192
O35 -0.00488 0.00155 -0.00076
O36 -0.09946 -0.03234 0.05147
O37 0.00232 -0.00061 -0.00267
O38 0.00150 -0.00083 0.00135
Zn1 0.00384 -0.00198 -0.00353
Zn2 0.00068 0.00085 -0.00077
Sb1 0.03137 -0.00394 0.02632
Sb2 -0.01300 -0.00237 -0.00398
Sb3 0.00398 -0.00020 -0.00031
Sb4 0.00150 0.00185 0.00323
Sb5 0.00310 -0.00031 0.00013
Sb6 0.00026 -0.00321 0.00020
Sb7 -0.00349 -0.00022 -0.00368
Sb8 0.01177 0.00587 -0.00287
Sb9 -0.00379 0.00062 -0.00003
Sb10 -0.00119 0.00011 0.00024
Sb11 -0.00375 0.00144 -0.00207
Sb12 -0.00634 -0.01504 0.00059
Sb13 -0.00329 -0.00815 -0.00383
Sb14 -0.00339 0.00041 -0.00032
Sb15 0.00906 0.00739 -0.00046
Sb16 -0.02243 0.01372 -0.03292
Sb17 -0.03460 -0.01047 -0.02014
Sb18 0.24434 0.03635 -0.06240
Sb19 -0.00034 -0.00048 -0.00166
Sb20 -0.06641 0.00402 0.01330
Sb21 0.00442 0.00258 -0.00361
Sb22 -0.01575 -0.00139 0.00145
Sb23 -0.00061 0.00051 0.00241
Sb24 -0.00470 0.00016 0.00170

Sb18 moved by 0.00132 0.01494 0.00000; energy -184165.931067
O1 0.00150 -0.00023 0.00038
O2 -0.00086 -0.00008 -0.00362
O3 -0.00038 0.00266 -0.00164
O4 0.00263 -0.00073 -0.00170
O5 -0.00381 -0.00012 -0.00021
O6 0.00347 0.00490 0.00183
O7 -0.00019 0.00062 0.00150
O8 -0.01544 -0.00506 0.00336
O9 -0.00035 0.00002 -0.00153
O10 -0.00120 -0.00193 0.00064
O11 0.00039 -0.00584 0.00032
O12 -0.00189 -0.00321 0.00081
O13 -0.00002 -0.00022 -0.00090
O14 0.00108 -0.00155 0.00124
O15 0.00066 0.00061 -0.00013
O16 -0.00117 0.00295 -0.00310
O17 -0.00045 -0.00108 -0.00062
O18 -0.00043 -0.00134 -0.00114
O19 -0.00406 -0.00304 0.00068
O20 0.02472 0.01323 0.00380
O21 -0.00003 -0.00146 0.00149
O22 -0.00164 0.03111 -0.02383
O23 0.00473 0.22220 0.05622
O24 -0.00243 -0.00001 0.00015
O25 0.00038 0.00288 0.00067
O26 -0.00032 -0.00508 0.00269
O27 -0.00032 -0.00057 0.00107
O28 0.00276 -0.00255 -0.00011
O29 -0.00067 -0.00172 0.00084
O30 0.00257 -0.00209 0.00300
O31 0.00644 -0.00191 0.00145
O32 -0.00174 -0.00512 0.00210
O33 -0.00123 -0.01022 -0.00921
O34 -0.00301 -0.00310 -0.00546
O35 -0.00012 0.00841 0.00700
O36 0.03095 0.04257 -0.03227
O37 -0.00038 -0.00393 0.00241
O38 0.00028 -0.00211 0.00334
Zn1 0.00135 -0.00060 0.00158
Zn2 0.00009 0.00243 -0.00355
Sb1 -0.00053 -0.00071 -0.00352
Sb2 -0.00472 -0.00213 -0.00318
Sb3 0.00165 0.00234 -0.00164
Sb4 0.00028 0.00597 0.00303
Sb5 0.00137 -0.00860 0.00674
Sb6 0.00761 0.00323 -0.00557
Sb7 -0.00176 -0.00151 -0.00132
Sb8 0.01071 0.05867 -0.00894
Sb9 -0.00215 0.00073 0.00144
Sb10 -0.00160 -0.00177 0.00240
Sb11 -0.00118 0.00180 -0.00270
Sb12 0.00839 0.01396 0.00544
Sb13 0.00681 0.00302 0.00583
Sb14 0.00148 0.00028 -0.00080
Sb15 0.00152 0.01548 -0.00636
Sb16 -0.00630 0.00424 -0.01017
Sb17 -0.00232 -0.00639 0.00857
Sb18 -0.05630 -0.36563 -0.00626
Sb19 0.00126 0.00034 -0.00128
Sb20 -0.00395 -0.00893 0.01303
Sb21 0.00088 0.00068 -0.00010
Sb22 -0.00128 0.00246 -0.00526
Sb23 -0.00217 0.00812 0.00340
Sb24 0.00041 0.00463 -0.00231

Sb18 moved by -0.00132 -0.01494 0.00000; energy -184165.930953
O1 -0.00043 0.00130 0.00237
O2 0.00006 0.00037 -0.00069
O3 -0.00002 -0.00096 0.00159
O4 0.00113 -0.00098 -0.00316
O5 -0.00048 -0.00055 -0.00097
O6 -0.00369 -0.00615 0.00014
O7 0.00052 -0.00014 -0.00271
O8 0.01263 0.00528 -0.00365
O9 -0.00106 0.00102 -0.00332
O10 -0.00023 0.00152 0.00087
O11 0.00008 0.00311 -0.00087
O12 0.00069 0.00320 -0.00255
O13 -0.00190 0.00018 -0.00453
O14 0.00066 -0.00048 -0.00092
O15 -0.00100 -0.00217 0.00077
O16 -0.00038 -0.00179 0.00220
O17 0.00325 0.00150 0.00510
O18 -0.00092 -0.00074 -0.00184
O19 0.00294 0.00179 -0.00064
O20 -0.02605 -0.01314 -0.00274
O21 -0.00024 0.00180 -0.00010
O22 0.00382 -0.03198 0.02356
O23 -0.00417 -0.24132 -0.06454
O24 -0.00052 0.00055 0.00102
O25 0.00109 0.00181 0.00027
O26 -0.00168 0.00655 -0.00086
O27 -0.00080 0.00030 -0.00044
O28 -0.00198 0.00349 0.00115
O29 -0.00072 -0.00037 0.00054
O30 0.00035 0.00125 -0.00174
O31 -0.00267 0.00256 0.00291
O32 0.00156 0.00394 0.00026
O33 0.00089 0.01064 0.00974
O34 0.00582 0.00124 0.00441
O35 -0.00038 -0.00720 -0.00760
O36 -0.03303 -0.04153 0.03174
O37 0.00026 0.00326 -0.00025
O38 -0.00028 0.00070 -0.00094
Zn1 0.00126 -0.00006 -0.00063
Zn2 -0.00040 -0.00113 0.00250
Sb1 -0.00326 0.00378 0.00914
Sb2 0.00582 0.00044 -0.00130
Sb3 0.00104 -0.00013 0.00401
Sb4 0.00087 -0.00498 -0.00059
Sb5 0.00264 0.00948 -0.00822
Sb6 -0.00466 -0.00182 0.00621
Sb7 -0.00281 0.00205 -0.00247
Sb8 -0.00753 -0.06188 0.01072
Sb9 -0.00031 0.00032 0.00052
Sb10 0.00094 -0.00111 0.00504
Sb11 -0.00005 -0.00032 0.00333
Sb12 -0.00646 -0.01139 -0.00399
Sb13 -0.00724 -0.00686 -0.00718
Sb14 0.00148 0.00044 -0.00007
Sb15 -0.00081 -0.01482 0.00116
Sb16 0.00597 -0.00305 0.00919
Sb17 -0.00249 0.00524 -0.00475
Sb18 0.05750 0.38652 0.01050
Sb19 0.00047 -0.00244 -0.00046
Sb20 0.00595 0.01033 -0.01656
Sb21 0.00150 -0.00101 0.00055
Sb22 -0.00386 -0.00401 0.00200
Sb23 0.00161 -0.00732 -0.00275
Sb24 -0.00028 -0.00413 0.00047

Sb18 moved by 0.00378 0.00517 0.01356; energy -184165.932225
O1 0.00217 -0.00045 -0.00178
O2 0.00045 -0.00113 -0.00576
O3 -0.00141 -0.00018 -0.00885
O4 0.00154 -0.00071 -0.01491
O5 0.00873 -0.00048 -0.00279
O6 -0.00064 -0.00178 0.00492
O7 0.00102 0.01184 -0.00337
O8 -0.01057 -0.00153 0.00473
O9 -0.00212 0.00312 -0.00446
O10 -0.00053 -0.00146 0.00239
O11 0.00163 -0.00497 0.00181
O12 -0.00093 -0.00215 0.00018
O13 -0.00027 0.00067 -0.00208
O14 0.00052 0.00121 -0.00287
O15 0.00313 -0.00077 -0.00579
O16 -0.00098 -0.00995 -0.00189
O17 -0.00190 -0.00173 -0.00295
O18 -0.00134 0.00112 -0.00375
O19 -0.00370 -0.00357 0.00183
O20 0.00747 0.01026 0.02398
O21 0.00021 0.00560 -0.00128
O22 -0.00009 -0.01253 0.01841
O23 0.00723 0.12957 0.06374
O24 -0.00622 0.00011 0.00174
O25 -0.00078 0.00053 -0.00322
O26 -0.00204 -0.00111 -0.00086
O27 -0.00019 0.00046 -0.00407
O28 0.00269 -0.00020 0.00150
O29 -0.00209 0.00092 -0.00211
O30 -0.00354 0.00139 -0.00125
O31 -0.01061 0.00312 0.00539
O32 0.00116 0.00056 -0.00004
O33 0.00159 -0.00353 -0.00207
O34 -0.00174 -0.01029 0.00585
O35 0.00357 0.00081 -0.01066
O36 -0.01582 -0.01032 0.05172
O37 -0.00086 -0.00059 0.00476
O38 0.00127 0.00036 -0.00149
Zn1 0.00203 0.00344 0.00649
Zn2 -0.00229 -0.00591 0.00341
Sb1 -0.03047 -0.00998 0.04227
Sb2 0.00182 -0.00214 -0.00517
Sb3 0.00250 -0.00314 0.00361
Sb4 -0.00220 0.00659 0.00253
Sb5 -0.00338 0.00896 0.01758
Sb6 0.00363 0.00037 -0.00628
Sb7 -0.00215 0.00145 0.00301
Sb8 0.00705 0.01689 -0.01726
Sb9 -0.00268 0.00053 0.00631
Sb10 -0.00043 -0.00437 0.00737
Sb11 0.00028 -0.00203 0.00526
Sb12 0.00371 0.01893 -0.00568
Sb13 0.00922 0.00565 0.00566
Sb14 0.00280 -0.00106 0.00603
Sb15 -0.00195 -0.00366 -0.00324
Sb16 0.01943 -0.00821 0.01956
Sb17 0.03133 0.01449 0.01871
Sb18 -0.01757 -0.14549 -0.17943
Sb19 0.00258 -0.00016 0.00445
Sb20 0.00249 0.00769 -0.04069
Sb21 0.00080 -0.00389 0.00754
Sb22 0.00041 -0.00227 -0.00353
Sb23 -0.00385 0.00309 0.00148
Sb24 0.00088 0.00200 -0.00466

Sb18 moved by -0.00378 -0.00517 -0.01356; energy -184165.932235
O1 -0.00114 0.00152 0.00457
O2 -0.00122 0.00141 0.00148
O3 0.00101 0.00188 0.00885
O4 0.00223 -0.00100 0.00997
O5 -0.01289 -0.00018 0.00162
O6 0.00043 0.00056 -0.00293
O7 -0.00067 -0.01125 0.00219
O8 0.00762 0.00170 -0.00496
O9 0.00070 -0.00206 -0.00039
O10 -0.00092 0.00107 -0.00087
O11 -0.00116 0.00220 -0.00233
O12 -0.00027 0.00213 -0.00188
O13 -0.00162 -0.00070 -0.00331
O14 0.00122 -0.00325 0.00321
O15 -0.00352 -0.00078 0.00647
O16 -0.00058 0.01095 0.00104
O17 0.00468 0.00216 0.00739
O18 -0.00002 -0.00321 0.00077
O19 0.00264 0.00231 -0.00179
O20 -0.01084 -0.01013 -0.02375
O21 -0.00051 -0.00535 0.00260
O22 0.00384 0.01044 -0.01605
O23 -0.00703 -0.13632 -0.06588
O24 0.00329 0.00045 -0.00058
O25 0.00224 0.00415 0.00412
O26 0.00001 0.00269 0.00262
O27 -0.00092 -0.00072 0.00465
O28 -0.00189 0.00115 -0.00047
O29 0.00069 -0.00301 0.00347
O30 0.00648 -0.00224 0.00251
O31 0.01440 -0.00247 -0.00105
O32 -0.00133 -0.00175 0.00230
O33 -0.00188 0.00392 0.00248
O34 0.00460 0.00825 -0.00678
O35 -0.00417 0.00025 0.01021
O36 0.01326 0.01071 -0.05216
O37 0.00077 -0.00012 -0.00263
O38 -0.00129 -0.00179 0.00387
Zn1 0.00056 -0.00408 -0.00552
Zn2 0.00202 0.00737 -0.00444
Sb1 0.02608 0.01270 -0.03609
Sb2 -0.00075 0.00041 0.00070
Sb3 0.00018 0.00531 -0.00127
Sb4 0.00332 -0.00556 -0.00016
Sb5 0.00747 -0.00834 -0.01931
Sb6 -0.00058 0.00104 0.00681
Sb7 -0.00240 -0.00090 -0.00679
Sb8 -0.00390 -0.01876 0.01882
Sb9 0.00026 0.00053 -0.00440
Sb10 -0.00025 0.00148 0.00004
Sb11 -0.00149 0.00350 -0.00463
Sb12 -0.00199 -0.01621 0.00692
Sb13 -0.00966 -0.00959 -0.00695
Sb14 0.00016 0.00177 -0.00684
Sb15 0.00276 0.00422 -0.00174
Sb16 -0.01996 0.00953 -0.02063
Sb17 -0.03551 -0.01549 -0.01454
Sb18 0.02037 0.15513 0.17496
Sb19 -0.00084 -0.00194 -0.00612
Sb20 -0.00056 -0.00630 0.03719
Sb21 0.00159 0.00353 -0.00701
Sb22 -0.00554 0.00077 0.00030
Sb23 0.00320 -0.00228 -0.00074
Sb24 -0.00076 -0.00150 0.00284

Sb19 moved by 0.01500 0.00000 0.00001; energy -184165.931935
O1 0.00180 0.00347 0.00026
O2 0.00609 -0.00060 -0.00307
O3 -0.00377 -0.00046 0.00137
O4 -0.00245 -0.00516 0.01134
O5 0.00689 0.00091 -0.01230
O6 0.00033 -0.00104 -0.00019
O7 0.00219 -0.00014 0.00123
O8 -0.00163 -0.00003 -0.00546
O9 -0.01660 -0.00787 -0.01095
O10 -0.00052 0.00065 0.00004
O11 0.00090 -0.00128 -0.00106
O12 0.00096 0.00087 -0.00008
O13 -0.00321 -0.00087 -0.00161
O14 -0.00565 0.00907 0.00764
O15 -0.00254 0.00018 0.00243
O16 -0.00142 -0.00073 0.00112
O17 0.01551 -0.02295 -0.00238
O18 -0.00564 -0.00024 -0.00340
O19 -0.00102 -0.00093 -0.00030
O20 0.00027 0.00025 -0.00083
O21 0.00253 0.00797 -0.00298
O22 0.00050 -0.00015 -0.00115
O23 -0.00132 0.00014 -0.00150
O24 0.01001 -0.00070 -0.00193
O25 0.03935 -0.00365 0.02379
O26 0.00363 0.00473 -0.00721
O27 0.10717 -0.04936 -0.09617
O28 0.00186 0.00040 0.00197
O29 0.01283 0.00128 0.01108
O30 0.00649 -0.00817 0.00646
O31 0.00555 -0.00059 0.00320
O32 -0.00907 -0.00112 0.00272
O33 -0.00622 0.00058 0.00384
O34 0.00130 -0.00134 0.00060
O35 -0.00152 0.00102 0.00034
O36 0.00105 0.00090 0.00014
O37 -0.00107 -0.00014 0.00397
O38 -0.00610 -0.00381 0.00820
Zn1 0.00257 0.00456 -0.00337
Zn2 0.00588 -0.00193 -0.00012
Sb1 -0.01781 0.00260 -0.00263
Sb2 -0.00149 -0.00192 -0.00113
Sb3 -0.00150 -0.00384 -0.00289
Sb4 -0.00215 -0.00010 0.00492
Sb5 0.00645 0.00110 -0.00350
Sb6 -0.00075 0.00135 0.00454
Sb7 -0.03791 -0.01227 -0.01551
Sb8 0.00330 -0.00192 0.00134
Sb9 0.00271 -0.00034 -0.00016
Sb10 0.01095 -0.00081 0.00113
Sb11 0.01563 0.03512 0.00195
Sb12 0.00227 0.00154 -0.00064
Sb13 0.00535 0.02146 0.02683
Sb14 0.03795 -0.00949 0.03946
Sb15 0.01240 -0.01088 0.00605
Sb16 -0.01097 -0.00279 -0.00204
Sb17 0.00068 -0.00024 -0.00323
Sb18 0.00241 0.00061 0.00044
Sb19 -0.25784 0.05965 0.05486
Sb20 -0.00093 0.00156 0.00122
Sb21 0.05830 -0.00914 -0.02541
Sb22 -0.00289 0.00221 -0.00906
Sb23 0.01264 0.00276 -0.00869
Sb24 -0.00274 0.00008 -0.00358

Sb19 moved by -0.01500 0.00000 -0.00001; energy -184165.931931
O1 -0.00078 -0.00232 0.00246
O2 -0.00682 0.00088 -0.00127
O3 0.00336 0.00216 -0.00141
O4 0.00624 0.00342 -0.01620
O5 -0.01110 -0.00159 0.01101
O6 -0.00048 -0.00010 0.00221
O7 -0.00188 0.00071 -0.00248
O8 -0.00126 0.00020 0.00518
O9 0.01503 0.00887 0.00601
O10 -0.00093 -0.00104 0.00147
O11 -0.00045 -0.00143 0.00050
O12 -0.00217 -0.00086 -0.00165
O13 0.00129 0.00083 -0.00379
O14 0.00743 -0.01106 -0.00724
O15 0.00217 -0.00172 -0.00178
O16 -0.00010 0.00181 -0.00199
O17 -0.01174 0.02399 0.00671
O18 0.00429 -0.00182 0.00042
O19 -0.00006 -0.00032 0.00033
O20 -0.00180 -0.00039 0.00199
O21 -0.00274 -0.00769 0.00433
O22 0.00146 -0.00083 0.00061
O23 0.00076 0.00041 0.00015
O24 -0.01295 0.00129 0.00317
O25 -0.03814 0.00945 -0.02398
O26 -0.00533 -0.00323 0.00902
O27 -0.10331 0.04560 0.09030
O28 -0.00114 0.00055 -0.00094
O29 -0.01642 -0.00523 -0.01179
O30 -0.00357 0.00730 -0.00515
O31 -0.00160 0.00122 0.00123
O32 0.00889 0.00000 -0.00043
O33 0.00591 -0.00011 -0.00345
O34 0.00163 -0.00060 -0.00156
O35 0.00102 0.00012 -0.00086
O36 -0.00261 0.00001 -0.00124
O37 0.00096 -0.00052 -0.00187
O38 0.00609 0.00240 -0.00576
Zn1 0.00001 -0.00516 0.00432
Zn2 -0.00617 0.00323 -0.00092
Sb1 0.01396 0.00033 0.00870
Sb2 0.00262 0.00016 -0.00343
Sb3 0.00418 0.00603 0.00527
Sb4 0.00328 0.00108 -0.00245
Sb5 -0.00244 -0.00028 0.00196
Sb6 0.00376 0.00000 -0.00395
Sb7 0.03320 0.01250 0.01176
Sb8 -0.00018 -0.00004 0.00033
Sb9 -0.00510 0.00138 0.00212
Sb10 -0.01157 -0.00207 0.00627
Sb11 -0.01691 -0.03371 -0.00144
Sb12 -0.00052 0.00097 0.00198
Sb13 -0.00579 -0.02483 -0.02792
Sb14 -0.03520 0.01030 -0.04071
Sb15 -0.01150 0.01130 -0.01096
Sb16 0.01047 0.00409 0.00082
Sb17 -0.00536 -0.00073 0.00705
Sb18 0.00000 0.00003 -0.00244
Sb19 0.25523 -0.05808 -0.04611
Sb20 0.00254 -0.00016 -0.00476
Sb21 -0.05505 0.00853 0.02522
Sb22 -0.00227 -0.00372 0.00577
Sb23 -0.01324 -0.00198 0.00949
Sb24 0.00288 0.00044 0.00176

Sb19 moved by 0.00132 0.01494 0.00000; energy -184165.932498
O1 0.00484 -0.00273 0.01035
O2 -0.00329 -0.00344 0.00921
O3 -0.00155 0.00027 0.00072
O4 0.00444 0.00485 -0.00805
O5 0.00047 0.00373 -0.00345
O6 -0.00119 -0.00393 -0.00200
O7 0.00047 0.00084 -0.00272
O8 -0.00253 0.00143 -0.00373
O9 -0.01140 0.00178 -0.01026
O10 -0.00100 0.00254 -0.00105
O11 0.00082 -0.00308 0.00094
O12 -0.00204 -0.00318 -0.00291
O13 -0.00113 -0.00121 -0.00325
O14 0.00195 -0.00101 0.00025
O15 0.00399 -0.00323 0.00153
O16 -0.00136 0.00146 0.00087
O17 -0.01180 -0.00634 -0.01122
O18 -0.00209 -0.00477 -0.00227
O19 -0.00053 -0.00060 0.00025
O20 -0.00031 -0.00240 0.00213
O21 0.00499 -0.00548 0.00768
O22 0.00069 -0.00053 -0.00075
O23 -0.00135 -0.00051 -0.00215
O24 0.00634 0.00112 -0.00786
O25 -0.01494 0.07775 -0.05410
O26 -0.00258 0.01713 -0.00150
O27 -0.02463 0.04339 0.04124
O28 0.00215 0.00302 0.00239
O29 0.00422 0.02866 0.01024
O30 -0.00110 -0.01317 0.00516
O31 0.00312 -0.00180 0.00584
O32 -0.00089 0.00038 0.00276
O33 -0.00147 0.00223 0.00246
O34 0.00114 -0.00067 0.00017
O35 0.00001 -0.00307 -0.00062
O36 -0.00064 0.00021 -0.00211
O37 -0.00065 0.00117 0.00305
O38 -0.00438 -0.00331 0.00532
Zn1 0.00703 -0.00273 -0.00511
Zn2 0.00077 0.00270 -0.00132
Sb1 -0.00191 -0.00431 0.00719
Sb2 -0.00445 -0.00014 0.00710
Sb3 0.00150 0.00763 0.00665
Sb4 -0.00006 0.00439 -0.00612
Sb5 0.00131 0.00315 0.00136
Sb6 0.00177 0.00177 0.00352
Sb7 -0.01315 0.05779 -0.03225
Sb8 0.00315 -0.00239 0.00152
Sb9 -0.00494 0.00409 -0.00223
Sb10 0.00187 0.00178 0.00549
Sb11 0.01654 0.02902 0.00924
Sb12 0.00129 0.00148 -0.00100
Sb13 0.02142 0.00426 0.03641
Sb14 -0.00140 -0.04115 0.00792
Sb15 -0.00217 -0.00967 -0.00745
Sb16 -0.00408 0.01535 -0.00459
Sb17 -0.00249 -0.00140 0.00389
Sb18 0.00077 0.00178 -0.00028
Sb19 0.03795 -0.18504 0.00146
Sb20 0.00116 0.00355 -0.00285
Sb21 -0.00977 -0.01692 -0.00338
Sb22 0.00048 0.00308 -0.00898
Sb23 0.00186 -0.00260 -0.00505
Sb24 -0.00126 -0.00301 -0.00379

Sb19 moved by -0.00132 -0.01494 0.00000; energy -184165.932552
O1 -0.00375 0.00386 -0.00751
O2 0.00248 0.00372 -0.01339
O3 0.00115 0.00144 -0.00077
O4 -0.00065 -0.00650 0.00299
O5 -0.00463 -0.00440 0.00212
O6 0.00103 0.00276 0.00397
O7 -0.00016 -0.00030 0.00149
O8 -0.00038 -0.00123 0.00349
O9 0.00989 -0.00081 0.00533
O10 -0.00045 -0.00289 0.00255
O11 -0.00036 0.00034 -0.00148
O12 0.00084 0.00317 0.00120
O13 -0.00083 0.00115 -0.00214
O14 -0.00016 -0.00111 0.00007
O15 -0.00431 0.00168 -0.00088
O16 -0.00016 -0.00036 -0.00174
O17 0.01546 0.00817 0.01528
O18 0.00074 0.00268 -0.00072
O19 -0.00056 -0.00065 -0.00021
O20 -0.00126 0.00226 -0.00102
O21 -0.00542 0.00565 -0.00646
O22 0.00126 -0.00045 0.00019
O23 0.00079 0.00107 0.00078
O24 -0.00926 -0.00039 0.00901
O25 0.01438 -0.07000 0.05139
O26 0.00063 -0.01547 0.00337
O27 0.02419 -0.04305 -0.04123
O28 -0.00132 -0.00206 -0.00132
O29 -0.00725 -0.03199 -0.01030
O30 0.00423 0.01246 -0.00395
O31 0.00083 0.00243 -0.00147
O32 0.00069 -0.00157 -0.00045
O33 0.00116 -0.00175 -0.00197
O34 0.00179 -0.00126 -0.00116
O35 -0.00053 0.00421 0.00011
O36 -0.00095 0.00070 0.00097
O37 0.00058 -0.00195 -0.00093
O38 0.00444 0.00185 -0.00285
Zn1 -0.00437 0.00205 0.00604
Zn2 -0.00108 -0.00133 0.00026
Sb1 -0.00189 0.00723 -0.00106
Sb2 0.00547 -0.00164 -0.01152
Sb3 0.00124 -0.00541 -0.00434
Sb4 0.00118 -0.00338 0.00849
Sb5 0.00268 -0.00237 -0.00287
Sb6 0.00126 -0.00040 -0.00294
Sb7 0.00823 -0.05625 0.02772
Sb8 -0.00003 0.00038 0.00010
Sb9 0.00249 -0.00303 0.00417
Sb10 -0.00251 -0.00462 0.00198
Sb11 -0.01799 -0.02745 -0.00890
Sb12 0.00045 0.00104 0.00233
Sb13 -0.02132 -0.00815 -0.03717
Sb14 0.00441 0.04183 -0.00864
Sb15 0.00302 0.01047 0.00241
Sb16 0.00373 -0.01419 0.00350
Sb17 -0.00222 0.00040 0.00002
Sb18 0.00167 -0.00115 -0.00170
Sb19 -0.03402 0.17772 0.00308
Sb20 0.00049 -0.00215 -0.00066
Sb21 0.01182 0.01650 0.00392
Sb22 -0.00581 -0.00452 0.00580
Sb23 -0.00247 0.00345 0.00566
Sb24 0.00137 0.00352 0.00194

Sb19 moved by 0.00378 0.00517 0.01356; energy -184165.931826
O1 0.00244 0.00163 0.00241
O2 0.00246 -0.00089 -0.00020
O3 -0.00239 0.00005 0.00304
O4 0.00382 0.00229 -0.00560
O5 0.00276 0.00129 -0.01007
O6 -0.00301 -0.00503 -0.00464
O7 0.00104 -0.00258 -0.00361
O8 -0.00169 -0.00049 -0.00662
O9 -0.01208 -0.00685 -0.01104
O10 -0.00278 0.00042 -0.00492
O11 -0.00246 -0.00043 -0.00437
O12 -0.00290 -0.00104 -0.00480
O13 -0.00116 -0.00145 -0.00400
O14 0.00323 -0.00249 0.00080
O15 -0.00206 -0.00020 0.00398
O16 -0.00103 0.00258 -0.00276
O17 -0.00763 -0.02491 0.02606
O18 -0.00322 -0.00330 -0.00279
O19 0.00413 0.00097 -0.00431
O20 -0.00117 0.00050 -0.00195
O21 -0.00166 0.01007 0.00360
O22 0.00206 -0.00044 -0.00584
O23 -0.00108 -0.00136 -0.00208
O24 0.00650 -0.00949 -0.01101
O25 0.03161 -0.01435 0.06755
O26 -0.01782 0.00797 -0.01190
O27 -0.06422 0.05225 0.11155
O28 0.00422 0.00270 -0.00019
O29 0.02237 0.01929 0.04763
O30 0.00630 -0.00457 0.00951
O31 0.00430 -0.00033 0.00301
O32 -0.00588 0.00095 0.00657
O33 -0.00502 -0.00028 -0.00108
O34 0.00110 0.00146 -0.00254
O35 -0.00169 0.00049 0.00122
O36 -0.00228 0.00091 -0.00875
O37 0.00122 0.00254 0.00242
O38 -0.00527 -0.00424 0.01156
Zn1 0.00250 -0.00202 -0.00327
Zn2 0.00302 0.00045 -0.00570
Sb1 -0.00987 0.00190 0.02419
Sb2 -0.00589 0.00356 0.01300
Sb3 0.00023 0.00688 0.00692
Sb4 0.00153 -0.00057 0.00507
Sb5 0.00533 0.00177 -0.00543
Sb6 0.00389 0.00134 0.00940
Sb7 -0.02851 -0.00168 -0.02331
Sb8 0.00250 0.00115 0.00605
Sb9 0.00035 0.00117 -0.00048
Sb10 0.00505 0.00208 0.00738
Sb11 0.01541 0.03703 0.00048
Sb12 -0.00046 -0.00230 0.00301
Sb13 0.02663 0.03310 0.02202
Sb14 0.03466 -0.01513 0.03217
Sb15 0.01562 -0.01931 0.00507
Sb16 -0.00805 -0.00139 -0.00379
Sb17 -0.00268 -0.00332 0.00690
Sb18 0.00205 0.00046 0.00480
Sb19 0.00258 -0.05452 -0.27677
Sb20 0.00345 0.00218 0.00403
Sb21 -0.00871 -0.01021 -0.01209
Sb22 -0.00475 -0.00013 -0.01005
Sb23 -0.00226 -0.00308 -0.00640
Sb24 -0.00466 -0.00305 0.01093

Sb19 moved by -0.00378 -0.00517 -0.01356; energy -184165.931811
O1 -0.00140 -0.00047 0.00026
O2 -0.00322 0.00120 -0.00416
O3 0.00200 0.00166 -0.00309
O4 0.00000 -0.00397 0.00054
O5 -0.00691 -0.00200 0.00878
O6 0.00282 0.00382 0.00657
O7 -0.00075 0.00318 0.00237
O8 -0.00123 0.00066 0.00635
O9 0.01056 0.00784 0.00612
O10 0.00132 -0.00077 0.00637
O11 0.00289 -0.00226 0.00378
O12 0.00168 0.00105 0.00305
O13 -0.00079 0.00140 -0.00141
O14 -0.00140 0.00037 -0.00050
O15 0.00168 -0.00134 -0.00333
O16 -0.00048 -0.00150 0.00186
O17 0.01085 0.02582 -0.02107
O18 0.00188 0.00123 -0.00021
O19 -0.00516 -0.00221 0.00431
O20 -0.00037 -0.00066 0.00316
O21 0.00141 -0.00979 -0.00213
O22 -0.00014 -0.00055 0.00530
O23 0.00052 0.00191 0.00074
O24 -0.00946 0.00985 0.01201
O25 -0.03104 0.02111 -0.06806
O26 0.01544 -0.00637 0.01348
O27 0.06796 -0.05428 -0.11412
O28 -0.00337 -0.00169 0.00127
O29 -0.02797 -0.02448 -0.04990
O30 -0.00337 0.00360 -0.00821
O31 -0.00034 0.00095 0.00146
O32 0.00562 -0.00210 -0.00419
O33 0.00464 0.00078 0.00156
O34 0.00183 -0.00340 0.00158
O35 0.00118 0.00066 -0.00173
O36 0.00070 -0.00001 0.00768
O37 -0.00130 -0.00323 -0.00024
O38 0.00529 0.00282 -0.00913
Zn1 0.00009 0.00137 0.00427
Zn2 -0.00334 0.00089 0.00463
Sb1 0.00615 0.00104 -0.01836
Sb2 0.00681 -0.00528 -0.01725
Sb3 0.00251 -0.00474 -0.00453
Sb4 -0.00038 0.00154 -0.00256
Sb5 -0.00133 -0.00097 0.00387
Sb6 -0.00083 0.00000 -0.00877
Sb7 0.02385 0.00180 0.01955
Sb8 0.00062 -0.00314 -0.00441
Sb9 -0.00275 -0.00014 0.00246
Sb10 -0.00569 -0.00493 0.00011
Sb11 -0.01679 -0.03577 0.00003
Sb12 0.00219 0.00479 -0.00168
Sb13 -0.02631 -0.03605 -0.02333
Sb14 -0.03224 0.01612 -0.03322
Sb15 -0.01461 0.01946 -0.01003
Sb16 0.00757 0.00278 0.00253
Sb17 -0.00201 0.00234 -0.00297
Sb18 0.00037 0.00019 -0.00682
Sb19 -0.00029 0.05462 0.28346
Sb20 -0.00182 -0.00073 -0.00760
Sb21 0.01063 0.00984 0.01255
Sb22 -0.00042 -0.00132 0.00670
Sb23 0.00174 0.00388 0.00692
Sb24 0.00470 0.00348 -0.01268

Sb20 moved by 0.01500 0.00000 0.00001; energy -184165.932136
O1 0.00189 -0.00039 0.00044
O2 -0.00054 -0.00044 -0.00285
O3 -0.00049 0.00101 0.00104
O4 -0.00226 -0.00129 0.00021
O5 0.00886 -0.00042 -0.00596
O6 0.04208 0.06407 0.01043
O7 -0.00069 0.01093 -0.00463
O8 0.00409 0.00113 -0.00117
O9 -0.00071 0.00306 -0.00296
O10 0.00057 -0.00496 0.00411
O11 0.00377 -0.00381 0.00138
O12 0.00186 -0.00059 -0.00019
O13 -0.00327 0.00017 -0.00227
O14 0.00020 -0.00085 0.00069
O15 -0.00053 -0.00110 0.00064
O16 -0.00287 0.00074 0.00326
O17 0.00231 -0.00006 0.00165
O18 -0.00119 -0.00135 -0.00147
O19 -0.00210 0.00016 0.00084
O20 0.08538 -0.01817 -0.05553
O21 0.00393 -0.00093 0.00439
O22 -0.01905 -0.00054 -0.00845
O23 -0.00469 0.01342 0.00041
O24 0.00323 -0.00397 -0.00664
O25 0.00149 0.00198 -0.00136
O26 0.00058 -0.00110 0.00201
O27 -0.00151 0.00031 -0.00384
O28 -0.00339 -0.00177 -0.00201
O29 -0.00057 0.00082 -0.00078
O30 0.00426 0.00021 -0.01252
O31 0.02962 -0.00184 -0.00210
O32 -0.00231 -0.00093 0.00270
O33 -0.00268 0.00211 0.00294
O34 -0.01236 0.00228 0.00467
O35 -0.00113 0.00099 0.00310
O36 0.01729 -0.02113 -0.01313
O37 -0.00320 0.00412 0.00010
O38 -0.00107 0.00153 -0.00349
Zn1 0.00253 0.00008 -0.00029
Zn2 0.00181 0.00128 -0.00097
Sb1 0.00646 -0.00703 0.04105
Sb2 0.02061 0.02521 0.00924
Sb3 0.00243 -0.00340 0.00243
Sb4 -0.00187 0.00456 0.00149
Sb5 0.00352 -0.00042 -0.00232
Sb6 -0.00933 0.00638 -0.00384
Sb7 -0.00276 0.00122 -0.00006
Sb8 0.00287 -0.01183 0.00132
Sb9 -0.00178 0.00076 -0.00041
Sb10 0.00168 -0.00106 0.00273
Sb11 0.00047 -0.00164 0.00395
Sb12 0.00754 -0.00363 -0.00150
Sb13 -0.00892 -0.00161 0.00095
Sb14 -0.00222 -0.00124 0.00192
Sb15 0.00112 0.00571 -0.00656
Sb16 -0.04690 0.01032 -0.01231
Sb17 0.01431 0.00592 -0.00852
Sb18 0.06839 -0.01065 -0.01396
Sb19 -0.00088 -0.00055 0.00239
Sb20 -0.23161 -0.04864 0.05192
Sb21 0.00293 0.00024 0.00023
Sb22 0.01838 -0.00825 0.01674
Sb23 0.00593 -0.00134 0.00221
Sb24 0.00049 -0.00382 -0.00154

Sb20 moved by -0.01500 0.00000 -0.00001; energy -184165.932152
O1 -0.00085 0.00146 0.00233
O2 -0.00022 0.00071 -0.00141
O3 0.00008 0.00069 -0.00111
O4 0.00602 -0.00043 -0.00523
O5 -0.01292 -0.00025 0.00472
O6 -0.04207 -0.06719 -0.00863
O7 0.00101 -0.01025 0.00338
O8 -0.00691 -0.00093 0.00093
O9 -0.00072 -0.00199 -0.00191
O10 -0.00207 0.00444 -0.00259
O11 -0.00331 0.00104 -0.00191
O12 -0.00302 0.00062 -0.00150
O13 0.00136 -0.00021 -0.00314
O14 0.00153 -0.00117 -0.00037
O15 0.00019 -0.00045 -0.00003
O16 0.00138 0.00030 -0.00420
O17 0.00046 0.00047 0.00277
O18 -0.00018 -0.00071 -0.00154
O19 0.00094 -0.00146 -0.00077
O20 -0.08274 0.01744 0.05151
O21 -0.00421 0.00121 -0.00304
O22 0.02103 -0.00042 0.00787
O23 0.00412 -0.01272 -0.00175
O24 -0.00622 0.00448 0.00774
O25 -0.00003 0.00269 0.00226
O26 -0.00259 0.00259 -0.00022
O27 0.00040 -0.00056 0.00439
O28 0.00416 0.00271 0.00304
O29 -0.00084 -0.00290 0.00213
O30 -0.00133 -0.00105 0.01365
O31 -0.02656 0.00276 0.00516
O32 0.00214 -0.00022 -0.00040
O33 0.00239 -0.00161 -0.00245
O34 0.01548 -0.00441 -0.00576
O35 0.00065 0.00013 -0.00363
O36 -0.01587 0.02027 0.01303
O37 0.00309 -0.00480 0.00208
O38 0.00107 -0.00294 0.00585
Zn1 0.00006 -0.00069 0.00128
Zn2 -0.00211 0.00005 -0.00004
Sb1 -0.01026 0.00984 -0.03463
Sb2 -0.01932 -0.02710 -0.01372
Sb3 0.00024 0.00553 -0.00007
Sb4 0.00300 -0.00357 0.00086
Sb5 0.00048 0.00124 0.00083
Sb6 0.01226 -0.00490 0.00437
Sb7 -0.00179 -0.00066 -0.00371
Sb8 0.00023 0.00973 0.00031
Sb9 -0.00064 0.00030 0.00238
Sb10 -0.00232 -0.00184 0.00471
Sb11 -0.00167 0.00308 -0.00329
Sb12 -0.00583 0.00639 0.00282
Sb13 0.00850 -0.00220 -0.00219
Sb14 0.00523 0.00194 -0.00275
Sb15 -0.00036 -0.00511 0.00148
Sb16 0.04627 -0.00903 0.01122
Sb17 -0.01910 -0.00700 0.01263
Sb18 -0.06481 0.01108 0.01148
Sb19 0.00260 -0.00153 -0.00404
Sb20 0.22522 0.05453 -0.04956
Sb21 -0.00054 -0.00062 0.00031
Sb22 -0.02338 0.00672 -0.02008
Sb23 -0.00654 0.00213 -0.00153
Sb24 -0.00028 0.00436 -0.00032

Sb20 moved by 0.00132 0.01494 0.00000; energy -184165.931281
O1 0.00071 -0.00006 -0.00014
O2 -0.00086 0.00019 -0.00464
O3 0.00024 0.00131 -0.00070
O4 0.00150 -0.00050 -0.00117
O5 -0.00404 0.00597 -0.00025
O6 0.06275 0.22378 0.02625
O7 0.00106 -0.00135 0.00045
O8 0.00200 -0.00400 0.00008
O9 -0.00006 -0.00099 -0.00077
O10 0.00009 -0.01375 0.00020
O11 0.00029 -0.01014 -0.00156
O12 0.00123 -0.00490 -0.00036
O13 -0.00117 -0.00064 -0.00234
O14 0.00092 -0.00179 0.00117
O15 0.00005 -0.00021 -0.00057
O16 -0.00156 0.00300 -0.00225
O17 0.00010 -0.00037 -0.00114
O18 -0.00039 -0.00226 -0.00095
O19 -0.00009 -0.00366 0.00102
O20 -0.01307 0.02984 0.01171
O21 -0.00291 -0.00246 0.00105
O22 0.00441 0.00081 -0.00133
O23 -0.00120 0.00314 -0.00143
O24 0.00465 -0.00546 -0.00992
O25 0.00049 0.00325 0.00113
O26 -0.00039 -0.00490 0.00239
O27 -0.00010 -0.00090 0.00110
O28 0.00011 -0.01200 -0.00166
O29 -0.00085 -0.00247 0.00096
O30 0.00492 -0.00327 0.00841
O31 0.00998 0.01982 0.01893
O32 -0.00177 -0.00206 0.00265
O33 -0.00085 -0.00214 -0.00110
O34 0.00799 0.00202 -0.00263
O35 -0.00142 0.00204 0.00038
O36 -0.01736 0.03037 -0.00333
O37 0.00077 -0.00493 0.00078
O38 0.00079 -0.00253 0.00521
Zn1 0.00129 -0.00131 0.00078
Zn2 -0.00055 0.00115 -0.00154
Sb1 -0.00512 0.00158 -0.00356
Sb2 0.02553 0.03737 0.01752
Sb3 0.00122 0.00229 -0.00050
Sb4 0.00344 0.00798 0.00704
Sb5 0.00246 -0.00230 0.00003
Sb6 -0.00383 0.02201 -0.00664
Sb7 -0.00174 -0.00248 0.00028
Sb8 -0.00142 0.00123 0.00195
Sb9 -0.00188 0.00167 0.00279
Sb10 0.00015 0.00021 0.00204
Sb11 -0.00230 0.00272 -0.00485
Sb12 -0.00228 0.00338 0.00238
Sb13 -0.00620 0.00502 0.00869
Sb14 0.00204 0.00018 -0.00230
Sb15 0.00420 0.00738 -0.00526
Sb16 0.00654 -0.00175 -0.01456
Sb17 -0.00088 -0.00706 0.00429
Sb18 0.00369 -0.00989 0.01000
Sb19 0.00157 0.00175 -0.00028
Sb20 -0.06642 -0.33617 -0.05457
Sb21 0.00069 0.00113 -0.00059
Sb22 -0.01555 0.00407 -0.00900
Sb23 0.00161 0.00442 0.00140
Sb24 -0.00323 0.01759 -0.00121

Sb20 moved by -0.00132 -0.01494 0.00000; energy -184165.931151
O1 0.00036 0.00114 0.00288
O2 0.00007 0.00009 0.00031
O3 -0.00064 0.00039 0.00062
O4 0.00224 -0.00123 -0.00374
O5 -0.00014 -0.00671 -0.00090
O6 -0.07136 -0.24501 -0.02609
O7 -0.00074 0.00187 -0.00165
O8 -0.00500 0.00423 -0.00031
O9 -0.00136 0.00204 -0.00410
O10 -0.00155 0.01326 0.00129
O11 0.00014 0.00745 0.00102
O12 -0.00248 0.00488 -0.00140
O13 -0.00075 0.00060 -0.00307
O14 0.00082 -0.00023 -0.00085
O15 -0.00038 -0.00135 0.00117
O16 0.00004 -0.00188 0.00140
O17 0.00269 0.00079 0.00561
O18 -0.00096 0.00017 -0.00205
O19 -0.00090 0.00242 -0.00101
O20 0.01117 -0.02993 -0.01019
O21 0.00262 0.00280 0.00032
O22 -0.00237 -0.00183 0.00087
O23 0.00066 -0.00272 0.00008
O24 -0.00767 0.00606 0.01118
O25 0.00098 0.00144 -0.00020
O26 -0.00164 0.00644 -0.00060
O27 -0.00103 0.00064 -0.00048
O28 0.00078 0.01301 0.00276
O29 -0.00054 0.00039 0.00042
O30 -0.00203 0.00247 -0.00730
O31 -0.00615 -0.01909 -0.01439
O32 0.00159 0.00092 -0.00032
O33 0.00055 0.00263 0.00156
O34 -0.00507 -0.00386 0.00170
O35 0.00095 -0.00094 -0.00096
O36 0.01638 -0.02966 0.00257
O37 -0.00085 0.00431 0.00137
O38 -0.00079 0.00113 -0.00285
Zn1 0.00133 0.00066 0.00017
Zn2 0.00024 0.00016 0.00053
Sb1 0.00127 0.00140 0.00930
Sb2 -0.02494 -0.03960 -0.02220
Sb3 0.00150 -0.00008 0.00289
Sb4 -0.00223 -0.00697 -0.00450
Sb5 0.00152 0.00316 -0.00151
Sb6 0.00692 -0.02081 0.00730
Sb7 -0.00284 0.00304 -0.00405
Sb8 0.00461 -0.00316 -0.00034
Sb9 -0.00060 -0.00062 -0.00080
Sb10 -0.00083 -0.00310 0.00540
Sb11 0.00110 -0.00127 0.00554
Sb12 0.00395 -0.00096 -0.00108
Sb13 0.00592 -0.00892 -0.01012
Sb14 0.00093 0.00053 0.00144
Sb15 -0.00339 -0.00684 0.00013
Sb16 -0.00694 0.00288 0.01369
Sb17 -0.00376 0.00606 -0.00052
Sb18 -0.00164 0.01072 -0.01207
Sb19 0.00016 -0.00388 -0.00146
Sb20 0.07688 0.35826 0.05202
Sb21 0.00170 -0.00148 0.00107
Sb22 0.01056 -0.00563 0.00583
Sb23 -0.00230 -0.00369 -0.00076
Sb24 0.00323 -0.01703 -0.00061

Sb20 moved by 0.00378 0.00517 0.01356; energy -184165.931729
O1 0.00174 -0.00098 -0.00304
O2 -0.00086 -0.00058 -0.00811
O3 0.00034 0.00064 -0.00355
O4 0.00053 -0.00058 -0.00546
O5 0.00026 0.00360 -0.02004
O6 0.04607 0.11861 0.04090
O7 -0.00179 0.01040 -0.00374
O8 -0.00014 -0.00002 0.00239
O9 -0.00052 0.00634 -0.00452
O10 0.00226 -0.00445 0.00367
O11 0.00267 -0.00799 0.00178
O12 -0.00021 -0.00504 -0.00257
O13 -0.00188 0.00026 -0.00296
O14 0.00061 -0.00061 -0.00179
O15 0.00039 -0.00148 -0.00375
O16 -0.00106 -0.00063 0.00177
O17 -0.00098 -0.00078 -0.00228
O18 -0.00135 -0.00211 -0.00279
O19 -0.00055 -0.00272 0.00269
O20 -0.03012 0.02012 0.08556
O21 0.00584 0.00944 0.00013
O22 -0.00828 -0.00302 0.00505
O23 -0.00154 0.00333 0.00371
O24 0.00042 -0.00345 -0.00087
O25 -0.00131 0.00064 -0.00428
O26 -0.00145 -0.00123 0.00029
O27 -0.00088 0.00039 -0.00374
O28 0.00044 -0.00278 0.00051
O29 -0.00233 0.00339 -0.00546
O30 -0.00291 0.00252 -0.01507
O31 0.01720 0.00660 0.05309
O32 0.00040 0.00051 0.00106
O33 0.00024 0.00235 0.00265
O34 0.00280 -0.00066 0.00590
O35 0.00177 -0.00179 -0.00118
O36 -0.02583 0.00633 0.01368
O37 -0.00408 0.00718 0.00334
O38 -0.00170 0.00319 -0.00707
Zn1 0.00267 0.00041 0.00173
Zn2 0.00051 -0.00017 0.00183
Sb1 0.02081 -0.00894 0.02864
Sb2 0.01194 0.02297 0.00168
Sb3 0.00302 -0.00188 0.00538
Sb4 0.00214 0.01159 0.00927
Sb5 0.00144 0.00270 0.00361
Sb6 -0.00437 0.00732 -0.00653
Sb7 -0.00129 0.00153 0.00512
Sb8 0.00249 -0.00582 -0.00366
Sb9 -0.00341 0.00247 0.00533
Sb10 -0.00051 -0.00141 0.00430
Sb11 0.00241 -0.00466 0.00999
Sb12 0.00093 0.00219 -0.00423
Sb13 -0.00217 0.00643 0.00543
Sb14 -0.00724 -0.00267 0.01515
Sb15 -0.00459 -0.00450 -0.00746
Sb16 -0.02073 -0.00716 0.05072
Sb17 -0.00359 0.00150 0.00035
Sb18 0.00334 0.00903 -0.04078
Sb19 0.00345 -0.00120 0.00562
Sb20 -0.02819 -0.18156 -0.23394
Sb21 0.00123 -0.00167 0.00443
Sb22 0.02612 -0.01122 0.01878
Sb23 0.00168 -0.00278 0.00180
Sb24 -0.00227 0.00254 -0.00849

Sb20 moved by -0.00378 -0.00517 -0.01356; energy -184165.931724
O1 -0.00066 0.00203 0.00580
O2 0.00005 0.00086 0.00378
O3 -0.00074 0.00107 0.00347
O4 0.00320 -0.00115 0.00055
O5 -0.00450 -0.00416 0.01837
O6 -0.04770 -0.12407 -0.03815
O7 0.00210 -0.00981 0.00258
O8 -0.00276 0.00018 -0.00261
O9 -0.00085 -0.00523 -0.00033
O10 -0.00372 0.00395 -0.00214
O11 -0.00216 0.00518 -0.00228
O12 -0.00098 0.00497 0.00085
O13 -0.00005 -0.00029 -0.00243
O14 0.00113 -0.00141 0.00211
O15 -0.00072 -0.00008 0.00436
O16 -0.00048 0.00173 -0.00259
O17 0.00373 0.00120 0.00669
O18 0.00000 0.00002 -0.00019
O19 -0.00053 0.00148 -0.00263
O20 0.03135 -0.02036 -0.08675
O21 -0.00622 -0.00925 0.00116
O22 0.01030 0.00202 -0.00548
O23 0.00099 -0.00284 -0.00506
O24 -0.00335 0.00403 0.00198
O25 0.00275 0.00403 0.00516
O26 -0.00058 0.00279 0.00146
O27 -0.00025 -0.00066 0.00435
O28 0.00032 0.00370 0.00049
O29 0.00092 -0.00544 0.00674
O30 0.00589 -0.00334 0.01625
O31 -0.01591 -0.00484 -0.05374
O32 -0.00057 -0.00167 0.00121
O33 -0.00053 -0.00187 -0.00222
O34 0.00000 -0.00124 -0.00685
O35 -0.00228 0.00291 0.00061
O36 0.02478 -0.00553 -0.01407
O37 0.00401 -0.00793 -0.00123
O38 0.00173 -0.00463 0.00946
Zn1 -0.00004 -0.00105 -0.00080
Zn2 -0.00082 0.00151 -0.00283
Sb1 -0.02414 0.01172 -0.02286
Sb2 -0.01097 -0.02483 -0.00595
Sb3 -0.00030 0.00405 -0.00303
Sb4 -0.00101 -0.01046 -0.00683
Sb5 0.00255 -0.00188 -0.00507
Sb6 0.00734 -0.00581 0.00699
Sb7 -0.00326 -0.00098 -0.00889
Sb8 0.00063 0.00386 0.00527
Sb9 0.00092 -0.00140 -0.00336
Sb10 -0.00019 -0.00148 0.00310
Sb11 -0.00363 0.00608 -0.00935
Sb12 0.00083 0.00027 0.00552
Sb13 0.00183 -0.01039 -0.00672
Sb14 0.00999 0.00337 -0.01574
Sb15 0.00540 0.00507 0.00248
Sb16 0.02072 0.00874 -0.05265
Sb17 -0.00100 -0.00245 0.00337
Sb18 -0.00114 -0.00829 0.03876
Sb19 -0.00167 -0.00089 -0.00727
Sb20 0.03047 0.18622 0.23767
Sb21 0.00117 0.00132 -0.00393
Sb22 -0.03153 0.00980 -0.02219
Sb23 -0.00230 0.00361 -0.00108
Sb24 0.00242 -0.00210 0.00667

Sb21 moved by 0.01500 0.00000 0.00001; energy -184165.931624
O1 -0.00252 0.00143 -0.00085
O2 0.00117 0.00040 -0.00468
O3 -0.00072 -0.00078 -0.00027
O4 0.01961 -0.00231 -0.00202
O5 -0.00755 -0.00002 0.00109
O6 -0.00064 -0.00040 0.00194
O7 -0.00047 -0.00235 -0.00341
O8 -0.00091 -0.00014 0.00119
O9 -0.01070 0.00206 -0.00156
O10 -0.00147 -0.00042 0.00144
O11 -0.00051 -0.00053 -0.00050
O12 -0.00101 0.00023 -0.00215
O13 0.00603 0.00347 -0.00074
O14 0.01834 -0.00768 0.00195
O15 -0.00270 -0.00034 0.00022
O16 -0.00100 -0.00212 0.00246
O17 0.00657 0.01113 0.00949
O18 -0.00334 0.00220 -0.00220
O19 -0.00200 -0.00097 0.00125
O20 -0.00020 -0.00013 0.00130
O21 0.00249 -0.00334 0.00622
O22 0.00588 -0.00055 0.00124
O23 0.00047 0.00003 -0.00079
O24 -0.00366 0.00301 0.00499
O25 -0.00935 0.01002 -0.00669
O26 0.00712 -0.00268 -0.00034
O27 0.19713 0.04884 0.04589
O28 -0.00241 -0.00026 0.00006
O29 -0.01262 -0.00479 -0.00572
O30 -0.00227 -0.00141 0.00022
O31 0.00021 0.00031 0.00228
O32 -0.00085 -0.00057 -0.00730
O33 0.00069 -0.00115 -0.00220
O34 0.00172 -0.00153 0.00097
O35 0.00043 0.00145 -0.00173
O36 -0.00174 0.00002 -0.00520
O37 -0.00207 0.00059 0.00042
O38 -0.00462 0.00141 -0.00042
Zn1 -0.00612 0.00403 0.00265
Zn2 0.00146 -0.01227 0.00821
Sb1 0.00502 0.00116 0.02202
Sb2 0.00276 -0.00109 -0.00535
Sb3 -0.00521 0.00909 0.00587
Sb4 0.00153 -0.00060 0.00196
Sb5 0.00343 0.00218 0.00042
Sb6 0.00324 0.00013 -0.00011
Sb7 0.00251 -0.00881 0.00278
Sb8 0.00019 -0.00001 0.00180
Sb9 0.00289 -0.00093 0.00056
Sb10 0.00256 -0.01412 -0.01241
Sb11 0.00972 0.00161 0.00395
Sb12 0.00119 0.00206 -0.00047
Sb13 -0.00472 -0.00281 -0.00945
Sb14 0.02087 0.00455 0.00175
Sb15 -0.01073 0.00146 -0.00225
Sb16 0.00099 0.00372 -0.00180
Sb17 0.00024 0.00120 -0.00862
Sb18 -0.00198 0.00030 -0.00053
Sb19 0.05694 -0.01685 -0.02106
Sb20 0.00253 0.00005 -0.00198
Sb21 -0.29542 -0.02858 -0.02749
Sb22 0.00160 -0.00216 -0.00080
Sb23 0.00992 0.00388 0.00759
Sb24 0.00207 0.00065 -0.00317

Sb21 moved by -0.01500 0.00000 -0.00001; energy -184165.931481
O1 0.00359 -0.00036 0.00365
O2 -0.00202 -0.00010 0.00044
O3 0.00036 0.00252 0.00025
O4 -0.01610 0.00011 -0.00200
O5 0.00331 -0.00064 -0.00233
O6 0.00050 -0.00076 0.00005
O7 0.00078 0.00298 0.00220
O8 -0.00199 0.00033 -0.00144
O9 0.00930 -0.00088 -0.00322
O10 0.00004 0.00005 0.00005
O11 0.00097 -0.00219 -0.00004
O12 -0.00020 -0.00024 0.00043
O13 -0.00804 -0.00356 -0.00471
O14 -0.01681 0.00583 -0.00159
O15 0.00239 -0.00124 0.00043
O16 -0.00050 0.00334 -0.00346
O17 -0.00408 -0.01074 -0.00516
O18 0.00208 -0.00438 -0.00078
O19 0.00096 -0.00026 -0.00124
O20 -0.00135 -0.00002 -0.00014
O21 -0.00289 0.00358 -0.00492
O22 -0.00404 -0.00045 -0.00183
O23 -0.00104 0.00052 -0.00057
O24 0.00069 -0.00249 -0.00385
O25 0.01084 -0.00545 0.00764
O26 -0.00920 0.00425 0.00226
O27 -0.21736 -0.05383 -0.04831
O28 0.00320 0.00122 0.00094
O29 0.01119 0.00276 0.00712
O30 0.00524 0.00056 0.00104
O31 0.00374 0.00032 0.00214
O32 0.00071 -0.00050 0.00956
O33 -0.00098 0.00164 0.00262
O34 0.00120 -0.00038 -0.00200
O35 -0.00093 -0.00037 0.00125
O36 0.00017 0.00088 0.00418
O37 0.00200 -0.00129 0.00166
O38 0.00468 -0.00281 0.00281
Zn1 0.00881 -0.00495 -0.00167
Zn2 -0.00195 0.01367 -0.00943
Sb1 -0.00875 0.00175 -0.01626
Sb2 -0.00169 -0.00066 0.00090
Sb3 0.00806 -0.00697 -0.00352
Sb4 -0.00038 0.00161 0.00045
Sb5 0.00053 -0.00133 -0.00196
Sb6 -0.00024 0.00122 0.00066
Sb7 -0.00707 0.00952 -0.00661
Sb8 0.00294 -0.00198 -0.00016
Sb9 -0.00539 0.00205 0.00139
Sb10 -0.00353 0.01128 0.02007
Sb11 -0.01098 -0.00026 -0.00332
Sb12 0.00053 0.00042 0.00186
Sb13 0.00441 -0.00108 0.00824
Sb14 -0.01787 -0.00383 -0.00264
Sb15 0.01155 -0.00083 -0.00288
Sb16 -0.00140 -0.00242 0.00062
Sb17 -0.00506 -0.00220 0.01286
Sb18 0.00446 0.00034 -0.00147
Sb19 -0.05641 0.01487 0.01979
Sb20 -0.00094 0.00137 -0.00158
Sb21 0.31926 0.03303 0.02934
Sb22 -0.00681 0.00069 -0.00244
Sb23 -0.01051 -0.00312 -0.00677
Sb24 -0.00196 -0.00016 0.00140

Sb21 moved by 0.00132 0.01494 0.00000; energy -184165.931805
O1 0.00243 -0.00030 0.00406
O2 0.00377 -0.00453 0.00013
O3 -0.00590 -0.00573 -0.00247
O4 0.00096 0.05296 -0.06720
O5 -0.00009 0.00160 -0.00070
O6 -0.00092 -0.00064 0.00125
O7 -0.00190 0.00516 -0.00352
O8 -0.00132 0.00069 -0.00218
O9 0.00893 0.00729 -0.00374
O10 -0.00072 0.00023 -0.00140
O11 0.00013 -0.00296 -0.00029
O12 -0.00335 -0.00388 -0.00490
O13 -0.00595 -0.00520 -0.00623
O14 -0.00504 0.12490 0.03448
O15 -0.00042 -0.00247 0.00131
O16 -0.00221 -0.00414 0.00600
O17 0.01398 -0.00535 -0.00655
O18 0.00503 -0.01398 -0.00173
O19 -0.00244 -0.00259 0.00015
O20 0.00044 -0.00128 0.00300
O21 -0.00333 -0.00287 0.00705
O22 0.00668 0.00083 0.00497
O23 -0.00033 0.00141 -0.00116
O24 0.00245 0.00038 -0.00240
O25 0.00048 0.00737 -0.00065
O26 0.00043 0.00546 -0.00401
O27 0.06344 0.03825 0.01779
O28 0.00038 0.00114 0.00066
O29 0.00020 0.00253 0.00214
O30 0.00285 -0.00181 0.00224
O31 0.00212 -0.00019 0.00474
O32 0.00000 0.00936 0.00064
O33 0.00009 0.00207 0.00097
O34 0.00294 -0.00613 0.00528
O35 0.00040 -0.00841 0.00251
O36 -0.00003 0.00046 0.00030
O37 -0.00001 0.00003 0.00310
O38 0.00672 -0.00231 0.00600
Zn1 -0.00079 0.02801 -0.01170
Zn2 -0.01492 0.02302 -0.02604
Sb1 -0.00662 -0.00610 0.00442
Sb2 0.00021 -0.00281 -0.00057
Sb3 0.01501 0.00932 0.01159
Sb4 -0.00046 0.00481 -0.00219
Sb5 0.00439 0.00837 0.00519
Sb6 0.00153 0.00059 0.00288
Sb7 -0.01231 0.00429 -0.00793
Sb8 0.00168 -0.00236 0.00260
Sb9 0.00204 0.01041 -0.00092
Sb10 -0.01801 0.01687 0.04077
Sb11 -0.00638 0.00042 -0.00096
Sb12 0.00191 0.00601 -0.00247
Sb13 -0.00011 0.00208 0.01477
Sb14 0.00302 -0.00903 0.00072
Sb15 0.00136 -0.00680 -0.00836
Sb16 0.00218 0.00690 -0.00319
Sb17 0.00276 0.00387 -0.02453
Sb18 -0.00180 0.00140 -0.00468
Sb19 -0.00277 -0.01854 -0.00528
Sb20 0.00140 0.00191 -0.00403
Sb21 -0.05772 -0.26756 0.02889
Sb22 -0.00431 0.00086 -0.00728
Sb23 -0.00282 -0.00387 -0.00018
Sb24 0.00064 0.00054 -0.00116

Sb21 moved by -0.00132 -0.01494 0.00000; energy -184165.931751
O1 -0.00136 0.00138 -0.00123
O2 -0.00452 0.00480 -0.00436
O3 0.00542 0.00741 0.00241
O4 0.00312 -0.05425 0.05874
O5 -0.00412 -0.00227 -0.00057
O6 0.00077 -0.00052 0.00073
O7 0.00222 -0.00464 0.00230
O8 -0.00159 -0.00049 0.00195
O9 -0.01037 -0.00631 -0.00110
O10 -0.00073 -0.00060 0.00292
O11 0.00034 0.00023 -0.00023
O12 0.00216 0.00388 0.00322
O13 0.00401 0.00513 0.00079
O14 0.00913 -0.13886 -0.03872
O15 0.00006 0.00092 -0.00067
O16 0.00068 0.00534 -0.00687
O17 -0.01103 0.00576 0.01080
O18 -0.00635 0.01184 -0.00128
O19 0.00137 0.00135 -0.00012
O20 -0.00200 0.00112 -0.00186
O21 0.00301 0.00304 -0.00578
O22 -0.00477 -0.00183 -0.00556
O23 -0.00023 -0.00087 -0.00021
O24 -0.00537 0.00019 0.00354
O25 0.00099 -0.00257 0.00155
O26 -0.00244 -0.00381 0.00583
O27 -0.06546 -0.03796 -0.01734
O28 0.00042 -0.00018 0.00040
O29 -0.00170 -0.00466 -0.00080
O30 0.00011 0.00092 -0.00095
O31 0.00184 0.00082 -0.00033
O32 -0.00008 -0.01066 0.00187
O33 -0.00039 -0.00159 -0.00051
O34 -0.00003 0.00424 -0.00627
O35 -0.00092 0.00957 -0.00307
O36 -0.00155 0.00045 -0.00142
O37 -0.00006 -0.00075 -0.00099
O38 -0.00676 0.00087 -0.00362
Zn1 0.00336 -0.02841 0.01231
Zn2 0.01490 -0.02198 0.02534
Sb1 0.00293 0.00904 0.00169
Sb2 0.00086 0.00105 -0.00391
Sb3 -0.01238 -0.00714 -0.00933
Sb4 0.00159 -0.00381 0.00454
Sb5 -0.00032 -0.00753 -0.00661
Sb6 0.00148 0.00079 -0.00233
Sb7 0.00761 -0.00374 0.00403
Sb8 0.00144 0.00036 -0.00097
Sb9 -0.00442 -0.00934 0.00281
Sb10 0.01746 -0.01996 -0.03360
Sb11 0.00517 0.00112 0.00155
Sb12 -0.00018 -0.00350 0.00379
Sb13 -0.00024 -0.00604 -0.01579
Sb14 -0.00011 0.00971 -0.00152
Sb15 -0.00052 0.00750 0.00325
Sb16 -0.00265 -0.00559 0.00203
Sb17 -0.00751 -0.00494 0.02862
Sb18 0.00425 -0.00077 0.00271
Sb19 0.00482 0.01612 0.00338
Sb20 0.00023 -0.00051 0.00050
Sb21 0.05763 0.27878 -0.01990
Sb22 -0.00087 -0.00231 0.00405
Sb23 0.00215 0.00466 0.00084
Sb24 -0.00053 -0.00004 -0.00067

Sb21 moved by 0.00378 0.00517 0.01356; energy -184165.931415
O1 0.00138 0.00072 0.00463
O2 -0.00373 0.00206 0.00030
O3 0.00189 0.00228 0.00541
O4 0.00468 -0.04423 0.15818
O5 -0.00749 -0.00007 0.00015
O6 -0.00046 -0.00156 -0.00095
O7 -0.00253 -0.00088 -0.00289
O8 -0.00100 -0.00070 -0.00438
O9 0.00605 0.00200 -0.00013
O10 -0.00159 -0.00057 -0.00234
O11 -0.00085 -0.00100 -0.00224
O12 -0.00289 -0.00132 -0.00402
O13 -0.00315 -0.00127 -0.00223
O14 -0.00144 0.08094 0.06190
O15 0.00000 -0.00203 0.00455
O16 -0.00049 0.00643 -0.00893
O17 0.01770 -0.00760 0.00563
O18 0.00309 -0.00843 -0.00009
O19 0.00136 0.00016 -0.00226
O20 -0.00154 0.00060 -0.00196
O21 0.00480 0.00605 0.00290
O22 -0.00139 0.00014 -0.00488
O23 -0.00066 -0.00129 -0.00213
O24 0.00515 -0.00063 -0.00181
O25 0.00183 0.00579 0.00218
O26 0.00508 -0.00465 -0.00770
O27 0.10203 0.03314 0.04939
O28 -0.00339 -0.00041 -0.00349
O29 0.00106 -0.00045 0.00379
O30 0.00307 -0.00116 0.00276
O31 0.00237 0.00057 0.00084
O32 -0.00626 0.00409 -0.00710
O33 -0.00175 -0.00267 -0.00618
O34 0.00096 0.00229 -0.00522
O35 0.00008 -0.00270 0.00284
O36 -0.00233 0.00070 -0.00585
O37 -0.00253 0.00300 -0.00245
O38 0.00074 0.00039 0.00627
Zn1 0.00260 -0.01635 -0.00430
Zn2 -0.00290 -0.00689 -0.01954
Sb1 0.01242 0.00105 0.01479
Sb2 0.00020 0.00118 0.00216
Sb3 0.00888 0.00887 0.00608
Sb4 0.00311 0.00017 0.00271
Sb5 0.00326 0.00680 -0.00570
Sb6 0.00174 0.00092 0.00486
Sb7 -0.00755 0.00192 -0.01251
Sb8 0.00215 0.00202 0.00691
Sb9 -0.00285 0.00408 -0.00110
Sb10 -0.01064 0.02058 0.02108
Sb11 -0.00325 0.00182 -0.00507
Sb12 0.00024 -0.00217 0.00651
Sb13 -0.00685 0.01497 0.01012
Sb14 -0.00008 -0.00274 -0.00424
Sb15 -0.00531 -0.00914 0.01557
Sb16 -0.00292 -0.00180 -0.00108
Sb17 -0.00549 -0.00521 0.02442
Sb18 0.00295 0.00008 0.00437
Sb19 -0.01069 -0.01194 -0.01252
Sb20 0.00135 0.00023 0.00188
Sb21 -0.11166 -0.07680 -0.29864
Sb22 -0.00207 -0.00230 -0.00287
Sb23 0.01528 0.00319 0.01067
Sb24 0.00020 -0.00031 0.00293

Sb21 moved by -0.00378 -0.00517 -0.01356; energy -184165.931359
O1 -0.00031 0.00036 -0.00182
O2 0.00290 -0.00176 -0.00458
O3 -0.00226 -0.00054 -0.00542
O4 0.00018 0.04748 -0.17105
O5 0.00340 -0.00061 -0.00148
O6 0.00031 0.00039 0.00292
O7 0.00290 0.00148 0.00167
O8 -0.00190 0.00087 0.00408
O9 -0.00735 -0.00101 -0.00478
O10 0.00014 0.00019 0.00382
O11 0.00129 -0.00172 0.00168
O12 0.00167 0.00132 0.00228
O13 0.00118 0.00120 -0.00323
O14 0.00414 -0.08767 -0.06267
O15 -0.00033 0.00047 -0.00387
O16 -0.00103 -0.00519 0.00793
O17 -0.01475 0.00800 -0.00100
O18 -0.00438 0.00630 -0.00293
O19 -0.00240 -0.00139 0.00225
O20 0.00001 -0.00075 0.00311
O21 -0.00508 -0.00578 -0.00145
O22 0.00326 -0.00116 0.00428
O23 0.00009 0.00182 0.00078
O24 -0.00804 0.00117 0.00298
O25 -0.00036 -0.00104 -0.00124
O26 -0.00694 0.00602 0.00927
O27 -0.10654 -0.03377 -0.04818
O28 0.00415 0.00137 0.00449
O29 -0.00253 -0.00165 -0.00240
O30 -0.00009 0.00027 -0.00144
O31 0.00159 0.00006 0.00359
O32 0.00595 -0.00510 0.00923
O33 0.00141 0.00312 0.00655
O34 0.00194 -0.00416 0.00418
O35 -0.00059 0.00382 -0.00333
O36 0.00076 0.00020 0.00475
O37 0.00241 -0.00366 0.00452
O38 -0.00073 -0.00182 -0.00380
Zn1 0.00005 0.01551 0.00533
Zn2 0.00250 0.00832 0.01826
Sb1 -0.01639 0.00194 -0.00890
Sb2 0.00087 -0.00290 -0.00660
Sb3 -0.00617 -0.00678 -0.00367
Sb4 -0.00195 0.00082 -0.00026
Sb5 0.00073 -0.00598 0.00409
Sb6 0.00126 0.00044 -0.00425
Sb7 0.00294 -0.00139 0.00862
Sb8 0.00097 -0.00398 -0.00523
Sb9 0.00036 -0.00303 0.00303
Sb10 0.01014 -0.02368 -0.01355
Sb11 0.00197 -0.00028 0.00561
Sb12 0.00148 0.00463 -0.00510
Sb13 0.00634 -0.01845 -0.01136
Sb14 0.00286 0.00342 0.00347
Sb15 0.00596 0.00948 -0.02033
Sb16 0.00246 0.00312 -0.00012
Sb17 0.00082 0.00423 -0.02030
Sb18 -0.00051 0.00056 -0.00635
Sb19 0.01265 0.00963 0.01043
Sb20 0.00025 0.00118 -0.00541
Sb21 0.11514 0.07677 0.30787
Sb22 -0.00311 0.00081 -0.00044
Sb23 -0.01563 -0.00233 -0.00989
Sb24 -0.00009 0.00080 -0.00470

Sb22 moved by 0.01500 0.00000 0.00001; energy -184165.931758
O1 0.00266 0.00031 0.00215
O2 -0.00121 0.00013 -0.00188
O3 -0.00137 0.00076 -0.00239
O4 0.00121 -0.00074 -0.00281
O5 -0.00114 0.00071 -0.00360
O6 0.00477 0.01017 -0.00199
O7 -0.00052 0.00072 -0.00021
O8 -0.00306 0.00051 -0.00025
O9 0.00345 0.00092 -0.00764
O10 0.00170 -0.00015 0.00120
O11 0.00071 -0.00160 0.00005
O12 -0.00103 -0.00016 -0.00057
O13 -0.00259 -0.00025 -0.00264
O14 -0.00185 0.00139 -0.00236
O15 0.00005 -0.00400 -0.00371
O16 -0.00107 -0.00044 0.00146
O17 0.00033 0.00110 0.00292
O18 0.00093 -0.00124 -0.00406
O19 0.00240 0.00012 0.00081
O20 -0.01992 0.00218 -0.00765
O21 -0.01247 -0.01167 -0.00304
O22 -0.00113 -0.00060 -0.00078
O23 -0.00167 0.00133 0.00000
O24 0.00026 0.00208 0.00034
O25 0.00248 0.00373 0.00211
O26 -0.00247 0.00287 0.00058
O27 -0.00302 -0.00043 0.00105
O28 0.00594 0.00595 0.00396
O29 0.00458 0.00079 0.00311
O30 0.11344 0.04072 -0.05521
O31 0.06215 0.01474 0.02006
O32 -0.00992 0.00551 0.00443
O33 -0.00321 0.00158 0.00462
O34 0.00524 -0.00302 0.00514
O35 -0.01031 -0.00373 0.00011
O36 -0.00911 0.00348 -0.00301
O37 0.02381 -0.00381 0.00175
O38 0.03082 -0.00122 -0.01511
Zn1 0.00320 -0.00041 0.00011
Zn2 0.02428 -0.00223 0.00724
Sb1 0.00002 0.00066 0.00517
Sb2 -0.01173 -0.00666 -0.00358
Sb3 0.00395 0.00088 0.00049
Sb4 0.00078 0.00175 0.00247
Sb5 0.00603 0.00585 0.00200
Sb6 0.00155 -0.00119 0.00054
Sb7 -0.00522 -0.00100 -0.00486
Sb8 0.00345 -0.00293 -0.00060
Sb9 -0.00291 0.00126 0.00442
Sb10 0.00097 -0.00117 0.00609
Sb11 -0.04949 0.00660 -0.00085
Sb12 0.00176 -0.00059 -0.00970
Sb13 0.00110 -0.00680 -0.00108
Sb14 -0.00259 -0.00235 0.00135
Sb15 0.01435 0.00383 -0.00189
Sb16 0.07726 -0.00321 -0.01297
Sb17 -0.00179 0.00152 0.00047
Sb18 0.01437 0.00041 -0.00139
Sb19 0.00054 0.00214 -0.00438
Sb20 0.02179 -0.01431 0.03018
Sb21 0.00541 -0.00227 0.00044
Sb22 -0.27926 -0.03209 0.04858
Sb23 0.00231 -0.01951 -0.00402
Sb24 -0.01002 0.00305 -0.00123

Sb22 moved by -0.01500 0.00000 -0.00001; energy -184165.931896
O1 -0.00162 0.00077 0.00064
O2 0.00043 0.00015 -0.00242
O3 0.00096 0.00095 0.00239
O4 0.00252 -0.00099 -0.00210
O5 -0.00301 -0.00138 0.00229
O6 -0.00488 -0.01122 0.00396
O7 0.00084 -0.00012 -0.00100
O8 0.00015 -0.00032 0.00000
O9 -0.00485 0.00019 0.00273
O10 -0.00310 -0.00023 0.00033
O11 -0.00024 -0.00113 -0.00059
O12 -0.00017 0.00015 -0.00114
O13 0.00067 0.00021 -0.00276
O14 0.00354 -0.00341 0.00270
O15 -0.00042 0.00245 0.00439
O16 -0.00045 0.00150 -0.00224
O17 0.00246 -0.00070 0.00153
O18 -0.00230 -0.00087 0.00104
O19 -0.00345 -0.00135 -0.00073
O20 0.01840 -0.00233 0.00874
O21 0.01204 0.01177 0.00434
O22 0.00302 -0.00038 0.00021
O23 0.00112 -0.00071 -0.00137
O24 -0.00317 -0.00154 0.00085
O25 -0.00101 0.00095 -0.00119
O26 0.00047 -0.00140 0.00121
O27 0.00190 0.00016 -0.00045
O28 -0.00506 -0.00487 -0.00290
O29 -0.00595 -0.00284 -0.00175
O30 -0.10485 -0.03909 0.05081
O31 -0.05272 -0.01444 -0.01233
O32 0.00973 -0.00683 -0.00213
O33 0.00282 -0.00108 -0.00412
O34 -0.00235 0.00102 -0.00598
O35 0.00978 0.00499 -0.00058
O36 0.00750 -0.00254 0.00188
O37 -0.02379 0.00280 0.00020
O38 -0.03155 0.00027 0.01638
Zn1 -0.00060 -0.00023 0.00082
Zn2 -0.02468 0.00371 -0.00855
Sb1 -0.00383 0.00224 0.00081
Sb2 0.01267 0.00492 -0.00102
Sb3 -0.00126 0.00128 0.00186
Sb4 0.00037 -0.00074 -0.00006
Sb5 -0.00201 -0.00521 -0.00361
Sb6 0.00146 0.00254 0.00003
Sb7 0.00064 0.00158 0.00109
Sb8 -0.00032 0.00087 0.00221
Sb9 0.00049 -0.00019 -0.00251
Sb10 -0.00162 -0.00173 0.00134
Sb11 0.04801 -0.00521 0.00164
Sb12 0.00007 0.00312 0.01084
Sb13 -0.00151 0.00291 -0.00023
Sb14 0.00551 0.00303 -0.00214
Sb15 -0.01351 -0.00310 -0.00305
Sb16 -0.07608 0.00434 0.01134
Sb17 -0.00286 -0.00243 0.00331
Sb18 -0.01191 0.00016 -0.00056
Sb19 0.00116 -0.00423 0.00266
Sb20 -0.01996 0.01562 -0.03338
Sb21 -0.00301 0.00193 0.00003
Sb22 0.26203 0.02861 -0.04788
Sb23 -0.00263 0.02018 0.00479
Sb24 0.00995 -0.00258 -0.00064

Sb22 moved by 0.00132 0.01494 0.00000; energy -184165.931586
O1 0.00028 0.00066 -0.00135
O2 0.00071 -0.00037 -0.00470
O3 -0.00101 0.00049 -0.00193
O4 0.00167 -0.00099 -0.00068
O5 -0.00299 -0.00086 0.00124
O6 0.00021 -0.00253 0.00189
O7 0.00023 -0.00075 -0.00060
O8 -0.00056 -0.00065 -0.00030
O9 0.00031 -0.00085 -0.00202
O10 0.00091 -0.00867 -0.00003
O11 -0.00138 -0.00119 -0.00263
O12 -0.00062 0.00055 -0.00109
O13 -0.00117 -0.00014 -0.00284
O14 0.00159 -0.00137 0.00110
O15 -0.00207 -0.00264 -0.00453
O16 -0.00423 0.00680 -0.00308
O17 0.00205 -0.00284 0.00269
O18 0.00015 0.00117 -0.00024
O19 -0.00028 -0.00032 -0.00445
O20 0.00328 -0.00234 -0.00084
O21 0.00323 0.00495 0.00202
O22 0.00189 -0.00121 0.00182
O23 -0.00070 -0.00347 0.00078
O24 0.00129 -0.00372 0.00089
O25 0.00013 -0.00115 0.00101
O26 -0.00040 -0.00205 0.00148
O27 -0.00058 -0.00019 0.00111
O28 -0.00390 -0.00672 -0.00296
O29 -0.00163 -0.00258 0.00153
O30 0.04541 0.05120 -0.03902
O31 0.03370 0.01688 0.00971
O32 0.00895 -0.00020 0.00293
O33 0.00539 -0.00419 -0.00698
O34 -0.00039 0.00831 0.00976
O35 -0.00410 0.00016 -0.00301
O36 0.00040 -0.00129 0.00195
O37 -0.00656 0.14483 0.04495
O38 -0.00577 0.03791 -0.02819
Zn1 0.00082 0.00056 0.00141
Zn2 -0.00376 -0.00606 0.00043
Sb1 -0.00192 0.00264 0.00024
Sb2 -0.00111 0.01562 -0.00813
Sb3 0.00131 0.00076 0.00102
Sb4 0.00093 -0.00162 0.00321
Sb5 0.00690 0.00618 0.00155
Sb6 0.00124 0.00184 -0.00034
Sb7 -0.00423 0.00534 0.00259
Sb8 0.00117 0.00506 0.00336
Sb9 -0.00064 -0.00155 0.00514
Sb10 -0.00037 -0.00126 0.00297
Sb11 -0.00019 0.00036 -0.01350
Sb12 -0.00191 -0.01241 0.02466
Sb13 -0.00363 0.00168 -0.00039
Sb14 0.00213 0.00250 -0.00269
Sb15 -0.00583 -0.00120 -0.00218
Sb16 -0.00534 -0.00841 0.01310
Sb17 -0.00104 -0.00063 -0.00340
Sb18 0.00304 0.00354 -0.00415
Sb19 0.00381 0.00275 -0.00270
Sb20 -0.00485 0.00496 -0.01068
Sb21 0.00015 0.00133 -0.00171
Sb22 -0.05564 -0.29994 0.00307
Sb23 -0.01687 0.04128 -0.00130
Sb24 0.01235 0.01602 0.01299

Sb22 moved by -0.00132 -0.01494 0.00000; energy -184165.931671
O1 0.00077 0.00042 0.00417
O2 -0.00151 0.00065 0.00046
O3 0.00061 0.00121 0.00189
O4 0.00208 -0.00073 -0.00426
O5 -0.00118 0.00019 -0.00250
O6 -0.00044 0.00128 0.00011
O7 0.00009 0.00135 -0.00063
O8 -0.00233 0.00083 0.00006
O9 -0.00175 0.00199 -0.00288
O10 -0.00239 0.00827 0.00150
O11 0.00181 -0.00153 0.00206
O12 -0.00060 -0.00057 -0.00065
O13 -0.00073 0.00011 -0.00258
O14 0.00012 -0.00062 -0.00079
O15 0.00176 0.00109 0.00521
O16 0.00270 -0.00568 0.00223
O17 0.00070 0.00327 0.00175
O18 -0.00152 -0.00329 -0.00277
O19 -0.00076 -0.00092 0.00447
O20 -0.00464 0.00215 0.00207
O21 -0.00348 -0.00464 -0.00063
O22 0.00008 0.00021 -0.00233
O23 0.00016 0.00399 -0.00213
O24 -0.00432 0.00429 0.00029
O25 0.00134 0.00585 -0.00008
O26 -0.00164 0.00359 0.00029
O27 -0.00055 -0.00006 -0.00050
O28 0.00474 0.00780 0.00400
O29 0.00024 0.00055 -0.00016
O30 -0.04138 -0.05215 0.03933
O31 -0.03005 -0.01659 -0.00526
O32 -0.00907 -0.00089 -0.00061
O33 -0.00566 0.00469 0.00737
O34 0.00331 -0.01036 -0.01069
O35 0.00364 0.00092 0.00249
O36 -0.00192 0.00216 -0.00299
O37 0.00451 -0.13445 -0.03724
O38 0.00537 -0.03923 0.02986
Zn1 0.00179 -0.00120 -0.00046
Zn2 0.00357 0.00738 -0.00140
Sb1 -0.00192 0.00027 0.00566
Sb2 0.00229 -0.01745 0.00372
Sb3 0.00137 0.00142 0.00137
Sb4 0.00022 0.00262 -0.00082
Sb5 -0.00297 -0.00538 -0.00305
Sb6 0.00182 -0.00045 0.00094
Sb7 -0.00032 -0.00480 -0.00642
Sb8 0.00192 -0.00704 -0.00172
Sb9 -0.00182 0.00265 -0.00322
Sb10 -0.00030 -0.00163 0.00447
Sb11 -0.00097 0.00086 0.01428
Sb12 0.00358 0.01486 -0.02329
Sb13 0.00332 -0.00553 -0.00091
Sb14 0.00080 -0.00184 0.00184
Sb15 0.00661 0.00175 -0.00289
Sb16 0.00445 0.00974 -0.01429
Sb17 -0.00365 -0.00036 0.00722
Sb18 -0.00067 -0.00283 0.00209
Sb19 -0.00204 -0.00488 0.00096
Sb20 0.00636 -0.00341 0.00691
Sb21 0.00225 -0.00172 0.00219
Sb22 0.05246 0.28702 -0.01062
Sb23 0.01584 -0.03983 0.00211
Sb24 -0.01214 -0.01541 -0.01465

Sb22 moved by 0.00378 0.00517 0.01356; energy -184165.932151
O1 0.00168 -0.00055 -0.00285
O2 0.00146 -0.00104 -0.00714
O3 -0.00223 -0.00041 -0.00247
O4 0.00369 0.00067 -0.00858
O5 0.00107 0.00090 -0.00550
O6 0.00050 0.00574 -0.00157
O7 0.00011 0.00254 -0.00323
O8 0.00021 0.00006 -0.00099
O9 -0.00484 0.00943 -0.01183
O10 -0.00180 -0.00558 -0.00312
O11 -0.00247 -0.00120 -0.00393
O12 -0.00160 -0.00103 -0.00435
O13 -0.00056 -0.00123 -0.00559
O14 -0.00336 0.00315 -0.00306
O15 -0.00289 -0.00584 -0.00356
O16 -0.00065 0.00235 -0.01108
O17 0.00452 -0.00095 0.00493
O18 -0.00321 -0.00261 -0.00716
O19 -0.00275 -0.00351 -0.00313
O20 -0.01284 0.00312 0.00448
O21 0.00047 -0.00071 0.00533
O22 0.00411 0.00171 -0.00282
O23 -0.00029 0.00141 0.00056
O24 -0.00421 0.00124 0.00453
O25 0.00158 0.00140 0.00022
O26 -0.00045 -0.00125 0.00311
O27 0.00046 0.00074 0.00017
O28 0.00096 -0.00488 0.00194
O29 0.00230 0.01114 0.00053
O30 -0.00225 -0.00906 0.05217
O31 0.02758 0.01189 0.03882
O32 0.00176 0.00538 0.01029
O33 0.00352 -0.00200 -0.00031
O34 0.00878 0.00684 -0.01440
O35 -0.00690 -0.00530 0.00225
O36 -0.00469 0.00237 -0.00351
O37 0.00315 0.08820 0.06135
O38 0.01169 -0.00376 0.01332
Zn1 0.00056 0.00105 0.00455
Zn2 0.02757 -0.00397 -0.00155
Sb1 -0.00489 -0.00043 0.00856
Sb2 -0.00143 -0.00406 -0.00577
Sb3 0.00071 0.00102 0.00688
Sb4 0.00082 0.00121 0.00753
Sb5 0.00694 0.00778 -0.00118
Sb6 0.00437 0.00026 0.00611
Sb7 -0.00713 0.00585 0.00231
Sb8 -0.00035 0.00072 0.00340
Sb9 0.00020 0.00344 0.00766
Sb10 0.00441 -0.00125 0.01029
Sb11 -0.01957 -0.01875 0.05914
Sb12 -0.00730 0.00992 0.02413
Sb13 0.00099 -0.00140 -0.00490
Sb14 0.00097 -0.00703 0.00504
Sb15 0.00088 0.00043 -0.00596
Sb16 0.00123 0.00613 -0.04266
Sb17 -0.00597 -0.00974 0.01713
Sb18 0.00189 -0.00158 -0.00218
Sb19 -0.00489 -0.00516 -0.00641
Sb20 0.02018 -0.00935 0.02114
Sb21 0.00249 -0.00532 0.00020
Sb22 -0.03799 -0.11081 -0.19667
Sb23 -0.01559 0.01388 -0.02014
Sb24 0.00927 0.01770 0.00948

Sb22 moved by -0.00378 -0.00517 -0.01356; energy -184165.932240
O1 -0.00065 0.00163 0.00565
O2 -0.00225 0.00133 0.00288
O3 0.00184 0.00212 0.00242
O4 0.00008 -0.00239 0.00358
O5 -0.00524 -0.00158 0.00423
O6 -0.00067 -0.00691 0.00358
O7 0.00022 -0.00195 0.00202
O8 -0.00312 0.00012 0.00077
O9 0.00343 -0.00835 0.00694
O10 0.00038 0.00515 0.00465
O11 0.00291 -0.00154 0.00339
O12 0.00040 0.00101 0.00263
O13 -0.00134 0.00118 0.00017
O14 0.00509 -0.00517 0.00337
O15 0.00259 0.00436 0.00420
O16 -0.00085 -0.00129 0.01016
O17 -0.00177 0.00139 -0.00052
O18 0.00185 0.00050 0.00417
O19 0.00164 0.00221 0.00319
O20 0.01145 -0.00330 -0.00322
O21 -0.00072 0.00100 -0.00395
O22 -0.00208 -0.00268 0.00232
O23 -0.00026 -0.00086 -0.00191
O24 0.00123 -0.00070 -0.00334
O25 -0.00013 0.00331 0.00067
O26 -0.00157 0.00276 -0.00134
O27 -0.00157 -0.00100 0.00042
O28 -0.00008 0.00592 -0.00086
O29 -0.00374 -0.01324 0.00077
O30 0.00599 0.00865 -0.05117
O31 -0.02077 -0.01157 -0.03274
O32 -0.00191 -0.00655 -0.00803
O33 -0.00383 0.00251 0.00078
O34 -0.00564 -0.00863 0.01337
O35 0.00646 0.00645 -0.00281
O36 0.00315 -0.00149 0.00247
O37 -0.00447 -0.08291 -0.05714
O38 -0.01317 0.00366 -0.01345
Zn1 0.00203 -0.00169 -0.00358
Zn2 -0.02806 0.00539 0.00053
Sb1 0.00104 0.00334 -0.00264
Sb2 0.00248 0.00235 0.00119
Sb3 0.00196 0.00116 -0.00452
Sb4 0.00033 -0.00021 -0.00514
Sb5 -0.00302 -0.00704 -0.00027
Sb6 -0.00134 0.00113 -0.00556
Sb7 0.00262 -0.00534 -0.00610
Sb8 0.00346 -0.00273 -0.00181
Sb9 -0.00265 -0.00238 -0.00577
Sb10 -0.00509 -0.00164 -0.00286
Sb11 0.01863 0.02060 -0.05911
Sb12 0.00884 -0.00710 -0.02265
Sb13 -0.00137 -0.00244 0.00362
Sb14 0.00199 0.00773 -0.00586
Sb15 -0.00010 0.00015 0.00089
Sb16 -0.00204 -0.00481 0.04131
Sb17 0.00122 0.00862 -0.01307
Sb18 0.00046 0.00225 0.00009
Sb19 0.00663 0.00301 0.00477
Sb20 -0.01846 0.01079 -0.02479
Sb21 -0.00012 0.00496 0.00033
Sb22 0.03179 0.10087 0.19310
Sb23 0.01499 -0.01316 0.02086
Sb24 -0.00912 -0.01701 -0.01130

Sb23 moved by 0.01500 0.00000 0.00001; energy -184165.932050
O1 0.00051 0.00062 0.00131
O2 -0.00107 0.00018 -0.00181
O3 0.00036 0.00100 -0.00179
O4 0.00265 0.00098 -0.01078
O5 -0.00363 -0.00030 -0.00011
O6 -0.00817 -0.00440 -0.00192
O7 -0.00167 0.00142 0.00249
O8 -0.01148 0.00210 0.00587
O9 0.00100 0.00105 -0.00181
O10 -0.01243 -0.00550 -0.00956
O11 -0.00524 -0.00124 -0.00419
O12 -0.00312 -0.00044 -0.00137
O13 -0.00044 -0.00075 -0.00262
O14 0.00078 -0.00156 -0.00698
O15 0.00162 -0.00027 -0.00126
O16 0.00000 0.00249 -0.00293
O17 -0.00366 -0.00024 0.00139
O18 0.00032 -0.00177 -0.00152
O19 0.00623 0.00493 -0.00849
O20 -0.00421 -0.00101 0.00185
O21 -0.01521 -0.00872 -0.00486
O22 0.00356 0.00092 0.00129
O23 0.00048 0.01022 -0.00220
O24 -0.01303 -0.00082 0.00466
O25 0.00022 0.00072 0.00215
O26 -0.01409 0.01252 -0.00389
O27 -0.00801 0.00039 0.00343
O28 0.01659 0.00507 0.00986
O29 0.00086 -0.00203 0.00101
O30 -0.00383 0.00129 0.00427
O31 -0.00337 0.00185 0.00319
O32 0.01303 0.00559 -0.00521
O33 0.09454 -0.02461 -0.06639
O34 0.00373 0.00188 -0.00543
O35 0.00024 -0.00635 -0.00127
O36 -0.00373 0.00125 0.00069
O37 0.03746 -0.02841 0.02246
O38 0.00858 -0.00155 0.00383
Zn1 0.00181 -0.00143 0.00148
Zn2 -0.00435 0.01594 0.01500
Sb1 0.00005 -0.00007 0.00196
Sb2 0.01980 0.01921 0.00387
Sb3 0.00279 0.00256 0.00093
Sb4 0.00245 -0.00024 0.00138
Sb5 -0.00059 0.00013 0.00254
Sb6 0.01281 0.00113 0.00074
Sb7 -0.00049 0.00112 -0.00259
Sb8 0.00221 -0.02096 -0.02270
Sb9 -0.00206 0.00122 0.00335
Sb10 -0.00347 -0.00027 0.00664
Sb11 -0.00228 -0.00134 -0.00357
Sb12 -0.01359 -0.00253 0.01083
Sb13 0.01207 -0.01099 0.00061
Sb14 0.00022 0.00032 -0.00287
Sb15 0.06079 0.00864 -0.01866
Sb16 0.01066 0.00566 -0.00161
Sb17 -0.00645 -0.00283 0.00724
Sb18 0.00146 -0.00160 -0.00425
Sb19 0.01382 -0.00001 -0.00712
Sb20 0.00703 0.00212 -0.00186
Sb21 0.01139 -0.00358 0.01574
Sb22 -0.00020 -0.01733 -0.01285
Sb23 -0.23965 0.05170 0.04774
Sb24 0.03743 -0.01312 0.03459

Sb23 moved by -0.01500 0.00000 -0.00001; energy -184165.932031
O1 0.00055 0.00046 0.00148
O2 0.00028 0.00009 -0.00246
O3 -0.00077 0.00071 0.00171
O4 0.00110 -0.00274 0.00592
O5 -0.00055 -0.00036 -0.00115
O6 0.00804 0.00325 0.00393
O7 0.00200 -0.00082 -0.00369
O8 0.00848 -0.00190 -0.00607
O9 -0.00241 0.00003 -0.00305
O10 0.01112 0.00511 0.01118
O11 0.00569 -0.00152 0.00363
O12 0.00193 0.00042 -0.00034
O13 -0.00148 0.00072 -0.00278
O14 0.00095 -0.00044 0.00735
O15 -0.00195 -0.00129 0.00187
O16 -0.00153 -0.00142 0.00212
O17 0.00642 0.00060 0.00306
O18 -0.00168 -0.00030 -0.00148
O19 -0.00725 -0.00616 0.00852
O20 0.00268 0.00086 -0.00069
O21 0.01486 0.00900 0.00624
O22 -0.00161 -0.00191 -0.00181
O23 -0.00105 -0.00965 0.00083
O24 0.01010 0.00133 -0.00354
O25 0.00126 0.00391 -0.00118
O26 0.01213 -0.01108 0.00564
O27 0.00683 -0.00066 -0.00280
O28 -0.01355 -0.00267 -0.00660
O29 -0.00218 -0.00003 0.00033
O30 0.00686 -0.00212 -0.00301
O31 0.00740 -0.00125 0.00125
O32 -0.01594 -0.00876 0.00732
O33 -0.09973 0.02777 0.07292
O34 -0.00081 -0.00388 0.00455
O35 -0.00076 0.00754 0.00075
O36 0.00217 -0.00035 -0.00175
O37 -0.03728 0.02617 -0.01943
O38 -0.00858 0.00004 -0.00151
Zn1 0.00081 0.00081 -0.00054
Zn2 0.00409 -0.01475 -0.01614
Sb1 -0.00387 0.00298 0.00394
Sb2 -0.01881 -0.02100 -0.00833
Sb3 -0.00011 -0.00040 0.00141
Sb4 -0.00130 0.00125 0.00102
Sb5 0.00460 0.00065 -0.00401
Sb6 -0.00982 0.00028 -0.00020
Sb7 -0.00408 -0.00052 -0.00122
Sb8 0.00090 0.01894 0.02439
Sb9 -0.00040 -0.00017 -0.00139
Sb10 0.00281 -0.00264 0.00076
Sb11 0.00098 0.00276 0.00424
Sb12 0.01534 0.00510 -0.00974
Sb13 -0.01246 0.00725 -0.00188
Sb14 0.00272 0.00036 0.00204
Sb15 -0.06082 -0.00840 0.01394
Sb16 -0.01116 -0.00438 0.00044
Sb17 0.00178 0.00188 -0.00347
Sb18 0.00098 0.00224 0.00222
Sb19 -0.01206 -0.00207 0.00530
Sb20 -0.00544 -0.00071 -0.00171
Sb21 -0.00904 0.00323 -0.01536
Sb22 -0.00514 0.01594 0.00968
Sb23 0.24475 -0.05101 -0.05669
Sb24 -0.03703 0.01364 -0.03596

Sb23 moved by 0.00132 0.01494 0.00000; energy -184165.932291
O1 0.00015 0.00042 0.00109
O2 -0.00056 0.00013 -0.00224
O3 -0.00005 -0.00055 0.00293
O4 0.00156 -0.00052 -0.00453
O5 -0.00232 -0.00028 -0.00062
O6 -0.00490 -0.00469 -0.00091
O7 0.00027 0.00009 -0.00293
O8 0.00443 0.00025 -0.00133
O9 -0.00136 0.00346 -0.00443
O10 -0.00985 0.00159 -0.00508
O11 -0.00171 0.00009 -0.00187
O12 -0.00190 0.00088 -0.00259
O13 -0.00128 -0.00016 -0.00383
O14 -0.00043 0.00092 -0.00428
O15 -0.00148 -0.00342 0.00155
O16 0.00072 -0.00253 0.00345
O17 0.00091 0.00044 0.00362
O18 -0.00116 -0.00267 -0.00295
O19 0.00644 0.00647 -0.00280
O20 0.00131 -0.00138 0.00334
O21 -0.00555 -0.00184 0.00294
O22 -0.00033 -0.00251 -0.00064
O23 0.00131 -0.00786 -0.00158
O24 -0.00629 -0.00113 0.00289
O25 0.00051 0.00202 0.00101
O26 -0.00338 0.00961 -0.00009
O27 -0.00307 0.00050 0.00242
O28 -0.00818 0.03100 -0.00023
O29 -0.00098 0.00364 0.00342
O30 0.00918 -0.00259 -0.00413
O31 0.00949 -0.00239 0.00704
O32 0.00363 0.03092 -0.00140
O33 -0.01104 0.03290 0.01802
O34 0.00092 -0.00391 0.00416
O35 -0.00095 -0.00914 -0.00007
O36 -0.00038 -0.00113 -0.00042
O37 -0.02634 0.09255 -0.04562
O38 0.00565 -0.00495 -0.01027
Zn1 0.00136 -0.00124 -0.00093
Zn2 0.00688 0.01373 0.01154
Sb1 -0.00141 0.00221 0.00307
Sb2 0.01471 0.01667 0.00418
Sb3 0.00174 0.00072 0.00401
Sb4 0.00158 -0.00085 0.00179
Sb5 0.00173 0.01154 -0.00470
Sb6 0.00332 -0.00060 0.00498
Sb7 -0.00188 0.00264 -0.00206
Sb8 -0.00991 0.01134 0.01942
Sb9 -0.00065 0.00216 0.00035
Sb10 0.00003 -0.00058 0.00671
Sb11 -0.00527 -0.00370 0.01227
Sb12 -0.00047 0.00261 -0.02306
Sb13 -0.00087 -0.00387 -0.00364
Sb14 0.00115 -0.00238 -0.00273
Sb15 0.02040 -0.01893 -0.02561
Sb16 -0.00534 0.00433 -0.00219
Sb17 -0.00192 0.00254 0.00199
Sb18 0.00116 0.00787 -0.00125
Sb19 0.00437 -0.00420 -0.00462
Sb20 -0.00037 0.00503 -0.00643
Sb21 0.00559 -0.00504 0.00546
Sb22 -0.02192 0.03980 0.00176
Sb23 0.02814 -0.21105 0.04225
Sb24 0.00486 -0.03500 0.00436

Sb23 moved by -0.00132 -0.01494 0.00000; energy -184165.932240
O1 0.00087 0.00066 0.00171
O2 -0.00023 0.00016 -0.00202
O3 -0.00035 0.00223 -0.00292
O4 0.00219 -0.00121 -0.00040
O5 -0.00188 -0.00038 -0.00064
O6 0.00479 0.00356 0.00293
O7 0.00005 0.00050 0.00177
O8 -0.00745 -0.00003 0.00116
O9 -0.00004 -0.00243 -0.00041
O10 0.00852 -0.00193 0.00671
O11 0.00217 -0.00285 0.00135
O12 0.00071 -0.00091 0.00090
O13 -0.00063 0.00012 -0.00155
O14 0.00218 -0.00297 0.00463
O15 0.00111 0.00186 -0.00087
O16 -0.00224 0.00363 -0.00429
O17 0.00186 -0.00001 0.00080
O18 -0.00019 0.00058 -0.00001
O19 -0.00755 -0.00774 0.00288
O20 -0.00285 0.00122 -0.00219
O21 0.00516 0.00202 -0.00165
O22 0.00228 0.00154 0.00012
O23 -0.00184 0.00847 0.00013
O24 0.00334 0.00171 -0.00174
O25 0.00093 0.00267 -0.00011
O26 0.00133 -0.00810 0.00184
O27 0.00197 -0.00076 -0.00184
O28 0.01012 -0.02919 0.00226
O29 -0.00042 -0.00574 -0.00210
O30 -0.00630 0.00174 0.00543
O31 -0.00557 0.00300 -0.00265
O32 -0.00574 -0.03369 0.00341
O33 0.01064 -0.03280 -0.01740
O34 0.00201 0.00192 -0.00509
O35 0.00047 0.01025 -0.00045
O36 -0.00118 0.00204 -0.00065
O37 0.02991 -0.09962 0.05197
O38 -0.00578 0.00342 0.01280
Zn1 0.00122 0.00059 0.00186
Zn2 -0.00737 -0.01248 -0.01268
Sb1 -0.00240 0.00068 0.00285
Sb2 -0.01370 -0.01857 -0.00868
Sb3 0.00095 0.00146 -0.00171
Sb4 -0.00044 0.00187 0.00057
Sb5 0.00226 -0.01064 0.00315
Sb6 -0.00031 0.00200 -0.00448
Sb7 -0.00265 -0.00211 -0.00174
Sb8 0.01298 -0.01362 -0.01781
Sb9 -0.00176 -0.00110 0.00155
Sb10 -0.00072 -0.00231 0.00068
Sb11 0.00412 0.00524 -0.01178
Sb12 0.00223 -0.00004 0.02442
Sb13 0.00050 -0.00005 0.00238
Sb14 0.00183 0.00307 0.00191
Sb15 -0.01963 0.01977 0.02076
Sb16 0.00494 -0.00300 0.00102
Sb17 -0.00278 -0.00352 0.00182
Sb18 0.00126 -0.00724 -0.00075
Sb19 -0.00265 0.00209 0.00300
Sb20 0.00198 -0.00364 0.00288
Sb21 -0.00319 0.00471 -0.00492
Sb22 0.01719 -0.04188 -0.00477
Sb23 -0.03147 0.22014 -0.04712
Sb24 -0.00481 0.03562 -0.00627

Sb23 moved by 0.00378 0.00517 0.01356; energy -184165.932076
O1 0.00178 0.00053 -0.00100
O2 -0.00051 0.00044 -0.00433
O3 -0.00014 0.00084 -0.00242
O4 0.00268 0.00181 -0.01251
O5 0.00158 -0.00081 -0.00415
O6 -0.00721 -0.00483 -0.00172
O7 0.00024 -0.00057 -0.00404
O8 0.00545 0.00065 -0.00095
O9 -0.00153 0.00012 -0.00672
O10 -0.00954 -0.00348 -0.00830
O11 -0.00444 0.00052 -0.00485
O12 -0.00244 0.00051 -0.00433
O13 -0.00214 -0.00120 -0.00521
O14 -0.00011 -0.00191 -0.00709
O15 0.00040 -0.00143 -0.00151
O16 -0.00147 0.00423 -0.00609
O17 0.00071 0.00345 0.00478
O18 -0.00105 -0.00181 -0.00387
O19 0.00413 0.00511 -0.00616
O20 -0.00012 -0.00090 0.00371
O21 -0.00912 -0.00363 0.00390
O22 0.00089 -0.00149 -0.00235
O23 0.00080 -0.00887 -0.00002
O24 -0.01184 -0.00094 0.00655
O25 0.00252 0.00430 0.00037
O26 -0.00226 0.00944 0.00344
O27 -0.00529 -0.00030 -0.00043
O28 0.02169 0.02283 0.05856
O29 0.00165 0.00175 -0.00090
O30 0.00392 -0.00323 0.00466
O31 0.00230 0.00112 0.00654
O32 -0.02181 0.00174 0.02695
O33 -0.05419 0.03914 0.09217
O34 -0.00044 0.00229 -0.00063
O35 -0.00128 -0.00392 0.00044
O36 -0.00118 -0.00027 -0.00269
O37 0.02185 -0.02065 0.05332
O38 0.00930 -0.01590 -0.00325
Zn1 0.00189 -0.00165 0.00315
Zn2 0.00624 0.01521 0.01116
Sb1 -0.00391 0.00210 0.00721
Sb2 0.02038 0.02137 0.00396
Sb3 0.00273 0.00198 0.00594
Sb4 0.00171 -0.00184 0.00549
Sb5 0.00066 0.00080 -0.00002
Sb6 0.00585 0.00020 0.00710
Sb7 -0.00333 -0.00097 -0.00119
Sb8 -0.01510 0.01544 0.02515
Sb9 -0.00224 0.00113 0.00454
Sb10 0.00152 0.00112 0.01093
Sb11 -0.00882 0.00431 0.01136
Sb12 0.00003 -0.01334 0.01010
Sb13 0.00278 -0.00560 -0.00726
Sb14 -0.00080 -0.00283 0.00822
Sb15 0.01451 -0.02401 -0.03310
Sb16 0.00227 0.00503 -0.00469
Sb17 -0.00313 -0.00318 0.00861
Sb18 -0.00062 0.00548 -0.00133
Sb19 -0.00328 -0.00602 -0.00626
Sb20 0.00347 0.00336 -0.00278
Sb21 0.01140 -0.00365 0.01433
Sb22 -0.01275 0.00862 -0.02174
Sb23 0.00378 -0.02794 -0.25475
Sb24 0.03099 -0.01981 0.02595

Sb23 moved by -0.00378 -0.00517 -0.01356; energy -184165.932102
O1 -0.00073 0.00056 0.00378
O2 -0.00028 -0.00015 0.00005
O3 -0.00026 0.00087 0.00230
O4 0.00108 -0.00355 0.00761
O5 -0.00579 0.00014 0.00290
O6 0.00704 0.00366 0.00372
O7 0.00008 0.00115 0.00284
O8 -0.00842 -0.00043 0.00081
O9 0.00013 0.00093 0.00193
O10 0.00816 0.00313 0.00990
O11 0.00487 -0.00326 0.00430
O12 0.00125 -0.00051 0.00263
O13 0.00023 0.00117 -0.00019
O14 0.00187 -0.00010 0.00741
O15 -0.00073 -0.00010 0.00210
O16 -0.00004 -0.00316 0.00525
O17 0.00206 -0.00305 -0.00038
O18 -0.00030 -0.00023 0.00090
O19 -0.00517 -0.00629 0.00618
O20 -0.00142 0.00073 -0.00252
O21 0.00865 0.00379 -0.00260
O22 0.00108 0.00050 0.00185
O23 -0.00135 0.00945 -0.00133
O24 0.00879 0.00148 -0.00534
O25 -0.00107 0.00036 0.00050
O26 0.00020 -0.00786 -0.00170
O27 0.00424 0.00003 0.00100
O28 -0.01639 -0.01903 -0.05295
O29 -0.00310 -0.00390 0.00225
O30 -0.00101 0.00238 -0.00346
O31 0.00166 -0.00052 -0.00210
O32 0.02053 -0.00382 -0.02515
O33 0.05014 -0.03752 -0.08904
O34 0.00335 -0.00427 -0.00026
O35 0.00080 0.00507 -0.00099
O36 -0.00039 0.00117 0.00166
O37 -0.02184 0.01945 -0.05137
O38 -0.00944 0.01484 0.00572
Zn1 0.00072 0.00104 -0.00219
Zn2 -0.00681 -0.01399 -0.01211
Sb1 0.00010 0.00082 -0.00131
Sb2 -0.01919 -0.02302 -0.00843
Sb3 -0.00004 0.00018 -0.00361
Sb4 -0.00056 0.00283 -0.00309
Sb5 0.00332 -0.00009 -0.00141
Sb6 -0.00282 0.00119 -0.00657
Sb7 -0.00123 0.00151 -0.00259
Sb8 0.01786 -0.01741 -0.02347
Sb9 -0.00022 -0.00010 -0.00256
Sb10 -0.00221 -0.00403 -0.00354
Sb11 0.00778 -0.00290 -0.01092
Sb12 0.00168 0.01572 -0.00888
Sb13 -0.00307 0.00170 0.00598
Sb14 0.00379 0.00363 -0.00911
Sb15 -0.01349 0.02465 0.02805
Sb16 -0.00267 -0.00367 0.00351
Sb17 -0.00157 0.00221 -0.00482
Sb18 0.00304 -0.00482 -0.00073
Sb19 0.00501 0.00397 0.00472
Sb20 -0.00185 -0.00193 -0.00083
Sb21 -0.00913 0.00331 -0.01386
Sb22 0.00764 -0.00991 0.01886
Sb23 -0.00425 0.02591 0.24817
Sb24 -0.03032 0.02005 -0.02753

Sb24 moved by 0.01500 0.00000 0.00001; energy -184165.931761
O1 0.00376 0.00293 -0.00531
O2 -0.00231 0.00029 -0.00656
O3 -0.00054 0.00134 -0.00060
O4 0.00069 -0.00200 -0.00022
O5 -0.00116 -0.00115 -0.00233
O6 0.00404 -0.00325 0.00410
O7 -0.00212 -0.00004 -0.00039
O8 -0.01550 -0.00277 0.00340
O9 0.00013 0.00056 -0.00328
O10 0.02908 0.00072 0.01062
O11 -0.02104 0.00304 -0.02495
O12 -0.01133 -0.00336 -0.00735
O13 -0.00401 0.00099 -0.00109
O14 0.00047 -0.00102 -0.00044
O15 0.00104 -0.00066 0.00049
O16 -0.00158 -0.00469 0.00724
O17 0.00132 0.00076 0.00328
O18 0.00033 -0.00110 -0.00193
O19 0.10307 0.02207 -0.10302
O20 -0.00254 0.00045 0.00106
O21 -0.00205 0.00112 0.00198
O22 -0.00213 -0.00134 0.00036
O23 -0.00144 0.00070 -0.00068
O24 0.00120 -0.00129 0.00337
O25 0.00169 0.00278 0.00098
O26 -0.00488 0.00109 0.00379
O27 -0.00202 -0.00041 0.00000
O28 0.09391 -0.05183 0.02552
O29 0.00088 0.00005 0.00100
O30 0.00583 -0.00022 -0.00142
O31 0.00643 0.00312 0.00550
O32 -0.01177 -0.00406 0.00481
O33 -0.00936 0.00210 0.00507
O34 0.00108 -0.01154 0.00191
O35 -0.00103 0.00103 -0.00042
O36 -0.00303 0.00086 0.00039
O37 0.00528 -0.01539 -0.00882
O38 0.00049 -0.00269 -0.00359
Zn1 0.00421 -0.00095 -0.00189
Zn2 0.00138 0.00099 0.00051
Sb1 0.00018 0.00119 0.00241
Sb2 -0.02786 -0.00376 -0.01966
Sb3 0.00593 0.00305 0.00425
Sb4 0.01665 -0.01340 0.01868
Sb5 0.00250 -0.00016 0.00012
Sb6 0.02226 0.02612 0.01313
Sb7 -0.00302 -0.00019 0.00073
Sb8 0.01500 -0.00522 -0.00336
Sb9 -0.00782 -0.00117 -0.00055
Sb10 -0.00121 -0.00283 0.00250
Sb11 -0.00275 0.00081 0.00470
Sb12 0.04086 0.02805 -0.02270
Sb13 0.00335 0.00347 -0.00459
Sb14 -0.00135 0.00038 0.00155
Sb15 0.01884 -0.00309 -0.00987
Sb16 -0.00168 -0.00134 -0.00291
Sb17 -0.00103 0.00568 -0.00292
Sb18 0.00598 0.00025 -0.00140
Sb19 -0.00196 -0.00212 -0.00479
Sb20 0.00115 -0.00256 -0.00324
Sb21 0.00321 0.00023 -0.00032
Sb22 -0.01254 0.01240 0.00629
Sb23 0.03679 0.00207 0.02309
Sb24 -0.27796 0.01489 0.08775

Sb24 moved by -0.01500 0.00000 -0.00001; energy -184165.931711
O1 -0.00269 -0.00182 0.00801
O2 0.00150 -0.00001 0.00223
O3 0.00013 0.00037 0.00053
O4 0.00305 0.00027 -0.00471
O5 -0.00301 0.00048 0.00106
O6 -0.00408 0.00225 -0.00208
O7 0.00245 0.00063 -0.00082
O8 0.01256 0.00290 -0.00365
O9 -0.00153 0.00049 -0.00157
O10 -0.03051 -0.00076 -0.00896
O11 0.02134 -0.00582 0.02401
O12 0.01009 0.00326 0.00559
O13 0.00206 -0.00103 -0.00431
O14 0.00126 -0.00101 0.00079
O15 -0.00137 -0.00089 0.00015
O16 -0.00001 0.00575 -0.00810
O17 0.00147 -0.00034 0.00115
O18 -0.00168 -0.00097 -0.00105
O19 -0.10764 -0.02521 0.10932
O20 0.00102 -0.00060 0.00009
O21 0.00175 -0.00086 -0.00060
O22 0.00407 0.00034 -0.00089
O23 0.00087 -0.00017 -0.00065
O24 -0.00408 0.00185 -0.00226
O25 -0.00023 0.00192 -0.00009
O26 0.00287 0.00039 -0.00197
O27 0.00092 0.00014 0.00057
O28 -0.09799 0.05771 -0.02760
O29 -0.00229 -0.00215 0.00034
O30 -0.00288 -0.00067 0.00270
O31 -0.00245 -0.00252 -0.00110
O32 0.01154 0.00289 -0.00247
O33 0.00901 -0.00166 -0.00461
O34 0.00182 0.00959 -0.00288
O35 0.00053 0.00011 -0.00011
O36 0.00149 0.00004 -0.00145
O37 -0.00604 0.01468 0.01084
O38 -0.00048 0.00127 0.00601
Zn1 -0.00159 0.00031 0.00284
Zn2 -0.00169 0.00034 -0.00155
Sb1 -0.00401 0.00172 0.00352
Sb2 0.02903 0.00166 0.01530
Sb3 -0.00321 -0.00086 -0.00188
Sb4 -0.01526 0.01421 -0.01605
Sb5 0.00151 0.00096 -0.00161
Sb6 -0.01943 -0.02418 -0.01248
Sb7 -0.00154 0.00071 -0.00448
Sb8 -0.01184 0.00328 0.00497
Sb9 0.00532 0.00222 0.00247
Sb10 0.00055 -0.00006 0.00489
Sb11 0.00152 0.00067 -0.00410
Sb12 -0.03952 -0.02597 0.02459
Sb13 -0.00379 -0.00724 0.00328
Sb14 0.00430 0.00033 -0.00236
Sb15 -0.01789 0.00364 0.00469
Sb16 0.00120 0.00263 0.00174
Sb17 -0.00366 -0.00665 0.00675
Sb18 -0.00356 0.00040 -0.00062
Sb19 0.00366 0.00002 0.00317
Sb20 0.00039 0.00399 -0.00034
Sb21 -0.00082 -0.00058 0.00079
Sb22 0.00744 -0.01397 -0.00957
Sb23 -0.03767 -0.00103 -0.02283
Sb24 0.28770 -0.01746 -0.09262

Sb24 moved by 0.00132 0.01494 0.00000; energy -184165.931688
O1 0.00184 0.00108 0.00192
O2 -0.00084 0.00058 -0.00197
O3 -0.00076 0.00081 0.00145
O4 0.00120 -0.00237 0.00003
O5 -0.00215 -0.00175 -0.00017
O6 -0.01049 -0.01906 -0.00284
O7 -0.00189 -0.00112 -0.00209
O8 -0.00913 0.00009 0.00132
O9 -0.00151 0.00057 -0.00374
O10 0.00890 0.11154 0.04562
O11 0.00381 0.01511 0.00393
O12 -0.00437 0.00636 -0.00245
O13 -0.00197 0.00239 -0.00168
O14 0.00110 -0.00063 -0.00180
O15 -0.00003 -0.00097 0.00233
O16 -0.00043 -0.00455 0.00556
O17 0.00197 0.00108 0.00508
O18 -0.00059 0.00038 -0.00170
O19 0.02432 0.02919 -0.03946
O20 0.00044 -0.00194 0.00092
O21 0.00209 0.00050 -0.00006
O22 -0.00077 -0.00276 0.00013
O23 0.00012 -0.00405 -0.00043
O24 -0.01141 -0.00521 0.01107
O25 0.00117 0.00265 0.00043
O26 -0.00077 0.00729 -0.00012
O27 -0.00136 0.00013 0.00116
O28 -0.04836 0.08171 -0.01525
O29 -0.00027 -0.00049 0.00133
O30 0.00257 -0.00135 -0.00427
O31 0.00567 -0.00492 0.00123
O32 0.00165 0.00441 -0.00289
O33 0.00469 0.00373 0.00171
O34 0.00021 -0.01175 0.00363
O35 -0.00014 -0.00035 -0.00050
O36 0.00085 -0.00210 0.00048
O37 -0.01591 0.00238 -0.01436
O38 -0.00058 -0.00004 -0.00308
Zn1 0.00272 -0.00018 -0.00188
Zn2 0.00056 0.00033 0.00047
Sb1 -0.00121 0.00352 0.00145
Sb2 -0.00436 0.06840 -0.01571
Sb3 0.00340 0.00079 0.00327
Sb4 -0.00122 -0.00152 0.00069
Sb5 0.00208 0.00243 -0.00235
Sb6 0.04119 -0.00653 0.02918
Sb7 -0.00351 0.00154 -0.00414
Sb8 0.00200 0.00001 0.00061
Sb9 -0.00308 -0.00120 -0.00369
Sb10 -0.00134 -0.00460 0.00683
Sb11 -0.00020 -0.00071 0.00491
Sb12 0.03269 0.01806 -0.01354
Sb13 0.00989 -0.00253 -0.00742
Sb14 0.00119 0.00132 -0.00086
Sb15 -0.00456 -0.00591 -0.00038
Sb16 -0.00498 0.00374 0.00314
Sb17 -0.00151 0.00780 -0.00311
Sb18 0.00176 0.00469 -0.00082
Sb19 0.00044 -0.00440 -0.00347
Sb20 -0.00316 0.01803 -0.00493
Sb21 0.00177 0.00012 -0.00062
Sb22 -0.00075 0.01582 0.01140
Sb23 -0.01032 -0.03350 -0.00284
Sb24 -0.00836 -0.29213 0.01333

Sb24 moved by -0.00132 -0.01494 0.00000; energy -184165.931747
O1 -0.00078 -0.00001 0.00093
O2 0.00006 -0.00030 -0.00228
O3 0.00034 0.00089 -0.00148
O4 0.00256 0.00062 -0.00498
O5 -0.00203 0.00108 -0.00113
O6 0.01034 0.01800 0.00480
O7 0.00220 0.00172 0.00087
O8 0.00620 0.00012 -0.00158
O9 0.00011 0.00048 -0.00111
O10 -0.00787 -0.10201 -0.03919
O11 -0.00317 -0.01788 -0.00430
O12 0.00323 -0.00631 0.00078
O13 0.00004 -0.00240 -0.00371
O14 0.00064 -0.00139 0.00214
O15 -0.00031 -0.00058 -0.00166
O16 -0.00110 0.00553 -0.00638
O17 0.00081 -0.00064 -0.00061
O18 -0.00076 -0.00243 -0.00127
O19 -0.02599 -0.03006 0.04017
O20 -0.00205 0.00181 0.00026
O21 -0.00247 -0.00032 0.00140
O22 0.00272 0.00177 -0.00067
O23 -0.00068 0.00462 -0.00092
O24 0.00834 0.00573 -0.00979
O25 0.00029 0.00205 0.00046
O26 -0.00116 -0.00570 0.00182
O27 0.00026 -0.00040 -0.00058
O28 0.04601 -0.07873 0.01456
O29 -0.00114 -0.00162 0.00001
O30 0.00039 0.00048 0.00563
O31 -0.00179 0.00558 0.00325
O32 -0.00180 -0.00559 0.00518
O33 -0.00502 -0.00326 -0.00126
O34 0.00284 0.00974 -0.00466
O35 -0.00038 0.00149 -0.00001
O36 -0.00247 0.00303 -0.00157
O37 0.01599 -0.00335 0.01658
O38 0.00062 -0.00142 0.00554
Zn1 -0.00011 -0.00045 0.00281
Zn2 -0.00088 0.00102 -0.00150
Sb1 -0.00259 -0.00060 0.00451
Sb2 0.00529 -0.06890 0.01117
Sb3 -0.00069 0.00136 -0.00095
Sb4 0.00227 0.00261 0.00163
Sb5 0.00193 -0.00163 0.00082
Sb6 -0.03789 0.00775 -0.02832
Sb7 -0.00106 -0.00099 0.00029
Sb8 0.00114 -0.00204 0.00101
Sb9 0.00064 0.00225 0.00555
Sb10 0.00066 0.00165 0.00057
Sb11 -0.00106 0.00219 -0.00435
Sb12 -0.03111 -0.01519 0.01513
Sb13 -0.01013 -0.00143 0.00606
Sb14 0.00177 -0.00060 0.00007
Sb15 0.00530 0.00660 -0.00458
Sb16 0.00465 -0.00242 -0.00443
Sb17 -0.00322 -0.00874 0.00701
Sb18 0.00071 -0.00404 -0.00120
Sb19 0.00130 0.00229 0.00184
Sb20 0.00491 -0.01674 0.00144
Sb21 0.00061 -0.00047 0.00112
Sb22 -0.00458 -0.01744 -0.01489
Sb23 0.00975 0.03449 0.00356
Sb24 0.00940 0.27910 -0.01964

Sb24 moved by 0.00378 0.00517 0.01356; energy -184165.932197
O1 0.00150 0.00204 -0.00590
O2 -0.00125 0.00049 -0.00865
O3 0.00067 0.00133 -0.00356
O4 0.00191 -0.00012 -0.00515
O5 -0.00047 -0.00151 -0.00232
O6 0.00025 -0.01108 0.00399
O7 -0.00175 -0.00091 -0.00101
O8 -0.01466 -0.00171 0.00583
O9 -0.00324 0.00005 -0.00570
O10 0.02004 0.08025 0.06205
O11 -0.01935 0.00960 -0.00494
O12 -0.01045 -0.00147 -0.00792
O13 -0.00120 -0.00010 -0.00364
O14 0.00140 -0.00250 -0.00500
O15 0.00026 -0.00087 -0.00387
O16 0.00034 0.00119 -0.00052
O17 0.00238 0.00399 0.00125
O18 -0.00063 -0.00156 -0.00415
O19 -0.05802 -0.01022 0.10924
O20 0.00112 -0.00105 0.00417
O21 0.00143 -0.00102 0.00080
O22 0.00141 -0.00079 0.00091
O23 -0.00059 0.00073 0.00060
O24 -0.00362 0.00216 0.00810
O25 -0.00009 0.00614 -0.00377
O26 0.00067 0.00386 0.00120
O27 0.00258 -0.00094 -0.00412
O28 0.02690 -0.00081 0.03360
O29 -0.00318 -0.00168 -0.00348
O30 0.00357 -0.00261 -0.00538
O31 0.00713 -0.00548 0.00490
O32 -0.00722 -0.00174 -0.00002
O33 -0.00858 0.00331 0.00833
O34 0.00035 0.00280 0.00483
O35 -0.00017 -0.00052 -0.00089
O36 -0.00041 -0.00009 0.00086
O37 -0.01825 -0.01508 -0.00575
O38 -0.00011 -0.00236 -0.00553
Zn1 0.00222 -0.00136 0.00193
Zn2 0.00122 0.00209 0.00289
Sb1 -0.00215 0.00164 0.00374
Sb2 -0.02230 0.01605 -0.03214
Sb3 0.00342 0.00418 0.00622
Sb4 0.01324 -0.01081 0.01800
Sb5 0.00149 0.00040 0.00266
Sb6 0.03902 0.02389 0.02005
Sb7 -0.00222 -0.00313 0.00398
Sb8 0.01054 -0.00425 -0.00800
Sb9 -0.00466 -0.00147 0.00877
Sb10 -0.00094 0.00128 0.01108
Sb11 0.00106 0.00175 0.00958
Sb12 -0.00071 -0.00356 -0.02098
Sb13 0.00180 -0.00424 -0.00440
Sb14 0.00230 0.00031 0.00370
Sb15 -0.00083 -0.00058 -0.00705
Sb16 -0.00583 0.00543 0.00096
Sb17 -0.00261 -0.00187 0.00234
Sb18 0.00009 0.00075 -0.00372
Sb19 -0.00229 -0.00480 0.01073
Sb20 -0.00107 0.00579 -0.01051
Sb21 -0.00021 -0.00001 0.00424
Sb22 -0.00441 0.02030 0.01027
Sb23 0.03616 -0.00869 0.02137
Sb24 0.01699 -0.09082 -0.21512

Sb24 moved by -0.00378 -0.00517 -0.01356; energy -184165.932251
O1 -0.00044 -0.00096 0.00867
O2 0.00044 -0.00021 0.00433
O3 -0.00106 0.00038 0.00350
O4 0.00183 -0.00162 0.00024
O5 -0.00371 0.00083 0.00107
O6 -0.00029 0.01002 -0.00198
O7 0.00206 0.00150 -0.00018
O8 0.01167 0.00187 -0.00603
O9 0.00185 0.00099 0.00085
O10 -0.01991 -0.07386 -0.05803
O11 0.01975 -0.01211 0.00482
O12 0.00921 0.00143 0.00617
O13 -0.00073 0.00008 -0.00174
O14 0.00034 0.00047 0.00532
O15 -0.00058 -0.00067 0.00449
O16 -0.00191 -0.00016 -0.00028
O17 0.00035 -0.00360 0.00315
O18 -0.00071 -0.00052 0.00115
O19 0.05391 0.00751 -0.10709
O20 -0.00269 0.00090 -0.00306
O21 -0.00179 0.00122 0.00050
O22 0.00053 -0.00020 -0.00141
O23 0.00001 -0.00016 -0.00194
O24 0.00072 -0.00159 -0.00699
O25 0.00156 -0.00148 0.00471
O26 -0.00269 -0.00234 0.00051
O27 -0.00374 0.00067 0.00474
O28 -0.02694 0.00263 -0.03289
O29 0.00180 -0.00042 0.00486
O30 -0.00064 0.00179 0.00672
O31 -0.00326 0.00618 -0.00052
O32 0.00710 0.00054 0.00230
O33 0.00821 -0.00287 -0.00793
O34 0.00259 -0.00481 -0.00582
O35 -0.00033 0.00166 0.00035
O36 -0.00113 0.00099 -0.00190
O37 0.01843 0.01440 0.00789
O38 0.00015 0.00092 0.00796
Zn1 0.00041 0.00072 -0.00101
Zn2 -0.00154 -0.00075 -0.00390
Sb1 -0.00165 0.00127 0.00215
Sb2 0.02321 -0.01807 0.02758
Sb3 -0.00070 -0.00199 -0.00388
Sb4 -0.01191 0.01168 -0.01539
Sb5 0.00251 0.00039 -0.00414
Sb6 -0.03566 -0.02191 -0.01935
Sb7 -0.00233 0.00368 -0.00774
Sb8 -0.00729 0.00223 0.00958
Sb9 0.00216 0.00249 -0.00680
Sb10 0.00023 -0.00417 -0.00366
Sb11 -0.00232 -0.00027 -0.00901
Sb12 0.00277 0.00634 0.02247
Sb13 -0.00222 0.00034 0.00318
Sb14 0.00064 0.00041 -0.00453
Sb15 0.00156 0.00125 0.00213
Sb16 0.00550 -0.00415 -0.00213
Sb17 -0.00209 0.00093 0.00144
Sb18 0.00235 -0.00013 0.00170
Sb19 0.00409 0.00276 -0.01244
Sb20 0.00266 -0.00435 0.00702
Sb21 0.00262 -0.00031 -0.00373
Sb22 -0.00078 -0.02217 -0.01369
Sb23 -0.03714 0.01017 -0.02077
Sb24 -0.01504 0.08417 0.20837
```

The force constants are Φ(iα, jβ) = −ΔF(jβ)/Δu(iα), with the forces at rest taken off. In the first cell the force on O1 changes by -0.26402 eV/Å along its shift, so its spring that way is 0.26402/0.015 = 17.601 eV/Å² from this one sense. The two senses are averaged, and symmetry supplies the other atoms.

An exact Φ is symmetric, and each row sums to zero over the atoms, since moving the whole crystal costs nothing. The raw one is asymmetric by 0.00071 eV/Å² in root mean square and 0.016 at most, and its sums miss zero by up to 0.00058. Both faults were taken out. That repair, weighted by the masses and applied to a mode's eigenvector, measures the mode's noise, which is taken as no less than the root-mean-square asymmetry divided by the mode's mean mass, weighted by the squared displacements. For the lowest mode its size is 4.86e-05 eV/Å²/amu, which is worth 521.47 × √4.86e-05 = 3.6 cm⁻¹. A mode whose frequency is under its own noise can't be told from zero.

Each site's own block of Φ gives the springs that hold it when all other atoms stand still, and the frequencies at which it would rattle alone:

| Site | Atoms | Principal springs (eV/Å²) | Lone frequencies (cm⁻¹) |
| --- | --- | --- | --- |
| O1 | 1 | 3.23 12.20 20.32 | 234 455 588 |
| O2 | 1 | 2.82 11.80 24.16 | 219 448 641 |
| O3 | 1 | 3.76 7.43 26.25 | 253 355 668 |
| O4 | 1 | 3.07 7.70 21.84 | 228 362 609 |
| O5 | 1 | 2.66 7.85 27.00 | 213 365 677 |
| O6 | 1 | 2.57 7.61 28.16 | 209 360 692 |
| O7 | 1 | 2.75 5.94 27.45 | 216 318 683 |
| O8 | 1 | 3.26 9.37 24.60 | 235 399 647 |
| O9 | 1 | 3.46 11.88 16.07 | 243 449 523 |
| O10 | 1 | 3.42 17.55 21.58 | 241 546 606 |
| O11 | 1 | 3.13 12.83 18.60 | 231 467 562 |
| O12 | 1 | 3.62 9.57 25.16 | 248 403 654 |
| O13 | 1 | 3.19 9.85 23.35 | 233 409 630 |
| O14 | 1 | 5.49 11.32 19.28 | 305 439 572 |
| O15 | 1 | 3.34 14.67 18.95 | 238 499 568 |
| O16 | 1 | 2.89 15.37 23.30 | 222 511 629 |
| O17 | 1 | 4.72 6.74 17.58 | 283 339 547 |
| O18 | 1 | 2.46 8.77 28.96 | 204 386 702 |
| O19 | 1 | 2.81 11.79 25.75 | 218 448 662 |
| O20 | 1 | 2.97 16.11 16.98 | 225 523 537 |
| O21 | 1 | 2.52 7.99 27.01 | 207 369 678 |
| O22 | 1 | 3.32 6.95 21.30 | 238 344 602 |
| O23 | 1 | 3.04 10.41 25.44 | 227 421 658 |
| O24 | 1 | 2.69 8.55 27.96 | 214 381 689 |
| O25 | 1 | 3.29 13.69 21.27 | 236 482 601 |
| O26 | 1 | 2.40 7.24 29.97 | 202 351 714 |
| O27 | 1 | 3.79 11.97 25.60 | 254 451 660 |
| O28 | 1 | 3.48 8.96 16.30 | 243 390 526 |
| O29 | 1 | 3.23 17.31 21.03 | 234 542 598 |
| O30 | 1 | 3.56 13.01 16.38 | 246 470 528 |
| O31 | 1 | 3.02 15.12 17.80 | 226 507 550 |
| O32 | 1 | 3.11 12.29 22.47 | 230 457 618 |
| O33 | 1 | 2.92 9.10 26.80 | 223 393 675 |
| O34 | 1 | 3.25 12.54 18.51 | 235 462 561 |
| O35 | 1 | 1.94 8.16 27.92 | 182 372 689 |
| O36 | 1 | 4.21 15.36 23.35 | 268 511 630 |
| O37 | 1 | 3.82 9.66 20.38 | 255 405 589 |
| O38 | 1 | 3.50 12.81 26.22 | 244 467 668 |
| Zn1 | 1 | 6.01 12.22 16.03 | 158 225 258 |
| Zn2 | 1 | 6.84 9.37 15.83 | 169 197 257 |
| Sb1 | 1 | 12.63 18.19 22.12 | 168 202 222 |
| Sb2 | 1 | 13.14 19.01 26.00 | 171 206 241 |
| Sb3 | 1 | 14.35 20.41 25.37 | 179 213 238 |
| Sb4 | 1 | 14.27 19.30 23.79 | 179 208 231 |
| Sb5 | 1 | 14.49 25.62 27.16 | 180 239 246 |
| Sb6 | 1 | 10.04 18.51 22.88 | 150 203 226 |
| Sb7 | 1 | 9.33 20.02 22.50 | 144 211 224 |
| Sb8 | 1 | 16.30 19.11 22.46 | 191 207 224 |
| Sb9 | 1 | 10.65 18.09 23.17 | 154 201 227 |
| Sb10 | 1 | 13.72 16.76 24.87 | 175 193 236 |
| Sb11 | 1 | 9.88 18.13 26.27 | 149 201 242 |
| Sb12 | 1 | 13.16 23.02 26.15 | 171 227 242 |
| Sb13 | 1 | 13.61 18.87 24.56 | 174 205 234 |
| Sb14 | 1 | 12.02 20.74 26.81 | 164 215 245 |
| Sb15 | 1 | 13.30 20.29 24.65 | 172 213 235 |
| Sb16 | 1 | 11.47 18.83 25.91 | 160 205 241 |
| Sb17 | 1 | 12.43 19.78 24.91 | 167 210 236 |
| Sb18 | 1 | 10.44 18.63 25.55 | 153 204 239 |
| Sb19 | 1 | 10.06 17.22 23.77 | 150 196 230 |
| Sb20 | 1 | 10.46 19.41 25.14 | 153 208 237 |
| Sb21 | 1 | 15.95 21.45 23.71 | 189 219 230 |
| Sb22 | 1 | 13.04 18.12 21.68 | 171 201 220 |
| Sb23 | 1 | 10.16 18.71 22.54 | 151 204 224 |
| Sb24 | 1 | 11.94 19.36 24.27 | 163 208 233 |

### The modes

Dividing Φ by the square roots of the two masses gives the dynamical matrix, whose eigenvalues are the squared frequencies. Three are the crystal's rigid translations, which leaves 189 optical modes. The matrix was first split by the point group's representations, so that each mode has a label however close two frequencies lie. By symmetry the optical modes are 189A, allowed in both Raman and infrared spectra.

For the highest mode the eigenvalue is 2.2590 eV/Å²/amu, and 521.47 × √2.2590 = 783.8 cm⁻¹. These are transverse frequencies, without the field of a long polar wave. The number of atoms that take part is the inverse of the sum of the squares of their shares of the kinetic energy.

| Mode | cm⁻¹ | THz | Symmetry | Allowed in | Atoms taking part | Kinetic energy and motion |
| --- | --- | --- | --- | --- | --- | --- |
| 1 | 36.2 | 1.08 | A | Raman and infrared | 15.3 | Sb 80%, O 16% |
| 2 | 38.5 | 1.15 | A | Raman and infrared | 21.6 | Sb 81%, O 16% |
| 3 | 40.7 | 1.22 | A | Raman and infrared | 25.5 | Sb 84% |
| 4 | 42.7 | 1.28 | A | Raman and infrared | 13.7 | Sb 84% |
| 5 | 44.9 | 1.35 | A | Raman and infrared | 18.9 | Sb 85% |
| 6 | 47.2 | 1.41 | A | Raman and infrared | 26.1 | Sb 79%, O 17% |
| 7 | 48.9 | 1.47 | A | Raman and infrared | 24.1 | Sb 83% |
| 8 | 50.6 | 1.52 | A | Raman and infrared | 17.0 | Sb 86% |
| 9 | 52.8 | 1.58 | A | Raman and infrared | 17.2 | Sb 85% |
| 10 | 55.4 | 1.66 | A | Raman and infrared | 24.4 | Sb 79%, O 18% |
| 11 | 57.1 | 1.71 | A | Raman and infrared | 25.1 | Sb 84% |
| 12 | 59.3 | 1.78 | A | Raman and infrared | 18.7 | Sb 83% |
| 13 | 61.8 | 1.85 | A | Raman and infrared | 25.0 | Sb 79%, O 15% |
| 14 | 62.3 | 1.87 | A | Raman and infrared | 25.7 | Sb 78%, O 20% |
| 15 | 64.0 | 1.92 | A | Raman and infrared | 15.2 | Sb 80% |
| 16 | 68.0 | 2.04 | A | Raman and infrared | 21.6 | Sb 75%, O 17% |
| 17 | 69.9 | 2.10 | A | Raman and infrared | 21.0 | Sb 85% |
| 18 | 71.3 | 2.14 | A | Raman and infrared | 21.6 | Sb 81%, O 16% |
| 19 | 72.2 | 2.16 | A | Raman and infrared | 19.4 | Sb 82%, O 17% |
| 20 | 76.7 | 2.30 | A | Raman and infrared | 15.9 | Sb 81%, O 17% |
| 21 | 77.3 | 2.32 | A | Raman and infrared | 22.5 | Sb 76%, O 21% |
| 22 | 81.0 | 2.43 | A | Raman and infrared | 27.7 | Sb 77%, O 21% |
| 23 | 81.9 | 2.46 | A | Raman and infrared | 22.1 | Sb 79%, O 19% |
| 24 | 84.4 | 2.53 | A | Raman and infrared | 20.1 | Sb 74%, O 23% |
| 25 | 85.4 | 2.56 | A | Raman and infrared | 22.5 | Sb 78%, O 19% |
| 26 | 88.4 | 2.65 | A | Raman and infrared | 22.4 | Sb 80%, O 19% |
| 27 | 90.7 | 2.72 | A | Raman and infrared | 25.2 | Sb 66%, O 25% |
| 28 | 91.1 | 2.73 | A | Raman and infrared | 26.7 | Sb 73%, O 19% |
| 29 | 93.0 | 2.79 | A | Raman and infrared | 20.6 | Sb 64%, O 30% |
| 30 | 96.7 | 2.90 | A | Raman and infrared | 19.3 | Sb 64%, O 22% |
| 31 | 97.5 | 2.92 | A | Raman and infrared | 17.6 | Sb 71%, O 26% |
| 32 | 100.2 | 3.00 | A | Raman and infrared | 30.1 | Sb 67%, O 27% |
| 33 | 101.4 | 3.04 | A | Raman and infrared | 24.8 | Sb 64%, O 34% |
| 34 | 103.7 | 3.11 | A | Raman and infrared | 31.4 | Sb 57%, O 40% |
| 35 | 105.6 | 3.16 | A | Raman and infrared | 31.3 | Sb 61%, O 27% |
| 36 | 107.1 | 3.21 | A | Raman and infrared | 24.0 | Sb 70%, O 25% |
| 37 | 109.9 | 3.29 | A | Raman and infrared | 20.6 | Sb 66%, O 22% |
| 38 | 111.0 | 3.33 | A | Raman and infrared | 14.6 | Sb 69%, O 25% |
| 39 | 112.7 | 3.38 | A | Raman and infrared | 28.5 | Sb 51%, O 43% |
| 40 | 114.5 | 3.43 | A | Raman and infrared | 19.2 | Sb 73%, O 22% |
| 41 | 118.6 | 3.56 | A | Raman and infrared | 19.5 | Sb 69%, O 25% |
| 42 | 119.6 | 3.59 | A | Raman and infrared | 25.7 | Sb 64%, O 33% |
| 43 | 123.7 | 3.71 | A | Raman and infrared | 32.4 | Sb 56%, O 39% |
| 44 | 126.1 | 3.78 | A | Raman and infrared | 22.9 | Sb 61%, O 29% |
| 45 | 129.5 | 3.88 | A | Raman and infrared | 24.5 | Sb 69%, O 21% |
| 46 | 130.0 | 3.90 | A | Raman and infrared | 26.5 | Sb 68%, O 31% |
| 47 | 131.1 | 3.93 | A | Raman and infrared | 32.5 | Sb 61%, O 38% |
| 48 | 134.2 | 4.02 | A | Raman and infrared | 25.6 | Sb 60%, O 33% |
| 49 | 138.0 | 4.14 | A | Raman and infrared | 29.7 | Sb 61%, O 37% |
| 50 | 139.2 | 4.17 | A | Raman and infrared | 36.3 | Sb 59%, O 39% |
| 51 | 140.5 | 4.21 | A | Raman and infrared | 22.9 | Sb 62%, O 29% |
| 52 | 141.8 | 4.25 | A | Raman and infrared | 21.6 | Sb 58%, O 31% |
| 53 | 145.3 | 4.36 | A | Raman and infrared | 26.0 | Sb 61%, O 37% |
| 54 | 146.0 | 4.38 | A | Raman and infrared | 27.7 | Sb 56%, O 42% |
| 55 | 149.4 | 4.48 | A | Raman and infrared | 23.7 | Sb 68%, O 30% |
| 56 | 151.4 | 4.54 | A | Raman and infrared | 24.1 | Sb 59%, O 34% |
| 57 | 153.1 | 4.59 | A | Raman and infrared | 28.1 | Sb 51%, O 41% |
| 58 | 154.0 | 4.62 | A | Raman and infrared | 22.2 | Sb 71%, O 27% |
| 59 | 156.6 | 4.70 | A | Raman and infrared | 30.4 | Sb 64%, O 33% |
| 60 | 157.9 | 4.73 | A | Raman and infrared | 26.1 | Sb 62%, O 33% |
| 61 | 160.3 | 4.81 | A | Raman and infrared | 30.2 | Sb 67%, O 25% |
| 62 | 164.6 | 4.93 | A | Raman and infrared | 27.4 | Sb 62%, O 28% |
| 63 | 165.7 | 4.97 | A | Raman and infrared | 28.5 | Sb 49%, O 45% |
| 64 | 167.4 | 5.02 | A | Raman and infrared | 26.5 | Sb 62%, O 36% |
| 65 | 168.8 | 5.06 | A | Raman and infrared | 25.3 | Sb 56%, O 32% |
| 66 | 170.4 | 5.11 | A | Raman and infrared | 28.9 | Sb 49%, O 46% |
| 67 | 170.9 | 5.12 | A | Raman and infrared | 25.6 | Sb 65%, O 32% |
| 68 | 173.4 | 5.20 | A | Raman and infrared | 31.4 | Sb 52%, O 47% |
| 69 | 176.6 | 5.30 | A | Raman and infrared | 21.1 | O 62%, Sb 33% |
| 70 | 179.7 | 5.39 | A | Raman and infrared | 23.7 | Sb 50%, O 48% |
| 71 | 181.4 | 5.44 | A | Raman and infrared | 25.0 | O 56%, Sb 42% |
| 72 | 183.7 | 5.51 | A | Raman and infrared | 28.9 | Sb 58%, O 37% |
| 73 | 186.6 | 5.60 | A | Raman and infrared | 32.5 | Sb 49%, O 42% |
| 74 | 187.9 | 5.63 | A | Raman and infrared | 27.3 | Sb 56%, O 33% |
| 75 | 188.8 | 5.66 | A | Raman and infrared | 24.0 | O 45%, Sb 40%, Zn 15% |
| 76 | 193.4 | 5.80 | A | Raman and infrared | 21.3 | Sb 52%, O 42% |
| 77 | 195.2 | 5.85 | A | Raman and infrared | 30.5 | Sb 50%, O 43% |
| 78 | 196.7 | 5.90 | A | Raman and infrared | 18.2 | O 49%, Sb 46% |
| 79 | 199.8 | 5.99 | A | Raman and infrared | 30.6 | Sb 57%, O 38% |
| 80 | 199.9 | 5.99 | A | Raman and infrared | 29.3 | Sb 57%, O 36% |
| 81 | 207.6 | 6.22 | A | Raman and infrared | 20.9 | Sb 54%, O 43% |
| 82 | 208.4 | 6.25 | A | Raman and infrared | 20.7 | Sb 49%, O 43% |
| 83 | 211.0 | 6.33 | A | Raman and infrared | 21.6 | O 49%, Sb 47% |
| 84 | 214.3 | 6.42 | A | Raman and infrared | 32.6 | O 62%, Sb 32% |
| 85 | 216.5 | 6.49 | A | Raman and infrared | 29.5 | O 56%, Sb 36% |
| 86 | 219.0 | 6.56 | A | Raman and infrared | 23.7 | O 52%, Sb 38% |
| 87 | 221.8 | 6.65 | A | Raman and infrared | 24.9 | O 56%, Sb 39% |
| 88 | 225.7 | 6.76 | A | Raman and infrared | 22.2 | O 55%, Sb 35% |
| 89 | 228.0 | 6.83 | A | Raman and infrared | 18.2 | O 51%, Sb 42% |
| 90 | 231.3 | 6.93 | A | Raman and infrared | 28.6 | O 57%, Sb 36% |
| 91 | 233.0 | 6.99 | A | Raman and infrared | 11.8 | Sb 70%, O 23% |
| 92 | 237.8 | 7.13 | A | Raman and infrared | 22.7 | Sb 50%, O 45% |
| 93 | 241.9 | 7.25 | A | Raman and infrared | 30.0 | O 53%, Sb 41% |
| 94 | 244.8 | 7.34 | A | Raman and infrared | 18.7 | O 74%, Sb 23% |
| 95 | 248.3 | 7.44 | A | Raman and infrared | 26.2 | O 59%, Sb 37% |
| 96 | 252.1 | 7.56 | A | Raman and infrared | 14.3 | O 68%, Sb 32% |
| 97 | 254.9 | 7.64 | A | Raman and infrared | 17.3 | O 64%, Sb 27% |
| 98 | 257.5 | 7.72 | A | Raman and infrared | 24.2 | O 70%, Sb 27% |
| 99 | 264.9 | 7.94 | A | Raman and infrared | 18.3 | O 67%, Sb 25% |
| 100 | 266.9 | 8.00 | A | Raman and infrared | 17.5 | O 68%, Sb 30% |
| 101 | 268.3 | 8.04 | A | Raman and infrared | 19.9 | O 73%, Sb 23% |
| 102 | 273.1 | 8.19 | A | Raman and infrared | 20.7 | O 71%, Sb 28% |
| 103 | 277.6 | 8.32 | A | Raman and infrared | 28.2 | O 66%, Sb 32% |
| 104 | 279.2 | 8.37 | A | Raman and infrared | 12.1 | O 80%, Sb 16% |
| 105 | 281.8 | 8.45 | A | Raman and infrared | 25.1 | O 75%, Sb 21% |
| 106 | 283.2 | 8.49 | A | Raman and infrared | 27.2 | O 77%, Sb 22% |
| 107 | 288.4 | 8.65 | A | Raman and infrared | 25.7 | O 77%, Sb 21% |
| 108 | 299.2 | 8.97 | A | Raman and infrared | 25.2 | O 80%, Sb 19% |
| 109 | 303.2 | 9.09 | A | Raman and infrared | 32.3 | O 81%, Sb 17% |
| 110 | 307.6 | 9.22 | A | Raman and infrared | 21.3 | O 82%, Sb 16% |
| 111 | 310.6 | 9.31 | A | Raman and infrared | 20.2 | O 83%, Sb 15% |
| 112 | 315.1 | 9.45 | A | Raman and infrared | 26.7 | O 81%, Sb 16% |
| 113 | 323.5 | 9.70 | A | Raman and infrared | 22.9 | O 85% |
| 114 | 325.5 | 9.76 | A | Raman and infrared | 16.9 | O 85% |
| 115 | 333.8 | 10.01 | A | Raman and infrared | 21.9 | O 77%, Sb 21% |
| 116 | 342.2 | 10.26 | A | Raman and infrared | 12.5 | O 80%, Sb 20%; stretches Sb–O |
| 117 | 352.1 | 10.55 | A | Raman and infrared | 12.3 | O 78% |
| 118 | 358.9 | 10.76 | A | Raman and infrared | 15.8 | O 81%, Sb 17% |
| 119 | 365.1 | 10.95 | A | Raman and infrared | 15.7 | O 80%, Sb 17% |
| 120 | 369.3 | 11.07 | A | Raman and infrared | 17.1 | O 84% |
| 121 | 374.5 | 11.23 | A | Raman and infrared | 13.4 | O 86% |
| 122 | 378.2 | 11.34 | A | Raman and infrared | 11.6 | O 85% |
| 123 | 390.5 | 11.71 | A | Raman and infrared | 11.7 | O 83%, Sb 16%; stretches Sb–O |
| 124 | 395.8 | 11.86 | A | Raman and infrared | 7.6 | O 84%, Sb 16%; stretches Sb–O |
| 125 | 396.5 | 11.89 | A | Raman and infrared | 18.5 | O 86%; stretches Sb–O |
| 126 | 403.1 | 12.08 | A | Raman and infrared | 11.8 | O 87%; stretches Sb–O |
| 127 | 407.8 | 12.22 | A | Raman and infrared | 14.7 | O 87%; stretches Sb–O |
| 128 | 410.3 | 12.30 | A | Raman and infrared | 9.5 | O 84% |
| 129 | 415.9 | 12.47 | A | Raman and infrared | 9.4 | O 89%; stretches Sb–O |
| 130 | 421.7 | 12.64 | A | Raman and infrared | 11.7 | O 86% |
| 131 | 426.9 | 12.80 | A | Raman and infrared | 12.5 | O 88%; stretches Sb–O |
| 132 | 432.2 | 12.96 | A | Raman and infrared | 13.5 | O 90%; stretches Sb–O |
| 133 | 438.2 | 13.14 | A | Raman and infrared | 12.8 | O 89%; stretches Sb–O |
| 134 | 440.7 | 13.21 | A | Raman and infrared | 11.3 | O 91%; stretches Sb–O |
| 135 | 447.1 | 13.40 | A | Raman and infrared | 15.3 | O 91%; stretches Sb–O |
| 136 | 452.6 | 13.57 | A | Raman and infrared | 14.7 | O 92%; stretches Sb–O |
| 137 | 458.4 | 13.74 | A | Raman and infrared | 14.6 | O 91%; stretches Sb–O |
| 138 | 463.0 | 13.88 | A | Raman and infrared | 11.8 | O 91%; stretches Sb–O |
| 139 | 465.9 | 13.97 | A | Raman and infrared | 11.5 | O 91%; stretches Sb–O |
| 140 | 469.0 | 14.06 | A | Raman and infrared | 16.8 | O 91%; stretches Sb–O |
| 141 | 472.9 | 14.18 | A | Raman and infrared | 12.4 | O 91%; stretches Sb–O |
| 142 | 477.3 | 14.31 | A | Raman and infrared | 13.9 | O 92%; stretches Sb–O |
| 143 | 479.8 | 14.38 | A | Raman and infrared | 11.8 | O 92%; stretches Sb–O |
| 144 | 486.3 | 14.58 | A | Raman and infrared | 12.3 | O 90%; stretches Sb–O |
| 145 | 491.8 | 14.74 | A | Raman and infrared | 3.1 | O 87%; stretches Sb–O |
| 146 | 498.2 | 14.94 | A | Raman and infrared | 5.5 | O 89%; stretches Sb–O |
| 147 | 505.7 | 15.16 | A | Raman and infrared | 8.2 | O 92%; stretches Sb–O |
| 148 | 510.1 | 15.29 | A | Raman and infrared | 5.5 | O 93%; stretches Sb–O |
| 149 | 515.8 | 15.46 | A | Raman and infrared | 8.7 | O 92%; stretches Sb–O |
| 150 | 522.9 | 15.68 | A | Raman and infrared | 10.5 | O 93%; stretches Sb–O |
| 151 | 525.9 | 15.77 | A | Raman and infrared | 8.2 | O 93%; stretches Sb–O |
| 152 | 527.1 | 15.80 | A | Raman and infrared | 5.5 | O 92%; stretches Sb–O |
| 153 | 538.1 | 16.13 | A | Raman and infrared | 9.6 | O 93%; stretches Sb–O |
| 154 | 556.5 | 16.68 | A | Raman and infrared | 8.5 | O 92%; stretches Sb–O |
| 155 | 560.3 | 16.80 | A | Raman and infrared | 10.6 | O 94%; stretches Sb–O |
| 156 | 567.0 | 17.00 | A | Raman and infrared | 9.7 | O 94%; stretches Sb–O |
| 157 | 570.5 | 17.10 | A | Raman and infrared | 7.5 | O 96%; stretches Sb–O |
| 158 | 572.6 | 17.17 | A | Raman and infrared | 5.7 | O 94%; stretches Sb–O |
| 159 | 580.9 | 17.42 | A | Raman and infrared | 12.4 | O 95%; stretches Sb–O |
| 160 | 586.8 | 17.59 | A | Raman and infrared | 10.4 | O 94%; stretches Sb–O |
| 161 | 592.6 | 17.77 | A | Raman and infrared | 12.4 | O 96%; stretches Sb–O |
| 162 | 602.3 | 18.06 | A | Raman and infrared | 18.3 | O 95%; stretches Sb–O |
| 163 | 609.7 | 18.28 | A | Raman and infrared | 12.7 | O 94%; stretches Sb–O |
| 164 | 616.3 | 18.48 | A | Raman and infrared | 17.0 | O 95%; stretches Sb–O |
| 165 | 626.4 | 18.78 | A | Raman and infrared | 16.6 | O 95%; stretches Sb–O |
| 166 | 633.9 | 19.00 | A | Raman and infrared | 10.6 | O 94%; stretches Sb–O |
| 167 | 642.3 | 19.25 | A | Raman and infrared | 12.3 | O 95%; stretches Sb–O |
| 168 | 645.2 | 19.34 | A | Raman and infrared | 17.8 | O 96%; stretches Sb–O |
| 169 | 647.5 | 19.41 | A | Raman and infrared | 7.9 | O 96%; stretches Sb–O |
| 170 | 654.7 | 19.63 | A | Raman and infrared | 15.6 | O 95%; stretches Sb–O |
| 171 | 659.0 | 19.76 | A | Raman and infrared | 14.4 | O 95%; stretches Sb–O |
| 172 | 668.5 | 20.04 | A | Raman and infrared | 15.0 | O 95%; stretches Sb–O |
| 173 | 674.5 | 20.22 | A | Raman and infrared | 11.4 | O 94%; stretches Sb–O |
| 174 | 679.5 | 20.37 | A | Raman and infrared | 14.2 | O 94%; stretches Sb–O |
| 175 | 680.8 | 20.41 | A | Raman and infrared | 16.4 | O 95%; stretches Sb–O |
| 176 | 687.9 | 20.62 | A | Raman and infrared | 13.1 | O 95%; stretches Sb–O |
| 177 | 697.7 | 20.92 | A | Raman and infrared | 11.1 | O 95%; stretches Sb–O |
| 178 | 707.5 | 21.21 | A | Raman and infrared | 7.4 | O 94%; stretches Sb–O |
| 179 | 709.1 | 21.26 | A | Raman and infrared | 7.4 | O 94%; stretches Sb–O |
| 180 | 714.1 | 21.41 | A | Raman and infrared | 11.4 | O 94%; stretches Sb–O |
| 181 | 717.4 | 21.51 | A | Raman and infrared | 14.7 | O 95%; stretches Sb–O |
| 182 | 725.9 | 21.76 | A | Raman and infrared | 11.8 | O 95%; stretches Sb–O |
| 183 | 732.0 | 21.94 | A | Raman and infrared | 12.6 | O 95%; stretches Sb–O |
| 184 | 740.6 | 22.20 | A | Raman and infrared | 3.8 | O 94%; stretches Sb–O |
| 185 | 745.6 | 22.35 | A | Raman and infrared | 6.2 | O 95%; stretches Sb–O |
| 186 | 750.3 | 22.49 | A | Raman and infrared | 7.1 | O 94%; stretches Sb–O |
| 187 | 757.4 | 22.71 | A | Raman and infrared | 7.3 | O 94%; stretches Sb–O |
| 188 | 765.0 | 22.93 | A | Raman and infrared | 5.0 | O 95%; stretches Sb–O |
| 189 | 783.8 | 23.50 | A | Raman and infrared | 3.1 | O 95%; stretches Sb–O |

The eigenvectors of the lowest and highest modes follow, weighted by mass and of unit length, with one partner of any degenerate set:

| Atom | 36 cm⁻¹ (A) | 39 cm⁻¹ (A) | 41 cm⁻¹ (A) | 765 cm⁻¹ (A) | 784 cm⁻¹ (A) |
| --- | --- | --- | --- | --- | --- |
| O1 | 0.083 0.050 0.005 | 0.035 0.044 0.040 | 0.000 0.036 0.023 | -0.057 0.010 0.055 | 0.011 -0.001 -0.032 |
| O2 | 0.083 0.022 -0.008 | 0.026 -0.015 0.030 | 0.005 0.019 0.001 | 0.022 0.022 0.035 | 0.012 -0.006 -0.026 |
| O3 | 0.117 -0.067 0.037 | 0.001 0.087 -0.069 | 0.020 -0.054 0.029 | 0.008 0.008 0.008 | -0.016 -0.003 -0.031 |
| O4 | 0.016 -0.012 0.005 | 0.017 0.021 0.008 | -0.016 -0.017 0.032 | 0.020 -0.017 0.038 | -0.001 -0.010 0.009 |
| O5 | 0.005 -0.008 0.016 | -0.021 0.083 0.026 | 0.016 0.031 -0.035 | -0.306 0.018 0.264 | 0.026 -0.002 -0.021 |
| O6 | -0.023 -0.025 0.056 | -0.034 -0.037 0.006 | 0.021 0.056 0.003 | -0.166 -0.231 -0.067 | -0.054 -0.059 -0.010 |
| O7 | 0.031 0.015 0.002 | -0.076 0.003 0.029 | 0.017 0.035 0.003 | 0.064 -0.589 0.148 | -0.007 0.066 -0.019 |
| O8 | -0.025 0.015 -0.015 | -0.017 -0.030 0.021 | -0.034 0.015 0.011 | 0.027 0.001 -0.008 | -0.019 -0.015 0.021 |
| O9 | -0.025 0.050 0.025 | -0.013 0.092 0.012 | -0.031 0.029 -0.037 | 0.041 0.028 0.022 | -0.010 -0.006 -0.005 |
| O10 | -0.005 -0.037 -0.075 | -0.016 -0.050 0.045 | -0.055 0.074 0.048 | -0.004 0.092 -0.013 | -0.015 0.030 -0.015 |
| O11 | 0.025 -0.031 -0.019 | 0.013 -0.035 0.028 | -0.051 0.067 0.039 | -0.053 0.034 -0.034 | 0.008 -0.008 -0.003 |
| O12 | 0.028 0.019 -0.025 | 0.028 -0.016 0.013 | -0.040 0.054 0.024 | 0.203 0.291 0.152 | -0.031 -0.040 -0.027 |
| O13 | 0.004 -0.017 0.039 | 0.021 0.080 -0.015 | -0.059 -0.030 0.082 | -0.214 0.000 0.056 | 0.042 0.002 -0.013 |
| O14 | -0.014 -0.013 0.016 | 0.004 0.049 0.008 | -0.017 -0.014 0.042 | -0.013 -0.011 0.003 | 0.003 -0.004 -0.008 |
| O15 | 0.108 0.079 0.010 | -0.016 0.075 -0.010 | 0.019 -0.001 0.015 | 0.006 0.004 -0.012 | 0.010 0.005 -0.021 |
| O16 | 0.071 0.013 0.033 | -0.016 -0.035 -0.068 | 0.036 -0.036 0.020 | 0.010 0.011 -0.016 | 0.002 0.008 -0.026 |
| O17 | 0.075 -0.013 -0.015 | -0.003 0.006 0.061 | -0.003 -0.032 0.000 | -0.001 0.002 -0.020 | -0.039 0.013 -0.140 |
| O18 | 0.026 0.030 -0.002 | 0.043 0.082 -0.045 | -0.036 0.010 0.035 | 0.026 -0.044 0.018 | -0.015 0.041 -0.012 |
| O19 | -0.047 0.049 -0.056 | 0.014 -0.104 -0.033 | -0.012 0.004 0.021 | 0.004 0.006 -0.001 | -0.011 -0.004 -0.003 |
| O20 | -0.042 -0.037 0.009 | -0.018 -0.056 -0.012 | 0.054 -0.033 -0.058 | 0.032 -0.011 -0.020 | 0.039 0.010 0.047 |
| O21 | -0.059 -0.028 0.031 | 0.008 -0.019 0.008 | 0.050 -0.032 -0.053 | -0.003 -0.003 -0.008 | 0.221 0.363 0.123 |
| O22 | -0.017 0.040 0.013 | -0.020 -0.046 0.005 | 0.027 -0.009 0.005 | 0.083 0.015 -0.017 | -0.007 0.000 -0.007 |
| O23 | -0.001 -0.006 0.025 | -0.021 -0.039 0.013 | 0.026 -0.062 0.016 | 0.007 -0.085 0.004 | 0.012 0.043 0.013 |
| O24 | 0.077 0.054 -0.025 | -0.029 -0.062 0.041 | 0.025 -0.021 0.026 | -0.113 0.028 0.103 | -0.273 0.054 0.208 |
| O25 | 0.048 0.036 -0.011 | 0.003 0.040 0.047 | -0.007 0.008 -0.016 | -0.017 0.001 0.006 | 0.001 -0.003 -0.005 |
| O26 | -0.016 -0.027 0.010 | 0.006 -0.021 0.031 | -0.007 -0.043 0.007 | 0.008 -0.029 0.006 | 0.149 -0.683 0.174 |
| O27 | 0.001 -0.006 0.011 | -0.001 0.034 0.016 | -0.031 -0.012 -0.012 | 0.016 -0.014 0.015 | 0.046 -0.006 -0.015 |
| O28 | -0.006 0.019 -0.105 | 0.012 -0.046 0.027 | -0.057 0.008 0.043 | -0.006 0.032 0.000 | 0.011 0.005 0.010 |
| O29 | -0.018 0.036 0.033 | -0.010 0.058 0.015 | -0.027 0.014 -0.040 | -0.041 -0.016 -0.028 | -0.029 -0.012 -0.023 |
| O30 | -0.037 -0.008 0.029 | 0.018 -0.004 -0.044 | 0.035 -0.008 -0.064 | -0.009 0.004 -0.009 | -0.054 0.004 -0.003 |
| O31 | -0.055 -0.053 0.022 | -0.007 -0.043 -0.044 | 0.056 -0.003 -0.058 | -0.033 0.006 -0.064 | -0.034 0.008 0.035 |
| O32 | -0.051 -0.043 0.034 | 0.009 -0.005 0.010 | 0.022 -0.051 0.051 | 0.010 -0.002 -0.013 | -0.140 0.031 0.111 |
| O33 | -0.023 -0.015 0.015 | 0.007 -0.032 0.032 | -0.035 -0.064 0.053 | 0.000 0.022 0.021 | -0.016 -0.069 -0.051 |
| O34 | -0.031 0.013 -0.004 | -0.008 -0.090 -0.050 | 0.107 -0.055 0.049 | -0.005 0.003 -0.002 | -0.007 0.009 0.005 |
| O35 | 0.036 -0.033 0.021 | -0.034 0.036 -0.030 | 0.031 -0.038 0.020 | 0.001 -0.011 -0.007 | 0.003 0.069 0.008 |
| O36 | -0.013 0.004 0.015 | -0.029 -0.016 0.010 | 0.036 0.025 -0.029 | 0.051 0.038 -0.184 | 0.009 0.001 0.001 |
| O37 | -0.031 0.015 0.001 | 0.014 -0.042 -0.026 | 0.045 -0.021 -0.008 | -0.003 -0.004 -0.008 | -0.008 0.024 0.011 |
| O38 | -0.030 0.038 0.013 | 0.010 0.025 -0.035 | 0.008 0.015 -0.019 | 0.035 0.001 -0.029 | 0.007 -0.001 -0.002 |
| Zn1 | 0.151 0.011 0.070 | 0.091 0.047 -0.127 | -0.008 -0.008 0.012 | -0.010 -0.006 -0.004 | 0.000 0.006 0.009 |
| Zn2 | -0.063 -0.044 0.022 | 0.017 0.058 -0.036 | 0.007 -0.046 0.062 | -0.004 0.001 0.002 | -0.001 -0.023 -0.007 |
| Sb1 | 0.028 0.033 0.031 | -0.070 0.021 0.025 | 0.064 0.104 -0.072 | 0.023 0.113 0.018 | -0.004 -0.012 0.001 |
| Sb2 | 0.063 -0.007 -0.133 | -0.116 -0.184 0.093 | 0.072 0.237 0.001 | 0.051 -0.004 -0.005 | 0.052 -0.014 -0.051 |
| Sb3 | -0.036 0.022 0.002 | 0.041 0.027 0.031 | -0.168 0.126 0.105 | 0.009 0.034 -0.110 | -0.004 -0.002 0.018 |
| Sb4 | 0.146 0.048 -0.049 | 0.071 -0.046 0.104 | -0.081 0.156 0.012 | -0.011 -0.067 -0.023 | 0.000 0.008 0.013 |
| Sb5 | 0.389 -0.028 0.091 | -0.100 0.130 -0.167 | 0.099 -0.107 0.066 | -0.004 0.003 0.003 | 0.001 -0.018 0.006 |
| Sb6 | -0.156 -0.057 -0.113 | -0.022 -0.094 0.084 | -0.089 0.185 0.046 | -0.004 -0.009 0.002 | 0.008 0.003 0.000 |
| Sb7 | 0.246 0.067 -0.021 | 0.130 0.054 0.125 | 0.032 -0.003 0.016 | 0.003 -0.004 -0.008 | 0.004 -0.002 0.015 |
| Sb8 | -0.073 -0.034 0.039 | -0.042 -0.080 0.076 | -0.075 -0.125 0.103 | -0.010 0.011 -0.012 | 0.001 0.009 0.013 |
| Sb9 | 0.245 0.067 0.033 | 0.114 0.217 -0.073 | -0.007 0.012 0.060 | 0.007 0.006 -0.001 | 0.000 -0.007 0.007 |
| Sb10 | -0.059 0.013 0.034 | 0.023 0.249 0.007 | -0.211 -0.055 0.070 | 0.013 0.022 -0.010 | 0.000 -0.009 0.006 |
| Sb11 | -0.090 0.105 0.025 | 0.003 0.193 -0.126 | -0.126 0.058 -0.176 | -0.009 0.005 0.008 | 0.006 0.001 0.005 |
| Sb12 | -0.098 0.012 0.085 | 0.028 -0.209 -0.256 | 0.107 -0.218 -0.008 | -0.001 -0.005 0.003 | 0.006 -0.004 0.004 |
| Sb13 | 0.204 -0.071 -0.030 | -0.053 -0.056 0.217 | 0.049 -0.128 -0.008 | 0.021 0.004 -0.002 | 0.053 0.120 0.005 |
| Sb14 | 0.014 0.091 0.024 | -0.002 0.249 0.112 | -0.023 0.064 -0.142 | 0.064 -0.016 -0.077 | 0.000 0.002 0.010 |
| Sb15 | -0.161 -0.107 0.064 | 0.013 -0.086 0.039 | -0.023 -0.121 0.024 | -0.005 0.003 0.003 | -0.036 0.067 -0.108 |
| Sb16 | -0.180 -0.074 0.048 | 0.045 -0.059 -0.070 | 0.115 -0.068 -0.180 | 0.002 0.000 0.014 | -0.031 -0.090 -0.021 |
| Sb17 | 0.015 0.000 -0.015 | -0.030 -0.107 -0.068 | 0.072 -0.120 0.133 | -0.020 -0.005 -0.003 | 0.002 0.000 0.003 |
| Sb18 | -0.073 -0.002 0.002 | -0.074 -0.108 0.030 | 0.132 -0.125 -0.100 | -0.022 0.012 0.032 | -0.009 -0.014 -0.006 |
| Sb19 | 0.027 0.084 0.001 | 0.011 0.052 0.086 | -0.113 -0.037 -0.066 | 0.006 0.004 0.003 | -0.003 0.012 0.011 |
| Sb20 | -0.054 -0.065 0.075 | -0.106 -0.091 -0.081 | 0.157 0.142 -0.171 | 0.025 0.053 0.029 | 0.004 0.012 -0.008 |
| Sb21 | 0.005 -0.010 0.017 | -0.011 0.131 0.046 | -0.096 -0.039 0.088 | -0.006 0.008 -0.011 | -0.010 0.005 -0.005 |
| Sb22 | -0.146 0.004 0.035 | 0.031 -0.084 -0.201 | 0.134 0.016 -0.172 | 0.005 0.000 0.008 | 0.014 -0.005 -0.008 |
| Sb23 | -0.211 -0.052 -0.090 | -0.002 -0.057 0.039 | -0.028 -0.041 0.119 | -0.001 -0.004 -0.002 | 0.009 0.006 -0.002 |
| Sb24 | -0.207 -0.059 -0.281 | 0.074 -0.128 0.011 | -0.042 0.173 0.102 | 0.006 -0.018 0.001 | 0.000 -0.001 -0.004 |

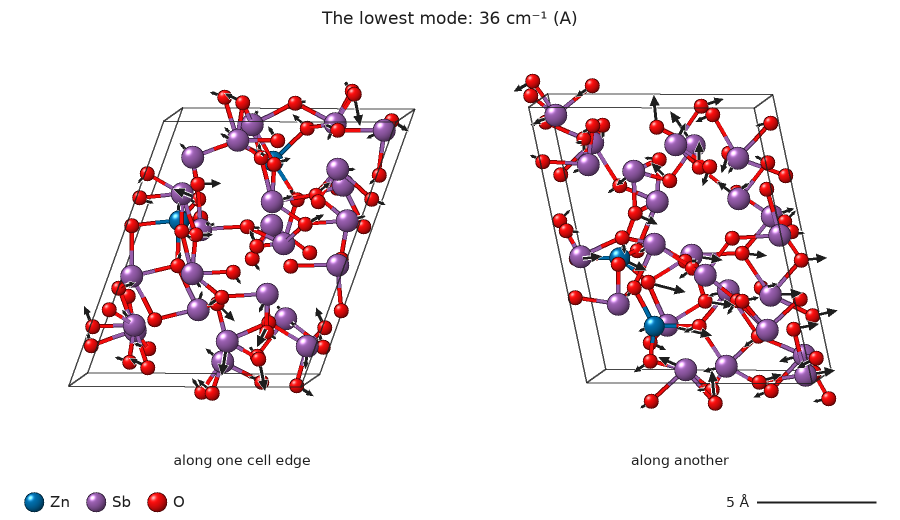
The lowest mode of polymorph S1 of ZnSb12O19, at 36 cm⁻¹ (A). Its kinetic energy and motion: Sb 80%, O 16%. The arrows give the atoms' displacements, much enlarged and seen along two edges of the cell. Those under 15% of the largest are left out.

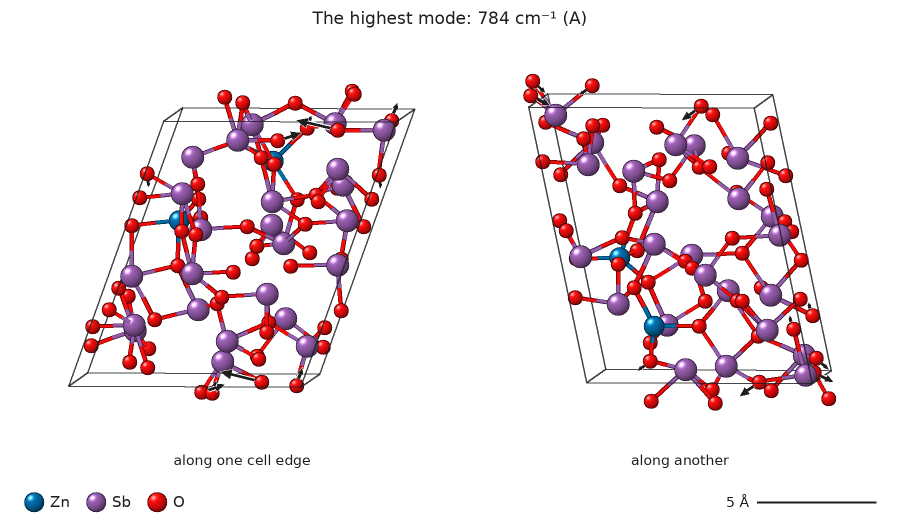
The highest mode of polymorph S1 of ZnSb12O19, at 784 cm⁻¹ (A). Its kinetic energy and motion: O 95%; stretches Sb–O. The arrows give the atoms' displacements, much enlarged and seen along two edges of the cell. Those under 15% of the largest are left out.

### Convergence and error bars

To test the settings, a mode was frozen in, by 0.03 Å for the atom that moves most, in both senses. The table has its normal coordinate Q in Å √amu, and the returned forces projected on it, in eV/(Å √amu). The frequency is 521.47 times the root of (F₋ − F₊)/2Q.

| Mode | k-mesh | Cutoff (eV) | Q | F₊ | F₋ | cm⁻¹ |
| --- | --- | --- | --- | --- | --- | --- |
| 36 cm⁻¹ (A) | 3×3×2 | 500 | 0.82616 | -0.004017 | 0.003966 | 36.25 |
| 36 cm⁻¹ (A) | 4×4×3 | 500 | 0.82616 | -0.004019 | 0.003964 | 36.25 |
| 36 cm⁻¹ (A) | 3×3×2 | 650 | 0.82616 | -0.004053 | 0.003947 | 36.29 |
| 784 cm⁻¹ (A) | 3×3×2 | 500 | 0.16650 | -0.377492 | 0.376114 | 784.49 |
| 784 cm⁻¹ (A) | 4×4×3 | 500 | 0.16650 | -0.377524 | 0.376064 | 784.48 |
| 784 cm⁻¹ (A) | 3×3×2 | 650 | 0.16650 | -0.376996 | 0.375992 | 784.16 |

So the mode at 36 cm⁻¹ (A) moves by 0.00 for the finer mesh, 0.04 for the higher cutoff, 0.07 for freezing the mode in place of single atoms and 0.18 for the noise in the force constants, which add in quadrature to ±0.3 cm⁻¹.

So the mode at 784 cm⁻¹ (A) moves by 0.01 for the finer mesh, 0.32 for the higher cutoff, 0.71 for freezing the mode in place of single atoms and 0.04 for the noise in the force constants, which add in quadrature to ±0.8 cm⁻¹.

The error bars are numerical, and rounded up. They leave out the functional's own error, which is usually the larger, and all effects of temperature.

### Against the learned potential

The search for structures calculated the same modes in its learned interatomic potential, which is neither PET-MAD nor PET-OMat, and returned the frequencies in the last column.

| Place | DFT (cm⁻¹) | Potential (cm⁻¹) |
| --- | --- | --- |
| 1 | 36 | 37 |
| 2 | 39 | 39 |
| 3 | 41 | 41 |
| 4 | 43 | 43 |
| 5 | 45 | 44 |
| 6 | 47 | 48 |
| 7 | 49 | 50 |
| 8 | 51 | 51 |
| 9 | 53 | 53 |
| 10 | 55 | 56 |
| 11 | 57 | 58 |
| 12 | 59 | 60 |
| 13 | 62 | 62 |
| 14 | 62 | 63 |
| 15 | 64 | 65 |
| 16 | 68 | 68 |
| 17 | 70 | 70 |
| 18 | 71 | 71 |
| 19 | 72 | 72 |
| 20 | 77 | 77 |
| 21 | 77 | 78 |
| 22 | 81 | 82 |
| 23 | 82 | 84 |
| 24 | 84 | 86 |
| 25 | 85 | 87 |
| 26 | 88 | 89 |
| 27 | 91 | 92 |
| 28 | 91 | 92 |
| 29 | 93 | 95 |
| 30 | 97 | 98 |
| 31 | 97 | 98 |
| 32 | 100 | 101 |
| 33 | 101 | 102 |
| 34 | 104 | 104 |
| 35 | 106 | 107 |
| 36 | 107 | 108 |
| 37 | 110 | 111 |
| 38 | 111 | 113 |
| 39 | 113 | 113 |
| 40 | 114 | 116 |
| 41 | 119 | 120 |
| 42 | 120 | 121 |
| 43 | 124 | 125 |
| 44 | 126 | 128 |
| 45 | 129 | 131 |
| 46 | 130 | 132 |
| 47 | 131 | 133 |
| 48 | 134 | 136 |
| 49 | 138 | 140 |
| 50 | 139 | 141 |
| 51 | 140 | 143 |
| 52 | 142 | 144 |
| 53 | 145 | 147 |
| 54 | 146 | 148 |
| 55 | 149 | 152 |
| 56 | 151 | 154 |
| 57 | 153 | 156 |
| 58 | 154 | 157 |
| 59 | 157 | 159 |
| 60 | 158 | 161 |
| 61 | 160 | 163 |
| 62 | 165 | 168 |
| 63 | 166 | 169 |
| 64 | 167 | 169 |
| 65 | 169 | 172 |
| 66 | 170 | 173 |
| 67 | 171 | 174 |
| 68 | 173 | 176 |
| 69 | 177 | 179 |
| 70 | 180 | 183 |
| 71 | 181 | 185 |
| 72 | 184 | 186 |
| 73 | 187 | 189 |
| 74 | 188 | 192 |
| 75 | 189 | 193 |
| 76 | 193 | 197 |
| 77 | 195 | 199 |
| 78 | 197 | 201 |
| 79 | 200 | 203 |
| 80 | 200 | 203 |
| 81 | 208 | 211 |
| 82 | 208 | 212 |
| 83 | 211 | 215 |
| 84 | 214 | 218 |
| 85 | 216 | 221 |
| 86 | 219 | 222 |
| 87 | 222 | 226 |
| 88 | 226 | 230 |
| 89 | 228 | 231 |
| 90 | 231 | 235 |
| 91 | 233 | 238 |
| 92 | 238 | 242 |
| 93 | 242 | 247 |
| 94 | 245 | 252 |
| 95 | 248 | 253 |
| 96 | 252 | 258 |
| 97 | 255 | 262 |
| 98 | 257 | 263 |
| 99 | 265 | 271 |
| 100 | 267 | 273 |
| 101 | 268 | 274 |
| 102 | 273 | 278 |
| 103 | 278 | 284 |
| 104 | 279 | 286 |
| 105 | 282 | 288 |
| 106 | 283 | 290 |
| 107 | 288 | 295 |
| 108 | 299 | 305 |
| 109 | 303 | 310 |
| 110 | 308 | 315 |
| 111 | 311 | 318 |
| 112 | 315 | 322 |
| 113 | 324 | 330 |
| 114 | 325 | 333 |
| 115 | 334 | 342 |
| 116 | 342 | 351 |
| 117 | 352 | 361 |
| 118 | 359 | 368 |
| 119 | 365 | 374 |
| 120 | 369 | 379 |
| 121 | 375 | 385 |
| 122 | 378 | 387 |
| 123 | 391 | 400 |
| 124 | 396 | 406 |
| 125 | 396 | 407 |
| 126 | 403 | 414 |
| 127 | 408 | 418 |
| 128 | 410 | 420 |
| 129 | 416 | 427 |
| 130 | 422 | 431 |
| 131 | 427 | 437 |
| 132 | 432 | 443 |
| 133 | 438 | 450 |
| 134 | 441 | 453 |
| 135 | 447 | 459 |
| 136 | 453 | 466 |
| 137 | 458 | 471 |
| 138 | 463 | 475 |
| 139 | 466 | 478 |
| 140 | 469 | 482 |
| 141 | 473 | 486 |
| 142 | 477 | 490 |
| 143 | 480 | 495 |
| 144 | 486 | 499 |
| 145 | 492 | 501 |
| 146 | 498 | 511 |
| 147 | 506 | 521 |
| 148 | 510 | 525 |
| 149 | 516 | 532 |
| 150 | 523 | 538 |
| 151 | 526 | 541 |
| 152 | 527 | 541 |
| 153 | 538 | 555 |
| 154 | 557 | 571 |
| 155 | 560 | 576 |
| 156 | 567 | 584 |
| 157 | 570 | 586 |
| 158 | 573 | 587 |
| 159 | 581 | 598 |
| 160 | 587 | 603 |
| 161 | 593 | 607 |
| 162 | 602 | 618 |
| 163 | 610 | 626 |
| 164 | 616 | 633 |
| 165 | 626 | 644 |
| 166 | 634 | 652 |
| 167 | 642 | 660 |
| 168 | 645 | 663 |
| 169 | 648 | 664 |
| 170 | 655 | 672 |
| 171 | 659 | 678 |
| 172 | 669 | 687 |
| 173 | 675 | 691 |
| 174 | 680 | 697 |
| 175 | 681 | 699 |
| 176 | 688 | 706 |
| 177 | 698 | 717 |
| 178 | 707 | 726 |
| 179 | 709 | 728 |
| 180 | 714 | 732 |
| 181 | 717 | 736 |
| 182 | 726 | 745 |
| 183 | 732 | 751 |
| 184 | 741 | 759 |
| 185 | 746 | 765 |
| 186 | 750 | 770 |
| 187 | 757 | 777 |
| 188 | 765 | 787 |
| 189 | 784 | 807 |

Paired in order of frequency, the learned potential's 189 optical modes differ from DFT's by 10 cm⁻¹ in root mean square, and by 23 at most. Above 100 cm⁻¹ the potential is 2.4% higher at the median. Its lowest is 37 cm⁻¹ and its highest 807. Each method is on its own relaxed cell.

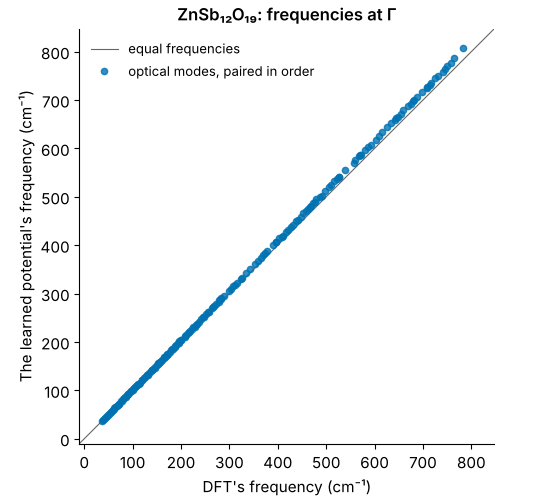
The optical frequencies at Γ of polymorph S1 of ZnSb12O19, in the learned potential against DFT, paired in order of frequency and not by symmetry. An imaginary frequency is drawn as negative.

```
Our DFT code, r²SCAN+rVV10, a relaxation of the cell and the atoms: 64 atoms (P1 at rest), 3×3×2 k-points, 500 eV, 10 s on one NVIDIA H100 GPU
Our DFT code, r²SCAN+rVV10, the forces and stress at rest: 64 atoms (P1 at rest), 3×3×2 k-points, 500 eV, 4 s on one NVIDIA H100 GPU
Our DFT code, r²SCAN+rVV10, the forces of a displaced cell: 64 atoms (P1 at rest), 3×3×2 k-points, 500 eV, 4 s (median of 384 runs) on one NVIDIA H100 GPU
Our DFT code, r²SCAN+rVV10, the forces of a frozen mode: 64 atoms (P1 at rest), 3×3×2 k-points, 500 eV, 4 s (median of 4 runs) on one NVIDIA H100 GPU
Our DFT code, r²SCAN+rVV10, the forces of a frozen mode: 64 atoms (P1 at rest), 4×4×3 k-points, 500 eV, 6 s (median of 4 runs) on one NVIDIA H100 GPU
Our DFT code, r²SCAN+rVV10, the forces of a frozen mode: 64 atoms (P1 at rest), 3×3×2 k-points, 650 eV, 5 s (median of 4 runs) on one NVIDIA H100 GPU
```

### Limits

Only Γ was calculated, so these modes say nothing of distortions that enlarge the cell. They are harmonic, at 0 K.

## Permittivity and Born charges: polymorph S1 of ZnSb12O19

### The electrons' response

A steady field polarises the electrons while the nuclei stay where they are. Density-functional perturbation theory gives that response, local fields included, here in r²SCAN in our DFT code, starting from a mesh of 2×2×2 k-points. The cell is the one that was relaxed for the vibrations, in r²SCAN+rVV10, and the axes are its Cartesian ones. The gap in this run is 2.95 eV.

It returned the following, as our script lays it out, with the sites numbered from 0 in the order O1, O2, O3, O4, O5, O6, O7, O8, O9, O10, O11, O12, O13, O14, O15, O16, O17, O18, O19, O20, O21, O22, O23, O24, O25, O26, O27, O28, O29, O30, O31, O32, O33, O34, O35, O36, O37, O38, Zn1, Zn2, Sb1, Sb2, Sb3, Sb4, Sb5, Sb6, Sb7, Sb8, Sb9, Sb10, Sb11, Sb12, Sb13, Sb14, Sb15, Sb16, Sb17, Sb18, Sb19, Sb20, Sb21, Sb22, Sb23, Sb24.

```
  ε∞ (high-frequency dielectric tensor):
        4.818094     0.072085     0.102712
        0.072085     4.748548    -0.169412
        0.102712    -0.169412     4.613526
  Born effective charges Z* (e; rows j = field, columns β = displacement):
    site 0:
         -3.477050     0.171570     0.042539
          0.210544    -1.050909     0.664942
          0.604457    -0.037330    -2.802298
    site 1:
         -2.407354     0.289211     0.063630
          0.116328    -1.614582     0.565217
          0.209658     0.041365    -2.940489
    site 2:
         -2.479755    -0.336529     0.236628
         -0.430421    -1.087381    -0.264917
         -0.084159     0.036308    -2.701902
    site 3:
         -1.686670    -0.110066     0.500319
          0.010383    -1.761704     0.906219
          0.554691     0.630444    -3.824760
    site 4:
         -3.284996     0.104737     0.736187
         -0.075746    -1.063680     0.041210
          1.601204    -0.086570    -2.267243
    site 5:
         -2.180650    -1.005492    -0.467973
         -1.433492    -3.228199    -0.572281
         -0.504022    -0.200408    -1.510254
    site 6:
         -1.248246     0.517445    -0.241863
          0.109074    -4.014901     0.482419
         -0.146637     0.721202    -1.828778
    site 7:
         -3.107082    -0.013027     0.629725
         -0.463329    -1.032009     0.328195
          0.986801     0.066293    -2.375025
    site 8:
         -3.077558    -0.630713    -1.131684
         -0.316241    -3.456522    -0.176015
         -1.002884     0.482407    -1.620631
    site 9:
         -2.188659    -0.657643    -1.320893
          0.326812    -3.028540    -0.038884
         -1.252498     0.164555    -2.224001
    site 10:
         -1.922944     0.224708    -0.893812
          0.418447    -3.060536     0.239487
         -1.052194     1.052467    -2.028404
    site 11:
         -2.262517    -0.690006    -1.104914
         -0.711502    -3.048593    -0.797693
         -0.868062     0.142889    -2.059809
    site 12:
         -4.226932    -0.712654     0.905261
         -0.573456    -1.514390    -0.050393
         -0.258741    -0.189722    -1.182878
    site 13:
         -1.691549     0.611892     0.379333
          0.384593    -2.587751    -1.050591
         -0.012563    -0.268607    -2.331376
    site 14:
         -2.582193    -0.308241     0.967458
          0.017167    -1.149856     0.237430
          0.518450     0.069086    -2.523074
    site 15:
         -1.232149    -0.171284     0.351188
          0.525302    -2.413081     0.561075
          0.004554     0.623244    -2.819834
    site 16:
         -2.458300     0.239589    -0.606276
          0.274663    -2.609016     0.364070
         -1.101223    -0.026362    -2.893139
    site 17:
         -2.079864     0.472505    -0.681007
          0.279771    -4.269848     0.131934
         -0.364040     0.430436    -1.143319
    site 18:
         -2.924304    -0.726678     0.585829
         -1.665713    -1.592181     0.574921
          0.738125     0.322842    -1.814045
    site 19:
         -3.188629     0.276692    -0.630646
          0.360154    -1.251940     0.761277
         -1.000411     0.174645    -3.048616
    site 20:
         -2.229963    -1.351355    -0.896818
         -1.214694    -3.295189    -1.047363
         -0.290615    -0.092860    -1.548433
    site 21:
         -3.574535     0.046397    -0.749990
         -0.665188    -1.298223     0.015457
         -0.759594     0.245283    -2.718606
    site 22:
         -1.045316    -0.027315     0.003169
         -0.053807    -3.819933     0.759694
         -0.134707    -0.103692    -1.488929
    site 23:
         -2.736347     0.117747     0.712786
          0.346843    -1.295893    -0.308320
          1.897392    -0.478820    -2.366162
    site 24:
         -2.066526    -0.452262    -0.900408
         -0.717112    -3.297330     0.076732
         -0.748467     0.202120    -1.760858
    site 25:
         -1.780384     1.048805    -0.737417
          0.364137    -3.934034     0.725481
         -0.397626     0.623236    -1.918111
    site 26:
         -3.223835     0.075410     0.389224
          0.247000    -1.239254    -0.344248
          0.613643    -0.199184    -2.018190
    site 27:
         -3.145066    -0.441404    -1.280920
         -0.287890    -2.551337    -0.468836
         -1.186965    -0.121589    -1.997385
    site 28:
         -2.365009    -0.851672    -1.164866
         -0.580372    -3.163355    -0.554717
         -0.938575     0.329574    -1.976250
    site 29:
         -3.010128     0.396568    -0.594590
          0.826836    -1.548172     0.587795
         -0.518347     0.746276    -2.965870
    site 30:
         -3.117394     0.344310    -0.777247
          0.638441    -1.155207     0.845817
         -0.878182     0.066916    -3.161866
    site 31:
         -3.150799    -0.460785     0.964174
         -0.429691    -1.919910    -0.254916
         -0.080208    -0.389141    -2.149902
    site 32:
         -2.397102     0.119719     1.064011
          0.037784    -2.317013    -1.361984
          0.118537    -1.068401    -2.658762
    site 33:
         -1.610304     0.020896     0.400269
          0.661234    -2.695319     0.852387
          0.014111     0.846865    -2.517689
    site 34:
         -1.598284     0.210503     0.311147
          0.139812    -2.899080     0.020668
          0.309578    -0.765717    -1.621886
    site 35:
         -2.836745     0.414630    -0.228323
          0.397177    -1.273062     0.374298
         -0.549112     0.546188    -3.246307
    site 36:
         -1.887993     0.872997    -0.161049
          0.150141    -3.260490     0.171821
         -0.061901    -0.489671    -2.506556
    site 37:
         -2.421735     0.431111     0.067038
          0.071381    -1.441215     0.677225
          0.112125     0.301573    -3.201011
    site 38:
          2.728084     0.051660     0.138252
         -0.047272     2.202681     0.290243
          0.067268     0.285604     2.100649
    site 39:
          2.355607    -0.083147     0.057589
          0.117548     2.593494    -0.224557
          0.190158    -0.031328     2.125953
    site 40:
          4.215083    -0.261162    -0.195039
         -0.023422     3.441728    -0.084514
         -0.676556    -0.259940     3.841078
    site 41:
          3.430061     0.621314    -0.077850
          0.896399     4.230822     0.429090
         -0.083101     0.214284     3.134139
    site 42:
          4.005497    -0.002469     0.240403
          0.554393     3.306143     0.112416
          0.479398    -0.054547     2.874756
    site 43:
          2.735315    -0.099132     0.182098
         -0.394593     3.711576    -0.825732
          0.557218    -0.733945     4.001943
    site 44:
          2.009235     0.065589    -0.968239
          0.048686     2.427783     0.296668
         -0.649598     0.383183     3.533250
    site 45:
          3.934289    -0.087761     0.331345
          0.135117     3.395093    -0.392110
          0.703524    -0.687566     3.677538
    site 46:
          3.649218    -0.472276     0.642603
         -0.495341     3.827057    -0.974082
          0.427229    -0.801489     3.703083
    site 47:
          3.089341    -0.200453    -0.374510
          0.196134     3.811875     0.251400
         -0.332724     0.530131     3.166764
    site 48:
          4.303822    -0.053914    -0.869537
          0.209764     3.660123     0.074623
         -0.676053    -0.268730     2.895182
    site 49:
          5.278295     1.194219     0.771105
          0.204082     3.307776     0.286147
          0.671576     0.305477     2.778130
    site 50:
          3.410774     0.028831     0.988559
          0.072928     3.727682    -0.520604
          0.698429    -0.510268     4.270441
    site 51:
          2.769532     0.509614    -0.270364
          0.569212     3.422390    -0.713352
         -0.386963    -0.924587     3.296487
    site 52:
          2.923189    -0.190760     0.802053
         -0.032348     3.639745     0.234337
         -0.037156     0.197777     3.531555
    site 53:
          3.769757     0.698732    -0.001075
          0.769892     3.543049     0.243082
          0.166413    -0.176305     3.057964
    site 54:
          4.090122     0.203461     0.294869
          0.627635     3.899567     0.182601
          0.360018     0.116361     2.817946
    site 55:
          4.289499    -0.008463     0.620719
         -0.550779     3.208710    -0.433803
          0.602888    -0.352028     3.346818
    site 56:
          3.019749     0.389684    -0.385450
          0.186394     3.223285    -0.852508
         -0.199069    -0.790917     4.034920
    site 57:
          4.174167    -0.351588     0.924738
         -0.133494     3.020476     0.057962
          0.993279    -0.411411     3.833637
    site 58:
          4.220319     0.323066     0.660499
          0.547503     3.494855     0.101630
          0.777188     0.359195     3.662524
    site 59:
          3.796701    -0.149608     0.619904
         -0.259463     3.338111    -0.786254
          0.826424    -0.590522     3.862993
    site 60:
          3.288477    -0.479417    -0.298619
         -0.515731     3.345501    -0.165363
         -0.381711    -0.514290     3.458112
    site 61:
          3.657853    -0.717100     0.260229
         -0.728193     2.827917    -0.202233
          0.527729    -0.108694     4.292455
    site 62:
          4.850800     0.355859     0.689544
          0.000841     3.189789     0.242537
          0.552040     0.605328     3.111943
    site 63:
          3.910080     0.654906     0.476956
          0.748736     3.442409    -0.302234
          0.730559    -0.128915     3.352385
  Z* charge neutrality: 0.02104668 e pre-enforcement
  ε∞ is read to err by 0.007470, Z* by 0.001284 e
```

This build chooses its own k-points for the field. Its relative estimates, times the values, put the error of ε∞ at 0.00747 and that of the charges at 0.00128 e.

The principal values of the electronic permittivity ε∞ are 4.455, 4.860 and 4.865, with a mean of 4.727. Their square roots, 2.111, 2.205 and 2.206, are the refractive indices well below the gap and above the vibrations.

### Born charges

A Born charge Z*(αβ) is the dipole along α that appears for each Å that the atom moves along β, which is also the force along β in a field along α. The charges have to sum to zero over the cell. Our DFT code's raw ones missed that by 0.021 e, which it took off itself. The printed tensors come to the following in e, for one atom of each site:

| Site | Atoms | Mean | Principal values of the symmetric part |
| --- | --- | --- | --- |
| O1 | 1 | -2.443 | -3.61 -2.75 -0.97 |
| O2 | 1 | -2.321 | -3.02 -2.45 -1.49 |
| O3 | 1 | -2.090 | -2.73 -2.56 -0.98 |
| O4 | 1 | -2.424 | -4.19 -1.67 -1.42 |
| O5 | 1 | -2.205 | -4.05 -1.50 -1.06 |
| O6 | 1 | -2.306 | -4.16 -1.57 -1.19 |
| O7 | 1 | -2.364 | -4.21 -1.70 -1.18 |
| O8 | 1 | -2.171 | -3.66 -1.86 -0.99 |
| O9 | 1 | -2.718 | -3.93 -3.23 -1.00 |
| O10 | 1 | -2.480 | -3.50 -3.03 -0.91 |
| O11 | 1 | -2.337 | -3.71 -2.33 -0.98 |
| O12 | 1 | -2.457 | -3.85 -2.38 -1.14 |
| O13 | 1 | -2.308 | -4.40 -1.48 -1.05 |
| O14 | 1 | -2.204 | -3.29 -1.87 -1.45 |
| O15 | 1 | -2.085 | -3.32 -1.81 -1.13 |
| O16 | 1 | -2.155 | -3.24 -2.06 -1.16 |
| O17 | 1 | -2.653 | -3.64 -2.54 -1.78 |
| O18 | 1 | -2.498 | -4.37 -2.21 -0.91 |
| O19 | 1 | -2.110 | -3.93 -1.52 -0.89 |
| O20 | 1 | -2.496 | -4.05 -2.31 -1.13 |
| O21 | 1 | -2.358 | -4.38 -1.52 -1.17 |
| O22 | 1 | -2.530 | -4.03 -2.35 -1.22 |
| O23 | 1 | -2.118 | -3.87 -1.46 -1.03 |
| O24 | 1 | -2.133 | -3.94 -1.37 -1.09 |
| O25 | 1 | -2.375 | -3.55 -2.60 -0.97 |
| O26 | 1 | -2.544 | -4.41 -1.95 -1.27 |
| O27 | 1 | -2.160 | -3.43 -1.89 -1.15 |
| O28 | 1 | -2.565 | -4.07 -2.41 -1.21 |
| O29 | 1 | -2.502 | -3.85 -2.62 -1.03 |
| O30 | 1 | -2.508 | -3.89 -2.43 -1.20 |
| O31 | 1 | -2.478 | -4.12 -2.31 -1.00 |
| O32 | 1 | -2.407 | -3.39 -2.37 -1.46 |
| O33 | 1 | -2.458 | -3.89 -2.32 -1.17 |
| O34 | 1 | -2.274 | -3.47 -2.07 -1.29 |
| O35 | 1 | -2.040 | -3.04 -1.79 -1.29 |
| O36 | 1 | -2.452 | -3.64 -2.61 -1.11 |
| O37 | 1 | -2.552 | -3.44 -2.52 -1.69 |
| O38 | 1 | -2.355 | -3.33 -2.48 -1.25 |
| Zn1 | 1 | 2.344 | 1.85 2.43 2.75 |
| Zn2 | 1 | 2.358 | 2.04 2.40 2.63 |
| Sb1 | 1 | 3.833 | 3.27 3.73 4.50 |
| Sb2 | 1 | 3.598 | 2.79 3.28 4.72 |
| Sb3 | 1 | 3.395 | 2.76 3.23 4.19 |
| Sb4 | 1 | 3.483 | 2.63 3.07 4.75 |
| Sb5 | 1 | 2.657 | 1.61 2.42 3.94 |
| Sb6 | 1 | 3.669 | 2.86 3.70 4.45 |
| Sb7 | 1 | 3.726 | 2.87 3.28 5.03 |
| Sb8 | 1 | 3.356 | 2.70 3.34 4.02 |
| Sb9 | 1 | 3.620 | 2.55 3.65 4.66 |
| Sb10 | 1 | 3.788 | 2.56 3.09 5.71 |
| Sb11 | 1 | 3.803 | 2.78 3.69 4.93 |
| Sb12 | 1 | 3.163 | 2.42 2.65 4.41 |
| Sb13 | 1 | 3.365 | 2.70 3.55 3.84 |
| Sb14 | 1 | 3.457 | 2.91 3.06 4.40 |
| Sb15 | 1 | 3.603 | 2.74 3.58 4.49 |
| Sb16 | 1 | 3.615 | 2.84 3.29 4.71 |
| Sb17 | 1 | 3.426 | 2.68 2.95 4.64 |
| Sb18 | 1 | 3.676 | 2.97 3.04 5.02 |
| Sb19 | 1 | 3.793 | 3.15 3.34 4.88 |
| Sb20 | 1 | 3.666 | 2.78 3.38 4.84 |
| Sb21 | 1 | 3.364 | 2.56 3.71 3.82 |
| Sb22 | 1 | 3.593 | 2.41 3.75 4.62 |
| Sb23 | 1 | 3.718 | 2.66 3.39 5.10 |
| Sb24 | 1 | 3.568 | 2.55 3.61 4.55 |

The mean Born charges are -2.36 on O (nominally -2), +2.35 on Zn (nominally +2) and +3.54 on Sb (nominally +3). A Born charge differs from the ion's own charge because electrons shift along the bonds as their lengths change. The nominal charges are only those assumed for the formula, and needn't be the ions' own.

### The lattice's part

In a slow field the ions move too, along the modes that were calculated for the vibrations at Γ. A mode with the mass-weighted eigenvector e has the dipole p(α) = Σ Z*(αβ) e(β)/√m, summed over the atoms, and adds 4π(e²/4πε₀) p(α) p(β)/(V ω²) to the permittivity, where e²/4πε₀ = 14.400 eV Å.

For the mode that adds most, at 36 cm⁻¹ (A), |p|² is 0.07226 e²/amu, ω² is 0.00481 eV/Å²/amu and V is 1073.16 Å³. So it adds 4π × 14.400 × 0.07226/(1073.16 × 0.00481) = 2.532 to the trace, or 0.844 to the mean. All the real modes that carry a dipole follow.

| cm⁻¹ | Symmetry | Dipole p (e/√amu) | Δε xx | yy | zz | yz | xz | xy | Mean |
| --- | --- | --- | --- | --- | --- | --- | --- | --- | --- |
| 36.2 | A | -0.2312 -0.0474 -0.1287 | 1.873 | 0.079 | 0.580 | 0.214 | 1.043 | 0.384 | 0.844 |
| 38.5 | A | 0.0709 -0.0003 -0.0691 | 0.155 | 0.000 | 0.148 | 0.001 | -0.151 | -0.001 | 0.101 |
| 40.7 | A | -0.0861 0.0926 -0.1378 | 0.205 | 0.238 | 0.526 | -0.353 | 0.329 | -0.221 | 0.323 |
| 42.7 | A | -0.2097 -0.1168 -0.0261 | 1.106 | 0.343 | 0.017 | 0.077 | 0.138 | 0.616 | 0.489 |
| 44.9 | A | -0.0081 -0.1721 0.0104 | 0.002 | 0.673 | 0.002 | -0.041 | -0.002 | 0.032 | 0.226 |
| 47.2 | A | -0.0279 -0.1324 -0.0098 | 0.016 | 0.361 | 0.002 | 0.027 | 0.006 | 0.076 | 0.126 |
| 48.9 | A | -0.2161 -0.1410 -0.0900 | 0.896 | 0.382 | 0.155 | 0.244 | 0.373 | 0.585 | 0.478 |
| 50.6 | A | 0.0233 0.1096 -0.0859 | 0.010 | 0.215 | 0.132 | -0.169 | -0.036 | 0.046 | 0.119 |
| 52.8 | A | -0.1568 0.0524 -0.0144 | 0.405 | 0.045 | 0.003 | -0.012 | 0.037 | -0.135 | 0.151 |
| 55.4 | A | -0.0357 -0.0751 0.1163 | 0.019 | 0.084 | 0.202 | -0.131 | -0.062 | 0.040 | 0.102 |
| 57.1 | A | -0.0187 -0.0457 -0.0444 | 0.005 | 0.029 | 0.028 | 0.029 | 0.012 | 0.012 | 0.021 |
| 59.3 | A | -0.1705 0.0172 -0.0385 | 0.379 | 0.004 | 0.019 | -0.009 | 0.085 | -0.038 | 0.134 |
| 61.8 | A | -0.0478 0.0273 -0.0954 | 0.027 | 0.009 | 0.109 | -0.031 | 0.055 | -0.016 | 0.049 |
| 62.3 | A | 0.0497 0.1297 -0.0752 | 0.029 | 0.199 | 0.067 | -0.115 | -0.044 | 0.076 | 0.098 |
| 64.0 | A | -0.0525 0.0623 0.0199 | 0.031 | 0.043 | 0.004 | 0.014 | -0.012 | -0.037 | 0.026 |
| 68.0 | A | 0.2062 -0.0833 0.1325 | 0.422 | 0.069 | 0.174 | -0.110 | 0.271 | -0.171 | 0.222 |
| 69.9 | A | -0.0899 -0.0722 -0.1043 | 0.076 | 0.049 | 0.102 | 0.071 | 0.088 | 0.061 | 0.076 |
| 71.3 | A | -0.1881 0.0533 -0.1326 | 0.319 | 0.026 | 0.159 | -0.064 | 0.225 | -0.090 | 0.168 |
| 72.2 | A | 0.0335 -0.0277 -0.0828 | 0.010 | 0.007 | 0.060 | 0.020 | -0.024 | -0.008 | 0.026 |
| 76.7 | A | -0.0373 -0.0997 0.0689 | 0.011 | 0.078 | 0.037 | -0.054 | -0.020 | 0.029 | 0.042 |
| 77.3 | A | 0.1121 -0.1902 0.1373 | 0.096 | 0.278 | 0.145 | -0.200 | 0.118 | -0.164 | 0.173 |
| 81.0 | A | 0.0893 -0.0650 0.1385 | 0.056 | 0.029 | 0.134 | -0.063 | 0.086 | -0.041 | 0.073 |
| 81.9 | A | -0.0463 -0.2042 0.1342 | 0.015 | 0.285 | 0.123 | -0.187 | -0.042 | 0.065 | 0.141 |
| 84.4 | A | 0.2326 0.1252 -0.0854 | 0.348 | 0.101 | 0.047 | -0.069 | -0.128 | 0.187 | 0.165 |
| 85.4 | A | 0.0423 -0.0062 -0.0529 | 0.011 | 0.000 | 0.018 | 0.002 | -0.014 | -0.002 | 0.010 |
| 88.4 | A | 0.0098 0.1421 -0.0030 | 0.001 | 0.119 | 0.000 | -0.003 | 0.000 | 0.008 | 0.040 |
| 90.7 | A | -0.0069 -0.0194 -0.0393 | 0.000 | 0.002 | 0.009 | 0.004 | 0.002 | 0.001 | 0.004 |
| 91.1 | A | 0.1715 -0.0153 0.0588 | 0.162 | 0.001 | 0.019 | -0.005 | 0.056 | -0.014 | 0.061 |
| 93.0 | A | 0.0515 -0.1349 0.1128 | 0.014 | 0.096 | 0.067 | -0.081 | 0.031 | -0.037 | 0.059 |
| 96.7 | A | -0.0351 0.0252 0.1012 | 0.006 | 0.003 | 0.050 | 0.012 | -0.017 | -0.004 | 0.020 |
| 97.5 | A | -0.0362 -0.2310 -0.0959 | 0.006 | 0.257 | 0.044 | 0.107 | 0.017 | 0.040 | 0.103 |
| 100.2 | A | 0.0940 -0.0324 0.0891 | 0.040 | 0.005 | 0.036 | -0.013 | 0.038 | -0.014 | 0.027 |
| 101.4 | A | -0.0602 0.0587 -0.0973 | 0.016 | 0.015 | 0.042 | -0.025 | 0.026 | -0.016 | 0.025 |
| 103.7 | A | -0.0599 0.1285 0.0209 | 0.015 | 0.070 | 0.002 | 0.011 | -0.005 | -0.033 | 0.029 |
| 105.6 | A | -0.4054 -0.0016 -0.1825 | 0.676 | 0.000 | 0.137 | 0.001 | 0.304 | 0.003 | 0.271 |
| 107.1 | A | -0.1848 0.0244 0.0464 | 0.137 | 0.002 | 0.009 | 0.005 | -0.034 | -0.018 | 0.049 |
| 109.9 | A | 0.1748 0.1109 0.0586 | 0.116 | 0.047 | 0.013 | 0.025 | 0.039 | 0.074 | 0.059 |
| 111.0 | A | -0.1184 0.0032 -0.1287 | 0.052 | 0.000 | 0.062 | -0.002 | 0.057 | -0.001 | 0.038 |
| 112.7 | A | 0.0117 -0.1312 0.0483 | 0.000 | 0.062 | 0.008 | -0.023 | 0.002 | -0.006 | 0.024 |
| 114.5 | A | -0.0036 0.0123 0.0809 | 0.000 | 0.001 | 0.023 | 0.003 | -0.001 | 0.000 | 0.008 |
| 118.6 | A | 0.2092 0.0551 0.0613 | 0.143 | 0.010 | 0.012 | 0.011 | 0.042 | 0.038 | 0.055 |
| 119.6 | A | -0.1098 0.0804 -0.1581 | 0.039 | 0.021 | 0.080 | -0.041 | 0.056 | -0.028 | 0.046 |
| 123.7 | A | -0.0417 0.0093 -0.0564 | 0.005 | 0.000 | 0.010 | -0.002 | 0.007 | -0.001 | 0.005 |
| 126.1 | A | 0.3190 -0.0649 0.0968 | 0.294 | 0.012 | 0.027 | -0.018 | 0.089 | -0.060 | 0.111 |
| 129.5 | A | 0.1917 0.2430 -0.0762 | 0.101 | 0.162 | 0.016 | -0.051 | -0.040 | 0.127 | 0.093 |
| 130.0 | A | -0.2707 -0.1745 -0.0683 | 0.199 | 0.083 | 0.013 | 0.032 | 0.050 | 0.128 | 0.098 |
| 131.1 | A | 0.2847 -0.0137 -0.0004 | 0.216 | 0.000 | 0.000 | 0.000 | 0.000 | -0.010 | 0.072 |
| 134.2 | A | -0.0920 0.1785 -0.3082 | 0.022 | 0.081 | 0.242 | -0.140 | 0.072 | -0.042 | 0.115 |
| 138.0 | A | 0.1183 0.1767 0.1272 | 0.034 | 0.075 | 0.039 | 0.054 | 0.036 | 0.050 | 0.049 |
| 139.2 | A | -0.0480 -0.0333 0.1631 | 0.005 | 0.003 | 0.063 | -0.013 | -0.019 | 0.004 | 0.024 |
| 140.5 | A | 0.1404 -0.1106 -0.0193 | 0.046 | 0.028 | 0.001 | 0.005 | -0.006 | -0.036 | 0.025 |
| 141.8 | A | 0.1075 -0.1209 0.0372 | 0.026 | 0.033 | 0.003 | -0.010 | 0.009 | -0.030 | 0.021 |
| 145.3 | A | 0.3100 0.0994 0.0794 | 0.209 | 0.021 | 0.014 | 0.017 | 0.053 | 0.067 | 0.081 |
| 146.0 | A | 0.0786 0.0003 -0.0418 | 0.013 | 0.000 | 0.004 | 0.000 | -0.007 | 0.000 | 0.006 |
| 149.4 | A | -0.0595 0.0499 0.0181 | 0.007 | 0.005 | 0.001 | 0.002 | -0.002 | -0.006 | 0.004 |
| 151.4 | A | 0.1676 -0.1980 0.0335 | 0.056 | 0.078 | 0.002 | -0.013 | 0.011 | -0.066 | 0.046 |
| 153.1 | A | 0.4335 -0.0620 0.1296 | 0.367 | 0.008 | 0.033 | -0.016 | 0.110 | -0.053 | 0.136 |
| 154.0 | A | 0.1967 -0.2560 0.0509 | 0.075 | 0.127 | 0.005 | -0.025 | 0.019 | -0.097 | 0.069 |
| 156.6 | A | 0.1366 0.2162 0.2222 | 0.035 | 0.087 | 0.092 | 0.090 | 0.057 | 0.055 | 0.072 |
| 157.9 | A | -0.0116 0.0676 0.0450 | 0.000 | 0.008 | 0.004 | 0.006 | -0.001 | -0.001 | 0.004 |
| 160.3 | A | 0.2830 -0.0763 -0.0481 | 0.143 | 0.010 | 0.004 | 0.007 | -0.024 | -0.039 | 0.052 |
| 164.6 | A | 0.0519 -0.1025 0.1669 | 0.005 | 0.018 | 0.047 | -0.029 | 0.015 | -0.009 | 0.023 |
| 165.7 | A | 0.0699 0.0792 0.0316 | 0.008 | 0.010 | 0.002 | 0.004 | 0.004 | 0.009 | 0.007 |
| 167.4 | A | -0.0021 0.2319 0.0215 | 0.000 | 0.088 | 0.001 | 0.008 | 0.000 | -0.001 | 0.030 |
| 168.8 | A | 0.0220 0.1226 0.2063 | 0.001 | 0.024 | 0.069 | 0.041 | 0.007 | 0.004 | 0.031 |
| 170.4 | A | -0.4302 0.1063 0.0466 | 0.292 | 0.018 | 0.003 | 0.008 | -0.032 | -0.072 | 0.104 |
| 170.9 | A | -0.1799 -0.0237 -0.1952 | 0.051 | 0.001 | 0.060 | 0.007 | 0.055 | 0.007 | 0.037 |
| 173.4 | A | 0.2233 0.0494 -0.0153 | 0.076 | 0.004 | 0.000 | -0.001 | -0.005 | 0.017 | 0.027 |
| 176.6 | A | 0.0419 -0.0570 0.0355 | 0.003 | 0.005 | 0.002 | -0.003 | 0.002 | -0.004 | 0.003 |
| 179.7 | A | 0.0641 -0.0709 -0.0167 | 0.006 | 0.007 | 0.000 | 0.002 | -0.002 | -0.006 | 0.004 |
| 181.4 | A | 0.1140 0.0206 0.1598 | 0.018 | 0.001 | 0.036 | 0.005 | 0.025 | 0.003 | 0.018 |
| 183.7 | A | -0.0359 0.1156 -0.1821 | 0.002 | 0.018 | 0.045 | -0.029 | 0.009 | -0.006 | 0.022 |
| 186.6 | A | 0.0440 -0.0162 0.2891 | 0.003 | 0.000 | 0.110 | -0.006 | 0.017 | -0.001 | 0.038 |
| 187.9 | A | 0.2178 0.0811 0.1004 | 0.062 | 0.009 | 0.013 | 0.011 | 0.028 | 0.023 | 0.028 |
| 188.8 | A | 0.1061 -0.2066 0.0703 | 0.014 | 0.055 | 0.006 | -0.019 | 0.010 | -0.028 | 0.025 |
| 193.4 | A | -0.3612 -0.0286 0.0370 | 0.160 | 0.001 | 0.002 | -0.001 | -0.016 | 0.013 | 0.054 |
| 195.2 | A | 0.0782 0.1901 0.2995 | 0.007 | 0.043 | 0.108 | 0.068 | 0.028 | 0.018 | 0.053 |
| 196.7 | A | 0.0358 -0.0436 0.0251 | 0.002 | 0.002 | 0.001 | -0.001 | 0.001 | -0.002 | 0.002 |
| 199.8 | A | -0.1837 -0.0190 -0.2622 | 0.039 | 0.000 | 0.079 | 0.006 | 0.055 | 0.004 | 0.039 |
| 199.9 | A | 0.2275 -0.0746 0.4681 | 0.059 | 0.006 | 0.251 | -0.040 | 0.122 | -0.019 | 0.106 |
| 207.6 | A | -0.0854 0.0703 0.0627 | 0.008 | 0.005 | 0.004 | 0.005 | -0.006 | -0.006 | 0.006 |
| 208.4 | A | 0.0618 0.2503 -0.0034 | 0.004 | 0.066 | 0.000 | -0.001 | 0.000 | 0.016 | 0.023 |
| 211.0 | A | 0.0082 -0.0219 0.3372 | 0.000 | 0.000 | 0.117 | -0.008 | 0.003 | 0.000 | 0.039 |
| 214.3 | A | -0.2423 0.1285 -0.2667 | 0.059 | 0.016 | 0.071 | -0.034 | 0.065 | -0.031 | 0.049 |
| 216.5 | A | -0.3636 -0.2538 -0.0036 | 0.129 | 0.063 | 0.000 | 0.001 | 0.001 | 0.090 | 0.064 |
| 219.0 | A | 0.1668 -0.2330 0.2639 | 0.027 | 0.052 | 0.067 | -0.059 | 0.042 | -0.037 | 0.048 |
| 221.8 | A | 0.1809 0.0174 -0.0169 | 0.030 | 0.000 | 0.000 | 0.000 | -0.003 | 0.003 | 0.010 |
| 225.7 | A | -0.1225 0.0952 -0.1039 | 0.014 | 0.008 | 0.010 | -0.009 | 0.011 | -0.011 | 0.010 |
| 228.0 | A | -0.2442 -0.1879 -0.0340 | 0.053 | 0.031 | 0.001 | 0.006 | 0.007 | 0.040 | 0.028 |
| 231.3 | A | 0.3033 0.0347 0.0793 | 0.079 | 0.001 | 0.005 | 0.002 | 0.021 | 0.009 | 0.028 |
| 233.0 | A | 0.2560 -0.0503 0.0294 | 0.055 | 0.002 | 0.001 | -0.001 | 0.006 | -0.011 | 0.019 |
| 237.8 | A | -0.4650 0.3165 -0.4298 | 0.175 | 0.081 | 0.150 | -0.110 | 0.162 | -0.119 | 0.135 |
| 241.9 | A | -0.2275 -0.2749 0.0972 | 0.041 | 0.059 | 0.007 | -0.021 | -0.017 | 0.049 | 0.036 |
| 244.8 | A | -0.2095 -0.2224 0.2132 | 0.034 | 0.038 | 0.035 | -0.036 | -0.034 | 0.036 | 0.035 |
| 248.3 | A | 0.1379 0.0625 0.1095 | 0.014 | 0.003 | 0.009 | 0.005 | 0.011 | 0.006 | 0.009 |
| 252.1 | A | -0.0194 0.0054 -0.2456 | 0.000 | 0.000 | 0.044 | -0.001 | 0.003 | 0.000 | 0.015 |
| 254.9 | A | -0.0890 0.2776 -0.2861 | 0.006 | 0.054 | 0.058 | -0.056 | 0.018 | -0.017 | 0.039 |
| 257.5 | A | -0.4430 0.0696 -0.2275 | 0.136 | 0.003 | 0.036 | -0.011 | 0.070 | -0.021 | 0.058 |
| 264.9 | A | 0.0995 0.2122 -0.0761 | 0.006 | 0.029 | 0.004 | -0.011 | -0.005 | 0.014 | 0.013 |
| 266.9 | A | 0.6544 -0.3944 0.0308 | 0.276 | 0.100 | 0.001 | -0.008 | 0.013 | -0.166 | 0.125 |
| 268.3 | A | -0.2599 -0.1771 0.0917 | 0.043 | 0.020 | 0.005 | -0.010 | -0.015 | 0.029 | 0.023 |
| 273.1 | A | 0.1703 0.3297 -0.5115 | 0.018 | 0.067 | 0.161 | -0.104 | -0.054 | 0.035 | 0.082 |
| 277.6 | A | -0.6709 0.1220 -0.3492 | 0.268 | 0.009 | 0.073 | -0.025 | 0.139 | -0.049 | 0.116 |
| 279.2 | A | 0.9577 -0.0505 -0.0495 | 0.540 | 0.002 | 0.001 | 0.001 | -0.028 | -0.028 | 0.181 |
| 281.8 | A | 0.2506 0.5515 -0.2156 | 0.036 | 0.176 | 0.027 | -0.069 | -0.031 | 0.080 | 0.080 |
| 283.2 | A | -1.0105 -0.0563 -0.2147 | 0.584 | 0.002 | 0.026 | 0.007 | 0.124 | 0.033 | 0.204 |
| 288.4 | A | 0.0072 -0.4778 0.5139 | 0.000 | 0.126 | 0.146 | -0.135 | 0.002 | -0.002 | 0.090 |
| 299.2 | A | -0.3310 0.2828 0.2051 | 0.056 | 0.041 | 0.022 | 0.030 | -0.035 | -0.048 | 0.040 |
| 303.2 | A | 0.6619 0.1986 0.7102 | 0.218 | 0.020 | 0.252 | 0.070 | 0.234 | 0.066 | 0.163 |
| 307.6 | A | -0.6935 0.2825 -0.4079 | 0.233 | 0.039 | 0.081 | -0.056 | 0.137 | -0.095 | 0.117 |
| 310.6 | A | -0.3007 -0.3513 0.3763 | 0.043 | 0.059 | 0.067 | -0.063 | -0.054 | 0.050 | 0.056 |
| 315.1 | A | -0.3943 -0.0813 -0.3151 | 0.072 | 0.003 | 0.046 | 0.012 | 0.057 | 0.015 | 0.040 |
| 323.5 | A | -0.9585 0.1537 -1.1799 | 0.402 | 0.010 | 0.610 | -0.079 | 0.495 | -0.065 | 0.341 |
| 325.5 | A | 0.3480 -0.1929 0.5165 | 0.052 | 0.016 | 0.116 | -0.043 | 0.078 | -0.029 | 0.061 |
| 333.8 | A | 0.4005 0.7892 0.4745 | 0.066 | 0.256 | 0.093 | 0.154 | 0.078 | 0.130 | 0.138 |
| 342.2 | A | 0.1845 -1.1443 -0.3103 | 0.013 | 0.513 | 0.038 | 0.139 | -0.022 | -0.083 | 0.188 |
| 352.1 | A | -0.2988 0.4773 -0.4991 | 0.033 | 0.084 | 0.092 | -0.088 | 0.055 | -0.053 | 0.070 |
| 358.9 | A | -0.4315 0.3580 -0.7762 | 0.066 | 0.046 | 0.214 | -0.099 | 0.119 | -0.055 | 0.109 |
| 365.1 | A | 0.2279 0.1987 -0.0589 | 0.018 | 0.014 | 0.001 | -0.004 | -0.005 | 0.016 | 0.011 |
| 369.3 | A | -0.1512 0.3410 0.1876 | 0.008 | 0.039 | 0.012 | 0.022 | -0.010 | -0.017 | 0.020 |
| 374.5 | A | 0.9546 0.5139 0.8575 | 0.298 | 0.086 | 0.240 | 0.144 | 0.268 | 0.160 | 0.208 |
| 378.2 | A | 0.2213 0.2375 0.2077 | 0.016 | 0.018 | 0.014 | 0.016 | 0.015 | 0.017 | 0.016 |
| 390.5 | A | -0.2298 0.1123 -0.6883 | 0.016 | 0.004 | 0.142 | -0.023 | 0.048 | -0.008 | 0.054 |
| 395.8 | A | 0.6557 0.4853 0.4878 | 0.126 | 0.069 | 0.070 | 0.069 | 0.094 | 0.093 | 0.088 |
| 396.5 | A | 0.2092 0.3407 -0.7335 | 0.013 | 0.034 | 0.157 | -0.073 | -0.045 | 0.021 | 0.068 |
| 403.1 | A | -0.3572 -0.8099 1.1175 | 0.036 | 0.185 | 0.352 | -0.255 | -0.113 | 0.082 | 0.191 |
| 407.8 | A | 0.4849 0.2082 -0.2282 | 0.065 | 0.012 | 0.014 | -0.013 | -0.031 | 0.028 | 0.030 |
| 410.3 | A | 0.1172 0.1669 -0.1734 | 0.004 | 0.008 | 0.008 | -0.008 | -0.006 | 0.005 | 0.007 |
| 415.9 | A | 0.2483 0.0677 0.2710 | 0.016 | 0.001 | 0.019 | 0.005 | 0.018 | 0.004 | 0.012 |
| 421.7 | A | -0.2290 0.1925 -0.1846 | 0.014 | 0.010 | 0.009 | -0.009 | 0.011 | -0.011 | 0.011 |
| 426.9 | A | -0.3772 0.2672 -0.5565 | 0.036 | 0.018 | 0.078 | -0.037 | 0.053 | -0.025 | 0.044 |
| 432.2 | A | 0.5531 0.1251 0.1470 | 0.075 | 0.004 | 0.005 | 0.005 | 0.020 | 0.017 | 0.028 |
| 438.2 | A | 0.0411 0.7976 -0.2801 | 0.000 | 0.152 | 0.019 | -0.053 | -0.003 | 0.008 | 0.057 |
| 440.7 | A | 0.0893 -0.0607 -0.6288 | 0.002 | 0.001 | 0.093 | 0.009 | -0.013 | -0.001 | 0.032 |
| 447.1 | A | 0.3651 -0.1232 0.2374 | 0.031 | 0.003 | 0.013 | -0.007 | 0.020 | -0.010 | 0.016 |
| 452.6 | A | -0.0262 0.0347 -0.0063 | 0.000 | 0.000 | 0.000 | 0.000 | 0.000 | 0.000 | 0.000 |
| 458.4 | A | 0.2996 0.1203 0.4973 | 0.020 | 0.003 | 0.054 | 0.013 | 0.033 | 0.008 | 0.026 |
| 463.0 | A | 0.3855 -0.0220 0.6660 | 0.032 | 0.000 | 0.095 | -0.003 | 0.055 | -0.002 | 0.042 |
| 465.9 | A | -0.3809 -0.2207 0.0207 | 0.031 | 0.010 | 0.000 | -0.001 | -0.002 | 0.018 | 0.014 |
| 469.0 | A | 0.0237 -0.1358 -0.1788 | 0.000 | 0.004 | 0.007 | 0.005 | -0.001 | -0.001 | 0.004 |
| 472.9 | A | -0.3953 0.0547 -0.3529 | 0.032 | 0.001 | 0.026 | -0.004 | 0.029 | -0.004 | 0.019 |
| 477.3 | A | -0.0440 0.1132 -0.1865 | 0.000 | 0.003 | 0.007 | -0.004 | 0.002 | -0.001 | 0.003 |
| 479.8 | A | -0.3832 -0.4243 -0.2700 | 0.029 | 0.036 | 0.015 | 0.023 | 0.021 | 0.032 | 0.027 |
| 486.3 | A | -0.1376 -0.2031 -0.2586 | 0.004 | 0.008 | 0.013 | 0.010 | 0.007 | 0.005 | 0.008 |
| 491.8 | A | 0.0412 -0.1779 -0.1559 | 0.000 | 0.006 | 0.005 | 0.005 | -0.001 | -0.001 | 0.004 |
| 498.2 | A | 0.1379 -0.0502 -0.0610 | 0.004 | 0.000 | 0.001 | 0.001 | -0.002 | -0.001 | 0.002 |
| 505.7 | A | 0.4961 0.0235 -0.2558 | 0.044 | 0.000 | 0.012 | -0.001 | -0.023 | 0.002 | 0.019 |
| 510.1 | A | 0.6663 -0.5028 0.2566 | 0.078 | 0.045 | 0.012 | -0.023 | 0.030 | -0.059 | 0.045 |
| 515.8 | A | 0.5819 1.0006 -0.8751 | 0.058 | 0.173 | 0.132 | -0.151 | -0.088 | 0.100 | 0.121 |
| 522.9 | A | 0.2662 -0.3069 0.4076 | 0.012 | 0.016 | 0.028 | -0.021 | 0.018 | -0.014 | 0.019 |
| 525.9 | A | 0.9216 0.6262 -0.8810 | 0.141 | 0.065 | 0.129 | -0.091 | -0.135 | 0.096 | 0.112 |
| 527.1 | A | 1.1459 0.3500 -0.4301 | 0.217 | 0.020 | 0.031 | -0.025 | -0.081 | 0.066 | 0.089 |
| 538.1 | A | -0.4842 -0.1283 0.3793 | 0.037 | 0.003 | 0.023 | -0.008 | -0.029 | 0.010 | 0.021 |
| 556.5 | A | 0.2205 -0.9931 -0.3266 | 0.007 | 0.146 | 0.016 | 0.048 | -0.011 | -0.032 | 0.056 |
| 560.3 | A | 0.2763 -0.8275 -0.6908 | 0.011 | 0.100 | 0.070 | 0.083 | -0.028 | -0.033 | 0.060 |
| 567.0 | A | 0.5814 -0.7671 -0.2588 | 0.048 | 0.084 | 0.010 | 0.028 | -0.021 | -0.064 | 0.047 |
| 570.5 | A | -0.3784 -0.3635 0.3767 | 0.020 | 0.019 | 0.020 | -0.019 | -0.020 | 0.019 | 0.020 |
| 572.6 | A | -0.0793 -0.3204 0.2278 | 0.001 | 0.014 | 0.007 | -0.010 | -0.003 | 0.004 | 0.008 |
| 580.9 | A | -0.0820 0.3951 -0.1783 | 0.001 | 0.021 | 0.004 | -0.010 | 0.002 | -0.004 | 0.009 |
| 586.8 | A | -0.4172 -0.3197 0.0406 | 0.023 | 0.014 | 0.000 | -0.002 | -0.002 | 0.018 | 0.012 |
| 592.6 | A | 0.3503 -0.9485 -0.6242 | 0.016 | 0.117 | 0.051 | 0.077 | -0.029 | -0.043 | 0.061 |
| 602.3 | A | 0.2481 0.2096 -0.3164 | 0.008 | 0.006 | 0.013 | -0.008 | -0.010 | 0.007 | 0.009 |
| 609.7 | A | -0.1694 -0.2055 -0.4695 | 0.004 | 0.005 | 0.027 | 0.012 | 0.010 | 0.004 | 0.012 |
| 616.3 | A | -0.4058 0.5571 0.4488 | 0.020 | 0.037 | 0.024 | 0.030 | -0.022 | -0.027 | 0.027 |
| 626.4 | A | 0.7955 -0.4146 -0.6351 | 0.074 | 0.020 | 0.047 | 0.031 | -0.059 | -0.039 | 0.047 |
| 633.9 | A | 0.3581 -0.0855 0.1172 | 0.015 | 0.001 | 0.002 | -0.001 | 0.005 | -0.003 | 0.006 |
| 642.3 | A | -0.0368 0.3839 -0.4595 | 0.000 | 0.016 | 0.023 | -0.020 | 0.002 | -0.002 | 0.013 |
| 645.2 | A | -0.0173 0.1440 0.0946 | 0.000 | 0.002 | 0.001 | 0.002 | 0.000 | 0.000 | 0.001 |
| 647.5 | A | 0.4463 0.4493 -0.0292 | 0.022 | 0.022 | 0.000 | -0.001 | -0.001 | 0.022 | 0.015 |
| 654.7 | A | 0.4963 0.2667 0.2755 | 0.026 | 0.008 | 0.008 | 0.008 | 0.015 | 0.014 | 0.014 |
| 659.0 | A | 0.3833 -1.5157 -0.2974 | 0.016 | 0.243 | 0.009 | 0.048 | -0.012 | -0.061 | 0.089 |
| 668.5 | A | 0.7639 0.1070 -0.6275 | 0.060 | 0.001 | 0.040 | -0.007 | -0.049 | 0.008 | 0.034 |
| 674.5 | A | -0.5277 0.0710 0.2179 | 0.028 | 0.001 | 0.005 | 0.002 | -0.012 | -0.004 | 0.011 |
| 679.5 | A | 0.2504 0.3630 0.4107 | 0.006 | 0.013 | 0.017 | 0.015 | 0.010 | 0.009 | 0.012 |
| 680.8 | A | -0.3160 -0.4803 -0.0651 | 0.010 | 0.023 | 0.000 | 0.003 | 0.002 | 0.015 | 0.011 |
| 687.9 | A | 0.0161 -0.5338 -0.1369 | 0.000 | 0.028 | 0.002 | 0.007 | 0.000 | -0.001 | 0.010 |
| 697.7 | A | -0.3462 -0.6894 0.1632 | 0.011 | 0.045 | 0.003 | -0.011 | -0.005 | 0.022 | 0.020 |
| 707.5 | A | -0.1431 -0.1922 -0.0248 | 0.002 | 0.003 | 0.000 | 0.000 | 0.000 | 0.003 | 0.002 |
| 709.1 | A | -0.6090 0.0942 0.1378 | 0.034 | 0.001 | 0.002 | 0.001 | -0.008 | -0.005 | 0.012 |
| 714.1 | A | 0.0937 -0.1292 0.4435 | 0.001 | 0.002 | 0.018 | -0.005 | 0.004 | -0.001 | 0.007 |
| 717.4 | A | 0.1987 -0.0533 0.1590 | 0.004 | 0.000 | 0.002 | -0.001 | 0.003 | -0.001 | 0.002 |
| 725.9 | A | 0.1340 -0.0930 0.0230 | 0.002 | 0.001 | 0.000 | 0.000 | 0.000 | -0.001 | 0.001 |
| 732.0 | A | -0.2258 0.1484 0.2854 | 0.004 | 0.002 | 0.007 | 0.004 | -0.006 | -0.003 | 0.004 |
| 740.6 | A | 0.1357 -0.2069 -0.0194 | 0.002 | 0.004 | 0.000 | 0.000 | 0.000 | -0.002 | 0.002 |
| 745.6 | A | 0.2421 -0.5674 0.2560 | 0.005 | 0.027 | 0.005 | -0.012 | 0.005 | -0.011 | 0.012 |
| 750.3 | A | -0.4443 -0.5793 -0.0548 | 0.016 | 0.027 | 0.000 | 0.003 | 0.002 | 0.021 | 0.015 |
| 757.4 | A | 0.5341 -0.2103 0.0998 | 0.023 | 0.004 | 0.001 | -0.002 | 0.004 | -0.009 | 0.009 |
| 765.0 | A | 0.4191 0.5906 -0.4399 | 0.014 | 0.027 | 0.015 | -0.020 | -0.014 | 0.019 | 0.019 |
| 783.8 | A | -0.0902 0.2059 -0.3331 | 0.001 | 0.003 | 0.008 | -0.005 | 0.002 | -0.001 | 0.004 |

With ε∞, the static permittivity is:

```
21.357   1.532   5.339
 1.532  14.456  -2.065
 5.339  -2.065  14.607
```

Its principal values are 10.15, 15.95 and 24.31, with a mean of 16.81, of which the lattice gives 72%. It is the value at fixed cell shape, harmonic and at 0 K.

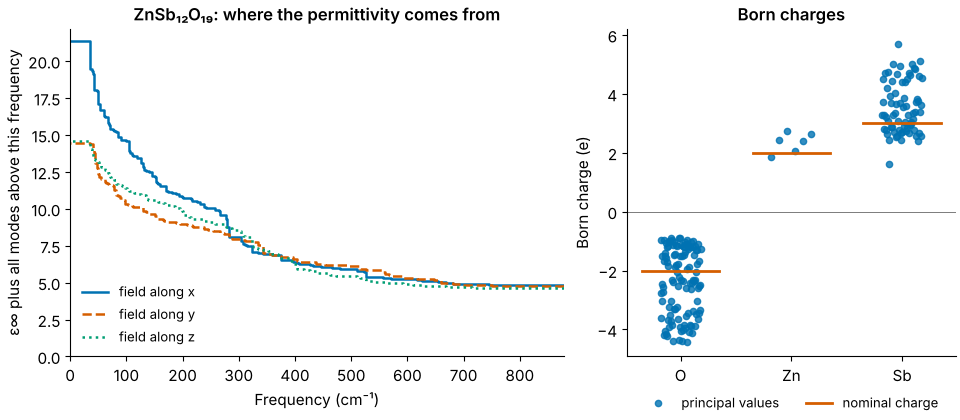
Left: the diagonal entries of the permittivity of polymorph S1 of ZnSb12O19, as ε∞ plus what each real polar mode adds, summed from the highest mode down, so that they reach the static values at zero frequency. Right: the three principal values of the Born charge of each site, by element.

### Longitudinal modes

A long longitudinal wave of polarisation carries its own field, which stiffens it. For a wave along the unit vector q, the dynamical matrix gains 4π(e²/4πε₀) (q·p)(q·p)′/(V q·ε∞·q) between any two polar modes. The table has the polar modes' frequencies in cm⁻¹, in order, without that field and for waves along each axis. A row needn't be one mode throughout, since the field mixes them.

| No field | q along x | q along y | q along z |
| --- | --- | --- | --- |
| 36.2 | 37.3 | 36.2 | 36.7 |
| 38.5 | 38.7 | 38.5 | 38.7 |
| 40.7 | 40.8 | 40.9 | 41.5 |
| 42.7 | 43.9 | 43.0 | 42.7 |
| 44.9 | 44.9 | 45.7 | 44.9 |
| 47.2 | 47.2 | 47.7 | 47.2 |
| 48.9 | 50.0 | 49.6 | 49.1 |
| 50.6 | 50.6 | 51.4 | 50.8 |
| 52.8 | 53.6 | 53.0 | 52.8 |
| 55.4 | 55.4 | 55.6 | 55.8 |
| 57.1 | 57.1 | 57.2 | 57.2 |
| 59.3 | 60.0 | 59.4 | 59.4 |
| 61.8 | 61.9 | 61.8 | 62.0 |
| 62.3 | 62.4 | 62.8 | 62.5 |
| 64.0 | 64.1 | 64.2 | 64.1 |
| 68.0 | 68.6 | 68.1 | 68.3 |
| 69.9 | 70.1 | 70.0 | 70.1 |
| 71.3 | 72.1 | 71.4 | 71.7 |
| 72.2 | 72.4 | 72.2 | 72.5 |
| 76.7 | 76.7 | 76.7 | 76.7 |
| 77.3 | 77.6 | 78.1 | 77.8 |
| 81.0 | 81.2 | 81.1 | 81.3 |
| 81.9 | 81.9 | 82.9 | 82.5 |
| 84.4 | 85.2 | 85.0 | 84.6 |
| 85.4 | 85.5 | 85.4 | 85.5 |
| 88.4 | 88.4 | 88.9 | 88.4 |
| 90.7 | 90.7 | 90.7 | 90.7 |
| 91.1 | 91.6 | 91.1 | 91.2 |
| 93.0 | 93.1 | 93.4 | 93.3 |
| 96.7 | 96.7 | 96.7 | 96.9 |
| 97.5 | 97.5 | 98.8 | 97.7 |
| 100.2 | 100.2 | 100.2 | 100.3 |
| 101.4 | 101.4 | 101.5 | 101.6 |
| 103.7 | 103.7 | 104.2 | 103.7 |
| 105.6 | 106.6 | 105.6 | 106.2 |
| 107.1 | 108.2 | 107.1 | 107.1 |
| 109.9 | 110.4 | 110.1 | 109.9 |
| 111.0 | 111.5 | 111.0 | 111.3 |
| 112.7 | 112.7 | 113.1 | 112.7 |
| 114.5 | 114.5 | 114.5 | 114.6 |
| 118.6 | 119.1 | 118.7 | 118.7 |
| 119.6 | 119.8 | 119.7 | 120.0 |
| 123.7 | 123.7 | 123.7 | 123.8 |
| 126.1 | 126.9 | 126.1 | 126.2 |
| 129.5 | 129.6 | 129.8 | 129.5 |
| 130.0 | 130.5 | 131.0 | 130.1 |
| 131.1 | 133.0 | 131.1 | 131.1 |
| 134.2 | 134.5 | 134.8 | 135.4 |
| 138.0 | 138.1 | 138.5 | 138.2 |
| 139.2 | 139.2 | 139.2 | 139.7 |
| 140.5 | 140.7 | 140.7 | 140.5 |
| 141.8 | 141.9 | 142.1 | 141.8 |
| 145.3 | 145.9 | 145.5 | 145.4 |
| 146.0 | 146.4 | 146.0 | 146.0 |
| 149.4 | 149.5 | 149.5 | 149.4 |
| 151.4 | 151.5 | 151.8 | 151.4 |
| 153.1 | 153.8 | 153.2 | 153.3 |
| 154.0 | 155.6 | 154.8 | 154.0 |
| 156.6 | 157.1 | 157.5 | 157.2 |
| 157.9 | 157.9 | 158.2 | 157.9 |
| 160.3 | 161.6 | 160.4 | 160.3 |
| 164.6 | 164.6 | 164.7 | 164.9 |
| 165.7 | 165.8 | 165.8 | 165.7 |
| 167.4 | 167.4 | 168.1 | 167.4 |
| 168.8 | 168.8 | 169.2 | 169.2 |
| 170.4 | 170.8 | 170.7 | 170.4 |
| 170.9 | 172.4 | 170.9 | 171.4 |
| 173.4 | 175.0 | 173.4 | 173.4 |
| 176.6 | 176.7 | 176.7 | 176.6 |
| 179.7 | 179.8 | 179.8 | 179.7 |
| 181.4 | 181.6 | 181.5 | 181.6 |
| 183.7 | 183.7 | 183.9 | 184.0 |
| 186.6 | 186.7 | 186.7 | 187.3 |
| 187.9 | 188.3 | 187.9 | 188.0 |
| 188.8 | 189.0 | 189.4 | 188.9 |
| 193.4 | 194.6 | 193.4 | 193.4 |
| 195.2 | 195.4 | 195.7 | 195.8 |
| 196.7 | 196.7 | 196.7 | 196.7 |
| 199.8 | 199.8 | 199.8 | 199.8 |
| 199.9 | 200.8 | 200.0 | 202.8 |
| 207.6 | 207.6 | 207.6 | 207.6 |
| 208.4 | 208.4 | 209.0 | 208.4 |
| 211.0 | 211.0 | 211.0 | 212.0 |
| 214.3 | 214.6 | 214.4 | 215.2 |
| 216.5 | 217.4 | 217.0 | 216.5 |
| 219.0 | 219.3 | 219.7 | 219.9 |
| 221.8 | 222.1 | 221.8 | 221.8 |
| 225.7 | 225.7 | 225.7 | 225.8 |
| 228.0 | 228.3 | 228.3 | 228.0 |
| 231.3 | 231.7 | 231.3 | 231.3 |
| 233.0 | 233.5 | 233.0 | 233.0 |
| 237.8 | 239.2 | 238.6 | 239.3 |
| 241.9 | 242.4 | 242.6 | 242.0 |
| 244.8 | 245.2 | 245.4 | 245.2 |
| 248.3 | 248.5 | 248.4 | 248.4 |
| 252.1 | 252.1 | 252.1 | 252.4 |
| 254.9 | 254.9 | 255.5 | 255.5 |
| 257.5 | 258.3 | 257.5 | 258.0 |
| 264.9 | 264.9 | 265.1 | 265.0 |
| 266.9 | 267.9 | 267.8 | 266.9 |
| 268.3 | 269.0 | 268.8 | 268.4 |
| 273.1 | 273.2 | 273.9 | 274.4 |
| 277.6 | 278.0 | 277.7 | 278.4 |
| 279.2 | 281.0 | 279.2 | 279.2 |
| 281.8 | 281.9 | 283.1 | 282.0 |
| 283.2 | 288.4 | 283.8 | 283.5 |
| 288.4 | 293.7 | 290.8 | 290.0 |
| 299.2 | 299.8 | 299.8 | 299.3 |
| 303.2 | 305.1 | 303.5 | 305.1 |
| 307.6 | 310.0 | 308.1 | 308.5 |
| 310.6 | 313.0 | 311.6 | 311.4 |
| 315.1 | 317.1 | 315.1 | 315.5 |
| 323.5 | 325.2 | 323.6 | 325.1 |
| 325.5 | 332.4 | 325.6 | 331.6 |
| 333.8 | 341.1 | 335.8 | 338.2 |
| 342.2 | 345.1 | 349.5 | 343.5 |
| 352.1 | 353.3 | 356.1 | 353.4 |
| 358.9 | 361.0 | 361.5 | 363.3 |
| 365.1 | 365.6 | 365.6 | 365.1 |
| 369.3 | 369.4 | 370.4 | 369.5 |
| 374.5 | 377.9 | 377.0 | 377.7 |
| 378.2 | 384.7 | 379.9 | 380.0 |
| 390.5 | 391.0 | 390.6 | 392.1 |
| 395.8 | 396.4 | 396.2 | 396.0 |
| 396.5 | 400.4 | 397.9 | 399.0 |
| 403.1 | 404.8 | 407.3 | 407.6 |
| 407.8 | 410.1 | 409.7 | 410.2 |
| 410.3 | 413.1 | 412.9 | 415.1 |
| 415.9 | 417.6 | 416.1 | 420.1 |
| 421.7 | 422.5 | 422.1 | 422.6 |
| 426.9 | 428.2 | 427.5 | 431.4 |
| 432.2 | 437.4 | 432.3 | 433.3 |
| 438.2 | 438.3 | 440.7 | 438.6 |
| 440.7 | 440.9 | 445.0 | 445.8 |
| 447.1 | 448.9 | 447.6 | 449.6 |
| 452.6 | 452.6 | 452.6 | 452.6 |
| 458.4 | 459.1 | 458.5 | 459.9 |
| 463.0 | 464.0 | 463.0 | 465.9 |
| 465.9 | 467.7 | 466.3 | 468.2 |
| 469.0 | 469.0 | 469.2 | 470.4 |
| 472.9 | 474.6 | 472.9 | 475.7 |
| 477.3 | 477.3 | 477.3 | 478.1 |
| 479.8 | 481.5 | 481.1 | 482.2 |
| 486.3 | 486.5 | 486.6 | 487.8 |
| 491.8 | 491.8 | 492.0 | 492.2 |
| 498.2 | 498.3 | 498.2 | 498.2 |
| 505.7 | 506.5 | 505.7 | 506.0 |
| 510.1 | 511.8 | 510.8 | 510.4 |
| 515.8 | 517.3 | 520.0 | 519.2 |
| 522.9 | 523.0 | 523.4 | 523.4 |
| 525.9 | 526.3 | 526.7 | 526.8 |
| 527.1 | 536.8 | 531.2 | 536.2 |
| 538.1 | 551.9 | 538.3 | 545.3 |
| 556.5 | 557.4 | 558.4 | 557.1 |
| 560.3 | 561.5 | 563.8 | 565.4 |
| 567.0 | 569.4 | 569.8 | 568.3 |
| 570.5 | 572.5 | 572.0 | 572.0 |
| 572.6 | 577.3 | 576.6 | 577.0 |
| 580.9 | 581.1 | 582.6 | 581.8 |
| 586.8 | 589.2 | 587.4 | 586.8 |
| 592.6 | 595.4 | 600.9 | 597.5 |
| 602.3 | 603.2 | 604.3 | 603.8 |
| 609.7 | 610.0 | 610.2 | 612.2 |
| 616.3 | 617.6 | 619.5 | 619.3 |
| 626.4 | 631.4 | 628.2 | 632.8 |
| 633.9 | 637.0 | 634.0 | 634.8 |
| 642.3 | 642.3 | 642.9 | 644.9 |
| 645.2 | 645.2 | 645.3 | 646.8 |
| 647.5 | 649.2 | 648.4 | 647.6 |
| 654.7 | 656.5 | 654.8 | 655.7 |
| 659.0 | 660.7 | 668.4 | 660.3 |
| 668.5 | 672.1 | 674.1 | 673.0 |
| 674.5 | 678.3 | 675.0 | 676.0 |
| 679.5 | 680.1 | 680.0 | 680.7 |
| 680.8 | 687.6 | 684.6 | 685.2 |
| 687.9 | 688.0 | 692.5 | 689.0 |
| 697.7 | 699.6 | 706.6 | 698.3 |
| 707.5 | 707.5 | 709.0 | 707.5 |
| 709.1 | 713.8 | 712.9 | 709.4 |
| 714.1 | 715.4 | 716.2 | 716.5 |
| 717.4 | 719.5 | 717.7 | 718.9 |
| 725.9 | 726.3 | 726.1 | 725.9 |
| 732.0 | 732.8 | 732.3 | 733.3 |
| 740.6 | 740.8 | 740.9 | 740.6 |
| 745.6 | 746.1 | 747.5 | 746.5 |
| 750.3 | 752.1 | 755.4 | 750.3 |
| 757.4 | 761.0 | 758.7 | 757.5 |
| 765.0 | 770.6 | 774.7 | 767.6 |
| 783.8 | 783.9 | 785.2 | 785.4 |

The Lyddane–Sachs–Teller relation checks the bookkeeping: the product of the squared frequencies with the field, over that without it, has to equal ε(0)/ε∞ along q. Along x the product is 4.433, and 21.357/4.818 = 4.433. Along y the product is 3.044, and 14.456/4.749 = 3.044. Along z the product is 3.166, and 14.607/4.614 = 3.166.

Over all directions the highest polar vibration reaches 787 cm⁻¹, against 784 without the field.

### Error bars

The mean of ε∞ is 4.73 ± 0.01. Worked out again, it changes by 0.007 with ε∞ raised by the program's estimate of its error.

The mean static permittivity is 16.81 ± 0.10. Worked out again, it changes by 0.091 with every frequency raised by 0.23%, as the tests moved the first frozen mode, with its noise added in quadrature; by 0.006 with the Born charges raised by the program's estimate of their error; by 0.007 with ε∞ raised by the program's estimate of its error. In quadrature those give 0.091.

The error bars are numerical, and rounded up. They leave out the functional's own error, which is usually the larger, and all effects of temperature.

```
Our DFT code, r²SCAN, ε∞ and the Born charges: 64 atoms (P1 at rest), 2×2×2 k-points, 500 eV, 11 s on one NVIDIA H100 GPU
```

### Limits

The static value is harmonic, at 0 K and fixed cell shape, and leaves out any conduction by ions or electrons.

## Raman spectrum: polymorph S1 of ZnSb12O19

### The Raman tensors

A vibration scatters light if it changes the polarisability. The modes are from r²SCAN+rVV10. Third-order perturbation theory in r²SCAN, in our DFT code, gives how a shift of each atom changes the cell's polarisability. It also gives an estimate of its own error.

It returned these slopes of the polarisability in Å², for a shift of each atom along each axis, and 0.0335 Å² as its estimate of any one's error. They were then made to sum to zero over the atoms, and averaged over the symmetry.

| Atom | Shift | xx | yy | zz | yz | xz | xy |
| --- | --- | --- | --- | --- | --- | --- | --- |
| O1 | x | -5.1672 | -0.8825 | -3.2025 | 0.0719 | 1.8701 | 0.3164 |
| O1 | y | 0.2533 | 0.3822 | 1.4220 | 0.4032 | 0.6017 | -0.1113 |
| O1 | z | 3.1029 | -0.2303 | 3.4932 | 0.1994 | -2.8662 | -0.8838 |
| O2 | x | 2.1711 | 3.6180 | 3.9714 | -1.4176 | 0.2015 | -0.3621 |
| O2 | y | -0.6376 | 3.0816 | -0.4738 | -0.5181 | -0.3222 | 0.2903 |
| O2 | z | -3.9563 | -0.7196 | -2.9002 | 1.4393 | -0.8116 | 1.8837 |
| O3 | x | -1.2180 | -0.6648 | -3.7382 | -0.0826 | -1.7168 | 1.4678 |
| O3 | y | 1.8172 | 1.3023 | 2.0663 | 0.2632 | -0.2898 | -0.4867 |
| O3 | z | -2.7461 | -0.9920 | -5.0696 | -0.0364 | -0.0060 | -1.4267 |
| O4 | x | -2.1391 | -0.3961 | 3.7445 | -0.9502 | -1.6488 | -0.3793 |
| O4 | y | 0.5792 | 1.5954 | 2.8367 | -2.1680 | -0.7773 | -1.1369 |
| O4 | z | -4.7967 | -1.7595 | -11.3669 | 2.6899 | 0.9294 | 1.7399 |
| O5 | x | 3.4096 | -0.0603 | 3.1446 | 0.6088 | 1.9340 | 0.3114 |
| O5 | y | -0.6204 | -1.8115 | -0.5750 | -1.2953 | -0.8446 | -0.2567 |
| O5 | z | -5.4635 | -1.0789 | -9.4638 | 0.0656 | 0.0803 | -0.5864 |
| O6 | x | 3.3539 | 5.1437 | 3.2019 | 0.5680 | 0.0143 | 1.7626 |
| O6 | y | -2.2003 | -6.6292 | -2.6145 | 1.1774 | -0.8881 | 1.1129 |
| O6 | z | 1.3533 | 4.4066 | 0.8551 | -1.4702 | 1.4073 | 1.4485 |
| O7 | x | 0.5720 | -1.0294 | 1.2555 | -0.5489 | -1.3524 | -1.0040 |
| O7 | y | 1.1485 | -4.6279 | -3.6617 | -0.0010 | 0.6151 | 0.3015 |
| O7 | z | -3.4218 | -5.5660 | -5.2494 | -1.1629 | -0.6952 | -1.5242 |
| O8 | x | -2.6483 | -1.6388 | -1.5145 | -1.0731 | 0.4675 | 0.7810 |
| O8 | y | 0.1082 | -0.8046 | -0.1201 | -1.5929 | 0.2128 | 0.0600 |
| O8 | z | -4.9238 | -1.1067 | -12.0271 | 1.0112 | 0.4262 | 0.5782 |
| O9 | x | -7.5018 | -6.6925 | -3.5216 | -0.1237 | -3.2118 | -4.1513 |
| O9 | y | -3.3041 | -3.0937 | -1.8875 | -0.4629 | -0.8036 | -2.6612 |
| O9 | z | -3.6264 | -2.6917 | -1.4323 | 0.0166 | -1.4563 | -2.7015 |
| O10 | x | 0.2307 | 4.9303 | 0.0920 | -0.4710 | -0.0662 | 0.6078 |
| O10 | y | -1.2407 | -4.3001 | -2.5044 | 3.3634 | 0.8695 | 2.0631 |
| O10 | z | 0.8594 | 5.1925 | 2.3562 | -0.2849 | 2.0340 | -0.1239 |
| O11 | x | -5.9497 | -5.0700 | -4.2697 | 2.4950 | -3.9263 | 1.2607 |
| O11 | y | -2.0816 | -4.1554 | -1.7156 | -0.3976 | -1.0073 | 0.2357 |
| O11 | z | -3.4404 | -2.8549 | -3.8129 | 1.3480 | -4.6057 | 1.8542 |
| O12 | x | -1.6229 | 2.9909 | 0.6980 | -0.2222 | -1.8288 | 0.3792 |
| O12 | y | -0.5048 | 6.6968 | 1.8778 | -1.0400 | 1.0920 | 1.2825 |
| O12 | z | -4.5263 | -2.0136 | -3.7256 | -0.4098 | -1.3211 | -0.8677 |
| O13 | x | 9.8586 | 3.3425 | 2.0140 | -0.3767 | -1.1503 | 0.6395 |
| O13 | y | -7.2275 | -4.5786 | -3.0025 | -2.0012 | 0.5832 | -0.0264 |
| O13 | z | -7.1770 | -3.0445 | -2.8531 | -1.0147 | 1.2301 | -0.7657 |
| O14 | x | -2.8661 | 0.1102 | -0.8493 | -1.4598 | -1.0086 | -0.8806 |
| O14 | y | -2.2801 | -6.1054 | -3.4385 | -0.0906 | 1.0923 | 0.8481 |
| O14 | z | 2.1012 | 0.1773 | 1.9433 | 1.2790 | 0.5012 | 0.1965 |
| O15 | x | 15.6788 | 1.4399 | 5.8955 | 0.3944 | -5.9318 | 0.5596 |
| O15 | y | 1.3297 | 2.7526 | 2.8868 | -0.5388 | -0.7700 | 0.8749 |
| O15 | z | 1.1991 | 3.4490 | 2.0363 | -0.9381 | 2.1566 | -1.1458 |
| O16 | x | -0.2761 | -3.4280 | -2.5557 | 0.8907 | 0.3771 | 0.0049 |
| O16 | y | 1.1223 | 5.0904 | 2.4902 | 0.9903 | -0.1390 | -0.8751 |
| O16 | z | 0.4065 | 2.8557 | 7.1759 | -2.0509 | -0.7473 | 0.1471 |
| O17 | x | 0.7157 | 0.2531 | -1.6888 | -0.6692 | -0.0030 | -1.8251 |
| O17 | y | -0.8791 | -5.3606 | -0.5882 | -1.1500 | 0.1017 | 0.3454 |
| O17 | z | -5.9660 | -6.4391 | -7.2555 | -0.7445 | -1.9310 | 1.0828 |
| O18 | x | 5.3558 | 7.1382 | 1.0077 | 0.1532 | 1.3692 | 1.8756 |
| O18 | y | 0.4798 | 8.1562 | -0.3684 | 0.1339 | -0.6276 | 0.2613 |
| O18 | z | 4.4667 | 6.1983 | 2.9912 | 0.3768 | 1.2577 | 0.3157 |
| O19 | x | 3.4152 | 3.8653 | 2.5696 | 0.4910 | -0.3022 | 2.2022 |
| O19 | y | 2.2068 | 1.9096 | 1.5719 | 1.4149 | -0.4233 | 1.2445 |
| O19 | z | 7.5736 | 2.3653 | 9.7173 | -0.9068 | -0.0098 | 2.3510 |
| O20 | x | 3.5931 | 0.9255 | 2.6484 | -1.3997 | 1.0591 | -0.0323 |
| O20 | y | 0.0651 | 0.7303 | -2.5317 | 0.1697 | -0.4173 | 0.2671 |
| O20 | z | -4.1986 | -3.4913 | -5.1039 | 0.9753 | -0.3004 | 0.9449 |
| O21 | x | 0.1750 | -1.3387 | 0.8748 | -0.4373 | -1.4770 | 0.7365 |
| O21 | y | 1.7323 | 7.5188 | 3.7215 | -2.0990 | 0.6643 | 0.8082 |
| O21 | z | -4.5737 | -6.9971 | -2.5024 | -0.1262 | -0.5391 | -1.2374 |
| O22 | x | -9.1081 | -5.8181 | -5.4746 | 0.6915 | 1.6080 | -3.2229 |
| O22 | y | -4.7416 | -0.6252 | -2.0543 | -0.6359 | -1.5821 | -0.8948 |
| O22 | z | 1.5935 | -2.9233 | -0.2452 | -0.4922 | -2.6798 | -1.2196 |
| O23 | x | -0.1861 | 1.7987 | -0.5225 | 0.1423 | -0.5676 | 0.1414 |
| O23 | y | -1.9614 | -0.0889 | -3.3425 | -0.9265 | -1.0790 | 0.1152 |
| O23 | z | -2.3311 | -8.8004 | -7.0181 | -0.1201 | 0.3853 | 0.1809 |
| O24 | x | -5.8676 | 0.4051 | -2.2783 | -0.4265 | 1.5665 | -0.7156 |
| O24 | y | -0.2161 | -3.3624 | -1.4466 | -0.9248 | -0.6054 | -0.1498 |
| O24 | z | -2.6701 | -3.0144 | -8.4318 | -1.2273 | 1.3468 | 0.0584 |
| O25 | x | -0.6554 | -8.5332 | -0.7268 | -0.3425 | -1.0821 | -2.0399 |
| O25 | y | -0.2218 | -6.3815 | 0.2563 | -1.1898 | -0.5106 | -1.6696 |
| O25 | z | -2.1344 | -5.9575 | -2.5541 | 0.0351 | -1.6418 | -1.0226 |
| O26 | x | -2.4641 | -2.9196 | -1.6494 | 0.5575 | -2.5204 | 0.2760 |
| O26 | y | 1.8604 | -11.6445 | -4.0181 | 0.9971 | -0.9623 | -1.1683 |
| O26 | z | -4.2628 | -3.1827 | -6.0586 | 0.7516 | -2.0689 | 0.1803 |
| O27 | x | -4.4308 | -1.9700 | -2.8834 | 1.0013 | -0.0509 | 0.7001 |
| O27 | y | -5.0529 | -4.0640 | -3.4716 | -1.7314 | 0.4104 | 0.1335 |
| O27 | z | -6.4961 | -2.9160 | -8.0490 | -1.2539 | -0.7130 | 0.0603 |
| O28 | x | -3.1160 | -2.3771 | -3.6702 | 1.2111 | -0.7605 | -0.0968 |
| O28 | y | 9.8296 | 6.0087 | 4.0858 | 2.0310 | 4.0973 | 3.4621 |
| O28 | z | 1.8879 | -0.0209 | -1.6583 | 1.4839 | -0.3752 | -0.8195 |
| O29 | x | 3.6396 | 4.4890 | 3.7054 | -1.1628 | 0.9601 | 0.5854 |
| O29 | y | -5.7218 | -2.7380 | -4.4738 | 1.2949 | -1.4890 | 0.5757 |
| O29 | z | 0.3709 | 2.0312 | 1.6216 | -0.3510 | 1.9906 | -0.2319 |
| O30 | x | 1.1905 | 2.5792 | 4.7241 | -0.1712 | 0.1317 | 0.6219 |
| O30 | y | 2.8686 | 2.7611 | 4.0661 | -0.6813 | -0.4530 | -1.3928 |
| O30 | z | -4.6631 | -0.9785 | -3.2531 | 1.2741 | 0.5808 | 2.3470 |
| O31 | x | -2.7758 | -1.0120 | -3.3214 | 1.8410 | 0.1270 | 1.2076 |
| O31 | y | -0.0607 | 0.9243 | 2.9161 | -0.4723 | 0.6956 | -0.7252 |
| O31 | z | 4.4247 | -2.5303 | 0.8095 | 1.4183 | -0.4693 | -0.6688 |
| O32 | x | 6.0456 | 2.5551 | 2.9078 | 0.6393 | -1.8225 | -0.2107 |
| O32 | y | -4.0200 | -2.5127 | -1.5512 | -1.5001 | 0.9917 | 0.5625 |
| O32 | z | -5.5117 | -5.2176 | -5.3875 | -0.0511 | 1.3045 | -0.7369 |
| O33 | x | -6.6387 | -3.0344 | -4.1633 | -2.1577 | -0.1150 | -1.0498 |
| O33 | y | 0.1865 | -1.9504 | -3.1759 | -0.7320 | -0.4713 | -1.9266 |
| O33 | z | 0.8564 | -3.4340 | -3.4077 | -0.6671 | -0.0576 | 1.0811 |
| O34 | x | 4.9447 | 5.7175 | 4.8540 | -0.5075 | -1.1305 | -0.2960 |
| O34 | y | -3.7666 | -6.3787 | -3.5894 | -0.2550 | 0.1762 | 0.1090 |
| O34 | z | -1.8482 | -5.0367 | -9.5191 | 2.8032 | 2.1555 | 1.3319 |
| O35 | x | -5.2981 | -2.8527 | -1.7829 | -1.2280 | 1.6188 | 1.7052 |
| O35 | y | 5.0203 | 9.8170 | 6.9367 | 1.6880 | -0.6163 | 0.0790 |
| O35 | z | 2.0738 | 3.2080 | 5.7826 | 1.1548 | -0.8339 | -0.3944 |
| O36 | x | -2.0883 | -0.9830 | -8.1389 | 0.0243 | 1.7464 | 0.4343 |
| O36 | y | -3.1413 | -4.1805 | -3.4082 | -0.4370 | -0.0841 | 0.4842 |
| O36 | z | 1.1959 | -2.6982 | -2.3329 | 0.4146 | -2.5737 | 0.3379 |
| O37 | x | 1.0387 | 4.0282 | -0.4808 | 0.5588 | 1.2031 | -0.0300 |
| O37 | y | -2.8920 | -1.7677 | 0.3014 | 3.5250 | -0.8574 | 1.7978 |
| O37 | z | 3.9415 | 5.6642 | 4.5831 | 0.0990 | 1.0369 | -0.3620 |
| O38 | x | -7.1780 | -2.7971 | -7.8005 | 0.3916 | 2.7262 | 0.4496 |
| O38 | y | 1.4633 | 1.2969 | 2.3253 | 1.2392 | -1.0067 | -0.7929 |
| O38 | z | 6.0886 | 1.9367 | 6.0359 | -0.2540 | -1.0012 | 0.7253 |
| Zn1 | x | -0.8489 | 0.1695 | 0.6215 | 0.6465 | 0.4415 | 0.0422 |
| Zn1 | y | 0.0235 | -0.2356 | 0.7312 | -0.2300 | 0.4212 | 0.0551 |
| Zn1 | z | 0.3618 | 0.8588 | 0.0603 | -1.1366 | 0.0418 | 0.2458 |
| Zn2 | x | -0.8515 | -0.9911 | -2.7328 | 1.4236 | 0.9513 | 1.2105 |
| Zn2 | y | -0.1828 | 1.7359 | 0.2280 | 0.6240 | -0.4978 | -1.6858 |
| Zn2 | z | -0.6741 | 0.3886 | -1.5733 | 1.0415 | -0.4422 | -0.0269 |
| Sb1 | x | 8.3439 | -1.7073 | 5.3329 | -0.1551 | -5.5646 | 0.8046 |
| Sb1 | y | 1.2867 | 24.4638 | 6.8791 | -2.2190 | 1.1678 | -1.6723 |
| Sb1 | z | 5.3200 | -1.9323 | 10.5401 | -0.0505 | 7.7993 | -0.6994 |
| Sb2 | x | -19.3767 | -21.5842 | -13.0382 | -1.2378 | 1.9564 | -3.6479 |
| Sb2 | y | 3.8013 | 12.7716 | 9.8152 | -2.9739 | -0.0740 | -7.7928 |
| Sb2 | z | 1.7876 | -7.2841 | 8.4998 | 7.0339 | -9.0756 | -2.9216 |
| Sb3 | x | -19.7052 | -2.4102 | -3.8693 | -0.3523 | 9.9755 | -0.5321 |
| Sb3 | y | 3.2068 | -8.4138 | 0.3277 | 4.3129 | 0.4812 | 0.2015 |
| Sb3 | z | 19.3552 | 16.6304 | 12.9789 | -0.2753 | 1.5854 | 3.9488 |
| Sb4 | x | 10.0371 | 1.4213 | 3.9207 | -3.9901 | -3.9819 | -4.7105 |
| Sb4 | y | -8.1434 | -25.6799 | -11.4523 | 1.4015 | -7.4323 | -0.5106 |
| Sb4 | z | -11.2769 | -2.5525 | -15.7751 | -3.9797 | 4.7844 | -3.0084 |
| Sb5 | x | -13.8197 | 2.4442 | -2.0703 | 1.7252 | 10.6574 | -5.0189 |
| Sb5 | y | -11.9006 | -19.7206 | -13.3018 | 0.3216 | 3.3372 | 1.1209 |
| Sb5 | z | 16.4839 | 0.5725 | 15.6682 | -2.9348 | -4.1315 | 3.3401 |
| Sb6 | x | -4.8181 | -0.2622 | -4.6987 | 0.4067 | 5.0152 | 1.2188 |
| Sb6 | y | 6.6232 | 13.1794 | 7.8287 | -1.6256 | 5.4954 | -1.9689 |
| Sb6 | z | 8.6344 | 2.6582 | 18.1724 | 1.0283 | 0.1589 | 0.2367 |
| Sb7 | x | -5.2283 | -0.2538 | -0.2373 | 1.2926 | 2.6812 | 6.3989 |
| Sb7 | y | 8.7695 | 19.1872 | 8.1088 | 1.7280 | 4.2368 | 2.0737 |
| Sb7 | z | 12.6228 | 5.5942 | 14.4389 | 2.4530 | 2.3162 | 0.3782 |
| Sb8 | x | 14.0833 | 5.2414 | 8.3503 | 0.3392 | -1.6707 | -0.8953 |
| Sb8 | y | 1.1508 | -12.3878 | 2.4110 | 4.5286 | -0.9728 | 3.7545 |
| Sb8 | z | 4.9931 | 12.5772 | 15.0905 | 4.6307 | -1.9250 | 0.6824 |
| Sb9 | x | -4.6885 | 0.5112 | -4.1483 | -0.4553 | -0.6935 | -0.7635 |
| Sb9 | y | -6.6443 | -32.1430 | -4.3212 | 0.6519 | -2.4275 | 1.5946 |
| Sb9 | z | -12.7076 | -4.6207 | -15.0384 | 0.3026 | -0.1762 | -0.2873 |
| Sb10 | x | 8.8355 | -2.8827 | 3.2687 | 2.3534 | -4.5325 | 2.1058 |
| Sb10 | y | 9.0718 | 14.4292 | 3.9046 | -4.8940 | 1.7872 | 2.5123 |
| Sb10 | z | -8.3404 | -14.0664 | -13.0235 | -1.9438 | -0.4169 | 1.4076 |
| Sb11 | x | 15.7162 | 9.2848 | 10.2504 | -2.0144 | -4.2825 | -3.4822 |
| Sb11 | y | -10.8681 | -17.2132 | -4.3768 | -1.1709 | -4.7020 | -3.7567 |
| Sb11 | z | -10.1497 | -2.2690 | -17.6901 | -1.3351 | 1.3437 | -0.5379 |
| Sb12 | x | -19.5593 | -16.1693 | -12.5361 | 0.9077 | 1.0986 | -4.4635 |
| Sb12 | y | 0.7973 | 13.8012 | 11.3096 | -4.6121 | -1.6755 | -8.5593 |
| Sb12 | z | -2.5124 | -0.0833 | -8.1159 | 4.5249 | -0.7346 | -1.8174 |
| Sb13 | x | 23.8848 | 4.7618 | 15.7994 | 0.2557 | -7.4704 | 2.2766 |
| Sb13 | y | 7.4985 | 35.1829 | 9.4838 | -3.1325 | 2.2120 | -1.2246 |
| Sb13 | z | -2.5301 | 0.6178 | 11.6285 | -0.6940 | 8.0876 | -3.4467 |
| Sb14 | x | -21.9918 | -6.5243 | -17.0241 | 2.6191 | -1.9300 | 1.3243 |
| Sb14 | y | 16.8956 | 29.3452 | 8.8629 | -0.6791 | 6.7987 | 0.7256 |
| Sb14 | z | -0.1006 | -3.4958 | 5.9844 | 0.6463 | -10.3488 | 1.6254 |
| Sb15 | x | -6.7704 | 5.9337 | -2.1002 | -1.6364 | 9.1171 | 1.2000 |
| Sb15 | y | -0.3011 | -6.4079 | -2.5511 | 6.2066 | 0.4289 | 4.7487 |
| Sb15 | z | 19.2789 | 20.3286 | 15.1055 | 0.2147 | 2.1650 | 2.1168 |
| Sb16 | x | 7.1894 | -2.2444 | 4.2232 | -4.8469 | -3.6592 | -6.5851 |
| Sb16 | y | -9.5044 | -23.5214 | -8.1276 | 0.4689 | -2.9136 | -0.0089 |
| Sb16 | z | -13.5845 | 1.9547 | -15.4829 | -0.8614 | -4.5419 | -1.4644 |
| Sb17 | x | 22.7543 | 10.9821 | 14.8994 | -1.1322 | 2.7420 | 1.7853 |
| Sb17 | y | -1.8715 | -17.4655 | -13.0539 | 4.9409 | 4.1986 | 5.7133 |
| Sb17 | z | 8.2323 | 5.7716 | 6.8757 | -7.0458 | 9.1399 | 0.2092 |
| Sb18 | x | 9.6592 | 1.1451 | 9.4722 | 0.7713 | -1.5197 | 3.2752 |
| Sb18 | y | 9.6255 | 17.5133 | 11.6342 | -1.6401 | 1.4868 | 2.0716 |
| Sb18 | z | -9.4696 | 3.0768 | -9.8709 | 3.7409 | 1.0998 | 1.5243 |
| Sb19 | x | -9.3630 | 1.3621 | -5.2731 | 0.0662 | 5.1816 | -0.4678 |
| Sb19 | y | -2.2187 | -2.9846 | -3.4817 | 3.7656 | -0.6902 | 1.5609 |
| Sb19 | z | 11.7328 | 10.4707 | 15.0640 | 0.1069 | 3.1868 | 2.4194 |
| Sb20 | x | -8.3416 | 2.6931 | -2.2238 | 3.3894 | 4.5656 | 3.4553 |
| Sb20 | y | 8.4087 | 15.0366 | 6.3506 | 1.3985 | 2.3559 | 0.8923 |
| Sb20 | z | 13.6753 | 5.9966 | 17.5628 | 0.1804 | 4.6964 | 0.6422 |
| Sb21 | x | 15.1236 | 3.6094 | 7.5593 | -0.5310 | 3.0409 | 0.7964 |
| Sb21 | y | 7.0682 | 10.5451 | 0.5290 | 5.7112 | -2.1309 | -0.6094 |
| Sb21 | z | 8.3655 | 6.7067 | 22.9571 | -2.4130 | -1.7007 | -2.2834 |
| Sb22 | x | -11.0603 | -0.0913 | -10.0688 | 1.8689 | -2.4096 | -1.6760 |
| Sb22 | y | -7.4649 | -14.9799 | -15.1464 | 0.6925 | -0.0525 | 1.1312 |
| Sb22 | z | 4.8950 | 4.7815 | 8.9408 | -6.4663 | -5.0722 | -2.2466 |
| Sb23 | x | 4.1893 | -4.0316 | 2.0221 | 1.4713 | -8.9021 | 2.1394 |
| Sb23 | y | 4.5234 | 12.1162 | 7.0499 | -6.5595 | 0.6417 | -3.3723 |
| Sb23 | z | -16.0311 | -14.1929 | -14.5212 | -3.2585 | -2.3056 | 0.1529 |
| Sb24 | x | 20.4142 | 7.7608 | 11.2250 | -0.6892 | 1.8855 | 1.4790 |
| Sb24 | y | -8.9497 | -11.0172 | -5.3888 | -2.8656 | -6.6568 | -0.0347 |
| Sb24 | z | -3.1233 | -0.2769 | -7.1996 | 1.2172 | 3.3471 | -2.3165 |

Summing over the atoms with a mode's eigenvector, over the roots of the masses, gives its Raman tensor, in Å²/√amu. A degenerate mode has one for each partner.

| cm⁻¹ | Symmetry | xx | yy | zz | yz | xz | xy |
| --- | --- | --- | --- | --- | --- | --- | --- |
| 36.2 | A | -0.312 | 0.005 | 0.003 | -0.091 | 0.021 | 0.006 |
| 38.5 | A | -0.273 | -0.212 | 0.016 | 0.044 | 0.041 | 0.076 |
| 40.7 | A | 0.071 | -0.148 | 0.149 | 0.041 | 0.248 | -0.084 |
| 42.7 | A | 0.365 | 0.061 | -0.214 | 0.013 | 0.064 | 0.214 |
| 44.9 | A | 0.087 | -0.018 | -0.029 | -0.060 | -0.082 | 0.055 |
| 47.2 | A | -0.081 | -0.037 | 0.063 | 0.065 | -0.188 | 0.198 |
| 48.9 | A | -0.155 | -0.101 | 0.001 | 0.199 | 0.246 | 0.079 |
| 50.6 | A | -0.255 | -0.086 | 0.180 | 0.128 | -0.015 | -0.074 |
| 52.8 | A | 0.266 | 0.091 | -0.416 | -0.130 | 0.031 | -0.033 |
| 55.4 | A | -0.496 | -0.053 | 0.099 | 0.142 | 0.053 | -0.188 |
| 57.1 | A | 0.109 | -0.291 | 0.181 | 0.005 | 0.065 | 0.209 |
| 59.3 | A | 0.182 | 0.053 | -0.146 | 0.008 | -0.045 | 0.162 |
| 61.8 | A | 0.147 | -0.314 | 0.068 | -0.073 | -0.044 | 0.050 |
| 62.3 | A | -0.038 | 0.131 | 0.348 | -0.202 | 0.165 | 0.064 |
| 64.0 | A | -0.158 | -0.087 | 0.122 | 0.191 | 0.131 | -0.017 |
| 68.0 | A | 0.000 | -0.007 | -0.121 | 0.030 | 0.478 | -0.021 |
| 69.9 | A | -0.083 | 0.241 | 0.110 | 0.150 | 0.437 | 0.036 |
| 71.3 | A | 0.246 | -0.069 | -0.109 | 0.108 | 0.088 | 0.094 |
| 72.2 | A | 0.164 | -0.280 | 0.062 | -0.113 | -0.127 | 0.057 |
| 76.7 | A | 0.146 | -0.246 | -0.071 | 0.082 | 0.131 | 0.171 |
| 77.3 | A | -0.148 | -0.193 | 0.182 | -0.077 | 0.008 | -0.200 |
| 81.0 | A | -0.092 | 0.053 | -0.130 | 0.119 | -0.183 | 0.031 |
| 81.9 | A | 0.084 | 0.045 | -0.235 | -0.234 | -0.066 | 0.046 |
| 84.4 | A | -0.383 | -0.136 | 0.354 | 0.163 | -0.140 | -0.123 |
| 85.4 | A | -0.077 | -0.102 | -0.313 | 0.083 | 0.121 | -0.010 |
| 88.4 | A | -0.289 | 0.356 | 0.079 | -0.013 | -0.115 | 0.106 |
| 90.7 | A | 0.307 | -0.044 | -0.097 | 0.049 | -0.233 | -0.172 |
| 91.1 | A | 0.520 | 0.230 | 0.094 | 0.042 | 0.091 | 0.068 |
| 93.0 | A | 0.246 | 0.358 | 0.001 | 0.014 | 0.381 | 0.034 |
| 96.7 | A | -0.171 | -0.035 | -0.272 | -0.023 | 0.083 | 0.116 |
| 97.5 | A | 0.400 | 0.839 | 0.185 | 0.025 | -0.500 | -0.081 |
| 100.2 | A | -0.500 | -0.460 | 0.634 | -0.393 | 0.311 | 0.103 |
| 101.4 | A | -0.329 | -0.024 | -0.512 | -0.027 | -0.055 | -0.147 |
| 103.7 | A | -0.799 | -0.261 | -0.687 | 0.428 | -0.201 | -0.110 |
| 105.6 | A | -0.123 | -0.278 | 0.561 | 0.349 | 0.154 | 0.368 |
| 107.1 | A | 0.323 | 0.225 | 0.407 | 0.134 | -0.154 | 0.105 |
| 109.9 | A | -0.070 | 0.191 | -0.361 | 0.132 | -0.029 | -0.348 |
| 111.0 | A | 0.163 | -0.319 | 0.217 | 0.096 | -0.103 | -0.171 |
| 112.7 | A | 0.771 | 0.156 | 0.583 | 0.021 | 0.233 | 0.337 |
| 114.5 | A | -0.335 | 0.467 | 0.198 | 0.160 | 0.324 | 0.319 |
| 118.6 | A | 0.372 | 0.572 | 0.389 | -0.429 | 0.258 | -0.220 |
| 119.6 | A | 0.320 | 0.202 | -0.100 | -0.173 | -0.482 | 0.117 |
| 123.7 | A | -0.912 | -0.339 | -0.543 | 0.047 | -0.101 | -0.044 |
| 126.1 | A | 0.154 | -0.068 | -0.240 | -0.081 | -0.008 | 0.014 |
| 129.5 | A | -0.286 | -0.335 | -0.536 | 0.048 | 0.111 | 0.194 |
| 130.0 | A | -0.479 | -0.374 | -0.070 | -0.154 | 0.337 | -0.327 |
| 131.1 | A | 0.512 | 0.122 | 0.202 | -0.034 | 0.003 | 0.147 |
| 134.2 | A | 0.282 | -0.594 | 0.265 | 0.256 | -0.003 | -0.078 |
| 138.0 | A | -0.266 | -1.402 | -0.676 | 0.415 | 0.465 | 0.032 |
| 139.2 | A | 0.227 | 0.093 | 0.519 | -0.259 | 0.219 | -0.191 |
| 140.5 | A | 0.683 | 1.077 | 0.696 | -0.297 | 0.118 | -0.112 |
| 141.8 | A | 0.621 | -0.375 | 0.366 | -0.332 | 0.290 | -0.053 |
| 145.3 | A | -0.420 | -0.265 | -0.241 | 0.142 | 0.417 | 0.458 |
| 146.0 | A | -0.166 | 0.050 | -0.061 | -0.434 | -0.564 | -0.436 |
| 149.4 | A | 0.426 | 0.481 | -0.193 | -0.236 | -0.299 | -0.342 |
| 151.4 | A | 1.265 | 1.352 | 0.533 | -0.266 | -0.028 | 0.000 |
| 153.1 | A | -0.175 | -0.116 | -0.317 | -0.359 | 0.212 | -0.316 |
| 154.0 | A | 0.879 | -1.357 | 0.060 | 0.105 | -0.190 | 0.160 |
| 156.6 | A | -0.336 | 0.031 | 0.215 | 0.196 | 0.871 | 0.010 |
| 157.9 | A | -0.780 | 0.381 | -0.398 | 0.008 | -0.111 | -0.015 |
| 160.3 | A | 0.494 | 0.361 | 0.351 | -0.062 | 0.164 | 0.230 |
| 164.6 | A | -0.083 | -0.089 | 1.030 | 0.085 | 0.192 | 0.156 |
| 165.7 | A | -0.028 | -1.329 | -0.031 | 0.094 | 0.229 | 0.144 |
| 167.4 | A | -0.060 | -0.693 | 0.199 | 0.201 | -0.579 | -0.347 |
| 168.8 | A | -0.154 | 0.404 | 0.059 | 0.126 | 0.590 | -0.152 |
| 170.4 | A | 1.634 | 1.035 | 0.911 | -0.293 | 0.298 | -0.262 |
| 170.9 | A | 0.097 | 0.924 | 0.411 | 0.043 | 0.199 | -0.042 |
| 173.4 | A | 0.615 | 0.252 | -0.163 | -0.194 | 0.264 | 0.135 |
| 176.6 | A | -1.421 | -0.385 | -0.934 | 0.346 | -0.170 | -0.182 |
| 179.7 | A | 0.356 | 0.252 | -0.194 | 0.070 | -0.379 | 0.074 |
| 181.4 | A | 0.219 | -0.267 | 0.333 | -0.098 | 0.556 | -0.073 |
| 183.7 | A | 0.593 | -0.163 | -0.222 | -0.533 | -0.220 | -0.042 |
| 186.6 | A | 0.840 | -0.460 | 0.099 | 0.318 | 0.123 | 0.457 |
| 187.9 | A | 0.440 | -0.273 | 0.740 | 0.037 | 0.210 | -0.093 |
| 188.8 | A | -0.261 | -0.907 | -0.587 | 0.227 | -0.471 | -0.169 |
| 193.4 | A | -0.764 | -0.050 | -0.565 | -0.054 | 0.341 | -0.380 |
| 195.2 | A | 0.893 | 0.447 | 1.231 | -0.324 | 0.081 | -0.281 |
| 196.7 | A | 0.242 | -1.023 | 1.162 | 0.243 | -0.107 | -0.155 |
| 199.8 | A | 0.639 | 1.384 | -0.358 | 0.056 | 0.674 | -0.086 |
| 199.9 | A | -0.219 | 0.578 | -0.021 | -0.391 | 0.048 | -0.084 |
| 207.6 | A | -0.717 | 0.609 | -0.844 | 0.129 | 0.283 | -0.187 |
| 208.4 | A | -0.720 | -0.059 | -0.147 | -0.405 | 0.072 | -0.086 |
| 211.0 | A | -0.058 | 0.390 | 0.087 | 0.049 | 0.339 | 0.285 |
| 214.3 | A | -0.830 | 0.247 | -0.808 | -0.235 | 0.000 | -0.047 |
| 216.5 | A | -1.188 | -0.994 | -1.357 | 0.028 | 0.099 | 0.380 |
| 219.0 | A | 0.565 | 1.479 | 0.602 | -0.323 | 0.495 | -0.168 |
| 221.8 | A | -0.826 | -0.411 | -0.152 | -0.115 | 0.647 | -0.026 |
| 225.7 | A | -0.455 | -0.107 | -1.303 | 0.301 | 0.295 | 0.729 |
| 228.0 | A | -0.159 | -0.143 | -0.109 | -0.190 | -0.228 | -0.508 |
| 231.3 | A | -0.651 | 0.057 | 0.011 | -0.230 | 0.105 | 0.086 |
| 233.0 | A | 1.257 | 1.112 | 0.375 | 0.538 | 0.583 | 0.308 |
| 237.8 | A | 0.787 | 1.328 | 0.712 | 0.334 | 0.166 | 0.080 |
| 241.9 | A | 1.984 | 1.530 | 2.515 | -0.567 | -0.298 | -0.045 |
| 244.8 | A | 0.655 | -0.592 | 0.908 | -0.144 | 0.009 | -0.372 |
| 248.3 | A | -0.341 | 0.400 | -0.556 | -0.254 | 0.868 | -0.469 |
| 252.1 | A | -1.008 | -0.663 | -0.436 | -0.049 | 0.529 | 0.291 |
| 254.9 | A | 0.759 | 1.605 | 1.228 | -0.164 | -0.567 | -0.038 |
| 257.5 | A | 0.109 | 1.939 | 1.024 | 0.053 | 0.693 | 0.300 |
| 264.9 | A | -0.101 | 0.645 | -0.373 | 0.116 | 0.308 | -0.147 |
| 266.9 | A | 0.801 | 0.983 | 1.170 | -0.502 | -0.072 | -0.142 |
| 268.3 | A | -0.787 | -0.748 | -0.744 | -0.020 | 0.171 | -0.153 |
| 273.1 | A | -1.323 | -0.617 | -1.594 | -0.450 | 0.098 | -0.243 |
| 277.6 | A | -1.269 | -1.960 | -0.588 | -0.321 | -0.179 | -0.097 |
| 279.2 | A | -0.434 | 0.355 | 0.308 | -0.125 | 0.709 | -0.059 |
| 281.8 | A | 1.323 | 1.096 | 0.357 | 0.131 | 0.049 | -0.043 |
| 283.2 | A | 0.083 | 0.615 | 0.082 | 0.194 | 0.160 | -0.147 |
| 288.4 | A | -0.481 | -0.265 | -0.082 | -0.232 | 0.080 | -0.034 |
| 299.2 | A | -0.871 | -0.345 | -0.985 | 0.081 | -0.323 | 0.117 |
| 303.2 | A | 0.596 | -0.171 | 0.747 | -0.072 | -0.109 | 0.230 |
| 307.6 | A | -0.763 | -1.247 | -1.055 | -0.256 | -0.284 | 0.709 |
| 310.6 | A | -0.929 | 0.156 | -0.157 | -0.411 | 0.428 | -0.177 |
| 315.1 | A | 0.028 | -0.329 | 0.217 | -0.154 | 0.339 | 0.190 |
| 323.5 | A | 1.355 | 0.425 | 0.016 | 0.370 | -0.195 | 0.113 |
| 325.5 | A | -0.420 | 0.683 | -0.816 | -0.065 | 0.546 | 0.440 |
| 333.8 | A | -0.337 | -1.757 | -1.118 | -0.220 | -0.523 | -0.054 |
| 342.2 | A | 0.013 | -1.100 | -0.810 | -0.236 | 0.334 | -0.364 |
| 352.1 | A | -0.205 | -0.071 | -0.386 | 0.308 | 0.655 | 0.307 |
| 358.9 | A | 2.230 | 2.491 | 1.698 | 0.250 | 0.787 | 0.398 |
| 365.1 | A | -0.421 | -0.741 | 0.220 | 0.136 | -0.390 | -0.496 |
| 369.3 | A | -1.003 | -1.749 | 0.489 | -0.382 | -0.745 | -0.445 |
| 374.5 | A | 3.827 | 3.862 | 3.742 | 0.392 | 0.670 | 0.356 |
| 378.2 | A | 0.150 | 0.588 | 0.235 | -0.290 | 0.424 | -0.301 |
| 390.5 | A | -2.093 | -2.161 | -2.577 | -0.346 | -0.896 | -0.283 |
| 395.8 | A | 0.259 | -0.608 | 1.109 | -0.119 | -0.095 | 0.093 |
| 396.5 | A | -2.647 | -2.711 | -2.747 | 0.400 | -0.694 | 0.254 |
| 403.1 | A | -0.048 | 1.123 | 0.633 | -0.459 | 0.316 | -0.074 |
| 407.8 | A | 1.787 | 3.227 | 2.393 | 0.146 | 0.006 | 0.012 |
| 410.3 | A | 0.913 | 1.713 | 0.815 | 0.093 | -0.037 | -0.182 |
| 415.9 | A | 3.100 | 3.390 | 2.332 | 0.093 | 0.043 | 0.864 |
| 421.7 | A | -0.901 | 1.143 | -0.910 | -0.737 | 0.672 | -0.144 |
| 426.9 | A | -1.075 | -0.410 | -1.983 | 0.002 | 0.458 | -0.132 |
| 432.2 | A | 0.127 | -0.348 | -1.068 | 0.655 | 0.224 | 0.196 |
| 438.2 | A | -0.128 | -1.319 | -0.197 | 0.269 | -0.193 | -0.001 |
| 440.7 | A | -1.335 | -1.320 | -0.858 | 0.175 | 0.511 | 0.058 |
| 447.1 | A | 0.072 | -2.072 | -0.708 | 0.067 | -0.227 | 0.054 |
| 452.6 | A | 0.619 | 0.540 | 1.859 | -0.121 | -0.575 | 0.360 |
| 458.4 | A | 0.869 | 0.706 | 0.922 | -0.528 | 0.751 | 0.010 |
| 463.0 | A | -0.544 | 1.627 | 0.568 | -0.394 | 0.880 | 0.226 |
| 465.9 | A | 0.615 | 0.748 | 1.046 | 0.200 | -0.723 | -0.005 |
| 469.0 | A | 0.071 | -1.162 | -0.404 | -0.272 | 0.461 | -0.093 |
| 472.9 | A | -1.336 | -0.862 | -1.471 | -0.100 | -0.605 | -0.434 |
| 477.3 | A | 0.514 | 0.019 | -0.138 | 0.159 | -0.126 | 0.798 |
| 479.8 | A | -0.988 | -1.640 | -1.205 | -0.432 | -0.459 | 0.029 |
| 486.3 | A | -0.709 | 1.642 | -1.287 | -0.049 | 0.377 | 0.520 |
| 491.8 | A | 3.355 | 0.808 | 3.161 | 0.039 | -0.199 | 0.704 |
| 498.2 | A | 0.761 | -0.420 | -0.431 | 0.658 | -0.160 | 0.174 |
| 505.7 | A | -1.402 | -1.401 | -1.985 | 0.004 | -0.194 | 0.443 |
| 510.1 | A | 1.002 | 0.382 | 1.007 | -0.101 | -0.040 | 0.248 |
| 515.8 | A | 0.827 | 1.149 | 0.260 | -0.048 | 0.112 | 0.350 |
| 522.9 | A | 0.253 | 2.403 | 2.263 | 0.010 | 0.286 | -0.242 |
| 525.9 | A | 1.283 | 1.139 | 1.118 | -0.216 | 0.038 | -0.585 |
| 527.1 | A | -3.105 | -2.221 | -2.451 | 0.108 | 0.924 | 0.305 |
| 538.1 | A | 0.750 | 0.832 | 1.059 | -0.256 | 0.173 | -0.266 |
| 556.5 | A | -1.628 | -1.473 | -0.462 | 0.126 | 0.028 | 0.179 |
| 560.3 | A | 1.400 | -0.640 | 0.006 | -0.103 | -0.412 | 0.280 |
| 567.0 | A | -2.263 | -1.285 | -1.310 | 0.354 | -0.364 | 0.046 |
| 570.5 | A | -1.902 | -0.015 | -1.561 | 0.094 | 0.192 | 0.671 |
| 572.6 | A | -0.373 | -0.791 | 0.011 | 0.215 | -0.079 | -0.295 |
| 580.9 | A | -0.030 | 1.571 | 0.025 | -0.534 | 0.304 | 0.099 |
| 586.8 | A | 0.682 | 0.303 | -0.272 | 0.004 | 0.999 | 0.756 |
| 592.6 | A | -1.380 | -1.218 | -1.151 | 0.662 | -0.134 | 0.392 |
| 602.3 | A | -0.023 | 0.201 | 0.549 | -0.262 | -0.649 | -0.436 |
| 609.7 | A | -0.615 | 0.736 | -0.109 | -0.506 | 1.328 | -0.735 |
| 616.3 | A | 0.101 | 0.568 | -0.543 | 0.535 | -0.216 | 0.381 |
| 626.4 | A | -0.430 | -0.827 | -0.591 | 0.444 | 0.034 | 0.145 |
| 633.9 | A | -1.106 | -1.399 | -0.333 | -0.437 | 0.363 | -0.216 |
| 642.3 | A | 2.969 | 1.604 | 1.556 | -0.271 | -0.314 | 0.739 |
| 645.2 | A | 0.392 | 2.138 | 1.586 | -0.097 | 0.742 | 0.556 |
| 647.5 | A | -0.845 | -0.045 | -0.098 | -0.806 | 0.718 | -0.371 |
| 654.7 | A | 1.072 | 0.108 | 1.035 | -0.108 | -0.010 | -0.384 |
| 659.0 | A | 0.620 | -0.060 | 0.083 | -0.458 | -0.715 | -0.042 |
| 668.5 | A | -2.231 | 0.469 | -1.770 | 0.238 | 0.325 | -0.083 |
| 674.5 | A | -1.730 | 0.581 | 0.814 | -0.150 | -0.013 | -0.334 |
| 679.5 | A | -0.978 | -0.674 | -0.314 | 0.304 | 0.350 | 0.479 |
| 680.8 | A | -1.162 | -2.046 | -0.397 | 0.536 | 0.233 | 0.106 |
| 687.9 | A | 0.159 | 0.454 | -2.420 | 0.569 | 0.558 | 0.569 |
| 697.7 | A | 0.778 | 0.889 | 0.761 | -0.540 | 0.528 | 0.102 |
| 707.5 | A | -1.154 | -0.095 | -2.281 | 0.625 | 0.099 | 0.049 |
| 709.1 | A | 0.451 | 0.626 | 0.821 | 0.133 | -0.369 | 0.120 |
| 714.1 | A | -0.875 | -0.105 | -0.605 | 0.130 | 0.384 | -0.162 |
| 717.4 | A | -0.998 | -3.100 | -2.405 | 0.284 | -0.055 | -0.169 |
| 725.9 | A | 0.286 | 0.131 | 0.257 | -0.563 | -0.262 | -0.197 |
| 732.0 | A | -0.011 | 0.324 | 1.217 | -0.473 | 0.108 | -0.269 |
| 740.6 | A | 3.421 | 2.411 | 4.060 | 0.225 | -0.790 | 0.019 |
| 745.6 | A | -0.796 | 1.801 | -0.506 | 0.119 | -0.116 | -0.129 |
| 750.3 | A | 0.524 | 2.687 | 1.362 | -0.033 | -0.082 | 0.202 |
| 757.4 | A | 2.356 | 0.348 | 0.487 | 0.150 | -0.009 | 0.022 |
| 765.0 | A | -2.362 | 0.762 | -1.143 | -0.209 | 0.110 | -0.391 |
| 783.8 | A | -0.200 | 2.155 | 0.361 | -0.210 | 0.130 | 0.398 |

### The lines of a powder

A powder sees only a tensor's mean a and its anisotropy γ, summed in squares over any partners. The activity, here for each primitive cell, is 45a² + 7γ², and the depolarisation ratio is 3γ²/(45a² + 4γ²), which is 0.75 unless the mode keeps the whole symmetry. For the strongest line, at 242 cm⁻¹ (A), a² = 4.0378 and γ² = 1.9666 Å⁴/amu, so 45a² + 7γ² = 195.47. A line's area is the activity times (ν₀ − ν)⁴ (n + 1)/ν, where ν₀ is the laser's 18,797 cm⁻¹ and n is the mode's occupation, here 0.456 at 300 K. These modes include polar ones. Light that is sent straight back makes a wave along its own path, whose field mixes those modes and moves some of their scattering to other frequencies. So the waves were found for 300 directions, and each one's scattering was shared among the modes that it is made of, with a weight of 1/(1 + (Δ/15 cm⁻¹)⁴) for its distance Δ from each. That usually lowers a polar line's activity, and mixing can raise it. The depolarisation ratios are those of the plain tensors. For this line the activity that is seen becomes 169.53. As the share of the light that is sent straight back, this line's is 65.8 × 10⁻⁹ per cm and steradian.

| cm⁻¹ | Symmetry | a² | γ² | Activity (Å⁴/amu) | Activity seen | Depolarisation | Area (strongest = 100) | Kinetic energy and motion |
| --- | --- | --- | --- | --- | --- | --- | --- | --- |
| 36.2 | A | 0.0103 | 0.126 | 1.34 | 1.37 | 0.39 | 24.3 | Sb 80%, O 16% |
| 38.5 | A | 0.0245 | 0.0979 | 1.79 | 1.86 | 0.20 | 29.3 | Sb 81%, O 16% |
| 40.7 | A | 0.0006 | 0.282 | 2.00 | 2.23 | 0.73 | 31.6 | Sb 84% |
| 42.7 | A | 0.0050 | 0.403 | 3.05 | 2.55 | 0.66 | 32.9 | Sb 84% |
| 44.9 | A | 0.0002 | 0.0523 | 0.374 | 0.549 | 0.72 | 6.4 | Sb 85% |
| 47.2 | A | 0.0003 | 0.253 | 1.78 | 1.85 | 0.74 | 19.7 | Sb 79%, O 17% |
| 48.9 | A | 0.0072 | 0.338 | 2.69 | 2.53 | 0.60 | 25.3 | Sb 83% |
| 50.6 | A | 0.0029 | 0.211 | 1.60 | 2.19 | 0.65 | 20.5 | Sb 86% |
| 52.8 | A | 0.0004 | 0.434 | 3.05 | 2.57 | 0.74 | 22.2 | Sb 85% |
| 55.4 | A | 0.0226 | 0.462 | 4.25 | 3.85 | 0.48 | 30.4 | Sb 79%, O 18% |
| 57.1 | A | 0 | 0.338 | 2.36 | 2.39 | 0.75 | 17.8 | Sb 84% |
| 59.3 | A | 0.0009 | 0.167 | 1.21 | 1.30 | 0.71 | 9.0 | Sb 83% |
| 61.8 | A | 0.0011 | 0.211 | 1.53 | 1.58 | 0.71 | 10.1 | Sb 79%, O 15% |
| 62.3 | A | 0.0216 | 0.329 | 3.28 | 3.34 | 0.43 | 21.1 | Sb 78%, O 20% |
| 64.0 | A | 0.0017 | 0.226 | 1.66 | 1.77 | 0.69 | 10.6 | Sb 80% |
| 68.0 | A | 0.0018 | 0.705 | 5.01 | 5.25 | 0.73 | 28.3 | Sb 75%, O 17% |
| 69.9 | A | 0.0080 | 0.723 | 5.42 | 5.03 | 0.67 | 25.7 | Sb 85% |
| 71.3 | A | 0.0005 | 0.198 | 1.41 | 1.62 | 0.73 | 8.0 | Sb 81%, O 16% |
| 72.2 | A | 0.0003 | 0.259 | 1.82 | 1.62 | 0.74 | 7.8 | Sb 82%, O 17% |
| 76.7 | A | 0.0032 | 0.275 | 2.07 | 2.22 | 0.66 | 9.6 | Sb 81%, O 17% |
| 77.3 | A | 0.0028 | 0.264 | 1.97 | 2.31 | 0.67 | 9.8 | Sb 76%, O 21% |
| 81.0 | A | 0.0032 | 0.173 | 1.36 | 1.70 | 0.62 | 6.6 | Sb 77%, O 21% |
| 81.9 | A | 0.0012 | 0.274 | 1.97 | 1.92 | 0.71 | 7.3 | Sb 79%, O 19% |
| 84.4 | A | 0.0031 | 0.606 | 4.38 | 3.90 | 0.71 | 14.1 | Sb 74%, O 23% |
| 85.4 | A | 0.0269 | 0.115 | 2.02 | 2.54 | 0.21 | 9.0 | Sb 78%, O 19% |
| 88.4 | A | 0.0024 | 0.388 | 2.82 | 3.31 | 0.70 | 11.0 | Sb 80%, O 19% |
| 90.7 | A | 0.0031 | 0.404 | 2.97 | 3.12 | 0.69 | 9.9 | Sb 66%, O 25% |
| 91.1 | A | 0.0792 | 0.186 | 4.87 | 4.38 | 0.13 | 13.7 | Sb 73%, O 19% |
| 93.0 | A | 0.0407 | 0.540 | 5.61 | 5.80 | 0.41 | 17.5 | Sb 64%, O 30% |
| 96.7 | A | 0.0254 | 0.105 | 1.88 | 2.20 | 0.20 | 6.2 | Sb 64%, O 22% |
| 97.5 | A | 0.225 | 1.11 | 17.9 | 15.9 | 0.23 | 44.0 | Sb 71%, O 26% |
| 100.2 | A | 0.0118 | 2.03 | 14.7 | 15.2 | 0.70 | 40.1 | Sb 67%, O 27% |
| 101.4 | A | 0.0830 | 0.258 | 5.54 | 5.27 | 0.16 | 13.6 | Sb 64%, O 34% |
| 103.7 | A | 0.339 | 0.950 | 21.9 | 22.6 | 0.15 | 56.1 | Sb 57%, O 40% |
| 105.6 | A | 0.0028 | 1.44 | 10.2 | 7.30 | 0.73 | 17.6 | Sb 61%, O 27% |
| 107.1 | A | 0.101 | 0.183 | 5.85 | 5.80 | 0.10 | 13.6 | Sb 70%, O 25% |
| 109.9 | A | 0.0064 | 0.647 | 4.81 | 5.01 | 0.67 | 11.2 | Sb 66%, O 22% |
| 111.0 | A | 0.0004 | 0.409 | 2.88 | 3.56 | 0.74 | 7.8 | Sb 69%, O 25% |
| 112.7 | A | 0.253 | 0.802 | 17.0 | 16.7 | 0.16 | 35.7 | Sb 51%, O 43% |
| 114.5 | A | 0.0121 | 1.20 | 8.91 | 9.24 | 0.67 | 19.2 | Sb 73%, O 22% |
| 118.6 | A | 0.197 | 0.933 | 15.4 | 15.6 | 0.22 | 30.4 | Sb 69%, O 25% |
| 119.6 | A | 0.0198 | 0.968 | 7.67 | 8.24 | 0.61 | 15.9 | Sb 64%, O 33% |
| 123.7 | A | 0.358 | 0.296 | 18.2 | 17.9 | 0.05 | 32.5 | Sb 56%, O 39% |
| 126.1 | A | 0.0026 | 0.137 | 1.08 | 1.55 | 0.62 | 2.7 | Sb 61%, O 29% |
| 129.5 | A | 0.149 | 0.210 | 8.17 | 8.50 | 0.08 | 14.2 | Sb 69%, O 21% |
| 130.0 | A | 0.0946 | 0.869 | 10.3 | 9.08 | 0.34 | 15.1 | Sb 68%, O 31% |
| 131.1 | A | 0.0777 | 0.195 | 4.87 | 5.60 | 0.14 | 9.2 | Sb 61%, O 38% |
| 134.2 | A | 0.0002 | 0.967 | 6.78 | 9.66 | 0.75 | 15.2 | Sb 60%, O 33% |
| 138.0 | A | 0.610 | 2.16 | 42.6 | 36.2 | 0.18 | 54.3 | Sb 61%, O 37% |
| 139.2 | A | 0.0782 | 0.597 | 7.69 | 10.5 | 0.30 | 15.5 | Sb 59%, O 39% |
| 140.5 | A | 0.670 | 0.494 | 33.6 | 30.0 | 0.05 | 43.6 | Sb 62%, O 29% |
| 141.8 | A | 0.0416 | 1.39 | 11.6 | 13.5 | 0.56 | 19.3 | Sb 58%, O 31% |
| 145.3 | A | 0.0955 | 1.24 | 13.0 | 13.9 | 0.40 | 19.1 | Sb 61%, O 37% |
| 146.0 | A | 0.0035 | 2.12 | 15.0 | 14.6 | 0.74 | 19.8 | Sb 56%, O 42% |
| 149.4 | A | 0.0566 | 1.21 | 11.0 | 11.5 | 0.49 | 15.1 | Sb 68%, O 30% |
| 151.4 | A | 1.10 | 0.821 | 55.4 | 55.5 | 0.05 | 70.9 | Sb 59%, O 34% |
| 153.1 | A | 0.0410 | 0.853 | 7.81 | 12.8 | 0.49 | 16.1 | Sb 51%, O 41% |
| 154.0 | A | 0.0194 | 4.06 | 29.3 | 25.1 | 0.71 | 31.2 | Sb 71%, O 27% |
| 156.6 | A | 0.0009 | 2.63 | 18.4 | 17.1 | 0.75 | 20.6 | Sb 64%, O 33% |
| 157.9 | A | 0.0705 | 1.09 | 10.8 | 13.5 | 0.43 | 16.1 | Sb 62%, O 33% |
| 160.3 | A | 0.162 | 0.270 | 9.16 | 13.8 | 0.10 | 16.0 | Sb 67%, O 25% |
| 164.6 | A | 0.0816 | 1.45 | 13.8 | 14.6 | 0.46 | 16.1 | Sb 62%, O 28% |
| 165.7 | A | 0.214 | 1.94 | 23.2 | 22.3 | 0.33 | 24.4 | Sb 49%, O 45% |
| 167.4 | A | 0.0342 | 2.12 | 16.4 | 20.3 | 0.63 | 21.9 | Sb 62%, O 36% |
| 168.8 | A | 0.0106 | 1.40 | 10.3 | 12.6 | 0.69 | 13.4 | Sb 56%, O 32% |
| 170.4 | A | 1.42 | 1.18 | 72.3 | 49.0 | 0.05 | 51.2 | Sb 49%, O 46% |
| 170.9 | A | 0.228 | 0.654 | 14.8 | 24.6 | 0.15 | 25.6 | Sb 65%, O 32% |
| 173.4 | A | 0.0551 | 0.831 | 8.30 | 14.9 | 0.43 | 15.1 | Sb 52%, O 47% |
| 176.6 | A | 0.834 | 1.35 | 47.0 | 48.3 | 0.09 | 47.6 | O 62%, Sb 33% |
| 179.7 | A | 0.0190 | 0.718 | 5.88 | 6.27 | 0.58 | 6.0 | Sb 50%, O 48% |
| 181.4 | A | 0.0090 | 1.28 | 9.35 | 9.67 | 0.69 | 9.1 | O 56%, Sb 42% |
| 183.7 | A | 0.0048 | 1.63 | 11.6 | 13.0 | 0.73 | 12.0 | Sb 58%, O 37% |
| 186.6 | A | 0.0255 | 2.25 | 16.9 | 16.9 | 0.67 | 15.2 | Sb 49%, O 42% |
| 187.9 | A | 0.0914 | 0.975 | 10.9 | 9.74 | 0.37 | 8.7 | Sb 56%, O 33% |
| 188.8 | A | 0.342 | 1.22 | 23.9 | 23.3 | 0.18 | 20.5 | O 45%, Sb 40%, Zn 15% |
| 193.4 | A | 0.212 | 1.20 | 17.9 | 16.9 | 0.25 | 14.3 | Sb 52%, O 42% |
| 195.2 | A | 0.734 | 1.04 | 40.3 | 36.2 | 0.08 | 30.2 | Sb 50%, O 43% |
| 196.7 | A | 0.0161 | 3.90 | 28.0 | 27.0 | 0.72 | 22.3 | O 49%, Sb 46% |
| 199.8 | A | 0.308 | 3.68 | 39.6 | 33.7 | 0.39 | 27.0 | Sb 57%, O 38% |
| 199.9 | A | 0.0127 | 1.00 | 7.59 | 15.6 | 0.66 | 12.5 | Sb 57%, O 36% |
| 207.6 | A | 0.101 | 2.34 | 20.9 | 19.8 | 0.50 | 14.9 | Sb 54%, O 43% |
| 208.4 | A | 0.0952 | 0.915 | 10.7 | 11.8 | 0.35 | 8.8 | Sb 49%, O 43% |
| 211.0 | A | 0.0195 | 0.752 | 6.14 | 8.11 | 0.58 | 6.0 | O 49%, Sb 47% |
| 214.3 | A | 0.215 | 1.31 | 18.9 | 18.2 | 0.26 | 13.0 | O 62%, Sb 32% |
| 216.5 | A | 1.39 | 0.563 | 66.6 | 60.9 | 0.03 | 42.9 | O 56%, Sb 36% |
| 219.0 | A | 0.778 | 1.93 | 48.5 | 49.2 | 0.14 | 34.0 | O 52%, Sb 38% |
| 221.8 | A | 0.214 | 1.65 | 21.2 | 19.3 | 0.30 | 13.1 | O 56%, Sb 39% |
| 225.7 | A | 0.387 | 3.26 | 40.3 | 41.0 | 0.32 | 27.0 | O 55%, Sb 35% |
| 228.0 | A | 0.0188 | 1.04 | 8.12 | 8.49 | 0.62 | 5.5 | O 51%, Sb 42% |
| 231.3 | A | 0.0379 | 0.685 | 6.50 | 8.82 | 0.46 | 5.6 | O 57%, Sb 36% |
| 233.0 | A | 0.837 | 2.84 | 57.6 | 62.7 | 0.17 | 39.2 | Sb 70%, O 23% |
| 237.8 | A | 0.888 | 0.776 | 45.4 | 47.4 | 0.05 | 28.7 | Sb 50%, O 45% |
| 241.9 | A | 4.04 | 1.97 | 195 | 170 | 0.03 | 100.0 | O 53%, Sb 41% |
| 244.8 | A | 0.105 | 2.41 | 21.6 | 36.6 | 0.50 | 21.2 | O 74%, Sb 23% |
| 248.3 | A | 0.0275 | 3.87 | 28.3 | 31.1 | 0.69 | 17.6 | O 59%, Sb 37% |
| 252.1 | A | 0.493 | 1.35 | 31.6 | 34.4 | 0.15 | 19.0 | O 68%, Sb 32% |
| 254.9 | A | 1.43 | 1.59 | 75.6 | 66.3 | 0.07 | 36.0 | O 64%, Sb 27% |
| 257.5 | A | 1.05 | 4.23 | 76.8 | 100 | 0.20 | 53.5 | O 70%, Sb 27% |
| 264.9 | A | 0.0033 | 1.22 | 8.72 | 8.92 | 0.73 | 4.6 | O 67%, Sb 25% |
| 266.9 | A | 0.970 | 0.933 | 50.2 | 35.2 | 0.06 | 17.8 | O 68%, Sb 30% |
| 268.3 | A | 0.577 | 0.161 | 27.1 | 28.7 | 0.02 | 14.4 | O 73%, Sb 23% |
| 273.1 | A | 1.39 | 1.58 | 73.5 | 67.5 | 0.07 | 33.0 | O 71%, Sb 28% |
| 277.6 | A | 1.62 | 1.84 | 85.8 | 71.7 | 0.07 | 34.1 | O 66%, Sb 32% |
| 279.2 | A | 0.0058 | 2.15 | 15.3 | 29.4 | 0.73 | 13.9 | O 80%, Sb 16% |
| 281.8 | A | 0.857 | 0.830 | 44.4 | 31.3 | 0.06 | 14.6 | O 75%, Sb 21% |
| 283.2 | A | 0.0677 | 0.537 | 6.81 | 14.6 | 0.31 | 6.7 | O 77%, Sb 22% |
| 288.4 | A | 0.0761 | 0.303 | 5.55 | 6.07 | 0.20 | 2.7 | O 77%, Sb 21% |
| 299.2 | A | 0.538 | 0.722 | 29.3 | 25.2 | 0.08 | 10.7 | O 80%, Sb 19% |
| 303.2 | A | 0.153 | 0.937 | 13.4 | 16.3 | 0.26 | 6.8 | O 81%, Sb 17% |
| 307.6 | A | 1.04 | 2.12 | 61.8 | 49.2 | 0.11 | 20.0 | O 82%, Sb 16% |
| 310.6 | A | 0.0962 | 2.08 | 18.9 | 23.1 | 0.49 | 9.3 | O 83%, Sb 15% |
| 315.1 | A | 0.0008 | 0.757 | 5.33 | 13.4 | 0.74 | 5.3 | O 81%, Sb 16% |
| 323.5 | A | 0.359 | 1.98 | 30.0 | 24.6 | 0.25 | 9.3 | O 85% |
| 325.5 | A | 0.0340 | 3.30 | 24.6 | 23.1 | 0.67 | 8.6 | O 85% |
| 333.8 | A | 1.15 | 2.49 | 69.0 | 69.4 | 0.12 | 25.0 | O 77%, Sb 21% |
| 342.2 | A | 0.399 | 1.90 | 31.3 | 43.8 | 0.22 | 15.2 | O 80%, Sb 20%; stretches Sb–O |
| 352.1 | A | 0.0487 | 1.93 | 15.7 | 34.6 | 0.58 | 11.5 | O 78% |
| 358.9 | A | 4.58 | 3.01 | 227 | 264 | 0.04 | 85.7 | O 81%, Sb 17% |
| 365.1 | A | 0.0985 | 1.97 | 18.2 | 86.5 | 0.48 | 27.4 | O 80%, Sb 17% |
| 369.3 | A | 0.569 | 6.59 | 71.7 | 153 | 0.38 | 47.7 | O 84% |
| 374.5 | A | 14.5 | 2.20 | 669 | 300 | 0.01 | 91.4 | O 86% |
| 378.2 | A | 0.105 | 1.22 | 13.3 | 63.0 | 0.38 | 18.9 | O 85% |
| 390.5 | A | 5.18 | 3.21 | 256 | 163 | 0.04 | 46.7 | O 83%, Sb 16%; stretches Sb–O |
| 395.8 | A | 0.0641 | 2.31 | 19.1 | 83.6 | 0.57 | 23.6 | O 84%, Sb 16%; stretches Sb–O |
| 396.5 | A | 7.30 | 2.13 | 343 | 234 | 0.02 | 65.8 | O 86%; stretches Sb–O |
| 403.1 | A | 0.324 | 1.99 | 28.5 | 99.1 | 0.26 | 27.2 | O 87%; stretches Sb–O |
| 407.8 | A | 6.10 | 1.63 | 286 | 236 | 0.02 | 63.8 | O 87%; stretches Sb–O |
| 410.3 | A | 1.32 | 0.858 | 65.2 | 52.8 | 0.04 | 14.1 | O 84% |
| 415.9 | A | 8.65 | 3.17 | 411 | 314 | 0.02 | 82.4 | O 89%; stretches Sb–O |
| 421.7 | A | 0.0496 | 7.24 | 52.9 | 59.7 | 0.70 | 15.4 | O 86% |
| 426.9 | A | 1.34 | 2.55 | 78.0 | 96.3 | 0.11 | 24.4 | O 88%; stretches Sb–O |
| 432.2 | A | 0.184 | 2.64 | 26.8 | 46.5 | 0.42 | 11.6 | O 90%; stretches Sb–O |
| 438.2 | A | 0.300 | 1.67 | 25.2 | 39.0 | 0.25 | 9.5 | O 89%; stretches Sb–O |
| 440.7 | A | 1.37 | 1.11 | 69.4 | 51.8 | 0.05 | 12.5 | O 91%; stretches Sb–O |
| 447.1 | A | 0.815 | 3.71 | 62.6 | 75.1 | 0.22 | 17.8 | O 91%; stretches Sb–O |
| 452.6 | A | 1.01 | 3.06 | 67.0 | 63.8 | 0.16 | 14.9 | O 92%; stretches Sb–O |
| 458.4 | A | 0.692 | 2.57 | 49.1 | 47.0 | 0.19 | 10.8 | O 91%; stretches Sb–O |
| 463.0 | A | 0.303 | 6.48 | 59.0 | 45.9 | 0.49 | 10.4 | O 91%; stretches Sb–O |
| 465.9 | A | 0.645 | 1.84 | 41.9 | 42.0 | 0.15 | 9.4 | O 91%; stretches Sb–O |
| 469.0 | A | 0.248 | 2.04 | 25.5 | 27.0 | 0.32 | 6.0 | O 91%; stretches Sb–O |
| 472.9 | A | 1.50 | 2.00 | 81.3 | 82.7 | 0.08 | 18.2 | O 91%; stretches Sb–O |
| 477.3 | A | 0.0174 | 2.38 | 17.5 | 24.7 | 0.69 | 5.4 | O 92%; stretches Sb–O |
| 479.8 | A | 1.63 | 1.53 | 84.2 | 88.1 | 0.06 | 19.0 | O 92%; stretches Sb–O |
| 486.3 | A | 0.0139 | 8.47 | 59.9 | 89.4 | 0.74 | 18.9 | O 90%; stretches Sb–O |
| 491.8 | A | 5.96 | 7.64 | 322 | 308 | 0.08 | 64.2 | O 87%; stretches Sb–O |
| 498.2 | A | 0.0009 | 2.88 | 20.2 | 21.1 | 0.75 | 4.3 | O 89%; stretches Sb–O |
| 505.7 | A | 2.55 | 1.04 | 122 | 116 | 0.03 | 23.4 | O 92%; stretches Sb–O |
| 510.1 | A | 0.635 | 0.607 | 32.8 | 43.4 | 0.06 | 8.6 | O 93%; stretches Sb–O |
| 515.8 | A | 0.556 | 1.02 | 32.2 | 39.8 | 0.11 | 7.8 | O 92%; stretches Sb–O |
| 522.9 | A | 2.69 | 4.76 | 154 | 159 | 0.10 | 30.5 | O 93%; stretches Sb–O |
| 525.9 | A | 1.39 | 1.20 | 71.0 | 157 | 0.05 | 29.8 | O 93%; stretches Sb–O |
| 527.1 | A | 6.72 | 3.51 | 327 | 228 | 0.03 | 43.3 | O 92%; stretches Sb–O |
| 538.1 | A | 0.775 | 0.576 | 38.9 | 30.1 | 0.05 | 5.6 | O 93%; stretches Sb–O |
| 556.5 | A | 1.41 | 1.35 | 72.9 | 62.0 | 0.06 | 11.0 | O 92%; stretches Sb–O |
| 560.3 | A | 0.0653 | 4.04 | 31.2 | 46.0 | 0.63 | 8.1 | O 94%; stretches Sb–O |
| 567.0 | A | 2.62 | 1.71 | 130 | 70.0 | 0.04 | 12.1 | O 94%; stretches Sb–O |
| 570.5 | A | 1.34 | 4.52 | 92.1 | 64.7 | 0.17 | 11.1 | O 96%; stretches Sb–O |
| 572.6 | A | 0.148 | 0.902 | 13.0 | 26.9 | 0.26 | 4.6 | O 94%; stretches Sb–O |
| 580.9 | A | 0.273 | 3.64 | 37.7 | 39.8 | 0.41 | 6.6 | O 95%; stretches Sb–O |
| 586.8 | A | 0.0564 | 5.40 | 40.4 | 37.6 | 0.67 | 6.2 | O 94%; stretches Sb–O |
| 592.6 | A | 1.56 | 1.87 | 83.4 | 59.9 | 0.07 | 9.7 | O 96%; stretches Sb–O |
| 602.3 | A | 0.0587 | 2.29 | 18.7 | 42.9 | 0.58 | 6.8 | O 95%; stretches Sb–O |
| 609.7 | A | 0 | 9.08 | 63.5 | 53.6 | 0.75 | 8.4 | O 94%; stretches Sb–O |
| 616.3 | A | 0.0018 | 2.37 | 16.7 | 26.9 | 0.74 | 4.2 | O 95%; stretches Sb–O |
| 626.4 | A | 0.379 | 0.778 | 22.5 | 35.1 | 0.12 | 5.3 | O 95%; stretches Sb–O |
| 633.9 | A | 0.895 | 2.02 | 54.4 | 39.1 | 0.13 | 5.8 | O 94%; stretches Sb–O |
| 642.3 | A | 4.17 | 4.08 | 216 | 183 | 0.06 | 26.8 | O 95%; stretches Sb–O |
| 645.2 | A | 1.88 | 4.99 | 120 | 132 | 0.14 | 19.2 | O 96%; stretches Sb–O |
| 647.5 | A | 0.109 | 4.51 | 36.4 | 42.3 | 0.59 | 6.1 | O 96%; stretches Sb–O |
| 654.7 | A | 0.545 | 1.37 | 34.1 | 39.8 | 0.14 | 5.7 | O 95%; stretches Sb–O |
| 659.0 | A | 0.0459 | 2.56 | 20.0 | 30.7 | 0.62 | 4.3 | O 95%; stretches Sb–O |
| 668.5 | A | 1.39 | 6.77 | 110 | 74.5 | 0.23 | 10.4 | O 95%; stretches Sb–O |
| 674.5 | A | 0.0125 | 6.34 | 44.9 | 51.0 | 0.73 | 7.0 | O 94%; stretches Sb–O |
| 679.5 | A | 0.430 | 1.66 | 31.0 | 49.9 | 0.19 | 6.8 | O 94%; stretches Sb–O |
| 680.8 | A | 1.44 | 3.10 | 86.7 | 78.0 | 0.12 | 10.6 | O 95%; stretches Sb–O |
| 687.9 | A | 0.363 | 10.4 | 89.0 | 61.0 | 0.54 | 8.2 | O 95%; stretches Sb–O |
| 697.7 | A | 0.655 | 1.75 | 41.8 | 51.4 | 0.14 | 6.8 | O 95%; stretches Sb–O |
| 707.5 | A | 1.38 | 4.79 | 95.8 | 83.9 | 0.18 | 10.9 | O 94%; stretches Sb–O |
| 709.1 | A | 0.401 | 0.609 | 22.3 | 51.1 | 0.09 | 6.6 | O 94%; stretches Sb–O |
| 714.1 | A | 0.279 | 1.03 | 19.8 | 60.5 | 0.19 | 7.7 | O 94%; stretches Sb–O |
| 717.4 | A | 4.70 | 3.78 | 238 | 168 | 0.05 | 21.3 | O 95%; stretches Sb–O |
| 725.9 | A | 0.0505 | 1.30 | 11.3 | 14.1 | 0.52 | 1.8 | O 95%; stretches Sb–O |
| 732.0 | A | 0.260 | 2.13 | 26.6 | 57.7 | 0.32 | 7.2 | O 95%; stretches Sb–O |
| 740.6 | A | 10.9 | 4.10 | 518 | 460 | 0.02 | 56.2 | O 94%; stretches Sb–O |
| 745.6 | A | 0.0276 | 6.21 | 44.7 | 68.0 | 0.71 | 8.2 | O 95%; stretches Sb–O |
| 750.3 | A | 2.32 | 3.72 | 131 | 106 | 0.09 | 12.8 | O 94%; stretches Sb–O |
| 757.4 | A | 1.13 | 3.84 | 77.8 | 64.2 | 0.17 | 7.6 | O 94%; stretches Sb–O |
| 765.0 | A | 0.836 | 8.07 | 94.1 | 80.9 | 0.35 | 9.5 | O 95%; stretches Sb–O |
| 783.8 | A | 0.596 | 5.20 | 63.2 | 61.8 | 0.33 | 7.0 | O 95%; stretches Sb–O |

The Raman tensors are static ones, which hold for a laser well below the crystal's electronic transitions. On its k-mesh, r²SCAN+rVV10 gives 2.93 eV for both the gap and the smallest direct gap. The r²SCAN run for the field gives a gap of 2.95 eV on its own mesh. The laser's 2.33 eV is 0.60 eV below the smallest calculated gap, where the approach to resonance can already strengthen some lines more than others.

These gaps are only a guide to where absorption starts, since semilocal functionals tend to make gaps too small, a k-mesh can miss the band edges, and excitons are left out. The modes' frequencies and symmetries don't depend on the laser, but the strengths are those of scattering far from resonance, and a spectrum measured with this laser may have different ones.

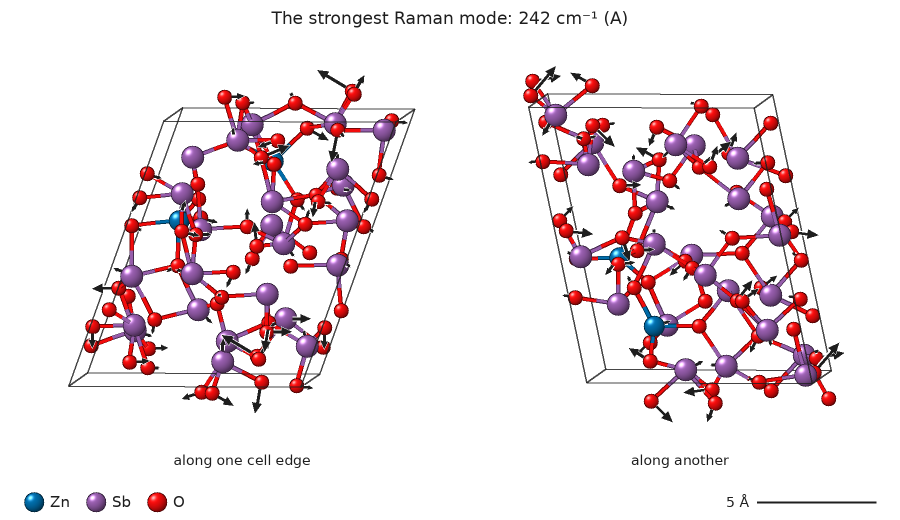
The strongest Raman mode of polymorph S1 of ZnSb12O19, at 242 cm⁻¹ (A). Its kinetic energy and motion: O 53%, Sb 41%. The arrows give the atoms' displacements, much enlarged and seen along two edges of the cell. Those under 15% of the largest are left out.

With each line a Lorentzian of 6 cm⁻¹, an assumed width, the spectrum's peaks are as follows, in % of the tallest.

| cm⁻¹ | Height |
| --- | --- |
| 41 | 65.6 |
| 50 | 62.8 |
| 55 | 60.0 |
| 62 | 50.7 |
| 69 | 53.6 |
| 77 | 33.1 |
| 85 | 38.4 |
| 103 | 86.4 |
| 113 | 64.9 |
| 119 | 57.9 |
| 123 | 50.3 |
| 130 | 51.7 |
| 140 | 94.7 |
| 146 | 71.1 |
| 152 | 100.0 |
| 170 | 93.6 |
| 188 | 48.5 |
| 196 | 60.2 |
| 208 | 35.3 |
| 217 | 62.3 |
| 226 | 43.2 |
| 233 | 52.6 |
| 242 | 93.3 |
| 256 | 66.2 |
| 268 | 38.2 |
| 274 | 42.9 |
| 278 | 47.1 |
| 300 | 14.9 |
| 308 | 22.6 |
| 324 | 16.4 |
| 334 | 22.5 |
| 342 | 17.7 |
| 359 | 69.3 |
| 370 | 62.4 |
| 374 | 81.7 |
| 391 | 53.6 |
| 396 | 76.4 |
| 408 | 67.4 |
| 416 | 70.1 |
| 426 | 29.5 |
| 440 | 20.4 |
| 447 | 20.5 |
| 452 | 18.8 |
| 458 | 16.7 |
| 465 | 18.8 |
| 473 | 22.2 |
| 480 | 24.2 |
| 492 | 50.0 |
| 506 | 23.2 |
| 526 | 57.9 |
| 557 | 12.3 |
| 570 | 15.4 |
| 581 | 8.1 |
| 587 | 8.1 |
| 592 | 9.4 |
| 602 | 7.2 |
| 610 | 8.1 |
| 616 | 5.6 |
| 627 | 6.3 |
| 643 | 28.1 |
| 654 | 8.8 |
| 669 | 10.3 |
| 675 | 10.1 |
| 680 | 14.4 |
| 688 | 9.0 |
| 698 | 7.5 |
| 708 | 14.7 |
| 717 | 19.4 |
| 741 | 41.0 |
| 750 | 15.3 |
| 757 | 9.2 |
| 765 | 8.5 |
| 784 | 5.4 |

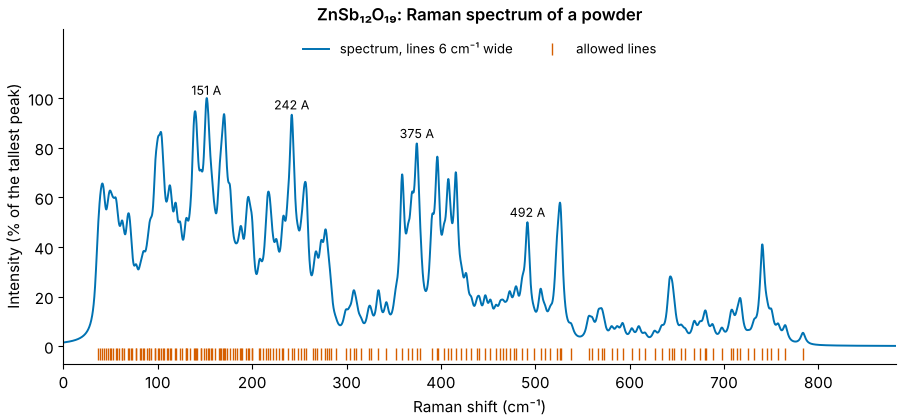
The Stokes Raman spectrum of a powder of polymorph S1 of ZnSb12O19, for a laser at 532 nm and 300 K, with resonance left out, with an assumed width of 6 cm⁻¹. The ticks mark every real line that symmetry allows.

### Error bars

The program's estimate of 0.0335 Å² is 0% of the largest slope, 35.2 Å². An area goes as a slope's square, so the strongest lines' areas are within about 1%, and weak lines' less well.

The error bars are numerical, and rounded up. They leave out the functional's own error, which is usually the larger, and all effects of temperature.

```
Our DFT code, r²SCAN, the Raman tensors by third-order perturbation theory: 64 atoms (P1 at rest), 3×3×2 k-points, 500 eV, 58 s on one NVIDIA H100 GPU
```

### Limits

The polarisability is the static one. Widths are assumed, and overtones and longitudinal lines are left out.
